# Simulated properties of BaTi4Ge8, polymorph S2 (part 1 of 2)

BaTi4Ge8 is treated as an alloy, with no charges. A structure search gave the polymorphs and their orderings their names. “The learned potential” is the interatomic potential of that search. PET-MAD and PET-OMat are open learned potentials, and are named wherever they're used. Our DFT code, like VASP, is a plane-wave DFT code. These logs supplement a report on the compound, whose other calculations supply the inputs that aren't derived here.

S2, an ordered state, as partly relaxed in r²SCAN+rVV10 with no U, in fractional coordinates:
Cm; a 35.774, b 3.690, c 10.920, α 90.0, β 90.3, γ 90.0
Ba 2a 0.176 0.500 0.988
Ba 2a 0.160 0.500 0.335
Ba 2a 0.139 0.500 0.679
Ti 2a 0.281 0.000 0.997
Ti 2a 0.479 0.000 0.167
Ti 2a 0.033 0.000 0.006
Ti 2a 0.397 0.500 0.167
Ti 2a 0.282 0.000 0.336
Ti 2a 0.479 0.000 0.500
Ti 2a 0.036 0.000 0.333
Ti 2a 0.399 0.500 0.500
Ti 2a 0.284 0.000 0.661
Ti 2a 0.479 0.000 0.837
Ti 2a 0.038 0.000 0.671
Ti 2a 0.398 0.500 0.833
Ge 2a 0.263 0.500 0.167
Ge 2a 0.462 0.500 0.001
Ge 2a 0.100 0.000 0.137
Ge 2a 0.219 0.000 0.180
Ge 2a 0.052 0.500 0.169
Ge 2a 0.414 0.000 0.000
Ge 2a 0.338 0.500 0.998
Ge 2a 0.339 0.000 0.166
Ge 2a 0.259 0.500 0.499
Ge 2a 0.465 0.500 0.333
Ge 2a 0.096 0.000 0.484
Ge 2a 0.213 0.000 0.537
Ge 2a 0.050 0.500 0.503
Ge 2a 0.416 0.000 0.333
Ge 2a 0.339 0.500 0.334
Ge 2a 0.340 0.000 0.499
Ge 2a 0.260 0.500 0.827
Ge 2a 0.467 0.500 0.668
Ge 2a 0.097 0.000 0.888
Ge 2a 0.216 0.000 0.775
Ge 2a 0.052 0.500 0.840
Ge 2a 0.417 0.000 0.667
Ge 2a 0.340 0.500 0.665
Ge 2a 0.340 0.000 0.832
Ba has 8 or 10 neighbours at 3.19–3.84 Å (uncounted ones from 3.47); Ti has 10 to 15 neighbours at 2.51–4.21 Å (uncounted ones from 3.13); Ge has 6 to 9 neighbours at 2.43–3.69 Å (uncounted ones from 3.24).

A calculation below may use another cell or other axes, or relax the structure again.

## Charges and bonding of BaTi4Ge8 in polymorph S2

It is one ordered structure, in space group Cm.

Bader's analysis divides space at the surfaces across which the electron density has no gradient, so that each nucleus has a basin. The basins were found in the density of all electrons, rebuilt from the projector-augmented waves, with the weights of Yu and Trinkle in critic2. The smooth valence density was then added up in them, since a grid can't resolve the cusps at the nuclei.

The cell has 39 atoms, and these vectors in Å, which fix the axes x, y and z and all fractional coordinates: a₁ = (0.0000, 3.6902, 0.0000); a₂ = (-0.0601, 0.0000, 10.9195); a₃ = (17.8870, -1.8451, 0.0147). The density is that of r²SCAN+rVV10 in VASP at 600 eV, on a 9×3×2 mesh of k-points, and is tabulated on a grid of 54×160×270 points.

```
       N       E                     dE             d eps       ncg     rms          rms(c)
DAV:   1    -0.608791412898E+03   -0.60879E+03   -0.23403E+01 25656   0.402E+01    0.155E+01
DAV:   2    -0.644749364456E+03   -0.35958E+02   -0.12564E+02 27424   0.863E+01    0.388E+01
DAV:   3    -0.608943042776E+03    0.35806E+02   -0.80905E+01 26752   0.522E+01    0.199E+01
DAV:   4    -0.604076903736E+03    0.48661E+01   -0.26577E+01 28384   0.267E+01    0.921E+00
DAV:   5    -0.603315088755E+03    0.76181E+00   -0.52240E+00 27128   0.129E+01    0.651E+00
DAV:   6    -0.602828489100E+03    0.48660E+00   -0.21552E+00 27352   0.896E+00    0.446E+00
DAV:   7    -0.602630251975E+03    0.19824E+00   -0.16040E+00 28912   0.612E+00    0.232E+00
DAV:   8    -0.602667098570E+03   -0.36847E-01   -0.10965E+00 26344   0.551E+00    0.150E+00
DAV:   9    -0.602691090486E+03   -0.23992E-01   -0.32594E-01 28568   0.338E+00    0.125E+00
DAV:  10    -0.602692996638E+03   -0.19062E-02   -0.86453E-02 27248   0.225E+00    0.568E-01
DAV:  11    -0.602703433256E+03   -0.10437E-01   -0.60147E-02 28664   0.177E+00    0.677E-01
DAV:  12    -0.602698505585E+03    0.49277E-02   -0.20465E-02 27016   0.130E+00    0.431E-01
DAV:  13    -0.602696920849E+03    0.15847E-02   -0.13150E-02 29304   0.674E-01    0.247E-01
DAV:  14    -0.602696582183E+03    0.33867E-03   -0.83411E-03 26864   0.530E-01    0.953E-02
DAV:  15    -0.602696806716E+03   -0.22453E-03   -0.26969E-03 26632   0.353E-01    0.672E-02
DAV:  16    -0.602696885990E+03   -0.79274E-04   -0.10472E-03 28032   0.222E-01    0.516E-02
DAV:  17    -0.602696865890E+03    0.20099E-04   -0.41812E-04 22648   0.137E-01    0.230E-02
DAV:  18    -0.602696877726E+03   -0.11836E-04   -0.15023E-04 16632   0.749E-02    0.185E-02
DAV:  19    -0.602696878555E+03   -0.82882E-06   -0.64546E-05 13648   0.638E-02
   1 F= -.60269688E+03 E0= -.60265578E+03  d E =-.821884E-01
```

This is critic2's table, with the atoms in order of atomic number. Volumes are in bohr³, each of 0.14818 Å³. The last column has the valence electrons in each basin, and the columns cp, ncp and mult, which label the sites, aren't used. Nor are Pop and Lap, the sums of the whole density and its Laplacian, which the cusps spoil.

```
* Integrated atomic properties
# Integrable properties 1 to 4
# Id   cp   ncp   Name  Z   mult     Volume            Pop             Lap          electrons
  1    1    1      Ti   22  --   7.79158086E+01  2.04471204E+01  3.27118956E-03  1.07211612E+01
  2    2    2      Ti   22  --   7.88527041E+01  2.00614672E+01 -2.17112796E-01  1.07841424E+01
  3    3    3      Ti   22  --   7.70388340E+01  2.06260403E+01 -2.33571140E-01  1.07884806E+01
  4    4    4      Ti   22  --   7.32013001E+01  1.99683468E+01  2.17455871E-02  1.07301962E+01
  5    5    5      Ti   22  --   7.49803268E+01  1.99201065E+01  1.91673406E-02  1.07130274E+01
  6    6    6      Ti   22  --   7.78182541E+01  2.05501255E+01  1.40909922E-01  1.07656311E+01
  7    7    7      Ti   22  --   7.93209953E+01  2.04349139E+01  2.80082336E-01  1.07524249E+01
  8    8    8      Ti   22  --   7.34999314E+01  2.02014004E+01  2.99381389E-01  1.07269152E+01
  9    9    9      Ti   22  --   7.18448936E+01  1.99473863E+01 -4.16901256E-02  1.07233292E+01
  10   10   10     Ti   22  --   7.86490627E+01  2.05855218E+01 -1.15716201E-01  1.07750180E+01
  11   11   11     Ti   22  --   8.24571588E+01  1.99776827E+01  9.75764640E-01  1.07637651E+01
  12   12   12     Ti   22  --   7.33297322E+01  1.99874419E+01  5.54925745E-02  1.07296085E+01
  13   13   13     Ge   32  --   1.34189574E+02  3.23792381E+01 -2.35715476E-01  1.46531989E+01
  14   14   14     Ge   32  --   1.40550056E+02  3.40500241E+01  7.46705924E-01  1.52269361E+01
  15   15   15     Ge   32  --   1.72319784E+02  3.19133834E+01  1.43634021E-01  1.44872011E+01
  16   16   16     Ge   32  --   1.72104897E+02  3.18457832E+01  6.77259543E-02  1.48920105E+01
  17   17   17     Ge   32  --   1.52039826E+02  3.32398648E+01  6.01048470E-02  1.51353985E+01
  18   18   18     Ge   32  --   1.29958269E+02  3.18073078E+01 -1.76567694E-01  1.48098543E+01
  19   19   19     Ge   32  --   1.20392333E+02  3.13776262E+01  3.52200811E-03  1.44892560E+01
  20   20   20     Ge   32  --   1.20046007E+02  3.11805248E+01  1.50630177E-02  1.44774086E+01
  21   21   21     Ge   32  --   1.44253782E+02  4.07022478E+01 -3.08240094E-01  1.47270128E+01
  22   22   22     Ge   32  --   1.42114801E+02  3.31701671E+01 -1.60722798E-01  1.51957627E+01
  23   23   23     Ge   32  --   1.72227631E+02  3.14563355E+01 -5.25171958E-02  1.48924822E+01
  24   24   24     Ge   32  --   1.65622465E+02  3.15886899E+01 -2.28112290E-01  1.45010264E+01
  25   25   25     Ge   32  --   1.45470182E+02  3.17373739E+01 -6.84164159E-02  1.50611523E+01
  26   26   26     Ge   32  --   1.31669725E+02  3.13307995E+01  6.24365842E-02  1.48442890E+01
  27   27   27     Ge   32  --   1.20065220E+02  3.12155079E+01  1.08613668E-03  1.44922556E+01
  28   28   28     Ge   32  --   1.20395809E+02  3.16258857E+01  8.47628821E-02  1.44877363E+01
  29   29   29     Ge   32  --   1.43069315E+02  3.17201697E+01  4.75958685E-01  1.47393280E+01
  30   30   30     Ge   32  --   1.43168380E+02  3.78822001E+01 -1.60260315E+00  1.51680339E+01
  31   31   31     Ge   32  --   1.61777267E+02  3.17075210E+01 -3.12939736E-01  1.46536450E+01
  32   32   32     Ge   32  --   1.58537159E+02  3.13443950E+01  1.62027478E-01  1.46170675E+01
  33   33   33     Ge   32  --   1.50003858E+02  3.25027588E+01  4.70522865E-01  1.51311437E+01
  34   34   34     Ge   32  --   1.32838563E+02  3.16480798E+01  3.09486302E-01  1.48593217E+01
  35   35   35     Ge   32  --   1.20128485E+02  3.09856481E+01 -1.53459439E-01  1.44964191E+01
  36   36   36     Ge   32  --   1.20701432E+02  3.14888458E+01  1.51559590E-03  1.44774577E+01
  37   37   37     Ba   56  --   1.76260667E+02  5.37061935E+01 -6.56947194E-01  8.85793461E+00
  38   38   38     Ba   56  --   1.80875168E+02  5.21863344E+01  2.03066860E-01  8.78555049E+00
  39   39   39     Ba   56  --   1.74283742E+02  5.26353041E+01 -3.91023944E-02  8.86742039E+00
------------------------------------------------------------------------------------------------
  Sum                            4.86397340E+03  1.18113576E+03  1.27640953E-12  5.10000003E+02
```

critic2 took 8.2 s, reading the grids included, with 16 threads (AMD EPYC).

The basins hold 510.000 of the cell's 510 valence electrons, and fill 720.77 of its 720.77 Å³. An atom's charge is the valence count that the calculation gives it, less the electrons N in its basin. Its radius is that of a sphere of the basin's volume.

| Site | Atoms | Fractional position | Valence | N | Charge (e) | Volume (Å³) | Radius (Å) |
| --- | --- | --- | --- | --- | --- | --- | --- |
| Ba1 | 1 | 0.676 0.988 0.352 | 10 | 8.858 | +1.142 | 26.12 | 1.84 |
| Ba2 | 1 | 0.660 0.335 0.320 | 10 | 8.786 | +1.214 | 26.80 | 1.86 |
| Ba3 | 1 | 0.639 0.679 0.277 | 10 | 8.867 | +1.133 | 25.83 | 1.83 |
| Ti1 | 1 | 0.281 0.997 0.563 | 12 | 10.721 | +1.279 | 11.55 | 1.40 |
| Ti2 | 1 | 0.479 0.167 0.957 | 12 | 10.784 | +1.216 | 11.68 | 1.41 |
| Ti3 | 1 | 0.033 0.006 0.065 | 12 | 10.789 | +1.211 | 11.42 | 1.40 |
| Ti4 | 1 | 0.897 0.167 0.794 | 12 | 10.730 | +1.270 | 10.85 | 1.37 |
| Ti5 | 1 | 0.282 0.336 0.565 | 12 | 10.713 | +1.287 | 11.11 | 1.38 |
| Ti6 | 1 | 0.479 0.500 0.957 | 12 | 10.766 | +1.234 | 11.53 | 1.40 |
| Ti7 | 1 | 0.036 0.333 0.072 | 12 | 10.752 | +1.248 | 11.75 | 1.41 |
| Ti8 | 1 | 0.899 0.500 0.797 | 12 | 10.727 | +1.273 | 10.89 | 1.38 |
| Ti9 | 1 | 0.284 0.661 0.569 | 12 | 10.723 | +1.277 | 10.65 | 1.36 |
| Ti10 | 1 | 0.479 0.837 0.957 | 12 | 10.775 | +1.225 | 11.65 | 1.41 |
| Ti11 | 1 | 0.038 0.671 0.076 | 12 | 10.764 | +1.236 | 12.22 | 1.43 |
| Ti12 | 1 | 0.898 0.833 0.795 | 12 | 10.730 | +1.270 | 10.87 | 1.37 |
| Ge1 | 1 | 0.763 0.167 0.527 | 14 | 14.653 | -0.653 | 19.88 | 1.68 |
| Ge2 | 1 | 0.962 0.001 0.925 | 14 | 15.227 | -1.227 | 20.83 | 1.71 |
| Ge3 | 1 | 0.100 0.137 0.200 | 14 | 14.487 | -0.487 | 25.54 | 1.83 |
| Ge4 | 1 | 0.219 0.180 0.438 | 14 | 14.892 | -0.892 | 25.50 | 1.83 |
| Ge5 | 1 | 0.552 0.169 0.105 | 14 | 15.135 | -1.135 | 22.53 | 1.75 |
| Ge6 | 1 | 0.414 0.000 0.829 | 14 | 14.810 | -0.810 | 19.26 | 1.66 |
| Ge7 | 1 | 0.838 0.998 0.677 | 14 | 14.489 | -0.489 | 17.84 | 1.62 |
| Ge8 | 1 | 0.339 0.166 0.678 | 14 | 14.477 | -0.477 | 17.79 | 1.62 |
| Ge9 | 1 | 0.759 0.499 0.518 | 14 | 14.727 | -0.727 | 21.38 | 1.72 |
| Ge10 | 1 | 0.965 0.333 0.930 | 14 | 15.196 | -1.196 | 21.06 | 1.71 |
| Ge11 | 1 | 0.096 0.484 0.191 | 14 | 14.893 | -0.893 | 25.52 | 1.83 |
| Ge12 | 1 | 0.213 0.537 0.426 | 14 | 14.501 | -0.501 | 24.54 | 1.80 |
| Ge13 | 1 | 0.550 0.503 0.101 | 14 | 15.061 | -1.061 | 21.56 | 1.73 |
| Ge14 | 1 | 0.416 0.333 0.832 | 14 | 14.844 | -0.844 | 19.51 | 1.67 |
| Ge15 | 1 | 0.839 0.334 0.678 | 14 | 14.492 | -0.492 | 17.79 | 1.62 |
| Ge16 | 1 | 0.340 0.499 0.681 | 14 | 14.488 | -0.488 | 17.84 | 1.62 |
| Ge17 | 1 | 0.760 0.827 0.520 | 14 | 14.739 | -0.739 | 21.20 | 1.72 |
| Ge18 | 1 | 0.967 0.668 0.933 | 14 | 15.168 | -1.168 | 21.22 | 1.72 |
| Ge19 | 1 | 0.097 0.888 0.195 | 14 | 14.654 | -0.654 | 23.97 | 1.79 |
| Ge20 | 1 | 0.216 0.775 0.431 | 14 | 14.617 | -0.617 | 23.49 | 1.78 |
| Ge21 | 1 | 0.552 0.840 0.104 | 14 | 15.131 | -1.131 | 22.23 | 1.74 |
| Ge22 | 1 | 0.417 0.667 0.834 | 14 | 14.859 | -0.859 | 19.68 | 1.67 |
| Ge23 | 1 | 0.840 0.665 0.680 | 14 | 14.496 | -0.496 | 17.80 | 1.62 |
| Ge24 | 1 | 0.340 0.832 0.679 | 14 | 14.477 | -0.477 | 17.89 | 1.62 |

For an error bar the charges were found again in r²SCAN with lighter settings: 500 eV, a 6×2×2 mesh, a grid of 48×144×216 points and no rVV10.

```
* Integrated atomic properties
# Integrable properties 1 to 4
# Id   cp   ncp   Name  Z   mult     Volume            Pop             Lap          electrons
  1    1    1      Ti   22  --   7.80824217E+01  1.94229175E+01  2.51639646E-01  1.07213823E+01
  2    2    2      Ti   22  --   7.90743384E+01  2.24256110E+01 -7.65095304E-01  1.07879884E+01
  3    3    3      Ti   22  --   7.68915453E+01  2.05570193E+01 -4.53605409E-01  1.07821773E+01
  4    4    4      Ti   22  --   7.31554849E+01  2.04807858E+01  1.79375367E-01  1.07279055E+01
  5    5    5      Ti   22  --   7.50542485E+01  1.99375927E+01 -1.89024475E-02  1.07121855E+01
  6    6    6      Ti   22  --   7.79743366E+01  2.43100797E+01 -5.75192685E-01  1.07675735E+01
  7    7    7      Ti   22  --   7.97187796E+01  2.02559780E+01  1.29501553E-01  1.07558239E+01
  8    8    8      Ti   22  --   7.34799817E+01  2.34571092E+01  2.23381651E-01  1.07263859E+01
  9    9    9      Ti   22  --   7.14455341E+01  2.02814372E+01  1.21932242E-01  1.07125605E+01
  10   10   10     Ti   22  --   7.88477412E+01  2.04363490E+01 -1.94471784E-01  1.07782688E+01
  11   11   11     Ti   22  --   8.29703881E+01  1.97303418E+01 -1.15652146E-01  1.07689569E+01
  12   12   12     Ti   22  --   7.32993767E+01  2.36038142E+01  1.77670462E-01  1.07287082E+01
  13   13   13     Ge   32  --   1.34713371E+02  3.21355549E+01 -2.53817229E-01  1.46603820E+01
  14   14   14     Ge   32  --   1.40355889E+02  3.32850897E+01 -3.57678491E-01  1.52250222E+01
  15   15   15     Ge   32  --   1.71714859E+02  3.23390045E+01 -6.45946024E-02  1.44834295E+01
  16   16   16     Ge   32  --   1.71486838E+02  3.14481244E+01  4.29076984E-03  1.48841043E+01
  17   17   17     Ge   32  --   1.52583156E+02  3.15644801E+01  4.99597842E-01  1.51416882E+01
  18   18   18     Ge   32  --   1.29931384E+02  5.30084052E+01  5.99809567E-01  1.48085379E+01
  19   19   19     Ge   32  --   1.20317350E+02  3.17673365E+01  1.13527396E+00  1.44857012E+01
  20   20   20     Ge   32  --   1.20275570E+02  3.10103201E+01  3.99814810E-01  1.44877180E+01
  21   21   21     Ge   32  --   1.44956609E+02  3.17515370E+01  1.48210886E-02  1.47385530E+01
  22   22   22     Ge   32  --   1.41985914E+02  3.35603812E+01 -2.31917742E-01  1.51951584E+01
  23   23   23     Ge   32  --   1.71427897E+02  3.13472287E+01  5.86728613E-02  1.48828007E+01
  24   24   24     Ge   32  --   1.65228097E+02  3.17631544E+01  3.35828307E-01  1.44987583E+01
  25   25   25     Ge   32  --   1.45819699E+02  3.15206792E+01  4.41185775E-01  1.50666660E+01
  26   26   26     Ge   32  --   1.31569731E+02  3.27727188E+01 -3.63034076E-01  1.48415263E+01
  27   27   27     Ge   32  --   1.19948370E+02  3.10203007E+01  6.02862839E-02  1.44871604E+01
  28   28   28     Ge   32  --   1.20601976E+02  3.25214261E+01  2.33491591E-01  1.44966955E+01
  29   29   29     Ge   32  --   1.43609122E+02  3.12620278E+01  2.57568377E-01  1.47496795E+01
  30   30   30     Ge   32  --   1.43067463E+02  3.15698901E+01 -2.35487722E+00  1.51674509E+01
  31   31   31     Ge   32  --   1.61393735E+02  3.27216552E+01  3.71947189E-01  1.46498012E+01
  32   32   32     Ge   32  --   1.58290647E+02  3.12144675E+01 -2.20079153E-01  1.46129970E+01
  33   33   33     Ge   32  --   1.50312532E+02  3.15810091E+01  2.27448606E-01  1.51367382E+01
  34   34   34     Ge   32  --   1.32715403E+02  5.58358266E+01 -3.26806626E-01  1.48556910E+01
  35   35   35     Ge   32  --   1.20124169E+02  3.19680172E+01  1.66538805E+00  1.44959427E+01
  36   36   36     Ge   32  --   1.20893498E+02  3.11432846E+01 -1.28977366E-01  1.44857482E+01
  37   37   37     Ba   56  --   1.76033938E+02  5.35059414E+01 -7.64705588E-01  8.85197700E+00
  38   38   38     Ba   56  --   1.80677568E+02  5.39673164E+01  1.15982637E-01  8.77928395E+00
  39   39   39     Ba   56  --   1.73944441E+02  5.42984025E+01 -3.15500763E-01  8.86088165E+00
------------------------------------------------------------------------------------------------
  Sum                            4.86397340E+03  1.22678262E+03 -2.49066323E-11  5.10000010E+02
```

critic2 took 5.1 s, reading the grids included, with 16 threads (AMD EPYC).

The error bar is the size of the change in each element's mean. It covers the settings, but neither the functional nor the choice of how to divide space.

| Element | First run (e) | Lighter settings (e) | ± |
| --- | --- | --- | --- |
| Ba | +1.163 | +1.169 | 0.006 |
| Ti | +1.252 | +1.252 | 0.000 |
| Ge | -0.771 | -0.772 | 0.001 |

Hirshfeld's rule divides space otherwise. It shares the density at each point among the atoms in proportion to their free, neutral densities, and usually gives smaller charges. Here it was applied to the smooth valence density of the first run.

```
* Integrated atomic properties
# Integrable properties 1 to 4
# Id   cp   ncp   Name  Z   mult     Volume            Pop             Lap          electrons
  1    1    1      Ti   22  --   1.20159939E+02  2.16708321E+01  1.03836133E+00  1.19869675E+01
  2    2    2      Ti   22  --   1.15529428E+02  2.12144045E+01  8.54638208E-01  1.19731598E+01
  3    3    3      Ti   22  --   1.15449844E+02  2.18000541E+01  8.88653724E-01  1.20027974E+01
  4    4    4      Ti   22  --   1.10889674E+02  2.12088833E+01  1.07030901E+00  1.20160817E+01
  5    5    5      Ti   22  --   1.17728808E+02  2.11673656E+01  1.12171153E+00  1.20053342E+01
  6    6    6      Ti   22  --   1.15718109E+02  2.17236789E+01  8.71194746E-01  1.19769791E+01
  7    7    7      Ti   22  --   1.21842338E+02  2.16100973E+01  8.80578526E-01  1.19654238E+01
  8    8    8      Ti   22  --   1.11365632E+02  2.14426583E+01  1.06323131E+00  1.20127077E+01
  9    9    9      Ti   22  --   1.12030242E+02  2.12172477E+01  1.15213500E+00  1.20417668E+01
  10   10   10     Ti   22  --   1.15940468E+02  2.17467110E+01  8.62896259E-01  1.19727785E+01
  11   11   11     Ti   22  --   1.23823370E+02  2.11265230E+01  8.30972143E-01  1.19474979E+01
  12   12   12     Ti   22  --   1.11100323E+02  2.12280995E+01  1.07154212E+00  1.20153029E+01
  13   13   13     Ge   32  --   1.14153091E+02  3.17556505E+01 -6.22369165E-01  1.40058209E+01
  14   14   14     Ge   32  --   1.04148012E+02  3.28913025E+01 -8.35466630E-01  1.40310641E+01
  15   15   15     Ge   32  --   1.41604942E+02  3.14241648E+01 -6.69855306E-01  1.39825255E+01
  16   16   16     Ge   32  --   1.33457213E+02  3.10874154E+01 -8.75741888E-01  1.41083924E+01
  17   17   17     Ge   32  --   1.15560098E+02  3.21840648E+01 -7.88721662E-01  1.40492873E+01
  18   18   18     Ge   32  --   1.06024544E+02  3.10257613E+01 -6.61462788E-01  1.39997205E+01
  19   19   19     Ge   32  --   1.06290263E+02  3.08907665E+01 -4.39076072E-01  1.39841980E+01
  20   20   20     Ge   32  --   1.05846743E+02  3.06975651E+01 -4.38461981E-01  1.39761151E+01
  21   21   21     Ge   32  --   1.19373618E+02  4.00147017E+01 -6.89968101E-01  1.40175202E+01
  22   22   22     Ge   32  --   1.05526633E+02  3.20372866E+01 -8.25853945E-01  1.40267157E+01
  23   23   23     Ge   32  --   1.33674327E+02  3.06834145E+01 -8.81220216E-01  1.40937129E+01
  24   24   24     Ge   32  --   1.37524327E+02  3.11073574E+01 -6.51952819E-01  1.40039795E+01
  25   25   25     Ge   32  --   1.12106829E+02  3.07458128E+01 -7.98485711E-01  1.40370945E+01
  26   26   26     Ge   32  --   1.06647304E+02  3.05190812E+01 -6.71155526E-01  1.40036873E+01
  27   27   27     Ge   32  --   1.05980385E+02  3.07268139E+01 -4.40318377E-01  1.39850258E+01
  28   28   28     Ge   32  --   1.05816205E+02  3.11352455E+01 -4.44091997E-01  1.39779935E+01
  29   29   29     Ge   32  --   1.17759068E+02  3.10216459E+01 -6.55195449E-01  1.40179828E+01
  30   30   30     Ge   32  --   1.06604770E+02  3.67723444E+01 -8.66455658E-01  1.40229096E+01
  31   31   31     Ge   32  --   1.32074516E+02  3.11016605E+01 -7.56199514E-01  1.40263584E+01
  32   32   32     Ge   32  --   1.30960977E+02  3.07809752E+01 -7.27667564E-01  1.40336386E+01
  33   33   33     Ge   32  --   1.13530949E+02  3.14465178E+01 -8.27503831E-01  1.40433306E+01
  34   34   34     Ge   32  --   1.07190271E+02  3.08223046E+01 -6.72580916E-01  1.40047728E+01
  35   35   35     Ge   32  --   1.05919529E+02  3.04941298E+01 -4.41416754E-01  1.39856316E+01
  36   36   36     Ge   32  --   1.06247104E+02  3.10056104E+01 -4.40867316E-01  1.39756606E+01
  37   37   37     Ba   56  --   2.30317871E+02  5.47251616E+01  1.46458639E+00  9.91093171E+00
  38   38   38     Ba   56  --   2.41522292E+02  5.32285026E+01  1.47877916E+00  9.85830957E+00
  39   39   39     Ba   56  --   2.26533346E+02  5.36539513E+01  1.47249973E+00  9.92082647E+00
------------------------------------------------------------------------------------------------
  Sum                            4.86397340E+03  1.18113576E+03 -3.96749300E-11  5.10000003E+02
```

critic2 took 31.6 s, reading the grids included, with 16 threads (AMD EPYC).

| Element | Valence | Mean N | Hirshfeld charge (e) | Bader charge (e) |
| --- | --- | --- | --- | --- |
| Ba | 10 | 9.897 | +0.103 | +1.163 |
| Ti | 12 | 11.993 | +0.007 | +1.252 |
| Ge | 14 | 14.016 | -0.016 | -0.771 |

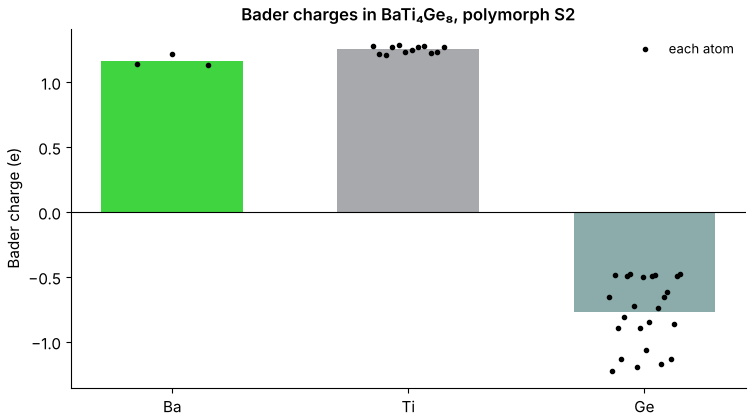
The Bader charge of each atom (dots) and each element's mean (bars).

Neighbours are pairs with no third atom in the sphere that they span, and within 1.2 times either atom's nearest distance, with each distance scaled by the two covalent radii. A contact with under a fifth of the density of the densest one between the same elements is left out, as is one whose line dips twice. Along each pair's straight line the density of all electrons was interpolated, and its least value found. That lies close to the bond critical point of an unbent bond. It is low where closed shells touch, and higher where electrons are shared. Its place divides the distance into two radii.

| Pair | Distance (Å) | In the cell | Least density (e/Å³) | First radius (Å) | Second radius (Å) |
| --- | --- | --- | --- | --- | --- |
| Ge1–Ge4 | 2.434 | 2 | 0.460 | 1.22 | 1.22 |
| Ge11–Ge13 | 2.461 | 2 | 0.447 | 1.23 | 1.23 |
| Ge17–Ge20 | 2.500 | 2 | 0.425 | 1.25 | 1.25 |
| Ge12–Ge9 | 2.506 | 2 | 0.421 | 1.25 | 1.25 |
| Ge19–Ge21 | 2.516 | 2 | 0.418 | 1.26 | 1.26 |
| Ge2–Ge6 | 2.524 | 2 | 0.393 | 1.26 | 1.26 |
| Ge3–Ge5 | 2.529 | 2 | 0.412 | 1.26 | 1.26 |
| Ge10–Ge14 | 2.549 | 2 | 0.380 | 1.27 | 1.27 |
| Ge18–Ge22 | 2.561 | 2 | 0.374 | 1.28 | 1.28 |
| Ge15–Ge16 | 2.580 | 2 | 0.371 | 1.29 | 1.29 |
| Ge16–Ge23 | 2.587 | 2 | 0.368 | 1.29 | 1.29 |
| Ge24–Ge7 | 2.590 | 2 | 0.366 | 1.29 | 1.29 |
| Ge23–Ge24 | 2.591 | 2 | 0.366 | 1.30 | 1.30 |
| Ge12–Ge20 | 2.597 | 1 | 0.374 | 1.30 | 1.30 |
| Ge15–Ge8 | 2.600 | 2 | 0.361 | 1.30 | 1.30 |
| Ge7–Ge8 | 2.602 | 2 | 0.359 | 1.30 | 1.30 |
| Ge19–Ge3 | 2.718 | 1 | 0.317 | 1.36 | 1.36 |
| Ti3–Ge2 | 2.510 | 1 | 0.331 | 1.18 | 1.33 |
| Ti7–Ge10 | 2.547 | 1 | 0.314 | 1.20 | 1.35 |
| Ti11–Ge18 | 2.558 | 1 | 0.314 | 1.20 | 1.36 |
| Ti6–Ge13 | 2.566 | 1 | 0.307 | 1.18 | 1.39 |
| Ti10–Ge21 | 2.618 | 1 | 0.278 | 1.20 | 1.41 |
| Ti6–Ge10 | 2.632 | 2 | 0.293 | 1.24 | 1.39 |
| Ti7–Ge5 | 2.637 | 2 | 0.296 | 1.24 | 1.40 |
| Ti10–Ge2 | 2.638 | 2 | 0.290 | 1.24 | 1.40 |
| Ti2–Ge10 | 2.640 | 2 | 0.291 | 1.24 | 1.40 |
| Ti2–Ge2 | 2.643 | 2 | 0.288 | 1.24 | 1.40 |
| Ti6–Ge18 | 2.644 | 2 | 0.288 | 1.24 | 1.40 |
| Ti10–Ge18 | 2.644 | 2 | 0.288 | 1.24 | 1.40 |
| Ti2–Ge5 | 2.645 | 1 | 0.264 | 1.22 | 1.43 |
| Ti11–Ge13 | 2.646 | 2 | 0.287 | 1.24 | 1.40 |
| Ti11–Ge21 | 2.652 | 2 | 0.285 | 1.25 | 1.41 |
| Ti3–Ge5 | 2.656 | 2 | 0.284 | 1.22 | 1.43 |
| Ti3–Ge19 | 2.660 | 1 | 0.305 | 1.25 | 1.41 |
| Ti12–Ge6 | 2.664 | 2 | 0.285 | 1.25 | 1.41 |
| Ti7–Ge13 | 2.665 | 2 | 0.279 | 1.23 | 1.44 |
| Ti8–Ge14 | 2.667 | 2 | 0.284 | 1.25 | 1.41 |
| Ti4–Ge6 | 2.668 | 2 | 0.283 | 1.25 | 1.41 |
| Ti4–Ge14 | 2.672 | 2 | 0.281 | 1.23 | 1.44 |
| Ti12–Ge22 | 2.675 | 2 | 0.280 | 1.23 | 1.44 |
| Ti8–Ge22 | 2.676 | 2 | 0.280 | 1.23 | 1.45 |
| Ti3–Ge21 | 2.680 | 2 | 0.273 | 1.23 | 1.45 |
| Ti7–Ge11 | 2.685 | 1 | 0.305 | 1.26 | 1.42 |
| Ti9–Ge16 | 2.686 | 1 | 0.281 | 1.24 | 1.45 |
| Ti5–Ge1 | 2.691 | 2 | 0.276 | 1.24 | 1.45 |
| Ti1–Ge1 | 2.697 | 2 | 0.271 | 1.24 | 1.46 |
| Ti5–Ge9 | 2.700 | 2 | 0.272 | 1.24 | 1.46 |
| Ti9–Ge24 | 2.708 | 1 | 0.270 | 1.25 | 1.46 |
| Ti9–Ge9 | 2.711 | 2 | 0.270 | 1.25 | 1.46 |
| Ti9–Ge23 | 2.720 | 2 | 0.273 | 1.25 | 1.47 |
| Ti9–Ge17 | 2.724 | 2 | 0.265 | 1.25 | 1.47 |
| Ti5–Ge16 | 2.729 | 1 | 0.261 | 1.26 | 1.47 |
| Ti1–Ge17 | 2.731 | 2 | 0.254 | 1.26 | 1.47 |
| Ti5–Ge15 | 2.745 | 2 | 0.266 | 1.26 | 1.48 |
| Ti1–Ge7 | 2.749 | 2 | 0.265 | 1.26 | 1.48 |
| Ti12–Ge23 | 2.749 | 1 | 0.264 | 1.26 | 1.48 |
| Ti4–Ge15 | 2.755 | 1 | 0.261 | 1.27 | 1.49 |
| Ti5–Ge8 | 2.756 | 1 | 0.254 | 1.24 | 1.52 |
| Ti9–Ge20 | 2.758 | 1 | 0.253 | 1.27 | 1.49 |
| Ti1–Ge8 | 2.761 | 1 | 0.255 | 1.27 | 1.49 |
| Ti1–Ge24 | 2.762 | 1 | 0.247 | 1.27 | 1.49 |
| Ti4–Ge8 | 2.765 | 2 | 0.253 | 1.27 | 1.49 |
| Ti8–Ge23 | 2.769 | 1 | 0.255 | 1.27 | 1.50 |
| Ti4–Ge7 | 2.780 | 1 | 0.251 | 1.28 | 1.50 |
| Ti12–Ge24 | 2.780 | 2 | 0.248 | 1.28 | 1.50 |
| Ti8–Ge16 | 2.782 | 2 | 0.246 | 1.28 | 1.50 |
| Ti8–Ge15 | 2.786 | 1 | 0.248 | 1.28 | 1.50 |
| Ti3–Ge3 | 2.789 | 1 | 0.243 | 1.28 | 1.51 |
| Ti12–Ge7 | 2.790 | 1 | 0.246 | 1.28 | 1.51 |
| Ti5–Ge4 | 2.825 | 1 | 0.237 | 1.30 | 1.53 |
| Ti6–Ge22 | 2.876 | 1 | 0.210 | 1.32 | 1.55 |
| Ti9–Ge12 | 2.876 | 1 | 0.210 | 1.29 | 1.58 |
| Ti10–Ge22 | 2.882 | 1 | 0.210 | 1.33 | 1.56 |
| Ti6–Ge14 | 2.886 | 1 | 0.208 | 1.33 | 1.56 |
| Ti2–Ge14 | 2.892 | 1 | 0.208 | 1.33 | 1.56 |
| Ti11–Ge11 | 2.909 | 1 | 0.209 | 1.31 | 1.60 |
| Ti10–Ge6 | 2.920 | 1 | 0.202 | 1.34 | 1.58 |
| Ti2–Ge6 | 2.921 | 1 | 0.202 | 1.34 | 1.58 |
| Ti12–Ge2 | 2.951 | 1 | 0.187 | 1.33 | 1.62 |
| Ti4–Ge2 | 2.972 | 1 | 0.181 | 1.34 | 1.63 |
| Ti1–Ge4 | 2.994 | 1 | 0.184 | 1.35 | 1.65 |
| Ti8–Ge10 | 2.996 | 1 | 0.177 | 1.35 | 1.65 |
| Ti4–Ge10 | 3.036 | 1 | 0.167 | 1.37 | 1.67 |
| Ti8–Ge18 | 3.039 | 1 | 0.167 | 1.37 | 1.67 |
| Ti12–Ge18 | 3.054 | 1 | 0.164 | 1.37 | 1.68 |
| Ti7–Ge3 | 3.128 | 1 | 0.143 | 1.38 | 1.75 |
| Ti11–Ge19 | 3.174 | 1 | 0.141 | 1.40 | 1.78 |
| Ti5–Ge12 | 3.319 | 1 | 0.119 | 1.46 | 1.86 |
| Ti2–Ti3 | 3.201 | 2 | 0.161 | 1.60 | 1.60 |
| Ti10–Ti3 | 3.238 | 2 | 0.158 | 1.62 | 1.62 |
| Ti2–Ti7 | 3.303 | 2 | 0.151 | 1.65 | 1.65 |
| Ti6–Ti7 | 3.317 | 2 | 0.155 | 1.66 | 1.66 |
| Ti10–Ti11 | 3.350 | 2 | 0.149 | 1.68 | 1.68 |
| Ti11–Ti6 | 3.374 | 2 | 0.151 | 1.65 | 1.72 |
| Ti6–Ti8 | 3.407 | 2 | 0.130 | 1.70 | 1.70 |
| Ti10–Ti12 | 3.436 | 2 | 0.128 | 1.68 | 1.75 |
| Ti2–Ti4 | 3.458 | 2 | 0.126 | 1.66 | 1.80 |
| Ti5–Ti9 | 3.558 | 1 | 0.138 | 1.92 | 1.64 |
| Ti10–Ti2 | 3.596 | 1 | 0.136 | 1.98 | 1.62 |
| Ti4–Ti8 | 3.634 | 1 | 0.143 | 2.00 | 1.64 |
| Ti12–Ti8 | 3.637 | 1 | 0.142 | 2.00 | 1.64 |
| Ti12–Ti4 | 3.650 | 1 | 0.142 | 1.64 | 2.01 |
| Ti1–Ti9 | 3.670 | 1 | 0.131 | 1.72 | 1.95 |
| Ti1–Ti1 | 3.690 | 1 | 0.136 | 1.84 | 1.84 |
| Ti5–Ti5 | 3.690 | 1 | 0.141 | 1.84 | 1.84 |
| Ti1–Ti5 | 3.694 | 1 | 0.131 | 1.66 | 2.03 |
| Ba1–Ge4 | 3.188 | 2 | 0.171 | 1.59 | 1.59 |
| Ba3–Ge11 | 3.208 | 2 | 0.164 | 1.60 | 1.60 |
| Ba3–Ge19 | 3.286 | 2 | 0.144 | 1.64 | 1.64 |
| Ba2–Ge4 | 3.293 | 2 | 0.142 | 1.65 | 1.65 |
| Ba1–Ge20 | 3.296 | 2 | 0.145 | 1.65 | 1.65 |
| Ba2–Ge11 | 3.370 | 2 | 0.125 | 1.69 | 1.69 |
| Ba2–Ge12 | 3.447 | 2 | 0.111 | 1.69 | 1.76 |
| Ba3–Ge20 | 3.471 | 2 | 0.106 | 1.74 | 1.74 |
| Ba1–Ge17 | 3.496 | 1 | 0.102 | 1.71 | 1.78 |
| Ba1–Ge19 | 3.526 | 2 | 0.099 | 1.73 | 1.80 |
| Ba2–Ge3 | 3.559 | 2 | 0.091 | 1.74 | 1.82 |
| Ba3–Ge21 | 3.571 | 1 | 0.092 | 1.75 | 1.82 |
| Ba3–Ge12 | 3.603 | 2 | 0.085 | 1.77 | 1.84 |
| Ba1–Ge3 | 3.675 | 2 | 0.076 | 1.80 | 1.87 |
| Ba1–Ge1 | 3.685 | 1 | 0.086 | 1.77 | 1.92 |
| Ba3–Ti11 | 4.045 | 2 | 0.067 | 1.94 | 2.10 |
| Ba1–Ti1 | 4.206 | 2 | 0.060 | 1.98 | 2.23 |
| Ba1–Ba3 | 3.618 | 1 | 0.066 | 1.81 | 1.81 |
| Ba1–Ba1 | 3.690 | 1 | 0.055 | 1.84 | 1.84 |
| Ba2–Ba2 | 3.690 | 1 | 0.053 | 1.84 | 1.84 |
| Ba3–Ba3 | 3.690 | 1 | 0.056 | 1.84 | 1.84 |
| Ba2–Ba3 | 3.836 | 1 | 0.049 | 1.92 | 1.92 |
| Ba1–Ba2 | 3.839 | 1 | 0.048 | 1.92 | 1.92 |

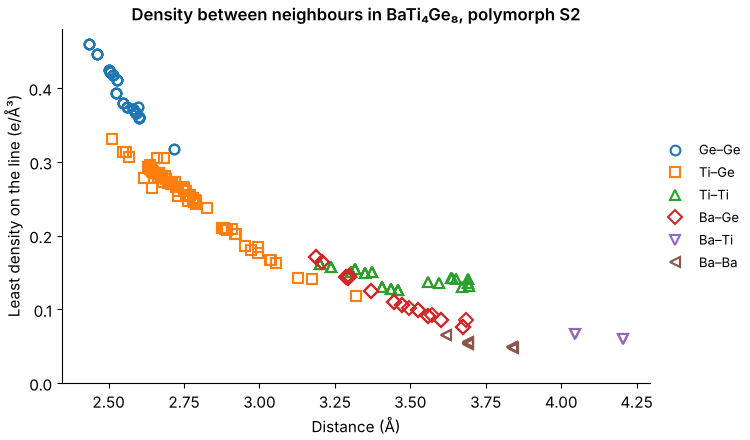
The least electron density on the straight line between each pair of neighbours, against their distance.

This is the density in e/Å³ along the densest contact of each pair of elements, against the share of the way from the first atom to the second.

| Share | Ge–Ge, 2.43 Å | Ti–Ge, 2.51 Å | Ti–Ti, 3.20 Å | Ba–Ge, 3.19 Å | Ba–Ti, 4.05 Å | Ba–Ba, 3.62 Å |
| --- | --- | --- | --- | --- | --- | --- |
| 0.15 | 26.1 | 9.77 | 6.79 | 12.9 | 4.25 | 7.05 |
| 0.20 | 7.69 | 6 | 2.81 | 3.46 | 1.65 | 2.28 |
| 0.25 | 2.52 | 2.97 | 1.04 | 1.7 | 0.792 | 1.2 |
| 0.30 | 1.11 | 1.37 | 0.433 | 0.973 | 0.351 | 0.612 |
| 0.35 | 0.689 | 0.675 | 0.243 | 0.538 | 0.159 | 0.295 |
| 0.40 | 0.543 | 0.411 | 0.184 | 0.306 | 0.0886 | 0.144 |
| 0.45 | 0.48 | 0.335 | 0.166 | 0.201 | 0.0685 | 0.082 |
| 0.50 | 0.46 | 0.34 | 0.161 | 0.171 | 0.0674 | 0.0657 |
| 0.55 | 0.478 | 0.391 | 0.164 | 0.189 | 0.0742 | 0.083 |
| 0.60 | 0.536 | 0.487 | 0.181 | 0.24 | 0.0848 | 0.147 |
| 0.65 | 0.683 | 0.644 | 0.236 | 0.33 | 0.103 | 0.298 |
| 0.70 | 1.1 | 1.02 | 0.421 | 0.48 | 0.147 | 0.616 |
| 0.75 | 2.51 | 2.19 | 1.02 | 0.808 | 0.3 | 1.2 |
| 0.80 | 7.69 | 6.63 | 2.77 | 2.02 | 0.946 | 2.28 |
| 0.85 | 26.1 | 23.3 | 6.74 | 8.38 | 3.38 | 7.05 |

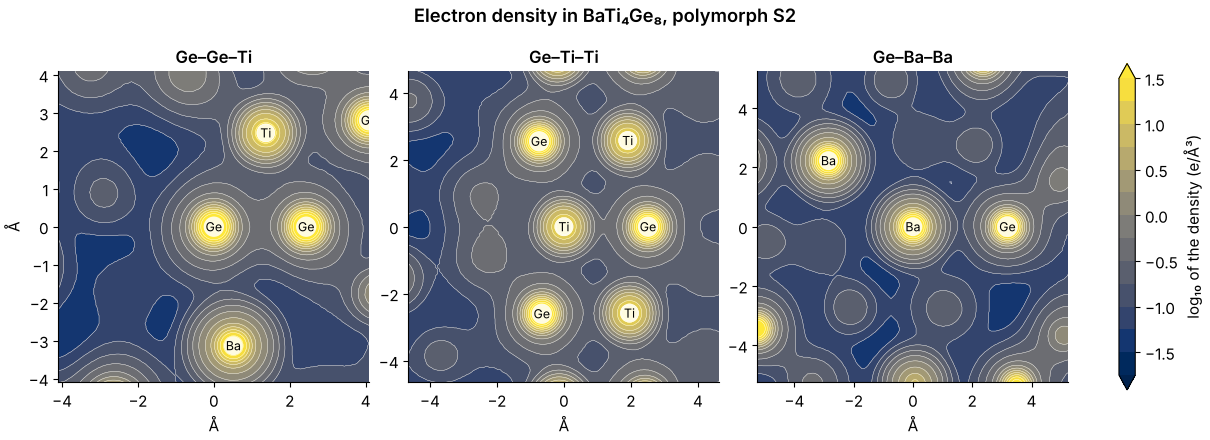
The density of all electrons in planes through Ge–Ge–Ti, Ge–Ti–Ti and Ge–Ba–Ba, with contours a quarter of a decade apart. Atoms within 0.35 Å of a plane are labelled.

The electron localisation function, ELF, is near 1 where electrons pair, 0.5 in a uniform gas, and near 0 between closed shells. It was found from the smooth valence orbitals on a grid of 24×70×108 points, so it is only qualitative near a nucleus, and means nothing inside the cores. These are its values along the same lines.

| Share | Ge–Ge | Ti–Ge | Ti–Ti | Ba–Ge | Ba–Ti | Ba–Ba |
| --- | --- | --- | --- | --- | --- | --- |
| 0.25 | 0.18 | 0.74 | 0.51 | 0.89 | 0.85 | 0.90 |
| 0.30 | 0.29 | 0.50 | 0.21 | 0.85 | 0.62 | 0.82 |
| 0.35 | 0.35 | 0.24 | 0.13 | 0.70 | 0.23 | 0.62 |
| 0.40 | 0.45 | 0.13 | 0.17 | 0.39 | 0.07 | 0.25 |
| 0.45 | 0.56 | 0.16 | 0.28 | 0.18 | 0.07 | 0.05 |
| 0.50 | 0.61 | 0.31 | 0.33 | 0.18 | 0.11 | 0.03 |
| 0.55 | 0.56 | 0.46 | 0.27 | 0.35 | 0.16 | 0.06 |
| 0.60 | 0.43 | 0.48 | 0.16 | 0.56 | 0.16 | 0.27 |
| 0.65 | 0.34 | 0.42 | 0.11 | 0.60 | 0.11 | 0.63 |
| 0.70 | 0.28 | 0.35 | 0.19 | 0.48 | 0.07 | 0.82 |
| 0.75 | 0.18 | 0.24 | 0.48 | 0.38 | 0.14 | 0.90 |

| Pair | Mean ELF where the density is least |
| --- | --- |
| Ge–Ge | 0.59 |
| Ti–Ge | 0.26 |
| Ti–Ti | 0.30 |
| Ba–Ge | 0.12 |
| Ba–Ti | 0.09 |
| Ba–Ba | 0.02 |

Its maxima above 0.6 that lie over 0.45 Å from every nucleus mark bonding pairs, lone pairs, or the closed outer shell of an anion or a cation. One this close to a heavy atom can lie inside its core. In a void with almost no density the function is unreliable. This is the highest beside each site.

| Nearest site | ELF | Fractional position | Distance (Å) | Next nearest | Its distance (Å) |
| --- | --- | --- | --- | --- | --- |
| Ba1 | 0.91 | 0.708 0.986 0.398 | 0.83 | Ge17 | 2.80 |
| Ba3 | 0.91 | 0.625 0.686 0.231 | 0.82 | Ge21 | 2.84 |
| Ba2 | 0.91 | 0.667 0.357 0.361 | 0.78 | Ge12 | 2.90 |
| Ti7 | 0.83 | 0.958 0.300 0.083 | 0.51 | Ge5 | 2.14 |
| Ti11 | 0.83 | 0.125 0.643 0.065 | 0.50 | Ge13 | 2.24 |
| Ti6 | 0.83 | 0.583 0.529 0.963 | 0.50 | Ge18 | 2.19 |
| Ti8 | 0.83 | 0.000 0.529 0.796 | 0.49 | Ge22 | 2.21 |
| Ti2 | 0.83 | 0.542 0.200 0.972 | 0.50 | Ge10 | 2.32 |
| Ti5 | 0.83 | 0.208 0.300 0.574 | 0.51 | Ge1 | 2.29 |
| Ti1 | 0.83 | 0.375 0.029 0.565 | 0.48 | Ge1 | 2.24 |
| Ti3 | 0.83 | 0.125 0.971 0.065 | 0.51 | Ge21 | 2.19 |
| Ti10 | 0.83 | 0.542 0.871 0.972 | 0.50 | Ge2 | 2.33 |
| Ti12 | 0.83 | 0.792 0.857 0.787 | 0.48 | Ge6 | 2.27 |
| Ti4 | 0.83 | 0.000 0.143 0.787 | 0.49 | Ge6 | 2.26 |
| Ti9 | 0.83 | 0.375 0.629 0.565 | 0.50 | Ge9 | 2.22 |
| Ge3 | 0.82 | 0.125 0.171 0.269 | 1.29 | Ba2 | 2.70 |
| Ge19 | 0.82 | 0.125 0.843 0.259 | 1.25 | Ba3 | 2.58 |
| Ge20 | 0.80 | 0.167 0.814 0.361 | 1.33 | Ba1 | 2.62 |
| Ge12 | 0.80 | 0.167 0.486 0.361 | 1.30 | Ba2 | 2.54 |
| Ge11 | 0.78 | 0.125 0.514 0.259 | 1.26 | Ba3 | 2.59 |
| Ge4 | 0.75 | 0.167 0.143 0.370 | 1.28 | Ba1 | 2.48 |
| Ge9 | 0.69 | 0.750 0.386 0.528 | 1.25 | Ti5 | 1.99 |
| Ge17 | 0.69 | 0.750 0.943 0.528 | 1.28 | Ti1 | 1.99 |
| Ge16 | 0.69 | 0.292 0.500 0.611 | 1.25 | Ti9 | 1.92 |
| Ge21 | 0.67 | 0.542 0.729 0.111 | 1.22 | Ti11 | 2.00 |
| Ge5 | 0.67 | 0.542 0.286 0.102 | 1.28 | Ti7 | 1.95 |
| Ge24 | 0.67 | 0.292 0.829 0.611 | 1.22 | Ti9 | 1.97 |
| Ge1 | 0.66 | 0.792 0.057 0.546 | 1.25 | Ti1 | 1.92 |
| Ge13 | 0.66 | 0.542 0.414 0.056 | 1.26 | Ti6 | 1.99 |
| Ge8 | 0.65 | 0.292 0.157 0.611 | 1.21 | Ti1 | 1.94 |
| Ge23 | 0.64 | 0.875 0.671 0.750 | 1.25 | Ti12 | 1.94 |
| Ge15 | 0.63 | 0.875 0.329 0.750 | 1.28 | Ti4 | 1.93 |
| Ge2 | 0.63 | 0.750 0.986 0.972 | 1.23 | Ti3 | 1.89 |
| Ge7 | 0.62 | 0.875 0.029 0.741 | 1.19 | Ti4 | 1.78 |
| Ge22 | 0.62 | 0.500 0.771 0.824 | 1.20 | Ti12 | 1.74 |
| Ge14 | 0.62 | 0.458 0.229 0.815 | 1.19 | Ti4 | 1.83 |
| Ge10 | 0.62 | 0.833 0.386 0.981 | 1.23 | Ti7 | 1.82 |
| Ge6 | 0.62 | 0.292 0.100 0.815 | 1.20 | Ti4 | 1.64 |
| Ge18 | 0.62 | 0.792 0.714 0.981 | 1.24 | Ti10 | 1.80 |

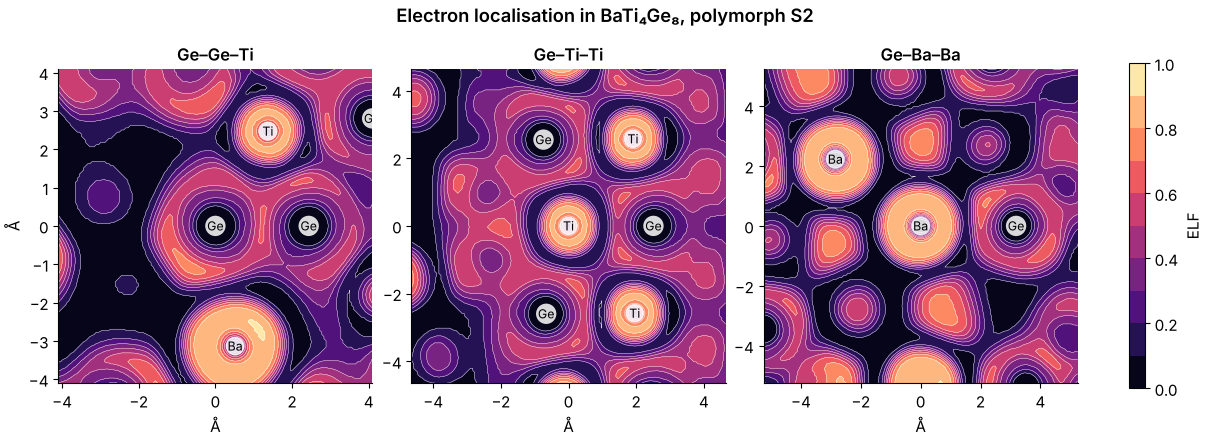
The electron localisation function of the valence electrons in planes through Ge–Ge–Ti, Ge–Ti–Ti and Ge–Ba–Ba. Atoms within 0.35 Å of a plane are labelled, and values inside their cores mean nothing. Any specks or ragged edges where the density is low are numerical noise.

VASP averages an electron's electrostatic energy in the smooth density over a small sphere round each nucleus. Between atoms of one element, a lower energy tends to bind the core electrons more tightly. It isn't a core level, which also feels exchange and correlation, and the true shape of the atom's own shells inside its sphere. So calculated core levels can split by more or less. These are VASP's values in eV, with the atoms in order of atomic number.

```
 average (electrostatic) potential at core
       1-103.2842       2-103.2145       3-103.0680       4-103.2065       5-103.1716
       6-103.2187       7-103.2495       8-103.2088       9-102.9600      10-103.2273
      11-103.3388      12-103.1990      13 -33.0825      14 -33.2338      15 -33.2748
      16 -32.8071      17 -32.9450      18 -33.2768      19 -33.2486      20 -33.3081
      21 -32.9041      22 -33.2209      23 -32.8349      24 -33.1776      25 -33.0351
      26 -33.2281      27 -33.2224      28 -33.2742      29 -32.9262      30 -33.2172
      31 -33.1598      32 -33.1024      33 -32.9816      34 -33.2055      35 -33.1884
      36 -33.2949      37 -87.2013      38 -87.5205      39 -87.1334
```

| Site | Energy at the core (eV) | Below the element's mean (eV) | Madelung potential of the Bader charges (V) |
| --- | --- | --- | --- |
| Ba1 | -87.201 | -0.08 | -6.15 |
| Ba2 | -87.520 | +0.24 | -6.79 |
| Ba3 | -87.133 | -0.15 | -6.01 |
| Ti1 | -103.284 | +0.09 | -12.63 |
| Ti2 | -103.215 | +0.02 | -8.63 |
| Ti3 | -103.068 | -0.13 | -9.40 |
| Ti4 | -103.207 | +0.01 | -12.94 |
| Ti5 | -103.172 | -0.02 | -13.35 |
| Ti6 | -103.219 | +0.02 | -8.93 |
| Ti7 | -103.249 | +0.05 | -9.55 |
| Ti8 | -103.209 | +0.01 | -12.76 |
| Ti9 | -102.960 | -0.24 | -13.84 |
| Ti10 | -103.227 | +0.03 | -8.74 |
| Ti11 | -103.339 | +0.14 | -8.78 |
| Ti12 | -103.199 | 0.00 | -12.85 |
| Ge1 | -33.083 | -0.05 | +3.67 |
| Ge2 | -33.234 | +0.10 | +12.71 |
| Ge3 | -33.275 | +0.14 | +2.26 |
| Ge4 | -32.807 | -0.32 | +6.65 |
| Ge5 | -32.945 | -0.19 | +10.72 |
| Ge6 | -33.277 | +0.15 | +5.97 |
| Ge7 | -33.249 | +0.12 | +1.24 |
| Ge8 | -33.308 | +0.18 | +1.10 |
| Ge9 | -32.904 | -0.23 | +4.18 |
| Ge10 | -33.221 | +0.09 | +12.52 |
| Ge11 | -32.835 | -0.30 | +7.01 |
| Ge12 | -33.178 | +0.05 | +2.12 |
| Ge13 | -33.035 | -0.10 | +10.52 |
| Ge14 | -33.228 | +0.10 | +6.45 |
| Ge15 | -33.222 | +0.09 | +1.24 |
| Ge16 | -33.274 | +0.14 | +1.28 |
| Ge17 | -32.926 | -0.21 | +4.55 |
| Ge18 | -33.217 | +0.09 | +12.33 |
| Ge19 | -33.160 | +0.03 | +4.37 |
| Ge20 | -33.102 | -0.03 | +3.59 |
| Ge21 | -32.982 | -0.15 | +11.10 |
| Ge22 | -33.206 | +0.07 | +6.70 |
| Ge23 | -33.188 | +0.06 | +1.31 |
| Ge24 | -33.295 | +0.16 | +1.13 |

The Madelung potentials are Ewald sums over point charges at the other nuclei. A higher one binds electrons more tightly, but it leaves out the atom's own charge and the shapes of its neighbours, so it need not follow small shifts. Their energy, E = ½ Σ qV, is -4.07 eV per atom with the Bader charges.

## Elastic constants of BaTi4Ge8, polymorph S2

The elastic tensor says how hard the crystal is to deform in each way, and so whether it is mechanically stable, how stiff a polycrystal or a film of it would be, and how fast sound travels in it. It is found here by straining the cell a little, relaxing the atoms and reading the stress.

### The set-up

The calculations are in VASP, with the projector augmented-wave method, plane waves up to 600 eV and r²SCAN+rVV10. The cell has 39 atoms, and its k-mesh is 11×4×3, centred on Γ. Since it is treated as a metal, as this cell has no gap at rest in this functional without spin polarisation, the levels are filled by linear tetrahedra, without Blöchl's correction and ignoring SIGMA, and the strains are twice the usual ones. Both lessen the swing of the shear constants with the mesh. There is no spin polarisation or spin–orbit coupling. Every distorted cell keeps that mesh and the same Fourier grids, of which the finer is 54×160×270, so that the errors of the grids cancel between cells. VASP calculates one fixed geometry at a time, which is called a point, and a quasi-Newton optimiser outside it moves the atoms between points, with a first guess at the curvatures that it corrects as it goes. The first point of a run starts from rough orbitals in PBE.

These settings move the minimum a little, so the cell was relaxed again, from where an earlier relaxation had ended, and then the atoms alone. The points' volumes were 720.77, 721.54, 720.66, 720.66, 720.66, 720.66, 720.66, 720.66, 720.66, 720.66, 720.66, 720.66 and 720.66 Å³. A soft crystal's stress depends strongly on where its atoms sit, so the limit on forces is 3 meV/Å, or 6 after eight points. VASP's input for the last of these points was:

```
ENCUT = 600
PREC = Normal
LASPH = True
GGA_COMPAT = False
LMAXMIX = 6
LREAL = False
ISIF = 2
ALGO = Normal
EDIFF = 1.95e-06
NELM = 100
NELMIN = 14
NBANDS = 291
ISMEAR = -4
SIGMA = 0.03
NGXF = 54
NGYF = 160
NGZF = 270
NGX = 24
NGY = 72
NGZ = 120
AMIX = 0.4
AMIX_MAG = 0.6
BMIX_MAG = 0.3
AMIN = 0.1
METAGGA = R2SCAN
LUSE_VDW = True
IVDW_NL = 2
BPARAM = 11.95
CPARAM = 0.0093
```

The run was last resumed at point 2, which starts the electrons afresh. There they settled in these cycles, whose columns are the step, the energy in eV, its change, the change of the band energy, the number of evaluations, and the residuals of the orbitals and of the density:

```
DAV:   1    -0.609183026096E+03   -0.60918E+03   -0.25743E+01 59628   0.389E+01    0.177E+01
DAV:   2    -0.653268815251E+03   -0.44086E+02   -0.22028E+02 66684   0.999E+01    0.406E+01
DAV:   3    -0.614350299361E+03    0.38919E+02   -0.12920E+02 66948   0.606E+01    0.235E+01
DAV:   4    -0.605856145862E+03    0.84942E+01   -0.40847E+01 69528   0.290E+01    0.120E+01
DAV:   5    -0.604146343903E+03    0.17098E+01   -0.69721E+00 70140   0.142E+01    0.869E+00
DAV:   6    -0.603026918086E+03    0.11194E+01   -0.31256E+00 69144   0.100E+01    0.605E+00
DAV:   7    -0.602663519887E+03    0.36340E+00   -0.17912E+00 70296   0.561E+00    0.393E+00
DAV:   8    -0.602574485208E+03    0.89035E-01   -0.18982E+00 63804   0.667E+00    0.163E+00
DAV:   9    -0.602627009211E+03   -0.52524E-01   -0.55004E-01 68448   0.446E+00    0.122E+00
DAV:  10    -0.602641433948E+03   -0.14425E-01   -0.25212E-01 69744   0.242E+00    0.759E-01
DAV:  11    -0.602644841483E+03   -0.34075E-02   -0.98989E-02 68844   0.206E+00    0.547E-01
DAV:  12    -0.602646433191E+03   -0.15917E-02   -0.34939E-02 67392   0.114E+00    0.540E-01
DAV:  13    -0.602643780603E+03    0.26526E-02   -0.11226E-02 66684   0.701E-01    0.281E-01
DAV:  14    -0.602643492318E+03    0.28829E-03   -0.12352E-02 69096   0.657E-01    0.132E-01
DAV:  15    -0.602643576094E+03   -0.83776E-04   -0.35033E-03 64608   0.403E-01    0.872E-02
DAV:  16    -0.602643561815E+03    0.14279E-04   -0.97279E-04 68160   0.208E-01    0.583E-02
DAV:  17    -0.602643562812E+03   -0.99688E-06   -0.36978E-04 68880   0.137E-01    0.427E-02
DAV:  18    -0.602643536352E+03    0.26459E-04   -0.18472E-04 68328   0.961E-02    0.210E-02
DAV:  19    -0.602643540532E+03   -0.41794E-05   -0.95151E-05 68172   0.572E-02    0.129E-02
DAV:  20    -0.602643540132E+03    0.40019E-06   -0.21630E-05 42324   0.340E-02    0.687E-03
DAV:  21    -0.602643538196E+03    0.19353E-05   -0.82159E-06 30468   0.273E-02
```

For each point the next listing has VASP's last cycle, its energy in eV and its stress, and then the largest force. The stress is in kbar, in the order xx, yy, zz, xy, yz, zx, and is positive in compression. Below, stresses are multiplied by −0.1, to be in GPa and positive in tension, and are put in the order xx, yy, zz, yz, xz, xy.

```
point 1
DAV:  21    -0.602636395406E+03    0.13210E-05   -0.56501E-06 29788   0.303E-02
   1 F= -.60263640E+03 E0= -.60263640E+03  d E =0.000000E+00
  in kB      -4.25589    -7.83703    -7.39074     0.00000     0.00000    -0.19073
  largest force 91.7 meV/Å
point 2
DAV:  21    -0.602643538196E+03    0.19353E-05   -0.82159E-06 30468   0.273E-02
   1 F= -.60264354E+03 E0= -.60264354E+03  d E =0.000000E+00
  in kB      -8.40357    -8.04552    -7.87537    -0.00000     0.00000     0.09715
  largest force 24.2 meV/Å
point 3
DAV:  13    -0.602644534008E+03   -0.48365E-06   -0.54958E-06 32928   0.275E-02
   1 F= -.60264453E+03 E0= -.60264453E+03  d E =0.000000E+00
  in kB      -6.75395    -7.02321    -6.94168     0.00000    -0.00000    -0.05727
  largest force 7.3 meV/Å
point 4
DAV:   5    -0.602644534246E+03    0.31563E-06   -0.53924E-06 30576   0.177E-02
   1 F= -.60264453E+03 E0= -.60264453E+03  d E =0.000000E+00
  in kB      -6.84554    -7.09831    -7.02359     0.00000    -0.00000    -0.05369
  largest force 6.7 meV/Å
point 5
DAV:  10    -0.602644591460E+03    0.47454E-07   -0.45413E-06 29676   0.268E-02
   1 F= -.60264459E+03 E0= -.60264459E+03  d E =0.000000E+00
  in kB      -6.73588    -6.96372    -6.83098     0.00000    -0.00000    -0.07941
  largest force 7.0 meV/Å
point 6
DAV:   7    -0.602644610445E+03    0.15784E-05   -0.19006E-05 43812   0.324E-02
   1 F= -.60264461E+03 E0= -.60264461E+03  d E =0.000000E+00
  in kB      -6.83115    -7.03687    -6.90075     0.00000    -0.00000    -0.09276
  largest force 5.1 meV/Å
point 7
DAV:   8    -0.602644594339E+03    0.49910E-06   -0.17441E-05 46908   0.510E-02
   1 F= -.60264459E+03 E0= -.60264459E+03  d E =0.000000E+00
  in kB      -6.72846    -6.93780    -6.80754     0.00000    -0.00000    -0.10144
  largest force 7.0 meV/Å
point 8
DAV:  14    -0.602644600689E+03   -0.35783E-07   -0.48502E-07 23604   0.671E-03
   1 F= -.60264460E+03 E0= -.60264460E+03  d E =0.000000E+00
  in kB      -6.94245    -7.11945    -6.98340     0.00000    -0.00000    -0.10830
  largest force 5.0 meV/Å
point 9
DAV:  14    -0.602644607877E+03    0.48836E-07   -0.81628E-07 25152   0.820E-03
   1 F= -.60264461E+03 E0= -.60264461E+03  d E =0.000000E+00
  in kB      -6.94357    -7.12507    -6.99382     0.00000    -0.00000    -0.07487
  largest force 8.0 meV/Å
point 10
DAV:  14    -0.602644618758E+03    0.19296E-07   -0.71295E-07 23316   0.771E-03
   1 F= -.60264462E+03 E0= -.60264462E+03  d E =0.000000E+00
  in kB      -6.93204    -7.14665    -7.01357     0.00000    -0.00000    -0.10742
  largest force 9.3 meV/Å
point 11
DAV:  14    -0.602644620252E+03   -0.36278E-07   -0.53390E-07 22236   0.691E-03
   1 F= -.60264462E+03 E0= -.60264462E+03  d E =0.000000E+00
  in kB      -6.94249    -7.12512    -6.99646     0.00000    -0.00000    -0.09623
  largest force 3.8 meV/Å
point 12
DAV:  14    -0.602644625733E+03   -0.30821E-07   -0.46183E-07 21768   0.669E-03
   1 F= -.60264463E+03 E0= -.60264463E+03  d E =0.000000E+00
  in kB      -6.93254    -7.13070    -6.99763     0.00000    -0.00000    -0.08214
  largest force 2.0 meV/Å
point 13
DAV:  14    -0.602644625879E+03   -0.10899E-07   -0.98578E-08 21048   0.261E-03
   1 F= -.60264463E+03 E0= -.60264463E+03  d E =0.000000E+00
  in kB      -6.92246    -7.11998    -6.98687     0.00000    -0.00000    -0.08197
  largest force 1.5 meV/Å
```

The last point's cell, and its atoms' positions in Å and forces in eV/Å, follow. The atoms are in the order 12 Ti, 24 Ge and 3 Ba.

```
  volume of cell :      720.66
      direct lattice vectors                 reciprocal lattice vectors
    -0.000000005  3.684066268 -0.000000000     0.027894361  0.271439200  0.000141525
    -0.055369204  0.000000000 10.913196385     0.000034136  0.000000000  0.091632355
    17.924803728 -1.842033109 -0.006677484     0.055788722  0.000000000  0.000283050

 POSITION                                       TOTAL-FORCE (eV/Angst)
 -----------------------------------------------------------------------------------
     10.04060      0.00000     10.88540        -0.000624     -0.000000      0.000003
     17.14157      0.00000      1.81413         0.000111      0.000000      0.000520
      1.16840      0.00000      0.07030         0.000232      0.000000     -0.000212
     14.21171      1.84203      1.81399        -0.000077     -0.000000      0.000642
     10.11106      0.00000      3.65254         0.000210      0.000000      0.000013
     17.13263      0.00000      5.44817         0.001158      0.000000      0.000569
      1.27633      0.00000      3.63354        -0.001467     -0.000000     -0.000404
     14.25369      1.84203      5.44847        -0.001116     -0.000000      0.000369
     10.14848      0.00000      7.20979         0.000868      0.000000      0.000524
     17.11489      0.00000      9.13131        -0.000924     -0.000000     -0.000077
      1.32255      0.00000      7.33921         0.000481      0.000000     -0.001074
     14.20293      1.84203      9.08764        -0.000255     -0.000000     -0.000034
      9.42763      1.84203      1.81595         0.000282      0.000000      0.000369
     16.58170      1.84203      0.00902        -0.000046     -0.000000      0.000420
      3.57165      0.00000      1.46863         0.000001     -0.000000     -0.001059
      7.84540      0.00000      1.98231        -0.000253     -0.000000     -0.000373
      1.86866      1.84203      1.84380         0.000425      0.000000     -0.000188
     14.85703      0.00000     -0.00019         0.000065      0.000000      0.000575
     12.08433      1.84203     10.88601        -0.000067     -0.000000      0.000380
     12.15310      0.00000      1.80539        -0.000221     -0.000000      0.000381
      9.27233      1.84203      5.44136         0.000751      0.000000      0.000280
     16.65575      1.84203      3.63471         0.000128      0.000000      0.000783
      3.39402      0.00000      5.28011         0.000109      0.000000     -0.000553
      7.61170      0.00000      5.84357         0.000274      0.000000     -0.000990
      1.77467      1.84203      5.49526         0.000546      0.000000     -0.001008
     14.89856      0.00000      3.62778        -0.000020     -0.000000      0.000268
     12.15189      1.84203      3.63589        -0.000326     -0.000000      0.000443
     12.18059      0.00000      5.43857        -0.000533     -0.000000      0.000155
      9.28108      1.84203      9.00546        -0.000291     -0.000000      0.000269
     16.69582      1.84203      7.28758         0.000070      0.000000      0.000710
      3.45666      0.00000      9.70147        -0.000163     -0.000000     -0.000863
      7.68202      0.00000      8.43927        -0.000004     -0.000000     -0.000401
      1.81296      1.84203      9.17829        -0.000351     -0.000000     -0.000685
     14.91748      0.00000      7.27722         0.000108      0.000000      0.000170
     12.16359      1.84203      7.25100         0.000062      0.000000      0.000395
     12.12808      0.00000      9.07188        -0.000164     -0.000000      0.000327
      6.26918      1.84203     10.77615         0.000710      0.000000     -0.000393
      5.66887      1.84203      3.64402         0.000109      0.000000     -0.000067
      4.91840      1.84203      7.41246         0.000204      0.000000     -0.000183
 -----------------------------------------------------------------------------------
    total drift:                               -0.022565      0.000989     -0.014724
```

This is the unstrained structure of polymorph S2. Reduced by its symmetry, with the conventional cell in Å and degrees and one atom of each site, it is:

```
Cm; a 35.850, b 3.684, c 10.913, α 90.0, β 90.3, γ 90.0
Ba 2a 0.176 0.500 0.988
Ba 2a 0.159 0.500 0.334
Ba 2a 0.138 0.500 0.679
Ti 2a 0.282 0.000 0.998
Ti 2a 0.478 0.000 0.167
Ti 2a 0.033 0.000 0.006
Ti 2a 0.397 0.500 0.167
Ti 2a 0.283 0.000 0.335
Ti 2a 0.479 0.000 0.500
Ti 2a 0.036 0.000 0.333
Ti 2a 0.398 0.500 0.500
Ti 2a 0.284 0.000 0.661
Ti 2a 0.479 0.000 0.837
Ti 2a 0.038 0.000 0.673
Ti 2a 0.397 0.500 0.833
Ge 2a 0.263 0.500 0.167
Ge 2a 0.463 0.500 0.001
Ge 2a 0.100 0.000 0.135
Ge 2a 0.219 0.000 0.182
Ge 2a 0.052 0.500 0.169
Ge 2a 0.414 0.000 0.000
Ge 2a 0.339 0.500 0.998
Ge 2a 0.339 0.000 0.166
Ge 2a 0.259 0.500 0.499
Ge 2a 0.465 0.500 0.334
Ge 2a 0.095 0.000 0.484
Ge 2a 0.213 0.000 0.536
Ge 2a 0.050 0.500 0.504
Ge 2a 0.416 0.000 0.333
Ge 2a 0.339 0.500 0.334
Ge 2a 0.341 0.000 0.499
Ge 2a 0.260 0.500 0.826
Ge 2a 0.467 0.500 0.668
Ge 2a 0.098 0.000 0.889
Ge 2a 0.215 0.000 0.774
Ge 2a 0.052 0.500 0.841
Ge 2a 0.417 0.000 0.667
Ge 2a 0.340 0.500 0.665
Ge 2a 0.340 0.000 0.832
Ba has 8 neighbours at 3.19–3.84 Å; Ti has 10 to 15 neighbours at 2.51–4.20 Å; Ge has 6 to 9 neighbours at 2.43–3.68 Å.
```

Tensors and directions refer to the frame that has x along a and y along b. In it the conventional cell's vectors, in Å, are:

```
a = 35.8496 0.0000 -0.0134
b = 0.0000 3.6841 0.0000
c = -0.0554 0.0000 10.9132
```

### The strained cells

Hooke's law in Voigt's notation is σ = C ε, where the indices 1 to 6 stand for xx, yy, zz, yz, xz and xy, and a shear is the engineering strain, twice the tensor's entry. The symmetry of this cell leaves 13 independent constants. Each strain gives six stresses, and 4 strains fix them all. Each is taken with both signs, and half the difference of the two stresses is used, which cancels the stress at rest and the term of second order. In each run the first point has the atoms carried along by the strain, and the later ones relax them at a fixed cell. The last geometry is calculated again, from its own orbitals, since the stress settles later than the energy. The forces' change between such repeats is their noise, and can take them a little over the limit.

Strain 1 is ε₃ = 2%, ε₄ = 3%.

```
point 1
DAV:  21    -0.602327391154E+03   -0.11537E-05   -0.98592E-06 39828   0.173E-02
   1 F= -.60232739E+03 E0= -.60232739E+03  d E =0.000000E+00
  in kB     -16.23878   -17.65840   -37.33082     0.00614   -24.32896    -0.16333
  largest force 132.1 meV/Å
point 2
DAV:  15    -0.602339245195E+03    0.97801E-06   -0.61817E-06 32556   0.273E-02
   1 F= -.60233925E+03 E0= -.60233925E+03  d E =0.000000E+00
  in kB     -15.28078   -17.69109   -34.79176     0.01898   -24.09840    -0.03894
  largest force 25.6 meV/Å
point 3
DAV:  12    -0.602339625887E+03    0.11359E-06   -0.71989E-06 36216   0.318E-02
   1 F= -.60233963E+03 E0= -.60233963E+03  d E =0.000000E+00
  in kB     -14.87884   -17.39119   -34.50347     0.06816   -24.04611     0.02013
  largest force 15.1 meV/Å
point 4
DAV:  10    -0.602339763729E+03    0.10172E-06   -0.60862E-06 34560   0.265E-02
   1 F= -.60233976E+03 E0= -.60233976E+03  d E =0.000000E+00
  in kB     -15.03318   -17.56361   -34.71458     0.11077   -24.05724    -0.03909
  largest force 6.3 meV/Å
point 5
DAV:  14    -0.602339783577E+03    0.57320E-07   -0.81950E-07 24972   0.885E-03
   1 F= -.60233978E+03 E0= -.60233978E+03  d E =0.000000E+00
  in kB     -15.20978   -17.70969   -34.83770     0.08673   -24.07186    -0.03985
  largest force 8.4 meV/Å
point 6
DAV:  14    -0.602339786246E+03   -0.45446E-07   -0.83520E-07 23784   0.937E-03
   1 F= -.60233979E+03 E0= -.60233979E+03  d E =0.000000E+00
  in kB     -15.19089   -17.71776   -34.82306     0.08817   -24.06725    -0.02719
  largest force 10.0 meV/Å
point 7
DAV:  14    -0.602339791860E+03   -0.71886E-08   -0.56504E-07 23928   0.742E-03
   1 F= -.60233979E+03 E0= -.60233979E+03  d E =0.000000E+00
  in kB     -15.17492   -17.70950   -34.83548     0.09717   -24.06422    -0.04493
  largest force 4.3 meV/Å
point 8
DAV:  14    -0.602339793688E+03   -0.17622E-07   -0.66176E-07 22992   0.822E-03
   1 F= -.60233979E+03 E0= -.60233979E+03  d E =0.000000E+00
  in kB     -15.21081   -17.70510   -34.82879     0.08008   -24.06679    -0.02905
  largest force 4.8 meV/Å
point 9
DAV:  14    -0.602339795958E+03    0.12704E-07   -0.58957E-07 23100   0.762E-03
   1 F= -.60233980E+03 E0= -.60233980E+03  d E =0.000000E+00
  in kB     -15.20886   -17.71841   -34.82996     0.09090   -24.06849    -0.04842
  largest force 7.3 meV/Å
point 10
DAV:  14    -0.602339797766E+03   -0.27794E-07   -0.56758E-07 22596   0.700E-03
   1 F= -.60233980E+03 E0= -.60233980E+03  d E =0.000000E+00
  in kB     -15.19191   -17.70892   -34.83217     0.09752   -24.06803    -0.03213
  largest force 7.2 meV/Å
point 11
DAV:  24    -0.602339791410E+03    0.18424E-05   -0.48684E-06 30516   0.195E-02
   1 F= -.60233979E+03 E0= -.60233979E+03  d E =0.000000E+00
  in kB     -15.25055   -17.78020   -34.90998     0.09698   -24.06453    -0.04327
  largest force 2.6 meV/Å
point 12
DAV:  14    -0.602339792172E+03   -0.36671E-08   -0.14451E-07 26844   0.349E-03
   1 F= -.60233979E+03 E0= -.60233979E+03  d E =0.000000E+00
  in kB     -15.17251   -17.70795   -34.83320     0.09707   -24.06416    -0.04420
  largest force 2.8 meV/Å
```

The last point's cell, positions and forces are:

```
  volume of cell :      734.92
      direct lattice vectors                 reciprocal lattice vectors
     0.000000000  3.684066300  0.055261000     0.027894361  0.271497005 -0.003853852
    -0.055369200  0.163697900 11.131460300     0.000034135 -0.001347832  0.089855464
    17.924803700 -1.842133300 -0.034441500     0.055788722 -0.000004163  0.000277561

 POSITION                                       TOTAL-FORCE (eV/Angst)
 -----------------------------------------------------------------------------------
     10.04883      0.17248     11.10782         0.000593     -0.000870     -0.001223
     17.12845      0.02769      1.84963         0.000010      0.000082     -0.001364
      1.17326      0.00347      0.08239        -0.001324      0.000548      0.000971
     14.20920      1.86769      1.87379         0.000020     -0.000094      0.000292
     10.11239      0.04859      3.71498        -0.000586      0.000326     -0.000357
     17.11629      0.07784      5.55349        -0.002779      0.000168     -0.000120
      1.28346      0.05614      3.72153         0.002206      0.000369     -0.000875
     14.25061      1.92133      5.58254         0.000102     -0.000146     -0.001044
     10.15059      0.10587      7.34989         0.000730      0.000129     -0.000690
     17.10314      0.13739      9.31646        -0.000805      0.000132      0.000316
      1.32238      0.11499      7.49411         0.000496      0.000038      0.001389
     14.20166      1.97766      9.29390         0.000760     -0.000019      0.000388
      9.44652      1.87062      1.87589         0.000060     -0.000367      0.000310
     16.58365      1.84244      0.03981        -0.000301      0.000031     -0.000316
      3.56605      0.02039      1.48473         0.000814      0.000044     -0.000366
      7.85381      0.02582      2.00349         0.000212     -0.000442     -0.001124
      1.85763      1.86630      1.91979        -0.000380     -0.000031     -0.000226
     14.85144     -0.00065     -0.00294         0.000157     -0.000043     -0.000420
     12.08886      2.00356     11.12620        -0.000012     -0.000232      0.001357
     12.15695      0.02601      1.83816        -0.000578     -0.000192      0.001461
      9.27649      1.93054      5.57615        -0.000323      0.000204      0.001663
     16.66055      1.89623      3.73525         0.000520      0.000029     -0.000367
      3.38776      0.09226      5.38916         0.000086     -0.000030      0.000921
      7.61481      0.08962      5.98847        -0.000419      0.000351     -0.000816
      1.75881      1.92946      5.64558        -0.000216     -0.000173     -0.000446
     14.89481      0.05305      3.69719        -0.000202      0.000034     -0.000035
     12.15583      1.89646      3.73444         0.000044     -0.000159      0.001138
     12.17814      0.07942      5.54271        -0.000205      0.000127      0.000320
      9.28543      1.96584      9.20432         0.000300     -0.000093      0.000338
     16.69950      1.95011      7.46233        -0.000284      0.000209      0.000348
      3.45208      0.13873      9.91207         0.000363      0.000291     -0.001622
      7.68164      0.12855      8.58602         0.000334     -0.000298     -0.000587
      1.80301      1.98425      9.39525        -0.000665      0.000072      0.001330
     14.91506      0.10774      7.41968        -0.000227      0.000210      0.000206
     12.16915      1.94671      7.42060         0.000007     -0.000090      0.000982
     12.12700      0.13259      9.24903         0.000175      0.000082     -0.000818
      6.28626      2.00562     11.00910         0.000383     -0.000188     -0.000778
      5.69700      1.90029      3.75313         0.001116     -0.000009      0.000284
      4.89947      1.95530      7.59439        -0.000184      0.000002     -0.000421
 -----------------------------------------------------------------------------------
    total drift:                               -0.018904     -0.030665     -0.010067
```

Strain 1 reversed is ε₃ = −2%, ε₄ = −3%.

```
point 1
DAV:  20    -0.602277209372E+03   -0.17576E-05   -0.18556E-05 49080   0.282E-02
   1 F= -.60227721E+03 E0= -.60227721E+03  d E =0.000000E+00
  in kB       3.10449     9.61429    31.72523    -0.00062    30.53005     0.05391
  largest force 169.7 meV/Å
point 2
DAV:  15    -0.602292929209E+03    0.36845E-07   -0.12563E-05 42444   0.391E-02
   1 F= -.60229293E+03 E0= -.60229293E+03  d E =0.000000E+00
  in kB       3.17031     9.54470    28.77323     0.08224    29.88094     0.02432
  largest force 39.8 meV/Å
point 3
DAV:  13    -0.602293496703E+03   -0.17782E-05   -0.14099E-05 46656   0.352E-02
   1 F= -.60229350E+03 E0= -.60229350E+03  d E =0.000000E+00
  in kB       2.75751     9.65677    28.74714     0.02588    29.94778     0.02115
  largest force 23.2 meV/Å
point 4
DAV:  11    -0.602293662515E+03    0.22814E-06   -0.72753E-06 41556   0.254E-02
   1 F= -.60229366E+03 E0= -.60229366E+03  d E =0.000000E+00
  in kB       3.02702     9.73935    28.90774     0.01977    29.95621     0.02107
  largest force 14.4 meV/Å
point 5
DAV:  14    -0.602293694722E+03   -0.29002E-07   -0.67605E-07 23568   0.777E-03
   1 F= -.60229369E+03 E0= -.60229369E+03  d E =0.000000E+00
  in kB       2.87074     9.62945    28.79084     0.02945    29.95011     0.04269
  largest force 7.2 meV/Å
point 6
DAV:  14    -0.602293688185E+03   -0.35085E-07   -0.54055E-07 23316   0.680E-03
   1 F= -.60229369E+03 E0= -.60229369E+03  d E =0.000000E+00
  in kB       2.87463     9.62957    28.79872     0.02662    29.95013     0.01305
  largest force 8.2 meV/Å
point 7
DAV:  14    -0.602293693641E+03    0.16735E-08   -0.47907E-07 23136   0.697E-03
   1 F= -.60229369E+03 E0= -.60229369E+03  d E =0.000000E+00
  in kB       2.88997     9.64950    28.81032     0.02725    29.95263     0.04719
  largest force 5.9 meV/Å
point 8
DAV:  29    -0.602293692347E+03    0.15730E-05   -0.11119E-05 39072   0.192E-02
   1 F= -.60229369E+03 E0= -.60229369E+03  d E =0.000000E+00
  in kB       3.40618    10.09512    29.33965     0.02715    29.95946     0.04571
  largest force 3.3 meV/Å
point 9
DAV:  14    -0.602293692637E+03   -0.48953E-07   -0.41669E-07 25656   0.644E-03
   1 F= -.60229369E+03 E0= -.60229369E+03  d E =0.000000E+00
  in kB       2.86523     9.64420    28.79029     0.02766    29.94876     0.03495
  largest force 3.7 meV/Å
point 10
DAV:  14    -0.602293693464E+03   -0.38679E-07   -0.43781E-07 24180   0.627E-03
   1 F= -.60229369E+03 E0= -.60229369E+03  d E =0.000000E+00
  in kB       2.88928     9.65006    28.80658     0.02656    29.94968     0.04310
  largest force 3.9 meV/Å
point 11
DAV:  14    -0.602293693533E+03   -0.19631E-07   -0.11854E-07 23316   0.288E-03
   1 F= -.60229369E+03 E0= -.60229369E+03  d E =0.000000E+00
  in kB       2.88402     9.64314    28.80035     0.02652    29.94958     0.04304
  largest force 2.0 meV/Å
```

The last point's cell, positions and forces are:

```
  volume of cell :      706.09
      direct lattice vectors                 reciprocal lattice vectors
    -0.000000000  3.684066300 -0.055261000     0.027894360  0.271503699  0.004300081
    -0.055369200 -0.163697900 10.694932500     0.000034136  0.001402858  0.093523875
    17.924803700 -1.841932900  0.021086500     0.055788722  0.000004333  0.000288893

 POSITION                                       TOTAL-FORCE (eV/Angst)
 -----------------------------------------------------------------------------------
     10.03584     -0.16884     10.66691         0.000192     -0.000012      0.000052
     17.15832     -0.02756      1.77854         0.000366      0.000003     -0.000309
      1.16089     -0.00379      0.06528        -0.000868     -0.000118     -0.000633
     14.21259      1.81563      1.75240         0.000504      0.000163      0.000046
     10.11479     -0.04969      3.58614         0.000859      0.000133     -0.000585
     17.15430     -0.07946      5.34034         0.000568     -0.000054      0.000743
      1.25832     -0.05541      3.55327         0.001092     -0.000308     -0.000330
     14.25360      1.76185      5.31532         0.000330      0.000104      0.000159
     10.14503     -0.10575      7.06913         0.000303      0.000110     -0.000306
     17.13177     -0.13502      8.94712         0.001036     -0.000016      0.000472
      1.31767     -0.11436      7.18961        -0.000944     -0.000226      0.000121
     14.20103      1.70524      8.88024        -0.000090      0.000022      0.000451
      9.41293      1.81565      1.75677         0.000510      0.000071      0.000311
     16.57653      1.84319     -0.02089         0.001006      0.000034      0.000210
      3.57549     -0.02583      1.45761         0.000543     -0.000080     -0.000582
      7.84178     -0.02269      1.95230         0.000266     -0.000003      0.000433
      1.88220      1.81476      1.77667        -0.000863     -0.000080     -0.001809
     14.86345      0.00069      0.00102        -0.000185      0.000026      0.000291
     12.07942      1.67929     10.64509        -0.000563      0.000022      0.000114
     12.15317     -0.02718      1.77170        -0.000421      0.000002     -0.000039
      9.26762      1.75741      5.30533         0.000658     -0.000012     -0.000557
     16.64377      1.78805      3.53404         0.000603      0.000090      0.000130
      3.40052     -0.09139      5.16060         0.000260     -0.000056      0.000999
      7.61050     -0.08427      5.69331        -0.000448      0.000003     -0.000183
      1.79720      1.75495      5.35012        -0.000463      0.000054      0.001568
     14.90081     -0.05400      3.55867         0.000122      0.000011     -0.000197
     12.14923      1.78556      3.53720        -0.000718      0.000096     -0.000143
     12.18318     -0.08162      5.33445        -0.000773      0.000016     -0.000046
      9.26726      1.71525      8.80441         0.000553     -0.000005     -0.000114
     16.68877      1.73458      7.11352         0.001351     -0.000006      0.000462
      3.46113     -0.13793      9.49828        -0.000101     -0.000013     -0.000074
      7.67737     -0.13124      8.27971        -0.000520      0.000005     -0.000478
      1.82697      1.70062      8.96558        -0.001168     -0.000115     -0.000605
     14.92091     -0.10776      7.13422        -0.000162      0.000013      0.000366
     12.15489      1.73505      7.08174        -0.001103      0.000065     -0.000031
     12.12814     -0.13554      8.89426        -0.001071      0.000004     -0.000110
      6.24911      1.68212     10.54014        -0.000581      0.000081     -0.000185
      5.65775      1.78552      3.53606        -0.000514      0.000053     -0.000018
      4.93374      1.72867      7.22815         0.000434     -0.000079      0.000404
 -----------------------------------------------------------------------------------
    total drift:                                0.016869     -0.018362     -0.018970
```

Strain 2 is ε₅ = 3%, ε₆ = 3%.

```
point 1
DAV:  21    -0.602367012856E+03    0.45593E-06   -0.98766E-06 34848   0.240E-02
   1 F= -.60236701E+03 E0= -.60236701E+03  d E =0.000000E+00
  in kB      -4.26875    -4.81560    -5.51630   -21.99409     1.02707   -18.99500
  largest force 289.4 meV/Å
point 2
DAV:  20    -0.602453604130E+03    0.77731E-06   -0.50385E-06 34464   0.183E-02
   1 F= -.60245360E+03 E0= -.60245360E+03  d E =0.000000E+00
  in kB      -5.10280    -5.63331    -5.64760   -14.24464     0.90901   -13.13318
  largest force 64.4 meV/Å
point 3
DAV:  16    -0.602456255479E+03   -0.27819E-06   -0.88745E-06 41340   0.251E-02
   1 F= -.60245626E+03 E0= -.60245626E+03  d E =0.000000E+00
  in kB      -4.97474    -5.64833    -5.60915   -14.11488     0.92034   -13.82777
  largest force 40.3 meV/Å
point 4
DAV:  12    -0.602457347274E+03    0.16145E-05   -0.15343E-05 46824   0.336E-02
   1 F= -.60245735E+03 E0= -.60245735E+03  d E =0.000000E+00
  in kB      -3.38208    -4.16126    -4.17524   -14.40312     0.90281   -13.75149
  largest force 23.6 meV/Å
point 5
DAV:  20    -0.602457346371E+03    0.18009E-05   -0.11096E-05 36096   0.317E-02
   1 F= -.60245735E+03 E0= -.60245735E+03  d E =0.000000E+00
  in kB      -4.84182    -5.62672    -5.62776   -14.39979     0.90347   -13.74683
  largest force 19.2 meV/Å
point 6
DAV:  16    -0.602456558183E+03    0.46811E-06   -0.58817E-06 37212   0.280E-02
   1 F= -.60245656E+03 E0= -.60245656E+03  d E =0.000000E+00
  in kB      -4.54004    -5.44277    -5.35355   -14.12249     0.86051   -13.32182
  largest force 89.3 meV/Å
point 7
DAV:  15    -0.602457891722E+03    0.11132E-05   -0.54788E-06 33696   0.253E-02
   1 F= -.60245789E+03 E0= -.60245789E+03  d E =0.000000E+00
  in kB      -4.74733    -5.53892    -5.56993   -14.29943     0.89945   -13.63803
  largest force 16.3 meV/Å
point 8
DAV:  33    -0.602458257763E+03   -0.10743E-04   -0.10488E-04 46644   0.929E-02
   1 F= -.60245826E+03 E0= -.60245826E+03  d E =0.000000E+00
  in kB      -2.58411    -3.49134    -3.54807   -14.18726     0.89250   -13.54092
  largest force 17.3 meV/Å
point 9
DAV:  21    -0.602458244331E+03    0.29015E-06   -0.85272E-06 32916   0.247E-02
   1 F= -.60245824E+03 E0= -.60245824E+03  d E =0.000000E+00
  in kB      -4.69930    -5.57990    -5.62831   -14.19071     0.89272   -13.54951
  largest force 18.0 meV/Å
point 10
DAV:  14    -0.602458836224E+03   -0.25364E-07   -0.14309E-06 27960   0.132E-02
   1 F= -.60245884E+03 E0= -.60245884E+03  d E =0.000000E+00
  in kB      -4.47917    -5.51756    -5.53966   -14.08273     0.89235   -13.52653
  largest force 15.2 meV/Å
point 11
DAV:  14    -0.602459437321E+03    0.63039E-07   -0.24637E-06 29712   0.185E-02
   1 F= -.60245944E+03 E0= -.60245944E+03  d E =0.000000E+00
  in kB      -4.30521    -5.54157    -5.41607   -13.89426     0.88639   -13.47068
  largest force 13.1 meV/Å
point 12
DAV:  15    -0.602458466421E+03    0.11511E-05   -0.78190E-06 34716   0.377E-02
   1 F= -.60245847E+03 E0= -.60245847E+03  d E =0.000000E+00
  in kB      -3.42177    -5.54387    -5.39247   -13.35771     0.85665   -12.89245
  largest force 44.1 meV/Å
point 13
DAV:  14    -0.602459721251E+03    0.17721E-05   -0.16490E-05 45288   0.552E-02
   1 F= -.60245972E+03 E0= -.60245972E+03  d E =0.000000E+00
  in kB      -4.03116    -5.46267    -5.39826   -13.77555     0.88304   -13.27822
  largest force 21.9 meV/Å
point 14
DAV:  14    -0.602459600963E+03    0.13902E-05   -0.66134E-06 30048   0.272E-02
   1 F= -.60245960E+03 E0= -.60245960E+03  d E =0.000000E+00
  in kB      -3.41046    -5.34682    -5.43482   -13.51325     0.87823   -12.99534
  largest force 22.4 meV/Å
point 15
DAV:  14    -0.602459801858E+03    0.43290E-06   -0.36531E-06 30996   0.232E-02
   1 F= -.60245980E+03 E0= -.60245980E+03  d E =0.000000E+00
  in kB      -3.90201    -5.49550    -5.47688   -13.71152     0.87910   -13.21919
  largest force 5.0 meV/Å
point 16
DAV:  14    -0.602459793277E+03    0.14284E-06   -0.10764E-06 26268   0.107E-02
   1 F= -.60245979E+03 E0= -.60245979E+03  d E =0.000000E+00
  in kB      -3.69126    -5.43610    -5.44136   -13.61111     0.88115   -13.13465
  largest force 14.9 meV/Å
point 17
DAV:  14    -0.602459822734E+03   -0.13722E-07   -0.80559E-07 23460   0.905E-03
   1 F= -.60245982E+03 E0= -.60245982E+03  d E =0.000000E+00
  in kB      -3.79545    -5.47667    -5.45751   -13.66021     0.87934   -13.17282
  largest force 7.6 meV/Å
point 18
DAV:  14    -0.602459815591E+03   -0.52954E-07   -0.62627E-07 24000   0.785E-03
   1 F= -.60245982E+03 E0= -.60245982E+03  d E =0.000000E+00
  in kB      -3.71557    -5.45463    -5.44542   -13.63154     0.87905   -13.13395
  largest force 5.5 meV/Å
point 19
DAV:  14    -0.602459815742E+03   -0.11525E-07   -0.13646E-07 21120   0.316E-03
   1 F= -.60245982E+03 E0= -.60245982E+03  d E =0.000000E+00
  in kB      -3.70151    -5.44198    -5.43235   -13.63043     0.87906   -13.13351
  largest force 2.8 meV/Å
```

The last point's cell, positions and forces are:

```
  volume of cell :      720.34
      direct lattice vectors                 reciprocal lattice vectors
     0.055261000  3.684066300  0.000000000     0.023831373  0.271081727 -0.000215947
     0.108328700 -0.000830500 10.912365900    -0.001340953  0.000020114  0.091652469
    17.897073000 -1.573161000  0.262194600     0.055809591 -0.000837144 -0.000554094

 POSITION                                       TOTAL-FORCE (eV/Angst)
 -----------------------------------------------------------------------------------
     10.10261      0.18634      0.17427         0.000689     -0.001033     -0.001014
     17.15408      0.18983      2.03074        -0.000697     -0.000045      0.000839
      1.15903      0.03110      0.06781        -0.000271      0.000662      0.000352
     14.25881      2.02240      2.00557        -0.000827     -0.000571      0.000036
     10.14969      0.18443      3.85655        -0.002014     -0.000471     -0.001440
     17.21274      0.18988      5.66278        -0.000456     -0.000128     -0.000748
      1.32077      0.03178      3.62596        -0.002640      0.000876     -0.000021
     14.35572      2.02258      5.63945        -0.000610     -0.000657     -0.000061
     10.26319      0.18246      7.42543        -0.001446     -0.000491      0.000546
     17.25184      0.18930      9.34561        -0.001217      0.000099      0.000654
      1.42217      0.03196      7.31922         0.001039      0.001116      0.000019
     14.36836      2.02459      9.27751        -0.000400     -0.000668     -0.000519
      9.50122      2.02171      2.02423        -0.000087     -0.000080      0.000020
     16.71081      2.03110     11.14649         0.000188     -0.000060      0.000203
      3.58318      0.02651      1.55956         0.000452      0.000364      0.000140
      7.89305      0.19331      2.04124        -0.000028     -0.000326     -0.000169
      1.89862      1.86617      1.83569         0.000513      0.000467      0.000491
     14.95807      0.18804     11.10135         0.000297     -0.000028      0.000477
     12.27684      2.02625     11.08215         0.000274      0.000142      0.000027
     12.17709      0.18299      2.00281         0.000256     -0.000071      0.000246
      9.40864      2.02274      5.65447         0.000162     -0.000146      0.000009
     16.73062      2.03441      3.86396         0.000140      0.000075      0.000211
      3.47968      0.03728      5.25190         0.000393      0.000310      0.000081
      7.72627      0.18799      6.03968        -0.000346     -0.000414     -0.001043
      1.88681      1.87475      5.47331         0.000683      0.000617      0.000292
     14.94167      0.18734      3.81932         0.000804      0.000121      0.000018
     12.22694      2.02712      3.83547         0.000120      0.000147     -0.000082
     12.25814      0.18265      5.63564         0.000421     -0.000162     -0.000152
      9.42153      2.02368      9.21141         0.000265     -0.000121      0.000122
     16.82857      2.03553      7.51512         0.000862     -0.000237      0.000081
      3.58520      0.03464      9.74038         0.000525      0.000403     -0.000312
      7.79231      0.18882      8.61050         0.000424     -0.000175     -0.000586
      1.97763      1.86927      9.16106         0.000621      0.000541      0.000498
     15.02393      0.18773      7.46694         0.000617      0.000013     -0.000056
     12.30069      2.02462      7.45388         0.000626      0.000166      0.000137
     12.26506      0.18306      9.26966         0.000462     -0.000248      0.000131
      6.39422      2.04347     10.90974         0.000299     -0.000354      0.000191
      5.95088      2.01678      3.81322        -0.000583     -0.000065     -0.000022
      5.02885      1.86288      7.44147         0.000491      0.000432      0.000404
 -----------------------------------------------------------------------------------
    total drift:                                0.008973     -0.017020      0.002814
```

Strain 2 reversed is ε₅ = −3%, ε₆ = −3%.

```
point 1
DAV:  19    -0.602369224476E+03    0.18461E-05   -0.14183E-05 41268   0.288E-02
   1 F= -.60236922E+03 E0= -.60236922E+03  d E =0.000000E+00
  in kB      -3.99305    -4.69657    -4.86421    21.97090     0.86332    18.83042
  largest force 278.6 meV/Å
point 2
DAV:  20    -0.602460456622E+03    0.84881E-07   -0.48623E-06 33180   0.236E-02
   1 F= -.60246046E+03 E0= -.60246046E+03  d E =0.000000E+00
  in kB      -3.41912    -6.15077    -5.33856    13.82850     0.87936    13.01612
  largest force 37.1 meV/Å
point 3
DAV:  13    -0.602461795755E+03    0.10018E-05   -0.15798E-05 42660   0.371E-02
   1 F= -.60246180E+03 E0= -.60246180E+03  d E =0.000000E+00
  in kB      -2.91175    -5.48915    -4.65615    13.50158     0.87622    13.37099
  largest force 45.9 meV/Å
point 4
DAV:  12    -0.602462292502E+03   -0.13639E-05   -0.13366E-05 38100   0.325E-02
   1 F= -.60246229E+03 E0= -.60246229E+03  d E =0.000000E+00
  in kB      -3.47352    -6.15159    -5.20552    13.67513     0.87761    13.34914
  largest force 30.1 meV/Å
point 5
DAV:  14    -0.602462508136E+03    0.37748E-06   -0.43653E-06 34140   0.250E-02
   1 F= -.60246251E+03 E0= -.60246251E+03  d E =0.000000E+00
  in kB      -3.54045    -6.34039    -5.41869    13.66137     0.87550    13.30625
  largest force 19.2 meV/Å
point 6
DAV:  14    -0.602462577625E+03    0.17448E-07   -0.10080E-06 25440   0.102E-02
   1 F= -.60246258E+03 E0= -.60246258E+03  d E =0.000000E+00
  in kB      -3.46664    -6.21767    -5.27342    13.65504     0.87594    13.34603
  largest force 15.8 meV/Å
point 7
DAV:  20    -0.602462579659E+03   -0.25285E-06   -0.19192E-05 45204   0.331E-02
   1 F= -.60246258E+03 E0= -.60246258E+03  d E =0.000000E+00
  in kB      -3.49853    -6.24861    -5.30991    13.65531     0.87587    13.34602
  largest force 6.0 meV/Å
point 8
DAV:  14    -0.602462585456E+03   -0.29118E-07   -0.51263E-07 27672   0.663E-03
   1 F= -.60246259E+03 E0= -.60246259E+03  d E =0.000000E+00
  in kB      -3.42026    -6.20977    -5.26599    13.65630     0.87694    13.32037
  largest force 4.6 meV/Å
point 9
DAV:  14    -0.602462588668E+03   -0.25495E-07   -0.71732E-07 25476   0.954E-03
   1 F= -.60246259E+03 E0= -.60246259E+03  d E =0.000000E+00
  in kB      -3.45209    -6.21742    -5.27800    13.65056     0.87482    13.34946
  largest force 5.6 meV/Å
point 10
DAV:  14    -0.602462582219E+03   -0.36875E-07   -0.59873E-07 24108   0.733E-03
   1 F= -.60246258E+03 E0= -.60246258E+03  d E =0.000000E+00
  in kB      -3.43200    -6.21180    -5.26739    13.64573     0.87606    13.32880
  largest force 4.9 meV/Å
point 11
DAV:  14    -0.602462582422E+03   -0.99390E-08   -0.15778E-07 23316   0.364E-03
   1 F= -.60246258E+03 E0= -.60246258E+03  d E =0.000000E+00
  in kB      -3.42638    -6.20601    -5.26101    13.64555     0.87613    13.32783
  largest force 2.6 meV/Å
```

The last point's cell, positions and forces are:

```
  volume of cell :      720.34
      direct lattice vectors                 reciprocal lattice vectors
    -0.055261000  3.684066300 -0.000000000     0.031982464  0.271918935  0.000621263
    -0.219067100  0.000830500 10.914026900     0.001409255  0.000021139  0.091653494
    17.952534400 -2.110905200 -0.275549600     0.055818086  0.000837271  0.001120321

 POSITION                                       TOTAL-FORCE (eV/Angst)
 -----------------------------------------------------------------------------------
      9.87786     -0.18980     10.67458        -0.000088      0.000126      0.000819
     17.11471     -0.18945      1.59728        -0.000728     -0.000087      0.001260
      1.16825     -0.02895      0.07106         0.000734     -0.000495     -0.001036
     14.15723      1.65700      1.62050        -0.001039      0.000109      0.001388
     10.06984     -0.19281      3.44855        -0.001458      0.000181      0.001105
     17.04835     -0.19012      5.23233         0.001527     -0.000007     -0.002104
      1.20140     -0.02374      3.63308        -0.002502     -0.000372     -0.000329
     14.14479      1.65703      5.25888        -0.000243     -0.000154      0.000341
     10.04247     -0.18616      7.00805         0.000378      0.000134      0.001564
     16.96889     -0.19098      8.91606        -0.000444      0.000038     -0.000189
      1.21487     -0.02590      7.34780         0.001785      0.000202     -0.001615
     14.03901      1.65569      8.89806         0.000169      0.000113      0.001085
      9.37339      1.65700      1.60435         0.000619     -0.000010     -0.000465
     16.55471      1.65077     -0.21696         0.000552     -0.000087     -0.000134
      3.55178     -0.02035      1.42066        -0.000049     -0.000413     -0.000615
      7.82083     -0.19648      1.85488         0.000113      0.000129      0.000474
      1.82399      1.82218      1.85138        -0.000020     -0.000134      0.000634
     14.85475     -0.19193     -0.18981         0.000104     -0.000073      0.000623
     11.89530      1.65008     10.68888         0.000116      0.000155     -0.000457
     12.12677     -0.19080      1.60829        -0.000373     -0.000110      0.000412
      9.14542      1.65445      5.24048        -0.000536      0.000059      0.000017
     16.55961      1.64967      3.40639        -0.001178      0.000100      0.000152
      3.30897     -0.02197      5.22279        -0.000068      0.000412     -0.000351
      7.52275     -0.19468      5.70728         0.000065     -0.000118     -0.000866
      1.66196      1.81950      5.50794         0.000179     -0.000002     -0.000145
     14.83490     -0.19055      3.43638        -0.000271     -0.000131      0.000202
     12.07439      1.64976      3.43781        -0.000425      0.000000     -0.000087
     12.09927     -0.19055      5.24514        -0.000089     -0.000063     -0.000239
      9.14913      1.66162      8.80490        -0.000185     -0.000031      0.000660
     16.56035      1.64761      7.05675         0.001463      0.000088     -0.000340
      3.30548     -0.02940      9.66084        -0.000182      0.000541      0.000272
      7.56979     -0.18527      8.29692         0.000140     -0.000046     -0.001119
      1.63172      1.81845      9.18736         0.000195      0.000045     -0.000252
     14.80607     -0.18985      7.08652         0.000360     -0.000225     -0.000464
     12.02825      1.65232      7.05039         0.000539      0.000085     -0.000012
     11.99841     -0.18996      8.87485         0.000083     -0.000018      0.000047
      6.11492      1.63115     10.63285         0.000236      0.000220     -0.000010
      5.59488      1.70990      3.54824        -0.000116     -0.000054      0.000132
      4.74338      1.83038      7.36401         0.000642     -0.000107     -0.000359
 -----------------------------------------------------------------------------------
    total drift:                                0.011948     -0.019420     -0.004781
```

Strain 3 is ε₁ = 2%.

```
point 1
DAV:  24    -0.602472377347E+03    0.13888E-05   -0.10844E-05 36120   0.226E-02
   1 F= -.60247238E+03 E0= -.60247238E+03  d E =0.000000E+00
  in kB     -43.89649   -18.37488   -15.78569    -0.00000    -0.00000    -0.10699
  largest force 199.8 meV/Å
point 2
DAV:  17    -0.602517022229E+03   -0.14523E-06   -0.84463E-06 38088   0.245E-02
   1 F= -.60251702E+03 E0= -.60251702E+03  d E =0.000000E+00
  in kB     -33.46365   -16.88489   -15.49277    -0.00000    -0.00000    -0.88216
  largest force 56.4 meV/Å
point 3
DAV:  14    -0.602518906999E+03    0.12467E-06   -0.47367E-06 35052   0.289E-02
   1 F= -.60251891E+03 E0= -.60251891E+03  d E =0.000000E+00
  in kB     -33.24725   -16.76473   -15.28565    -0.00000    -0.00000    -0.52522
  largest force 29.0 meV/Å
point 4
DAV:  14    -0.602519535072E+03    0.10961E-05   -0.68173E-06 38040   0.365E-02
   1 F= -.60251954E+03 E0= -.60251954E+03  d E =0.000000E+00
  in kB     -32.82353   -16.58118   -15.00703    -0.00000    -0.00000    -0.45465
  largest force 21.4 meV/Å
point 5
DAV:  14    -0.602519897480E+03    0.33739E-06   -0.13849E-06 27996   0.126E-02
   1 F= -.60251990E+03 E0= -.60251990E+03  d E =0.000000E+00
  in kB     -32.88145   -16.67649   -15.09165    -0.00000    -0.00000    -0.29806
  largest force 10.6 meV/Å
point 6
DAV:  23    -0.602519897712E+03   -0.11819E-05   -0.62096E-06 32664   0.172E-02
   1 F= -.60251990E+03 E0= -.60251990E+03  d E =0.000000E+00
  in kB     -32.84674   -16.64268   -15.05532    -0.00000    -0.00000    -0.29717
  largest force 9.3 meV/Å
point 7
DAV:  14    -0.602519945862E+03    0.41240E-07   -0.10026E-06 27492   0.960E-03
   1 F= -.60251995E+03 E0= -.60251995E+03  d E =0.000000E+00
  in kB     -32.78428   -16.60949   -15.07912    -0.00000    -0.00000    -0.25608
  largest force 7.5 meV/Å
point 8
DAV:  14    -0.602519939232E+03   -0.55021E-07   -0.77051E-07 25728   0.860E-03
   1 F= -.60251994E+03 E0= -.60251994E+03  d E =0.000000E+00
  in kB     -32.72876   -16.62026   -15.09445    -0.00000    -0.00000    -0.29267
  largest force 11.6 meV/Å
point 9
DAV:  14    -0.602519947691E+03    0.69558E-08   -0.64824E-07 24468   0.820E-03
   1 F= -.60251995E+03 E0= -.60251995E+03  d E =0.000000E+00
  in kB     -32.81525   -16.64112   -15.10219    -0.00000    -0.00000    -0.27175
  largest force 6.3 meV/Å
point 10
DAV:  14    -0.602519950596E+03   -0.17724E-07   -0.63605E-07 23424   0.793E-03
   1 F= -.60251995E+03 E0= -.60251995E+03  d E =0.000000E+00
  in kB     -32.76851   -16.62403   -15.09674    -0.00000    -0.00000    -0.25661
  largest force 5.9 meV/Å
point 11
DAV:  14    -0.602519950676E+03   -0.13562E-07   -0.14209E-07 23244   0.370E-03
   1 F= -.60251995E+03 E0= -.60251995E+03  d E =0.000000E+00
  in kB     -32.74922   -16.60656   -15.07857    -0.00000    -0.00000    -0.25685
  largest force 1.7 meV/Å
```

The last point's cell, positions and forces are:

```
  volume of cell :      735.08
      direct lattice vectors                 reciprocal lattice vectors
    -0.000000005  3.684066300 -0.000000000     0.027347412  0.271439198  0.000141525
    -0.056476600  0.000000000 10.913196400     0.000033466  0.000000000  0.091632355
    18.283299803 -1.842033125 -0.006677500     0.054694825  0.000000000  0.000283050

 POSITION                                       TOTAL-FORCE (eV/Angst)
 -----------------------------------------------------------------------------------
     10.28352      0.00000     10.87974         0.000435      0.000000      0.000196
     17.46394      0.00000      1.81678         0.000564      0.000000      0.000712
      1.15972      0.00000      0.07444         0.001249      0.000000     -0.001088
     14.48949      1.84203      1.81170         0.001110      0.000000      0.000237
     10.34841      0.00000      3.64475         0.000805      0.000000      0.000791
     17.47251      0.00000      5.44643         0.000171      0.000000      0.000451
      1.23320      0.00000      3.64424         0.000125      0.000000     -0.000273
     14.52363      1.84203      5.45171        -0.000743     -0.000000      0.000281
     10.37440      0.00000      7.21920        -0.000185     -0.000000      0.001036
     17.44878      0.00000      9.13111         0.000247      0.000000     -0.001613
      1.30832      0.00000      7.34166        -0.001280     -0.000000     -0.000701
     14.48340      1.84203      9.08531        -0.000876     -0.000000      0.000577
      9.65290      1.84203      1.80838        -0.000179     -0.000000     -0.000235
     16.91065      1.84203      0.00886         0.000650      0.000000     -0.000000
      3.58791      0.00000      1.50497        -0.000208     -0.000000     -0.000176
      8.05547      0.00000      1.94364         0.000165      0.000000      0.000415
      1.84952      1.84203      1.85279        -0.000144     -0.000000      0.000246
     15.16627      0.00000     -0.00265         0.000715      0.000000     -0.000154
     12.34603      1.84203     10.88386        -0.000100     -0.000000      0.000195
     12.41575      0.00000      1.80337         0.000164      0.000000     -0.000019
      9.49182      1.84203      5.44445        -0.001089     -0.000000     -0.000528
     16.96202      1.84203      3.63644         0.000379      0.000000     -0.000173
      3.42060      0.00000      5.19548        -0.000137     -0.000000     -0.000244
      7.81875      0.00000      5.86806         0.000316      0.000000     -0.000441
      1.78433      1.84203      5.49985        -0.000146     -0.000000     -0.000177
     15.19246      0.00000      3.63207        -0.000131     -0.000000      0.000406
     12.41016      1.84203      3.63531         0.000003      0.000000      0.000057
     12.43166      0.00000      5.44166        -0.000126     -0.000000      0.000122
      9.48326      1.84203      9.00934        -0.000103     -0.000000      0.000626
     17.02292      1.84203      7.28707        -0.000614     -0.000000      0.000014
      3.47398      0.00000      9.71960        -0.000497     -0.000000     -0.000166
      7.86104      0.00000      8.44345        -0.000671     -0.000000     -0.000273
      1.80837      1.84203      9.18213         0.000242      0.000000     -0.000285
     15.22476      0.00000      7.27571        -0.000456     -0.000000     -0.000025
     12.41546      1.84203      7.25359        -0.000536     -0.000000      0.000123
     12.39022      0.00000      9.07093        -0.000220     -0.000000     -0.000001
      6.40486      1.84203     10.76261         0.000346      0.000000     -0.000333
      5.93276      1.84203      3.68214         0.000559      0.000000      0.000962
      4.93372      1.84203      7.39727         0.000194      0.000000     -0.000539
 -----------------------------------------------------------------------------------
    total drift:                                0.028218      0.001082     -0.010183
```

Strain 3 reversed is ε₁ = −2%.

```
point 1
DAV:  20    -0.602460575269E+03   -0.88864E-06   -0.10556E-05 36900   0.273E-02
   1 F= -.60246058E+03 E0= -.60246058E+03  d E =0.000000E+00
  in kB      34.97919     5.96336     3.14410     0.00000    -0.00000    -0.07843
  largest force 212.0 meV/Å
point 2
DAV:  18    -0.602508099620E+03   -0.14942E-05   -0.58360E-06 33588   0.235E-02
   1 F= -.60250810E+03 E0= -.60250810E+03  d E =0.000000E+00
  in kB      24.29484     5.14215     3.05121     0.00000     0.00000     0.45763
  largest force 45.7 meV/Å
point 3
DAV:  18    -0.602504975405E+03   -0.12946E-05   -0.12191E-05 43488   0.193E-02
   1 F= -.60250498E+03 E0= -.60250498E+03  d E =0.000000E+00
  in kB      23.86845     4.73030     2.74672     0.00000     0.00000     0.14866
  largest force 106.5 meV/Å
point 4
DAV:  21    -0.602508100144E+03    0.25943E-06   -0.11320E-05 33864   0.274E-02
   1 F= -.60250810E+03 E0= -.60250810E+03  d E =0.000000E+00
  in kB      23.87983     4.70014     2.64206     0.00000     0.00000     0.46302
  largest force 45.9 meV/Å
point 5
DAV:  16    -0.602506640012E+03   -0.39712E-06   -0.71316E-06 36876   0.341E-02
   1 F= -.60250664E+03 E0= -.60250664E+03  d E =0.000000E+00
  in kB      24.03972     4.57280     2.29158     0.00000    -0.00000    -0.08611
  largest force 82.2 meV/Å
point 6
DAV:  14    -0.602509345576E+03   -0.17405E-05   -0.15328E-05 52788   0.337E-02
   1 F= -.60250935E+03 E0= -.60250935E+03  d E =0.000000E+00
  in kB      24.10318     5.01168     2.78865     0.00000     0.00000     0.28540
  largest force 12.5 meV/Å
point 7
DAV:  14    -0.602509354898E+03   -0.11257E-06   -0.23843E-06 27312   0.138E-02
   1 F= -.60250935E+03 E0= -.60250935E+03  d E =0.000000E+00
  in kB      23.81729     4.85585     2.54785     0.00000     0.00000     0.26040
  largest force 15.1 meV/Å
point 8
DAV:  14    -0.602509432535E+03   -0.17943E-07   -0.13353E-06 25116   0.967E-03
   1 F= -.60250943E+03 E0= -.60250943E+03  d E =0.000000E+00
  in kB      23.87453     4.83013     2.53895     0.00000     0.00000     0.27528
  largest force 12.0 meV/Å
point 9
DAV:  14    -0.602509430349E+03   -0.15726E-06   -0.12327E-06 23640   0.108E-02
   1 F= -.60250943E+03 E0= -.60250943E+03  d E =0.000000E+00
  in kB      23.86945     4.86829     2.60641     0.00000     0.00000     0.29017
  largest force 8.3 meV/Å
point 10
DAV:  14    -0.602509436414E+03    0.21158E-07   -0.76531E-07 23208   0.102E-02
   1 F= -.60250944E+03 E0= -.60250944E+03  d E =0.000000E+00
  in kB      23.81401     4.79748     2.52025     0.00000     0.00000     0.27808
  largest force 7.5 meV/Å
point 11
DAV:  14    -0.602509441879E+03   -0.10869E-06   -0.85346E-07 22380   0.693E-03
   1 F= -.60250944E+03 E0= -.60250944E+03  d E =0.000000E+00
  in kB      23.83403     4.81722     2.51899     0.00000     0.00000     0.27685
  largest force 3.9 meV/Å
point 12
DAV:  14    -0.602509441839E+03   -0.80181E-08   -0.17099E-07 21228   0.342E-03
   1 F= -.60250944E+03 E0= -.60250944E+03  d E =0.000000E+00
  in kB      23.88223     4.86508     2.58360     0.00000     0.00000     0.27666
  largest force 1.6 meV/Å
```

The last point's cell, positions and forces are:

```
  volume of cell :      706.25
      direct lattice vectors                 reciprocal lattice vectors
    -0.000000005  3.684066300 -0.000000000     0.028463633  0.271439198  0.000141525
    -0.054261800  0.000000000 10.913196400     0.000034832  0.000000000  0.091632355
    17.566307603 -1.842033125 -0.006677500     0.056927267  0.000000000  0.000283050

 POSITION                                       TOTAL-FORCE (eV/Angst)
 -----------------------------------------------------------------------------------
      9.80269      0.00000     10.88790         0.000588      0.000000     -0.000931
     16.80952      0.00000      1.81047        -0.001230     -0.000000     -0.000388
      1.16822      0.00000      0.06598        -0.000642     -0.000000      0.000644
     13.92984      1.84203      1.81749        -0.000402     -0.000000     -0.000594
      9.87116      0.00000      3.66191         0.000818      0.000000     -0.000213
     16.79476      0.00000      5.44687         0.000152      0.000000      0.001146
      1.29952      0.00000      3.62174         0.000515      0.000000      0.001464
     13.97998      1.84203      5.44710        -0.000244     -0.000000     -0.000165
      9.92821      0.00000      7.21019        -0.000411     -0.000000     -0.000953
     16.77526      0.00000      9.13250        -0.000799     -0.000000     -0.000236
      1.33042      0.00000      7.33002        -0.000203     -0.000000      0.001164
     13.92442      1.84203      9.08934        -0.000102     -0.000000     -0.000249
      9.21984      1.84203      1.82262         0.000062      0.000000     -0.000385
     16.24484      1.84203      0.00828         0.000028      0.000000     -0.000231
      3.54376      0.00000      1.46004         0.000181      0.000000     -0.000033
      7.65133      0.00000      1.97902        -0.000186     -0.000000     -0.000673
      1.87357      1.84203      1.83687         0.000426      0.000000      0.000251
     14.54136      0.00000      0.00318         0.000142      0.000000     -0.000396
     11.82248      1.84203     10.88904        -0.000433     -0.000000     -0.000219
     11.89216      0.00000      1.80937         0.000677      0.000000     -0.000132
      9.05646      1.84203      5.44718        -0.000300     -0.000000      0.000868
     16.33762      1.84203      3.63181         0.000559      0.000000      0.000004
      3.37062      0.00000      5.30634         0.000429      0.000000     -0.000070
      7.42025      0.00000      5.85051         0.000139      0.000000     -0.000130
      1.77183      1.84203      5.48586        -0.000330     -0.000000      0.000298
     14.59481      0.00000      3.62597         0.000609      0.000000     -0.000336
     11.89217      1.84203      3.63940         0.000018      0.000000     -0.000005
     11.92537      0.00000      5.43834         0.000533      0.000000      0.000110
      9.08645      1.84203      9.00738         0.000031      0.000000     -0.000124
     16.36736      1.84203      7.28638        -0.000045     -0.000000     -0.000056
      3.42056      0.00000      9.67880         0.000029      0.000000      0.000174
      7.50525      0.00000      8.45728         0.000457      0.000000     -0.000139
      1.80631      1.84203      9.16919         0.000175      0.000000     -0.000132
     14.60921      0.00000      7.27749        -0.000108     -0.000000     -0.000328
     11.91108      1.84203      7.25087        -0.000400     -0.000000     -0.000042
     11.87347      0.00000      9.07467         0.000062      0.000000      0.000179
      6.11456      1.84203     10.78193        -0.000021     -0.000000      0.000497
      5.52686      1.84203      3.63605        -0.001004     -0.000000     -0.000190
      4.86548      1.84203      7.41208         0.000226      0.000000      0.000550
 -----------------------------------------------------------------------------------
    total drift:                               -0.017948      0.000636     -0.006143
```

Strain 4 is ε₂ = 2%.

```
point 1
DAV:  22    -0.602464302666E+03    0.24185E-06   -0.47226E-06 31440   0.248E-02
   1 F= -.60246430E+03 E0= -.60246430E+03  d E =0.000000E+00
  in kB     -18.49552   -44.59307   -19.20698    -0.00000    -0.00000    -0.07464
  largest force 123.2 meV/Å
point 2
DAV:  14    -0.602471894290E+03    0.90228E-06   -0.13648E-05 48684   0.322E-02
   1 F= -.60247189E+03 E0= -.60247189E+03  d E =0.000000E+00
  in kB     -17.18745   -42.85339   -19.12975     0.00000    -0.00000     0.00383
  largest force 17.5 meV/Å
point 3
DAV:  11    -0.602472041914E+03   -0.16249E-06   -0.52577E-06 35640   0.230E-02
   1 F= -.60247204E+03 E0= -.60247204E+03  d E =0.000000E+00
  in kB     -17.28377   -42.93242   -19.25289     0.00000    -0.00000     0.00041
  largest force 8.0 meV/Å
point 4
DAV:   8    -0.602472068539E+03    0.12525E-05   -0.13213E-05 39144   0.425E-02
   1 F= -.60247207E+03 E0= -.60247207E+03  d E =0.000000E+00
  in kB     -17.19630   -42.85811   -19.16221     0.00000    -0.00000    -0.01364
  largest force 3.1 meV/Å
point 5
DAV:  14    -0.602472060545E+03   -0.26528E-07   -0.52735E-07 24360   0.710E-03
   1 F= -.60247206E+03 E0= -.60247206E+03  d E =0.000000E+00
  in kB     -17.35138   -43.01817   -19.32533     0.00000    -0.00000     0.00095
  largest force 6.0 meV/Å
point 6
DAV:  14    -0.602472068744E+03   -0.61118E-07   -0.61365E-07 23352   0.752E-03
   1 F= -.60247207E+03 E0= -.60247207E+03  d E =0.000000E+00
  in kB     -17.38143   -43.01984   -19.34025     0.00000    -0.00000    -0.00264
  largest force 3.4 meV/Å
point 7
DAV:  14    -0.602472071921E+03   -0.56665E-07   -0.44183E-07 23208   0.678E-03
   1 F= -.60247207E+03 E0= -.60247207E+03  d E =0.000000E+00
  in kB     -17.35905   -43.02534   -19.33915     0.00000    -0.00000    -0.01070
  largest force 3.3 meV/Å
point 8
DAV:  14    -0.602472074833E+03   -0.11802E-07   -0.59105E-07 22452   0.966E-03
   1 F= -.60247207E+03 E0= -.60247207E+03  d E =0.000000E+00
  in kB     -17.36464   -43.02149   -19.33860     0.00000    -0.00000     0.00040
  largest force 1.8 meV/Å
point 9
DAV:  14    -0.602472074945E+03   -0.32160E-08   -0.90419E-08 21480   0.316E-03
   1 F= -.60247207E+03 E0= -.60247207E+03  d E =0.000000E+00
  in kB     -17.36138   -43.01879   -19.33645     0.00000    -0.00000     0.00075
  largest force 1.0 meV/Å
```

The last point's cell, positions and forces are:

```
  volume of cell :      735.08
      direct lattice vectors                 reciprocal lattice vectors
     0.000000000  3.757747600  0.000000000     0.027894361  0.266116862  0.000141525
    -0.055369200  0.000000000 10.913196400     0.000034136 -0.000000000  0.091632355
    17.924803700 -1.878873800 -0.006677500     0.055788722 -0.000000000  0.000283050

 POSITION                                       TOTAL-FORCE (eV/Angst)
 -----------------------------------------------------------------------------------
     10.04868      0.00000     10.88712         0.000221      0.000000      0.000063
     17.13218     -0.00000      1.81410        -0.000339      0.000000      0.000155
      1.16639     -0.00000      0.06734         0.000600      0.000000      0.000690
     14.21912      1.87887      1.81734         0.000072     -0.000000     -0.000287
     10.11824     -0.00000      3.65491        -0.000301     -0.000000     -0.000258
     17.12487      0.00000      5.44916        -0.000760      0.000000     -0.000185
      1.27860      0.00000      3.62738        -0.000500     -0.000000      0.000369
     14.26178      1.87887      5.44802        -0.000443      0.000000      0.000240
     10.15831     -0.00000      7.21103        -0.000258     -0.000000     -0.000411
     17.10452      0.00000      9.13190        -0.000054      0.000000      0.000555
      1.32085      0.00000      7.33373         0.000308      0.000000      0.000234
     14.20899      1.87887      9.09112         0.000150     -0.000000     -0.000107
      9.42547      1.87887      1.82013        -0.000898      0.000000     -0.000139
     16.57759      1.87887      0.00837        -0.000116     -0.000000     -0.000213
      3.54977      0.00000      1.47343        -0.000086     -0.000000     -0.000369
      7.85482      0.00000      1.97680        -0.000012     -0.000000     -0.000091
      1.85819      1.87887      1.84099        -0.000041     -0.000000      0.000295
     14.85928      0.00000      0.00277         0.000056     -0.000000     -0.000294
     12.08669      1.87887     10.88877        -0.000401      0.000000      0.000070
     12.15703     -0.00000      1.80734         0.000229     -0.000000     -0.000115
      9.27546      1.87887      5.44213        -0.000006     -0.000000     -0.000162
     16.65539      1.87887      3.63591         0.000489      0.000000     -0.000106
      3.37914     -0.00000      5.29837         0.000133      0.000000      0.000064
      7.62709      0.00000      5.83745        -0.000222     -0.000000     -0.000238
      1.77041      1.87887      5.48898        -0.000353     -0.000000      0.000025
     14.90217      0.00000      3.62943         0.000348     -0.000000     -0.000165
     12.15417      1.87887      3.63713         0.000305     -0.000000     -0.000134
     12.18513     -0.00000      5.43905         0.000287      0.000000     -0.000111
      9.28747      1.87887      9.00592        -0.000084      0.000000     -0.000326
     16.69203      1.87887      7.28709         0.000132     -0.000000      0.000359
      3.43619      0.00000      9.67835         0.000178     -0.000000      0.000081
      7.69868      0.00000      8.45006         0.000022      0.000000     -0.000386
      1.80295      1.87887      9.17095         0.000901      0.000000      0.000480
     14.91846      0.00000      7.27820         0.000342      0.000000      0.000150
     12.16694      1.87887      7.25218        -0.000183     -0.000000     -0.000003
     12.13314      0.00000      9.07464        -0.000332     -0.000000     -0.000042
      6.27115      1.87887     10.77927         0.000321      0.000000      0.000105
      5.65852      1.87887      3.64063        -0.000387      0.000000      0.000188
      4.92215      1.87887      7.40997         0.000684      0.000000      0.000016
 -----------------------------------------------------------------------------------
    total drift:                               -0.009091     -0.005405     -0.005755
```

Strain 4 reversed is ε₂ = −2%.

```
point 1
DAV:  21    -0.602457785734E+03    0.26214E-06   -0.90998E-06 35184   0.217E-02
   1 F= -.60245779E+03 E0= -.60245779E+03  d E =0.000000E+00
  in kB       5.79199    36.03173     7.36682    -0.00000     0.00000    -0.12059
  largest force 145.8 meV/Å
point 2
DAV:  15    -0.602466235467E+03    0.11646E-06   -0.56825E-06 34584   0.257E-02
   1 F= -.60246624E+03 E0= -.60246624E+03  d E =0.000000E+00
  in kB       4.48956    33.94618     7.91255    -0.00000     0.00000    -0.30823
  largest force 21.5 meV/Å
point 3
DAV:  11    -0.602466476208E+03    0.68618E-06   -0.85005E-06 39564   0.304E-02
   1 F= -.60246648E+03 E0= -.60246648E+03  d E =0.000000E+00
  in kB       4.69264    34.12356     7.94933    -0.00000     0.00000    -0.22264
  largest force 10.1 meV/Å
point 4
DAV:   9    -0.602466513369E+03   -0.69197E-06   -0.72539E-06 32400   0.327E-02
   1 F= -.60246651E+03 E0= -.60246651E+03  d E =0.000000E+00
  in kB       4.57633    33.99775     7.84184    -0.00000     0.00000    -0.22257
  largest force 6.3 meV/Å
point 5
DAV:  14    -0.602466521689E+03   -0.29497E-07   -0.52890E-07 24864   0.721E-03
   1 F= -.60246652E+03 E0= -.60246652E+03  d E =0.000000E+00
  in kB       4.39422    33.82230     7.68920    -0.00000     0.00000    -0.25629
  largest force 7.5 meV/Å
point 6
DAV:  14    -0.602466527601E+03   -0.50582E-07   -0.51148E-07 24576   0.656E-03
   1 F= -.60246653E+03 E0= -.60246653E+03  d E =0.000000E+00
  in kB       4.42207    33.81784     7.67343    -0.00000     0.00000    -0.24166
  largest force 4.1 meV/Å
point 7
DAV:  14    -0.602466534469E+03   -0.16560E-07   -0.49259E-07 23316   0.703E-03
   1 F= -.60246653E+03 E0= -.60246653E+03  d E =0.000000E+00
  in kB       4.39543    33.81681     7.67605    -0.00000     0.00000    -0.22953
  largest force 4.2 meV/Å
point 8
DAV:  14    -0.602466532697E+03   -0.41298E-07   -0.51866E-07 22668   0.733E-03
   1 F= -.60246653E+03 E0= -.60246653E+03  d E =0.000000E+00
  in kB       4.40369    33.81419     7.66881    -0.00000     0.00000    -0.23610
  largest force 2.1 meV/Å
point 9
DAV:  14    -0.602466532971E+03   -0.10768E-07   -0.11395E-07 21660   0.311E-03
   1 F= -.60246653E+03 E0= -.60246653E+03  d E =0.000000E+00
  in kB       4.40911    33.81896     7.67386    -0.00000     0.00000    -0.23632
  largest force 1.1 meV/Å
```

The last point's cell, positions and forces are:

```
  volume of cell :      706.25
      direct lattice vectors                 reciprocal lattice vectors
    -0.000000000  3.610385000  0.000000000     0.027894361  0.276978771  0.000141525
    -0.055369200  0.000000000 10.913196400     0.000034136 -0.000000000  0.091632355
    17.924803700 -1.805192500 -0.006677500     0.055788722 -0.000000000  0.000283050

 POSITION                                       TOTAL-FORCE (eV/Angst)
 -----------------------------------------------------------------------------------
     10.03233      0.00000     10.88294         0.000114      0.000000      0.000287
     17.15054     -0.00000      1.81513         0.000237     -0.000000     -0.000195
      1.17179     -0.00000      0.07441        -0.000900      0.000000      0.000283
     14.20461      1.80519      1.81002        -0.000030     -0.000000     -0.000107
     10.10284     -0.00000      3.64950         0.000567     -0.000000     -0.000345
     17.13800      0.00000      5.44716         0.000309     -0.000000      0.000652
      1.27447      0.00000      3.64124         0.001058     -0.000000      0.000271
     14.24569      1.80519      5.44856         0.000372     -0.000000     -0.000488
     10.13958      0.00000      7.20834        -0.000301      0.000000     -0.000018
     17.12544     -0.00000      9.13171        -0.000956      0.000000     -0.000308
      1.32524     -0.00000      7.34599        -0.000209     -0.000000     -0.000179
     14.19848      1.80519      9.08463        -0.000641      0.000000      0.000164
      9.43128      1.80519      1.81094         0.000209     -0.000000      0.000059
     16.58891      1.80519      0.01071        -0.000333      0.000000      0.000164
      3.59032     -0.00000      1.46789         0.000096     -0.000000     -0.000048
      7.83505     -0.00000      1.98800        -0.000055      0.000000      0.000330
      1.87636      1.80519      1.84914        -0.000129      0.000000     -0.000480
     14.85622     -0.00000     -0.00296        -0.000256     -0.000000     -0.000118
     12.08465      1.80519     10.88294         0.000079      0.000000      0.000055
     12.14915     -0.00000      1.80313         0.000245     -0.000000     -0.000107
      9.27075      1.80519      5.43978         0.000278     -0.000000     -0.000250
     16.65788      1.80519      3.63410         0.000166      0.000000      0.000021
      3.40558      0.00000      5.26296        -0.000062      0.000000      0.000376
      7.59536     -0.00000      5.84747         0.000112     -0.000000     -0.000183
      1.77482      1.80519      5.50290        -0.000183     -0.000000     -0.000083
     14.89477     -0.00000      3.62564         0.000334     -0.000000     -0.000019
     12.15159      1.80519      3.63418         0.000192     -0.000000     -0.000083
     12.17518      0.00000      5.43788         0.000245      0.000000     -0.000020
      9.27648      1.80519      9.00467         0.000211     -0.000000     -0.000031
     16.70274      1.80519      7.28917        -0.000284     -0.000000      0.000036
      3.47422      0.00000      9.72325         0.000126     -0.000000      0.000159
      7.66612      0.00000      8.42446         0.000357     -0.000000      0.000039
      1.82116      1.80519      9.18517        -0.000331      0.000000      0.000004
     14.91845     -0.00000      7.27611        -0.000466      0.000000      0.000005
     12.16279      1.80519      7.24975         0.000157     -0.000000     -0.000108
     12.12452      0.00000      9.06889        -0.000069     -0.000000     -0.000088
      6.26913      1.80519     10.77068         0.000366      0.000000      0.000012
      5.67416      1.80519      3.64597        -0.000362      0.000000      0.000129
      4.91134      1.80519      7.41503        -0.000262      0.000000      0.000213
 -----------------------------------------------------------------------------------
    total drift:                               -0.043456      0.005840     -0.014017
```

### From the stresses to their changes

With a finite basis, VASP's normal stresses carry an offset, which its energies don't, and which falls as one over the volume. It can be read from any strain that changes the volume, provided that both its cells settled and stayed in the same state. Between the two signs, Simpson's rule gives the work per volume as (σ₊ + 4σ₀ + σ₋)·ε/3, and the excess of that over the rise in energy per volume, divided by the change in relative volume, is the offset.

| strain | work (MPa) | rise in energy (MPa) | change in relative volume | offset (GPa) |
| --- | --- | --- | --- | --- |
| 1 | 16.77 | -10.25 | 0.040 | 0.675 |
| 3 | 24.37 | -2.34 | 0.040 | 0.668 |
| 4 | 25.12 | -1.23 | 0.040 | 0.659 |

Their median, 0.668 GPa, times the unstrained volume over the cell's own, is taken off every normal stress from here on. The values span 0.017 GPa. That leaves the unstrained cell with a stress of 0.025 0.044 0.031 0.000 0.008 0.000 GPa.

Strain 1. Less the offset, the relaxed stress is 0.863 1.116 2.829 2.406 0.004 -0.010 GPa, and the opposite strain's -0.970 -1.646 -3.562 -2.995 -0.004 -0.003. Half their difference is 0.916 1.381 3.195 2.701 0.004 -0.004 GPa. From the first points, with the atoms clamped, it is 0.981 1.377 3.466 2.743 0.011 0.000 GPa. The atoms relaxed away from where the strain put them. Taking half the difference between the two signs, the root mean square and the largest shift of each element are, in mÅ: Ti 11.3 and 19.4; Ge 13.1 and 30.8; Ba 20.2 and 21.4.

Strain 2. Less the offset, the relaxed stress is -0.298 -0.124 -0.125 -0.088 1.313 1.363 GPa, and the opposite strain's -0.325 -0.047 -0.142 -0.088 -1.333 -1.365. Half their difference is 0.014 -0.038 0.009 0.000 1.323 1.364 GPa. From the first points, with the atoms clamped, it is 0.014 0.006 0.033 -0.008 1.891 2.198 GPa. The atoms relaxed away from where the strain put them. Taking half the difference between the two signs, the root mean square and the largest shift of each element are, in mÅ: Ti 56.6 and 79.0; Ge 54.5 and 94.1; Ba 112.0 and 130.4.

Strain 3. Less the offset, the relaxed stress is 2.620 1.006 0.853 0.000 0.026 0.000 GPa, and the opposite strain's -3.070 -1.168 -0.940 0.000 -0.028 0.000. Half their difference is 2.845 1.087 0.896 0.000 0.027 0.000 GPa. From the first points, with the atoms clamped, it is 3.957 1.230 0.960 0.000 0.001 0.000 GPa. The atoms relaxed away from where the strain put them. Taking half the difference between the two signs, the root mean square and the largest shift of each element are, in mÅ: Ti 28.5 and 59.8; Ge 31.9 and 70.1; Ba 66.4 and 92.5.

Strain 4. Less the offset, the relaxed stress is 1.082 3.647 1.279 0.000 0.000 0.000 GPa, and the opposite strain's -1.122 -4.063 -1.449 0.000 0.024 0.000. Half their difference is 1.102 3.855 1.364 0.000 -0.012 0.000 GPa. From the first points, with the atoms clamped, it is 1.228 4.045 1.342 0.000 -0.002 0.000 GPa. The atoms relaxed away from where the strain put them. Taking half the difference between the two signs, the root mean square and the largest shift of each element are, in mÅ: Ti 7.9 and 10.5; Ge 11.4 and 29.4; Ba 6.4 and 8.3.

### Checks

The energies give a second estimate of each strain's stiffness, ε·Cε/|ε|², which owes nothing to the stresses. It can be much noisier, since the number of plane waves changes in steps with the cell, and so is only a check against gross errors. The sag is the work done on a cell, by the trapezoid rule, less its rise in energy, as a mean over the two signs. It is near zero if the response is linear, and large if the atoms or electrons fell into another state.

| strain | stiffness from the stresses (GPa) | from the energies (GPa) | mean sag (meV/atom) | largest shift of an atom (mÅ) | largest stress that the fit misses (GPa) |
| --- | --- | --- | --- | --- | --- |
| 1 | 111.5 | 112.1 | -0.050 | 33.6 | 0.010 |
| 2 | 44.8 | 45.3 | -0.055 | 234.6 | 0.008 |
| 3 | 142.2 | 144.4 | -0.050 | 155.3 | 0.012 |
| 4 | 192.8 | 194.9 | -0.049 | 30.9 | 0.009 |

To test the strain's size, strain 2 was repeated at half of it.

For ε₅ = 1.5%, ε₆ = 1.5%, the points were:

```
point 1
DAV:  20    -0.602574988423E+03    0.27474E-06   -0.12153E-05 33300   0.231E-02
   1 F= -.60257499E+03 E0= -.60257499E+03  d E =0.000000E+00
  in kB      -6.25217    -6.55255    -6.63476   -10.96394     0.31452    -9.53968
  largest force 144.5 meV/Å
point 2
DAV:  15    -0.602597989508E+03    0.92521E-07   -0.18278E-05 45648   0.384E-02
   1 F= -.60259799E+03 E0= -.60259799E+03  d E =0.000000E+00
  in kB      -6.41666    -6.40241    -6.26563    -6.95592     0.30264    -6.70497
  largest force 24.5 meV/Å
point 3
DAV:  12    -0.602598417423E+03   -0.62701E-06   -0.76465E-06 37572   0.320E-02
   1 F= -.60259842E+03 E0= -.60259842E+03  d E =0.000000E+00
  in kB      -6.37149    -6.53868    -6.42805    -6.95051     0.29502    -6.86008
  largest force 18.4 meV/Å
point 4
DAV:  11    -0.602598519540E+03    0.85452E-06   -0.62391E-06 36000   0.374E-02
   1 F= -.60259852E+03 E0= -.60259852E+03  d E =0.000000E+00
  in kB      -6.49539    -6.61965    -6.50974    -6.94581     0.29191    -6.80151
  largest force 10.4 meV/Å
point 5
DAV:  14    -0.602598566966E+03   -0.10681E-07   -0.78994E-07 25296   0.901E-03
   1 F= -.60259857E+03 E0= -.60259857E+03  d E =0.000000E+00
  in kB      -6.60829    -6.73430    -6.63319    -6.91040     0.29459    -6.76593
  largest force 7.4 meV/Å
point 6
DAV:  14    -0.602598572672E+03    0.91968E-08   -0.64286E-07 23352   0.809E-03
   1 F= -.60259857E+03 E0= -.60259857E+03  d E =0.000000E+00
  in kB      -6.60568    -6.73429    -6.65910    -6.93038     0.29196    -6.77318
  largest force 9.0 meV/Å
point 7
DAV:  14    -0.602598572918E+03    0.31956E-07   -0.58090E-07 23280   0.772E-03
   1 F= -.60259857E+03 E0= -.60259857E+03  d E =0.000000E+00
  in kB      -6.58288    -6.72323    -6.62922    -6.90581     0.29244    -6.79037
  largest force 5.8 meV/Å
point 8
DAV:  14    -0.602598596889E+03    0.28987E-07   -0.62300E-07 24000   0.787E-03
   1 F= -.60259860E+03 E0= -.60259860E+03  d E =0.000000E+00
  in kB      -6.57833    -6.71576    -6.62512    -6.88553     0.29406    -6.76026
  largest force 3.9 meV/Å
point 9
DAV:  14    -0.602598596555E+03   -0.20780E-07   -0.48298E-07 21804   0.647E-03
   1 F= -.60259860E+03 E0= -.60259860E+03  d E =0.000000E+00
  in kB      -6.57353    -6.72972    -6.63648    -6.92021     0.29332    -6.77417
  largest force 3.3 meV/Å
point 10
DAV:  14    -0.602598596598E+03   -0.10012E-07   -0.11882E-07 21048   0.294E-03
   1 F= -.60259860E+03 E0= -.60259860E+03  d E =0.000000E+00
  in kB      -6.56746    -6.72291    -6.62903    -6.92022     0.29327    -6.77439
  largest force 2.5 meV/Å
```

For ε₅ = −1.5%, ε₆ = −1.5%, the points were:

```
point 1
DAV:  18    -0.602576116357E+03   -0.50412E-06   -0.17743E-05 44436   0.309E-02
   1 F= -.60257612E+03 E0= -.60257612E+03  d E =0.000000E+00
  in kB      -6.32081    -6.69863    -6.54429    10.98477     0.15041     9.37179
  largest force 139.2 meV/Å
point 2
DAV:  16    -0.602599363394E+03    0.17586E-05   -0.10238E-05 38316   0.344E-02
   1 F= -.60259936E+03 E0= -.60259936E+03  d E =0.000000E+00
  in kB      -5.69829    -6.75816    -6.34063     6.87613     0.15386     6.40537
  largest force 20.9 meV/Å
point 3
DAV:  11    -0.602599721929E+03    0.14509E-05   -0.16391E-05 46416   0.490E-02
   1 F= -.60259972E+03 E0= -.60259972E+03  d E =0.000000E+00
  in kB      -5.65319    -6.45138    -6.04695     6.85934     0.14866     6.63956
  largest force 11.8 meV/Å
point 4
DAV:  10    -0.602599806095E+03   -0.47320E-06   -0.12529E-05 45108   0.288E-02
   1 F= -.60259981E+03 E0= -.60259981E+03  d E =0.000000E+00
  in kB      -5.73498    -6.65372    -6.28235     6.85691     0.14825     6.58628
  largest force 4.9 meV/Å
point 5
DAV:  14    -0.602599813274E+03   -0.27911E-07   -0.49262E-07 23784   0.755E-03
   1 F= -.60259981E+03 E0= -.60259981E+03  d E =0.000000E+00
  in kB      -6.02211    -6.95224    -6.54676     6.82613     0.15003     6.54847
  largest force 5.7 meV/Å
point 6
DAV:  14    -0.602599811159E+03    0.55152E-07   -0.49813E-07 23280   0.768E-03
   1 F= -.60259981E+03 E0= -.60259981E+03  d E =0.000000E+00
  in kB      -6.03602    -6.94879    -6.54178     6.84621     0.14938     6.57097
  largest force 6.0 meV/Å
point 7
DAV:  14    -0.602599812552E+03   -0.21493E-07   -0.52217E-07 23100   0.662E-03
   1 F= -.60259981E+03 E0= -.60259981E+03  d E =0.000000E+00
  in kB      -6.02708    -6.94242    -6.55659     6.84693     0.14960     6.57605
  largest force 4.5 meV/Å
point 8
DAV:  14    -0.602599812255E+03   -0.21057E-07   -0.47120E-07 22560   0.711E-03
   1 F= -.60259981E+03 E0= -.60259981E+03  d E =0.000000E+00
  in kB      -6.02064    -6.94304    -6.54104     6.80641     0.15041     6.56382
  largest force 3.5 meV/Å
point 9
DAV:  14    -0.602599816359E+03   -0.18728E-07   -0.41579E-07 21948   0.590E-03
   1 F= -.60259982E+03 E0= -.60259982E+03  d E =0.000000E+00
  in kB      -6.01641    -6.93073    -6.52716     6.84780     0.14922     6.55947
  largest force 3.6 meV/Å
point 10
DAV:  14    -0.602599816580E+03   -0.43656E-08   -0.10140E-07 21120   0.272E-03
   1 F= -.60259982E+03 E0= -.60259982E+03  d E =0.000000E+00
  in kB      -6.01948    -6.93395    -6.53032     6.84792     0.14925     6.55938
  largest force 1.3 meV/Å
```

Less the offset, the relaxed stress is -0.011 0.005 -0.005 -0.029 0.677 0.692 GPa, and the opposite strain's -0.066 0.026 -0.015 -0.015 -0.656 -0.685. Half their difference is 0.027 -0.011 0.005 -0.007 0.667 0.688 GPa. Doubled, that is 0.055 -0.021 0.010 -0.014 1.333 1.377 GPa, against the whole strain's 0.014 -0.038 0.009 0.000 1.323 1.364. The difference has a part of 0.0198 GPa that is common to the three normal stresses, and at most 0.0212 GPa besides. The first is read as noise in the pressure, which any strain would have, and over a normal strain of 2% it is 0.99 GPa in a constant. The second holds noise as well as any curvature, and over the whole strain's smallest component, 3%, it is 0.71 GPa.

### The tensor

A least-squares fit of a tensor with the crystal's symmetry to all these stresses has 7 to spare. It leaves at most 0.61 GPa unexplained in a constant, and a standard deviation of 0.51 GPa. With the atoms relaxed it is, in GPa:

```
   142.2     54.7     45.3      0.0      0.7      0.0
    54.7    192.8     68.6      0.0     -1.1      0.0
    45.3     68.6    159.8      0.0      0.3      0.0
     0.0      0.0      0.0     90.0      0.0     -0.1
     0.7     -1.1      0.3      0.0     44.1      0.0
     0.0      0.0      0.0     -0.1      0.0     45.5
```

With the atoms clamped it is:

```
   197.9     61.5     48.5      0.0      0.3      0.0
    61.5    202.2     68.0      0.0      0.1      0.0
    48.5     68.0    173.3      0.0      0.9      0.0
     0.0      0.0      0.0     91.4      0.0     -0.1
     0.3      0.1      0.9      0.0     63.0      0.0
     0.0      0.0      0.0     -0.1      0.0     73.3
```

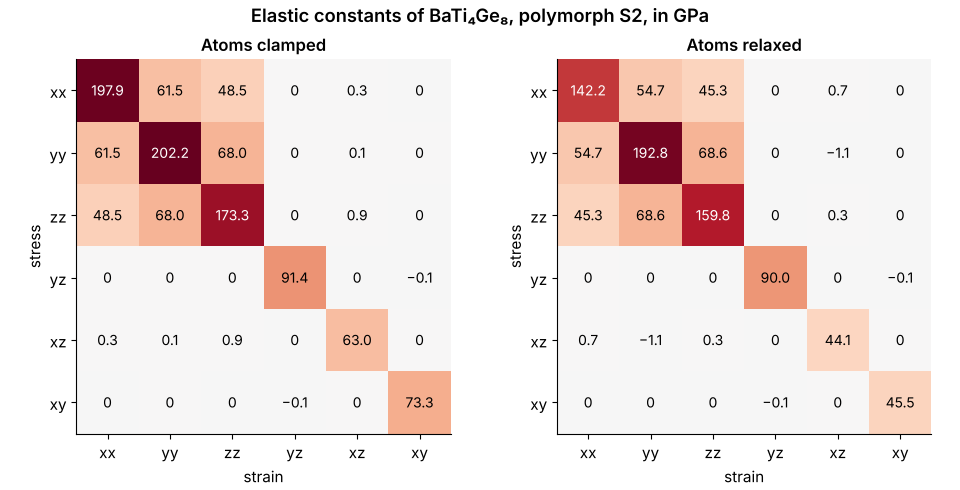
The elastic constants of polymorph S2 in GPa, with the atoms carried along by the strain (left) and after they relax (right). The atoms' own relaxation lowers the six diagonal constants by 2 to 38%.

The error bar of a constant is taken as the root of the summed squares of the fit's scatter and the change with the size of the strain, which is √(0.51² + 0.71²) = 0.87 GPa. A constant with an index of 1, 2 or 3 also has the noise in the pressure, which makes √(0.87² + 0.99²) = 1.32 GPa. It covers those alone, as far as the runs here test them. It leaves out the k-mesh, which wasn't tested, the cutoff, the Fourier grids, the limit on forces, the stress left in the unstrained cell, the functional's error and the effect of temperature.

A crystal is mechanically stable if every strain costs energy, which needs all six eigenvalues to be positive in Kelvin's form, where each shear's row and column is multiplied by √2. They are 88.0, 90.9, 104.4, 107.8, 180.0 and 282.7 GPa. It is mechanically stable, since the tensor's least eigenvalue is 88.0 GPa, for a strain in the proportions ε₅ = 1. This tests uniform strains only. The atoms relax within each strained cell's own size and symmetry, so an unstable vibration need not show.

### A polycrystal's moduli

The compliance is the tensor's inverse. In 1/TPa it is:

```
    8.21    -1.77    -1.57     0.00    -0.17     0.00
   -1.77     6.51    -2.29     0.00     0.20     0.00
   -1.57    -2.29     7.69     0.00    -0.08     0.00
    0.00     0.00     0.00    11.11     0.00     0.01
   -0.17     0.20    -0.08     0.00    22.68     0.00
    0.00     0.00     0.00     0.01     0.00    22.00
```

Voigt's bound gives every grain the same strain. With A = C₁₁ + C₂₂ + C₃₃ = 494.8, B = C₁₂ + C₁₃ + C₂₃ = 168.7 and D = C₄₄ + C₅₅ + C₆₆ = 179.6 GPa, the bulk modulus is (A + 2B)/9 = 92.5 GPa and the shear modulus (A − B + 3D)/15 = 57.7 GPa. Reuss's bound gives every grain the same stress. The same sums of the compliance are A′ = 22.41, B′ = -5.63 and D′ = 55.79 per TPa, so the bulk modulus is 1/(A′ + 2B′) = 89.8 GPa and the shear modulus 15/(4A′ − 4B′ + 3D′) = 53.7 GPa.

Hill's means of the two bounds are K = 91.1 GPa and G = 55.7 GPa. Young's modulus is then 9KG/(3K + G) = 138.7 GPa, and Poisson's ratio (3K − 2G)/(6K + 2G) = 0.246. The universal index of anisotropy comes from the ratios of the bounds, as 5 × 57.657/53.658 + 92.453/89.751 − 6 = 0.40, where an isotropic solid has 0.

Pugh's ratio K/G is 1.64. The larger it is, the more easily the crystal shears for its resistance to compression.

### How it depends on direction

Written with four indices, C_ijkl is the entry of Voigt's matrix, and S_ijkl is that of the compliance above, halved for each of its two pairs of indices that is a shear. Along a unit vector n, Young's modulus is 1/(S_ijkl n_i n_j n_k n_l), and the linear compressibility, by which a pressure shortens that direction, is S_ijkk n_i n_j. The shear modulus and Poisson's ratio also depend on a second direction at right angles, so the table has their ranges. The squares of the three sound speeds are the eigenvalues of C_ijkl n_j n_l over the density. The directions are those of the conventional cell.

| direction | Young's modulus (GPa) | linear compressibility (1/TPa) | shear modulus (GPa) | Poisson's ratio | sound speeds (km/s) |
| --- | --- | --- | --- | --- | --- |
| [1 0 0] | 121.8 | 4.87 | 44.1 to 45.5 | 0.19 to 0.22 | 2.65, 2.69, 4.76 |
| [0 1 0] | 153.6 | 2.44 | 45.5 to 90.0 | 0.27 to 0.36 | 2.69, 3.78, 5.54 |
| [0 0 1] | 130.0 | 3.83 | 44.1 to 90.0 | 0.20 to 0.30 | 2.65, 3.78, 5.04 |
| [1 1 0] | 121.5 | 4.85 | 44.3 to 45.8 | 0.19 to 0.22 | 2.66, 2.70, 4.76 |
| [1 0 1] | 119.6 | 4.77 | 46.2 to 47.4 | 0.21 to 0.22 | 2.72, 2.80, 4.75 |
| [1 0 −1] | 117.1 | 4.80 | 46.6 to 47.5 | 0.22 | 2.73, 2.80, 4.72 |
| [0 1 1] | 145.7 | 3.69 | 44.2 to 71.8 | 0.23 | 2.65, 3.38, 5.37 |
| [1 1 1] | 119.5 | 4.75 | 45.9 to 48.2 | 0.20 to 0.24 | 2.71, 2.83, 4.75 |
| [1 1 −1] | 117.1 | 4.77 | 46.0 to 48.5 | 0.20 to 0.24 | 2.71, 2.84, 4.73 |

Over all directions, given as Cartesian unit vectors, Young's modulus runs from 111.0 GPa along (0.76, 0.00, -0.65) to 194.8 GPa along (0.01, 0.76, -0.65), and the linear compressibility runs from 2.44 per TPa along (0.00, 1.00, 0.00) to 4.87 per TPa along (1.00, 0.00, -0.02). The shear modulus runs from 44.1 to 90.0 GPa, and Poisson's ratio from 0.07 to 0.40.

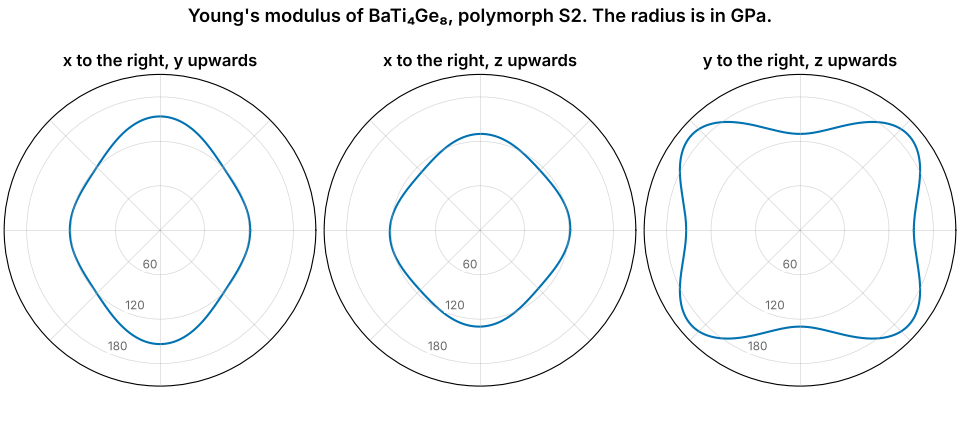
Young's modulus of polymorph S2 along each direction in the three Cartesian planes. An isotropic solid would give three equal circles. Over all directions, in these planes or not, it runs from 111.0 to 194.8 GPa.

### Sound and the Debye temperature

With the standard atomic masses, the cell's 2729.51 u in 720.66 Å³ make a density ρ of 6.289 g/cm³. In a polycrystal the longitudinal speed is √((K + 4G/3)/ρ) = 5.127 km/s and the transverse √(G/ρ) = 2.975 km/s. With these as v_l and v_t, Debye's mean speed is v = [(2/v_t³ + 1/v_l³)/3]^(−1/3) = 3.301 km/s. Averaging the single crystal's own 1/v³ over directions gives 3.268 km/s instead. With 39 atoms in the cell, Debye's wave number is k_D = (6π² N/V)^(1/3) = 1.4743 per Å, and the Debye temperature is ħ k_D v/k_B = 372 K. It governs the lattice's heat capacity at low temperatures, and ignores the optical branches.

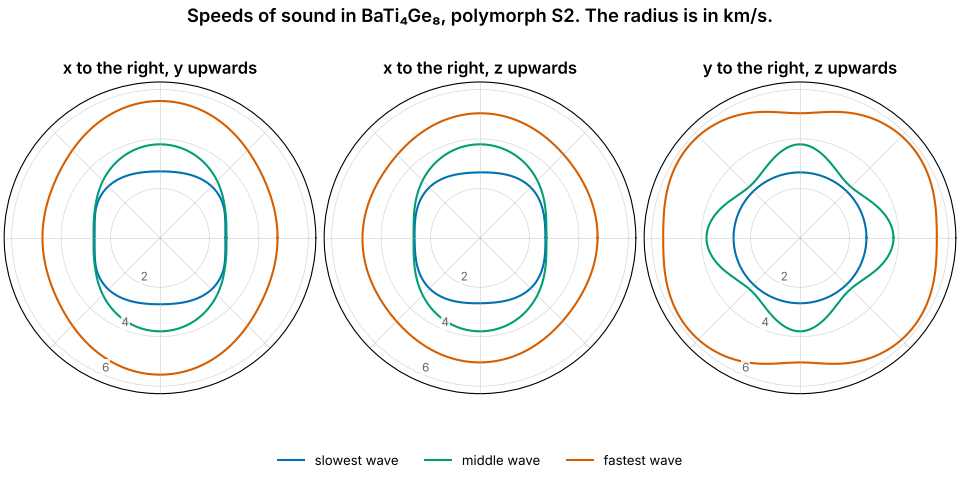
The phase speeds of the three sound waves of polymorph S2 along each direction in the three Cartesian planes. In these planes the slowest falls to 2.65 km/s, and the fastest reaches 5.84 km/s.

For error bars, the working above was repeated on 1,000 tensors. In each, every independent constant was shifted by a Gaussian draw with a standard deviation of 0.87 GPa. The noise in the pressure, 0.99 GPa, was drawn once for all the constants whose indices are both at most 3, and separately for each that has one such index. Half the range that holds the middle 68% of the results gives K = 91.1 ± 1.1 GPa, G = 55.7 ± 0.4 GPa, a Young's modulus of 138.7 ± 0.8 GPa, a Poisson's ratio of 0.246 ± 0.003, a longitudinal speed of 5.13 ± 0.02 km/s, a transverse speed of 2.97 ± 0.01 km/s and a Debye temperature of 372 ± 1 K. These leave out the uncertainty of Hill's mean itself, which the bounds put within ±1.4 GPa for K and ±2.0 GPa for G.

### Films

A film that is held to a substrate has an equal strain e in its plane and no stress on its faces. Its energy per volume is M e², where M is the plane's biaxial modulus, and its strain along the normal is proportional to e. The tensor gives these for the low-index planes:

| plane | biaxial modulus (GPa) | normal strain over e | energy at a misfit of 2% (meV/atom) |
| --- | --- | --- | --- |
| (1 0 0) | 209.7 | -0.70 | 9.7 |
| (0 1 0) | 156.9 | -0.64 | 7.2 |
| (0 0 1) | 181.6 | -0.71 | 8.4 |
| (1 1 0) | 156.8 | -0.64 | 7.2 |
| (1 0 1) | 180.5 | -0.74 | 8.3 |
| (1 0 −1) | 179.2 | -0.75 | 8.3 |
| (0 1 1) | 169.5 | -0.56 | 7.8 |
| (1 1 1) | 169.2 | -0.57 | 7.8 |
| (1 1 −1) | 169.4 | -0.57 | 7.8 |

### How far to trust it

These are the constants of a perfect crystal at 0 K without vibrations. Warming usually softens a crystal, and pores soften a polycrystal much more. No error bar here covers the functional's own error.

## Compression and biaxial strain of BaTi4Ge8, polymorph S2

The elastic constants hold for small strains. These calculations go further, to see how the crystal stiffens under pressure, which of its bonds give way, and what it would cost to hold it to a substrate.

### The set-up

The settings and the unstrained structure are those of the elastic constants: VASP with plane waves up to 600 eV and r²SCAN+rVV10, in a cell of 39 atoms with a 11×4×3 k-mesh. In this calculation the cell at rest has no gap, so every cell's levels are filled by linear tetrahedra, whether or not its distortion opens one. There is no spin polarisation or spin–orbit coupling. Normal stresses first have the finite basis's offset taken off, which the strained cells put at 0.668 GPa, with tension positive, times the unstrained volume over the cell's own. The unstrained cell keeps a stress of 0.025 0.044 0.031 0.000 0.008 0.000 GPa, with tension positive and in the order xx, yy, zz, yz, xz, xy. All pressures, stresses and energies here are counted from the unstrained cell's. A relaxation starts from a guess in the open learned potential PET-OMat, as far as that stays near the start, and DFT takes it to forces under 10 meV/Å, or 20 after eight points. One that doesn't get there may end by repeating its best geometry. For each point the listings have VASP's last cycle, its energy in eV and its stress, and then the largest force. The stress is in kbar, in the order xx, yy, zz, xy, yz, zx, and is positive in compression, so a tenth of the mean of the first three is a pressure in GPa. The unstrained cell's last point was:

```
DAV:  14    -0.602644625879E+03   -0.10899E-07   -0.98578E-08 21048   0.261E-03
   1 F= -.60264463E+03 E0= -.60264463E+03  d E =0.000000E+00
  in kB      -6.92246    -7.11998    -6.98687     0.00000    -0.00000    -0.08197
```

### Under pressure

At each pressure the cell and the atoms relax to the least enthalpy, E + PV. The cell keeps its atoms and whatever symmetry it has, so a transition that needs a larger or less symmetric one would not show. Space groups are those found within 0.01 Å.

At a target of 1.00 GPa the points were:

```
point 1
DAV:  21    -0.602621058279E+03    0.11476E-05   -0.12934E-05 36024   0.253E-02
   1 F= -.60262106E+03 E0= -.60262106E+03  d E =0.000000E+00
  in kB       3.15849     2.50765     3.62014     0.00000    -0.00000    -0.07066
  largest force 17.8 meV/Å
point 2
DAV:  11    -0.602622895525E+03    0.18079E-05   -0.64648E-06 33696   0.283E-02
   1 F= -.60262290E+03 E0= -.60262290E+03  d E =0.000000E+00
  in kB       2.72527     2.67157     2.40574     0.00000    -0.00000    -0.08640
  largest force 7.6 meV/Å
point 3
DAV:  10    -0.602621743093E+03   -0.55993E-06   -0.45520E-06 30744   0.257E-02
   1 F= -.60262174E+03 E0= -.60262174E+03  d E =0.000000E+00
  in kB       3.13167     3.00222     3.02609     0.00000    -0.00000    -0.08257
  largest force 9.5 meV/Å
```

The last point's cell, positions and forces are:

```
  volume of cell :      712.82
      direct lattice vectors                 reciprocal lattice vectors
     0.000000000  3.674934803 -0.000000000     0.028024798  0.272113671  0.000139204
    -0.054002012 -0.000000000 10.871817325     0.000024897  0.000000000  0.091981066
    17.841365682 -1.837467401 -0.004829308     0.056049596  0.000000000  0.000278407

 POSITION                                       TOTAL-FORCE (eV/Angst)
 -----------------------------------------------------------------------------------
      9.98357     -0.00000     10.84588         0.002712     -0.000000      0.001029
     17.06882     -0.00000      1.80817        -0.003257     -0.000000      0.002850
      1.16715      0.00000      0.06825         0.000628     -0.000000      0.003748
     14.14562      1.83747      1.80932         0.000305     -0.000000     -0.000003
     10.05560     -0.00000      3.64365         0.000496      0.000000     -0.001664
     17.05949     -0.00000      5.42939        -0.000602      0.000000     -0.003577
      1.28069      0.00000      3.61558        -0.008830     -0.000000      0.003607
     14.19012      1.83747      5.42949        -0.001157      0.000000     -0.000330
     10.09625     -0.00000      7.18426         0.001378     -0.000000      0.002388
     17.04041     -0.00000      9.09843        -0.003900      0.000000     -0.001748
      1.32514      0.00000      7.30911         0.000166      0.000000     -0.002568
     14.13763      1.83747      9.05513         0.001559     -0.000000     -0.000193
      9.37705      1.83747      1.81306         0.001092      0.000000     -0.000146
     16.50278      1.83747      0.01024        -0.000246     -0.000000      0.000152
      3.56856     -0.00000      1.46274         0.000188      0.000000     -0.001234
      7.79805      0.00000      1.97952         0.000039     -0.000000      0.000148
      1.87423      1.83747      1.83436        -0.000676     -0.000000      0.001279
     14.78328     -0.00000      0.00174         0.001094     -0.000000      0.000189
     12.02279      1.83747     10.84765         0.000327      0.000000     -0.000188
     12.09168     -0.00000      1.80131         0.000420      0.000000     -0.000223
      9.22379      1.83747      5.42328         0.000809     -0.000000      0.000459
     16.58133      1.83747      3.62203        -0.002806      0.000000     -0.000234
      3.39246     -0.00000      5.26489         0.000473     -0.000000      0.000358
      7.56633     -0.00000      5.81609        -0.000447      0.000000     -0.000743
      1.77929      1.83747      5.47096        -0.000023     -0.000000      0.000403
     14.82850      0.00000      3.61510        -0.000070     -0.000000      0.000477
     12.09145      1.83747      3.62460         0.000244      0.000000     -0.000362
     12.12206     -0.00000      5.42038         0.000125      0.000000     -0.000222
      9.23292      1.83747      8.97448         0.001502      0.000000     -0.000706
     16.61987      1.83747      7.26155         0.000855      0.000000     -0.001704
      3.45209     -0.00000      9.65951         0.000978     -0.000000      0.000337
      7.63898     -0.00000      8.41141         0.000505      0.000000     -0.000210
      1.81499      1.83747      9.14182        -0.000211     -0.000000     -0.000325
     14.84742     -0.00000      7.25179         0.000654      0.000000     -0.001306
     12.10394      1.83747      7.22549         0.000714      0.000000      0.000037
     12.06831      0.00000      9.03990         0.000878      0.000000      0.000249
      6.23126      1.83747     10.73885        -0.000363     -0.000000      0.000106
      5.62856      1.83747      3.62608         0.003986     -0.000000      0.000284
      4.91090      1.83747      7.38386         0.000460      0.000000     -0.000412
 -----------------------------------------------------------------------------------
    total drift:                               -0.003316      0.002696     -0.005421
```

At a target of 3.00 GPa the points were:

```
point 1
DAV:  21    -0.602436380750E+03    0.84503E-07   -0.13856E-05 45230   0.318E-02
   1 F= -.60243638E+03 E0= -.60243638E+03  d E =0.000000E+00
  in kB      23.23492    21.69791    24.71870     0.00000    -0.00000    -0.23700
  largest force 51.7 meV/Å
point 2
DAV:  14    -0.602450977738E+03   -0.12394E-06   -0.49734E-06 33590   0.216E-02
   1 F= -.60245098E+03 E0= -.60245098E+03  d E =0.000000E+00
  in kB      22.96615    23.20146    22.24896    -0.00000    -0.00000    -0.07251
  largest force 17.7 meV/Å
point 3
DAV:   9    -0.602450174425E+03   -0.87119E-06   -0.11741E-05 43040   0.336E-02
   1 F= -.60245017E+03 E0= -.60245017E+03  d E =0.000000E+00
  in kB      22.65900    22.50151    22.71620     0.00000    -0.00000    -0.08644
  largest force 8.4 meV/Å
```

The last point's cell, positions and forces are:

```
  volume of cell :      698.78
      direct lattice vectors                 reciprocal lattice vectors
    -0.000000005  3.659032566 -0.000000000     0.028261223  0.273296283  0.000134888
    -0.051520087 -0.000000000 10.794312977     0.000007597  0.000000000  0.092641412
    17.692092948 -1.829516258 -0.001450764     0.056522447  0.000000000  0.000269776

 POSITION                                       TOTAL-FORCE (eV/Angst)
 -----------------------------------------------------------------------------------
      9.88335      0.00000     10.77146         0.002705      0.000000      0.000607
     16.93641      0.00000      1.79672         0.000448      0.000000      0.000381
      1.16470      0.00000      0.06410         0.002909      0.000000      0.002153
     14.02799      1.82952      1.80005         0.000527      0.000000     -0.000385
      9.95686      0.00000      3.62634         0.003078      0.000000     -0.001599
     16.92689      0.00000      5.39327        -0.003000     -0.000000      0.001448
      1.28524      0.00000      3.58363         0.000257      0.000000      0.000409
     14.07615      1.82952      5.39366         0.000095      0.000000      0.000671
     10.00303      0.00000      7.13507         0.002117      0.000000      0.000722
     16.90867      0.00000      9.03585         0.000208      0.000000      0.001366
      1.32782      0.00000      7.25318         0.001268      0.000000      0.000556
     14.02162      1.82952      8.99348         0.001128      0.000000      0.000946
      9.28635      1.82952      1.80695        -0.000026     -0.000000     -0.001208
     16.36199      1.82952      0.01177         0.000314      0.000000      0.000233
      3.56188      0.00000      1.45335         0.003607      0.000000      0.003315
      7.71441      0.00000      1.97343         0.000480      0.000000      0.002881
      1.88036      1.82952      1.81739        -0.003677     -0.000000     -0.001996
     14.65330      0.00000      0.00470        -0.000597     -0.000000      0.000167
     11.91323      1.82952     10.77498         0.000892      0.000000     -0.000376
     11.98312      0.00000      1.79308        -0.001842     -0.000000     -0.000248
      9.13330      1.82952      5.38863        -0.002309     -0.000000     -0.001740
     16.44635      1.82952      3.59750         0.000077      0.000000     -0.000081
      3.38626      0.00000      5.23965         0.002369      0.000000     -0.001301
      7.48313      0.00000      5.76278        -0.000236     -0.000000      0.004437
      1.78435      1.82952      5.42599        -0.003042     -0.000000      0.000354
     14.70281      0.00000      3.59148        -0.001854     -0.000000      0.000486
     11.98344      1.82952      3.60271         0.000269      0.000000      0.000214
     12.01729      0.00000      5.38536         0.000055      0.000000     -0.000542
      9.15029      1.82952      8.91499         0.002308      0.000000      0.000989
     16.48269      1.82952      7.21216         0.002005      0.000000     -0.000766
      3.44646      0.00000      9.58668         0.000970      0.000000     -0.002717
      7.56494      0.00000      8.36040        -0.002951     -0.000000     -0.007857
      1.82289      1.82952      9.07280        -0.001540     -0.000000      0.000961
     14.72140      0.00000      7.20358        -0.000936     -0.000000     -0.000910
     11.99695      1.82952      7.17695         0.000120      0.000000     -0.000095
     11.96338      0.00000      8.97923        -0.002889     -0.000000      0.000325
      6.16758      1.82952     10.66864        -0.001536     -0.000000     -0.001279
      5.55874      1.82952      3.59451        -0.002069     -0.000000     -0.000518
      4.89724      1.82952      7.33234         0.000297      0.000000     -0.000003
 -----------------------------------------------------------------------------------
    total drift:                                0.009332      0.002104     -0.004891
```

At a target of 5.00 GPa the points were:

```
point 1
DAV:  25    -0.602108268075E+03   -0.90089E-06   -0.81137E-06 39930   0.243E-02
   1 F= -.60210827E+03 E0= -.60210827E+03  d E =0.000000E+00
  in kB      42.66598    40.67490    45.38660     0.00000    -0.00000    -0.22214
  largest force 65.1 meV/Å
point 2
DAV:  13    -0.602131480597E+03    0.32398E-06   -0.10042E-05 41080   0.292E-02
   1 F= -.60213148E+03 E0= -.60213148E+03  d E =0.000000E+00
  in kB      43.32546    43.76366    42.12995    -0.00000    -0.00000    -0.10320
  largest force 22.9 meV/Å
point 3
DAV:  10    -0.602135070448E+03    0.35143E-07   -0.72510E-06 37180   0.320E-02
   1 F= -.60213507E+03 E0= -.60213507E+03  d E =0.000000E+00
  in kB      42.59639    42.49691    42.61430     0.00000    -0.00000    -0.08550
  largest force 6.1 meV/Å
```

The last point's cell, positions and forces are:

```
  volume of cell :      686.01
      direct lattice vectors                 reciprocal lattice vectors
    -0.000000005  3.643688502 -0.000000000     0.028479184  0.274447171  0.000135604
    -0.051061120 -0.000000000 10.723688473     0.000007049  0.000000000  0.093251530
    17.556688914 -1.821844226 -0.001327115     0.056958369  0.000000000  0.000271209

 POSITION                                       TOTAL-FORCE (eV/Angst)
 -----------------------------------------------------------------------------------
      9.79193      0.00000     10.69866         0.003311      0.000000      0.000117
     16.81685      0.00000      1.78480         0.000747      0.000000      0.000055
      1.16276      0.00000      0.06313         0.000272      0.000000      0.001835
     13.92091      1.82184      1.78884         0.001920      0.000000      0.000139
      9.86743      0.00000      3.60526         0.003069      0.000000     -0.001815
     16.80416      0.00000      5.35874        -0.006007     -0.000000      0.000884
      1.28810      0.00000      3.55562         0.000062      0.000000     -0.000038
     13.97129      1.82184      5.35794         0.002856      0.000000     -0.000050
      9.91821      0.00000      7.08696         0.000926      0.000000      0.000711
     16.78538      0.00000      8.97721        -0.000448     -0.000000      0.002734
      1.32782      0.00000      7.20458         0.000254      0.000000      0.000305
     13.91560      1.82184      8.93475         0.001707      0.000000      0.002044
      9.20352      1.82184      1.79425         0.000055      0.000000      0.000142
     16.23563      1.82184      0.01235         0.000589      0.000000      0.000612
      3.55640      0.00000      1.44847         0.005072      0.000000      0.002176
      7.63910      0.00000      1.96702        -0.001704     -0.000000      0.000471
      1.88703      1.82184      1.80374        -0.004104     -0.000000     -0.002291
     14.53722      0.00000      0.00537        -0.001556     -0.000000      0.000056
     11.81429      1.82184     10.70485         0.000632      0.000000     -0.000134
     11.88386      0.00000      1.78170        -0.001650     -0.000000     -0.000485
      9.05067      1.82184      5.35210         0.000552      0.000000     -0.000038
     16.32329      1.82184      3.57333         0.001805      0.000000      0.000753
      3.37827      0.00000      5.21173         0.003812      0.000000     -0.000326
      7.40900      0.00000      5.71807        -0.001262     -0.000000      0.000894
      1.78537      1.82184      5.38719        -0.003680     -0.000000      0.000100
     14.58828      0.00000      3.56727        -0.001228     -0.000000      0.001383
     11.88478      1.82184      3.57908        -0.001601     -0.000000     -0.000125
     11.92148      0.00000      5.34965        -0.000104     -0.000000     -0.000581
      9.07458      1.82184      8.85656         0.003389      0.000000      0.000303
     16.35649      1.82184      7.16562         0.001791      0.000000     -0.001603
      3.43651      0.00000      9.52069         0.003157      0.000000     -0.001323
      7.49554      0.00000      8.31200        -0.003046     -0.000000     -0.004670
      1.82324      1.82184      9.01248        -0.001963     -0.000000      0.000781
     14.60450      0.00000      7.15675         0.000611      0.000000     -0.001428
     11.89982      1.82184      7.12936        -0.001239     -0.000000     -0.000507
     11.86756      0.00000      8.92071        -0.003628     -0.000000      0.001001
      6.10846      1.82184     10.60229        -0.002586     -0.000000     -0.000802
      5.50513      1.82184      3.56970        -0.000731     -0.000000     -0.002027
      4.87684      1.82184      7.28470        -0.000050     -0.000000      0.000745
 -----------------------------------------------------------------------------------
    total drift:                               -0.023931      0.004643     -0.006976
```

Together, the points are:

| pressure (GPa) | volume (Å³/atom) | energy (meV/atom) | a, b, c (Å) | space group | Ba–Ba (Å) | Ba–Ge (Å) | Ge–Ge (Å) | Ge–Ti (Å) |
| --- | --- | --- | --- | --- | --- | --- | --- | --- |
| 0.000 | 18.479 | 0.00 | 35.8496, 3.6841, 10.9133 | Cm | 3.7160 | 3.4389 | 2.5484 | 2.7234 |
| 1.014 | 18.277 | 0.59 | 35.6827, 3.6749, 10.8720 | Cm | 3.7025 | 3.4187 | 2.5410 | 2.7154 |
| 2.984 | 17.917 | 4.99 | 35.3842, 3.6590, 10.7944 | Cm | 3.6786 | 3.3829 | 2.5275 | 2.7008 |
| 4.992 | 17.590 | 13.07 | 35.1134, 3.6437, 10.7238 | Cm | 3.6567 | 3.3510 | 2.5150 | 2.6870 |

By 4.99 GPa the crystal's lengths have changed by -1.63% on average, and its mean bond lengths by -1.60% for Ba–Ba, -2.56% for Ba–Ge, -1.31% for Ge–Ge and -1.34% for Ge–Ti. The columns of bonds follow the same pairs of atoms at every pressure, those that at rest are within 1.2 times an atom's nearest distance and under 1 Å longer than the sum of the covalent radii.

The Birch–Murnaghan equation of third order is P = (3K/2)(x⁷ − x⁵)[1 + (3/4)(K′ − 4)(x² − 1)], with x = (V₀/V)^(1/3). With V₀ held at 18.479 Å³/atom, a fit to 4 points gives K = 89.9 ± 0.3 GPa and K′ = 4.82 ± 0.14, where the error bars are the standard errors of the fit. It returns the pressures 0.000 1.010 2.987 4.991 GPa, and misses none by more than 0.003. A single crystal under pressure has the same stress everywhere, so K should equal Reuss's bound from the elastic tensor, which is 89.8 GPa.

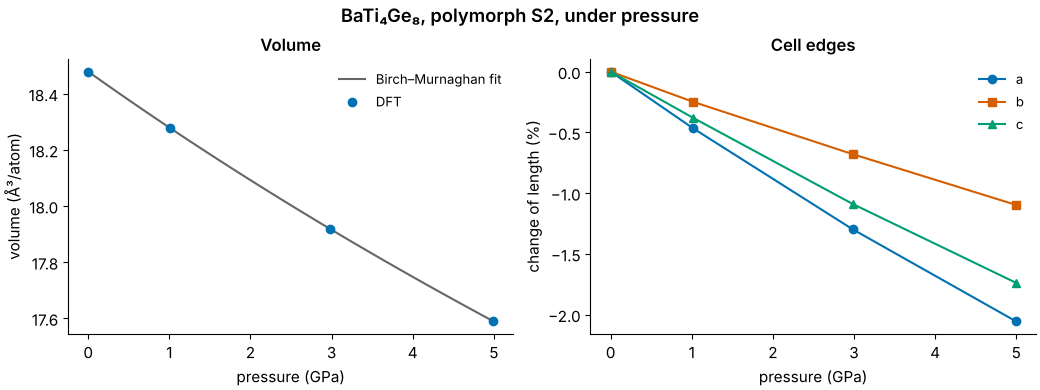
The volume of polymorph S2 against pressure (left), and the change in its cell's edges (right). That is the conventional Cm cell of these runs, whose a, b and c at rest are 35.85, 3.68 and 10.91 Å. At 4.99 GPa the volume is 4.8% smaller than at rest.

### As a strained film

The (1 0 0) planes are the lattice's most widely spaced, with the normal (1.00, 0.00, 0.01), and are the one orientation tried for a film. That plane is stretched or squeezed equally in all directions, as a substrate would hold it, with a positive misfit for a stretch, while the atoms, the thickness and the tilt of the cell's third axis relax. The cell is bulk crystal, with no surface or interface.

At a misfit of -2.0% the points were:

```
point 1
DAV:  20    -0.602162671637E+03    0.11399E-06   -0.48233E-06 33650   0.197E-02
   1 F= -.60216267E+03 E0= -.60216267E+03  d E =0.000000E+00
  in kB      16.08348    52.64572    46.56699     0.00000    -0.00000    -0.13344
  largest force 201.0 meV/Å
point 2
DAV:  17    -0.602244181548E+03    0.58033E-07   -0.82418E-06 38568   0.234E-02
   1 F= -.60224418E+03 E0= -.60224418E+03  d E =0.000000E+00
  in kB      -4.47951    43.35423    37.54072     0.00000    -0.00000    -0.38675
  largest force 41.6 meV/Å
point 3
DAV:  15    -0.602247114827E+03   -0.12797E-05   -0.49667E-06 30372   0.253E-02
   1 F= -.60224711E+03 E0= -.60224711E+03  d E =0.000000E+00
  in kB      -6.77600    42.36133    36.45480     0.00000    -0.00000    -0.30137
  largest force 22.1 meV/Å
point 4
DAV:  12    -0.602247498390E+03   -0.67666E-08   -0.66888E-06 34800   0.246E-02
   1 F= -.60224750E+03 E0= -.60224750E+03  d E =0.000000E+00
  in kB      -7.75612    41.79251    35.70941     0.00000    -0.00000    -0.28436
  largest force 10.7 meV/Å
point 5
DAV:  11    -0.602247768582E+03    0.79320E-06   -0.77303E-06 40284   0.270E-02
   1 F= -.60224777E+03 E0= -.60224777E+03  d E =0.000000E+00
  in kB      -7.51709    41.62435    35.53948     0.00000    -0.00000    -0.26120
  largest force 11.5 meV/Å
point 6
DAV:  10    -0.602247817738E+03   -0.13051E-05   -0.16779E-05 47664   0.341E-02
   1 F= -.60224782E+03 E0= -.60224782E+03  d E =0.000000E+00
  in kB      -6.56247    42.11364    36.05286     0.00000    -0.00000    -0.32231
  largest force 7.2 meV/Å
point 7
DAV:  10    -0.602247850163E+03    0.86540E-06   -0.27140E-06 28548   0.187E-02
   1 F= -.60224785E+03 E0= -.60224785E+03  d E =0.000000E+00
  in kB      -6.92985    41.98008    35.92594     0.00000    -0.00000    -0.31042
  largest force 6.0 meV/Å
```

The last point's cell, positions and forces are:

```
  volume of cell :      701.83
      direct lattice vectors                 reciprocal lattice vectors
     0.000000000  3.610385000 -0.000000000     0.027508675  0.276978771  0.000149506
    -0.058125469 -0.000000000 10.694912897     0.000051059  0.000000000  0.093502675
    18.176138188 -1.805192500 -0.009925411     0.055017351  0.000000000  0.000299012

 POSITION                                       TOTAL-FORCE (eV/Angst)
 -----------------------------------------------------------------------------------
     10.19494      0.00000     10.65318         0.000067      0.000000     -0.000391
     17.39535     -0.00000      1.77893         0.002073      0.000000     -0.002378
      1.16418     -0.00000      0.07380        -0.003028     -0.000000      0.001282
     14.40060      1.80519      1.77004         0.000553     -0.000000      0.000752
     10.26982     -0.00000      3.57188        -0.003223     -0.000000      0.000631
     17.40070     -0.00000      5.33667         0.001016      0.000000     -0.002927
      1.22608     -0.00000      3.56975        -0.004482      0.000000     -0.003974
     14.43511      1.80519      5.34043         0.000688     -0.000000      0.000194
     10.28986     -0.00000      7.06709        -0.001441     -0.000000      0.000859
     17.38174      0.00000      8.94376         0.000507      0.000000     -0.000088
      1.31034      0.00000      7.19852         0.001993      0.000000     -0.002526
     14.39180      1.80519      8.89834         0.001486      0.000000     -0.000566
      9.56843      1.80519      1.76628         0.000213     -0.000000      0.000401
     16.81799      1.80519      0.00406        -0.000791     -0.000000      0.001325
      3.61288      0.00000      1.49920        -0.000261     -0.000000      0.001840
      7.97481     -0.00000      1.93258         0.000950      0.000000     -0.001149
      1.87742      1.80519      1.81809         0.000389     -0.000000      0.000357
     15.08222     -0.00000     -0.00776        -0.001459     -0.000000      0.001371
     12.26042      1.80519     10.66172        -0.001412     -0.000000      0.000099
     12.32994      0.00000      1.76090         0.000290      0.000000     -0.000090
      9.40508      1.80519      5.32588        -0.000222      0.000000     -0.000096
     16.85903      1.80519      3.56034        -0.000649      0.000000     -0.000289
      3.43359      0.00000      5.08421         0.000896     -0.000000      0.000829
      7.72782     -0.00000      5.72155         0.000551      0.000000     -0.001305
      1.80557      1.80519      5.39029         0.000005     -0.000000      0.001213
     15.10110     -0.00000      3.55425        -0.000373     -0.000000      0.000854
     12.32563      1.80519      3.55557         0.000695      0.000000     -0.000172
     12.35052     -0.00000      5.32858         0.000185     -0.000000      0.000737
      9.40239      1.80519      8.82826         0.000944     -0.000000      0.000672
     16.92347      1.80519      7.13911         0.000066      0.000000     -0.001280
      3.49903     -0.00000      9.54204         0.000946     -0.000000      0.000169
      7.78195      0.00000      8.27552         0.000905     -0.000000      0.000726
      1.84070      1.80519      9.00406         0.000274      0.000000     -0.000056
     15.13514     -0.00000      7.12860        -0.000258     -0.000000      0.000370
     12.32686      1.80519      7.10252         0.000516      0.000000     -0.000046
     12.30416     -0.00000      8.88424         0.000356     -0.000000      0.001235
      6.33898      1.80519     10.55654        -0.000661     -0.000000      0.000851
      5.83842      1.80519      3.59137         0.003753     -0.000000      0.000518
      4.94573      1.80519      7.24916        -0.002059     -0.000000      0.000050
 -----------------------------------------------------------------------------------
    total drift:                               -0.042393      0.004798      0.002599
```

At a misfit of +2.0% the points were:

```
point 1
DAV:  22    -0.602271466793E+03   -0.20259E-06   -0.18857E-05 44208   0.272E-02
   1 F= -.60227147E+03 E0= -.60227147E+03  d E =0.000000E+00
  in kB      -6.61580   -45.79963   -40.61257    -0.00000    -0.00000    -0.52139
  largest force 125.0 meV/Å
point 2
DAV:  16    -0.602284484110E+03    0.13634E-05   -0.15055E-05 37824   0.344E-02
   1 F= -.60228448E+03 E0= -.60228448E+03  d E =0.000000E+00
  in kB      -7.77155   -47.29590   -41.86836     0.00000    -0.00000     0.25724
  largest force 35.7 meV/Å
point 3
DAV:  14    -0.602285857899E+03   -0.30041E-06   -0.56721E-06 32220   0.249E-02
   1 F= -.60228586E+03 E0= -.60228586E+03  d E =0.000000E+00
  in kB      -6.73914   -46.68752   -41.42278     0.00000    -0.00000     0.09111
  largest force 16.2 meV/Å
point 4
DAV:  12    -0.602286055779E+03   -0.35117E-06   -0.11044E-05 43908   0.307E-02
   1 F= -.60228606E+03 E0= -.60228606E+03  d E =0.000000E+00
  in kB      -6.86084   -46.87461   -41.52804     0.00000    -0.00000     0.04987
  largest force 8.7 meV/Å
```

The last point's cell, positions and forces are:

```
  volume of cell :      739.33
      direct lattice vectors                 reciprocal lattice vectors
    -0.000000000  3.757747600  0.000000000     0.028288649  0.266116862  0.000129850
    -0.051095389  0.000000000 11.131457213     0.000004473 -0.000000000  0.089835518
    17.674938096 -1.878873800 -0.000880088     0.056577297 -0.000000000  0.000259700

 POSITION                                       TOTAL-FORCE (eV/Angst)
 -----------------------------------------------------------------------------------
      9.89481     -0.00000     11.11257        -0.001546      0.000000      0.002949
     16.88616      0.00000      1.85032         0.003892     -0.000000     -0.001151
      1.17382     -0.00000      0.07984        -0.000629     -0.000000     -0.006821
     14.02120      1.87887      1.85687        -0.001086      0.000000      0.004111
      9.94953      0.00000      3.72842         0.006381      0.000000      0.002965
     16.87359      0.00000      5.55509         0.003098      0.000000      0.003610
      1.30183      0.00000      3.70880         0.004535     -0.000000     -0.007416
     14.07028      1.87887      5.55535        -0.003437      0.000000      0.005503
     10.01063      0.00000      7.35995         0.000592      0.000000      0.004040
     16.85330      0.00000      9.31936         0.005815     -0.000000     -0.002534
      1.33157      0.00000      7.48431         0.001657     -0.000000     -0.002610
     14.01917      1.87887      9.27467        -0.002009      0.000000      0.004131
      9.30109      1.87887      1.85752         0.001651      0.000000      0.004226
     16.34566      1.87887      0.01346        -0.000491      0.000000      0.002431
      3.52665     -0.00000      1.48702        -0.000254     -0.000000     -0.003199
      7.72925      0.00000      1.99235        -0.003742      0.000000      0.001496
      1.85170      1.87887      1.88776         0.000249      0.000000      0.000604
     14.63384     -0.00000      0.00742         0.001698      0.000000      0.000837
     11.91315      1.87887     11.10713        -0.000710      0.000000      0.001825
     11.97878      0.00000      1.84743         0.000769     -0.000000      0.000313
      9.13098      1.87887      5.56174        -0.003203     -0.000000     -0.003444
     16.43749      1.87887      3.70956         0.000272      0.000000      0.001544
      3.36216      0.00000      5.41365        -0.001052     -0.000000     -0.003302
      7.50028      0.00000      6.00545         0.002491      0.000000      0.004029
      1.75592      1.87887      5.60861         0.001979     -0.000000     -0.004228
     14.68642     -0.00000      3.70033        -0.000437      0.000000      0.000875
     11.97556      1.87887      3.71530         0.000604      0.000000      0.000937
     12.00600      0.00000      5.54736        -0.000193     -0.000000     -0.001393
      9.15969      1.87887      9.18767        -0.005001     -0.000000     -0.001800
     16.47024      1.87887      7.43358        -0.000658      0.000000      0.000742
      3.40674      0.00000      9.85656        -0.000035      0.000000     -0.000340
      7.57787      0.00000      8.62922        -0.002694      0.000000      0.001620
      1.78292      1.87887      9.35719         0.000148     -0.000000     -0.005929
     14.70285     -0.00000      7.42331        -0.000620      0.000000      0.001712
     11.99978      1.87887      7.39860        -0.000478     -0.000000      0.000040
     11.95922     -0.00000      9.25934        -0.000187     -0.000000     -0.001284
      6.16896      1.87887     10.99545        -0.001697     -0.000000     -0.002049
      5.60470      1.87887      3.72219        -0.003566      0.000000      0.000292
      4.87316      1.87887      7.55831        -0.002105     -0.000000     -0.003331
 -----------------------------------------------------------------------------------
    total drift:                               -0.001455     -0.005837      0.008126
```

The stress that the unstrained cell keeps does work on any strain, which would favour one sign. So the strain energy is the energy less V₀ σ₀:ε, where ε is the whole strain of the relaxed cell. Together, the points are:

| misfit (%) | energy (meV/atom) | strain energy (meV/atom) | from the elastic tensor (meV/atom) | mean tension in the plane (GPa) | strain along the normal (%) | space group |
| --- | --- | --- | --- | --- | --- | --- |
| -2.0 | 10.17 | 10.31 | 9.67 | -4.619 | 1.40 | Cm |
| 0.0 | 0.00 | 0.00 | 0.00 | 0.000 | 0.00 | Cm |
| 2.0 | 9.19 | 9.06 | 9.67 | 3.732 | -1.39 | Cm |

The elastic tensor gives this plane a biaxial modulus M of 209.7 GPa, an energy of M e² per volume, and a strain along the normal of -0.70 e. The strain energies depart from that as the response stops being linear.

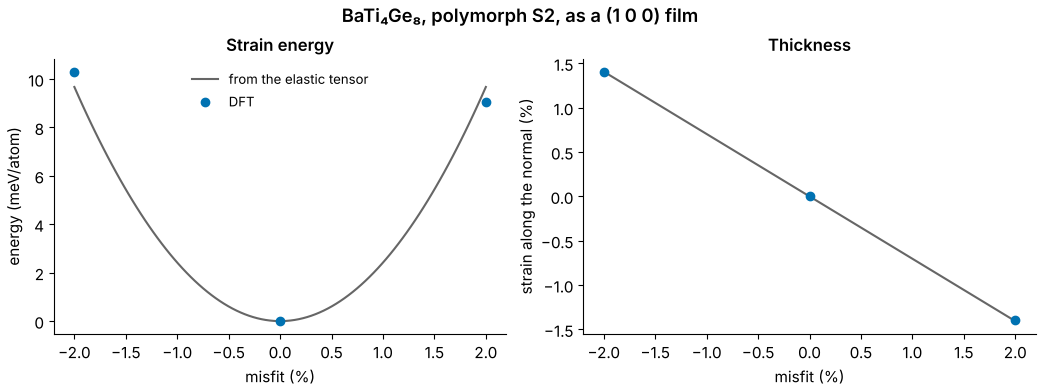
The strain energy of polymorph S2 when its (1 0 0) plane is stretched or squeezed equally in all directions (left), and its strain along the normal (right). The grey lines are what the elastic tensor predicts.

### How far to trust it

The error bars are those of the fits, and leave out the functional's error and the effect of temperature. These runs follow this polymorph alone, in its own cell and symmetry, so they would miss most transitions.

## Ideal strength of BaTi4Ge8, polymorph S2

The ideal strength is the highest stress that a perfect crystal bears before it gives way. A real one fails at its flaws far sooner, but the ideal strength sets the limit, and shows which bonds go first and whether shear or tension is the easier way to fail.

The settings and the unstrained structure are those of the elastic constants: VASP with plane waves up to 600 eV and r²SCAN+rVV10, in a cell of 39 atoms with a 11×4×3 k-mesh. In this calculation the cell at rest has no gap, so every cell's levels are filled by linear tetrahedra, whether or not its distortion opens one. There is no spin polarisation or spin–orbit coupling. A load is applied in steps, each to the last one's relaxed cell. One strain is imposed, and the other five and the atoms relax until those stresses match the unstrained cell's, to forces under 10 meV/Å, or 20 after eight points. A relaxation starts from a guess in the open learned potential PET-OMat, where that stays near the start. That guess could break a bond too soon, so where the stress falls by over 3% straight after its highest, the step is done again without it. So only the first peak is found, which may be a slip or a change of structure rather than a fracture. The first pull is across the most widely spaced planes. The shear slides the most widely spaced planes along their shortest repeat, in one sense only. The cell keeps whatever symmetry the load leaves it, so a weaker way of failing that breaks that symmetry, or needs a larger cell, would be missed. The numbers of k-points and of points in the Fourier grids stay as they were, so along a stretch the k-mesh gets finer and the grids coarser.

For each point the listings have VASP's last cycle, its energy in eV and its stress, and then the largest force. The stress is in kbar, in the order xx, yy, zz, xy, yz, zx, and is positive in compression. In the tables it is multiplied by −0.1 and resolved on the load. It is the true stress, and the strain is the engineering one. Normal stresses first have the finite basis's offset taken off, which is 0.668 GPa, with tension positive, times the unstrained volume over the cell's own. The unstrained cell keeps a stress of 0.025 0.044 0.031 0.000 0.008 0.000 GPa, with tension positive and in the order xx, yy, zz, yz, xz, xy. Indices are the conventional cell's, and Cartesian directions refer to the frame that has x along a and y along b. The unstrained cell's last point was:

```
DAV:  14    -0.602644625879E+03   -0.10899E-07   -0.98578E-08 21048   0.261E-03
   1 F= -.60264463E+03 E0= -.60264463E+03  d E =0.000000E+00
  in kB      -6.92246    -7.11998    -6.98687     0.00000    -0.00000    -0.08197
```

### The pull across (1 0 0)

In Cartesian axes the pull is along (1.00, 0.00, 0.01). Each step adds a strain of 4% to the last cell. At step 3 the stress fell when the relaxation started from the guess, so that run is set aside, and from that step on the listings are of runs without one.

Step 1:

```
point 1
DAV:  27    -0.601990220484E+03   -0.55961E-06   -0.47982E-06 30852   0.144E-02
   1 F= -.60199022E+03 E0= -.60199022E+03  d E =0.000000E+00
  in kB     -75.17257   -27.93835   -23.17607    -0.00000    -0.00000    -0.37084
  largest force 388.0 meV/Å
point 2
DAV:  21    -0.602221176493E+03   -0.13084E-05   -0.34096E-06 30624   0.243E-02
   1 F= -.60222118E+03 E0= -.60222118E+03  d E =0.000000E+00
  in kB     -49.45929    -5.01874    -5.41178    -0.00000    -0.00000    -0.17423
  largest force 138.7 meV/Å
point 3
DAV:  16    -0.602234703552E+03    0.14326E-05   -0.17252E-05 52992   0.309E-02
   1 F= -.60223470E+03 E0= -.60223470E+03  d E =0.000000E+00
  in kB     -50.51968    -5.99742    -6.95013    -0.00000    -0.00000    -0.10516
  largest force 41.8 meV/Å
point 4
DAV:  16    -0.602238028153E+03    0.18491E-06   -0.11394E-05 44016   0.274E-02
   1 F= -.60223803E+03 E0= -.60223803E+03  d E =0.000000E+00
  in kB     -49.84167    -7.42191    -6.90392    -0.00000     0.00000     0.11224
  largest force 42.0 meV/Å
point 5
DAV:  14    -0.602239250411E+03    0.64641E-06   -0.94026E-06 37932   0.296E-02
   1 F= -.60223925E+03 E0= -.60223925E+03  d E =0.000000E+00
  in kB     -49.54928    -8.05060    -6.92613    -0.00000    -0.00000    -0.34047
  largest force 49.8 meV/Å
point 6
DAV:  13    -0.602240388436E+03   -0.51428E-06   -0.46786E-06 30876   0.237E-02
   1 F= -.60224039E+03 E0= -.60224039E+03  d E =0.000000E+00
  in kB     -48.94864    -6.59154    -6.75245    -0.00000    -0.00000    -0.24962
  largest force 11.3 meV/Å
point 7
DAV:  10    -0.602240575733E+03   -0.49654E-06   -0.74181E-06 36792   0.283E-02
   1 F= -.60224058E+03 E0= -.60224058E+03  d E =0.000000E+00
  in kB     -49.30994    -7.06609    -6.98281    -0.00000    -0.00000    -0.27705
  largest force 6.2 meV/Å
```

The last point's cell, positions and forces are:

```
  volume of cell :      738.99
      direct lattice vectors                 reciprocal lattice vectors
    -0.000000005  3.659917476 -0.000000000     0.026821539  0.273230204  0.000128959
    -0.052077227  0.000000000 10.831253233    -0.000012906  0.000000000  0.092325358
    18.641721630 -1.829958713  0.002605953     0.053643078  0.000000000  0.000257919

 POSITION                                       TOTAL-FORCE (eV/Angst)
 -----------------------------------------------------------------------------------
     10.53202      0.00000     10.79969         0.001878      0.000000     -0.000201
     17.79287      0.00000      1.81301         0.004775      0.000000     -0.001274
      1.14266      0.00000      0.06837         0.005833      0.000000     -0.002179
     14.76684      1.82996      1.80573        -0.000459     -0.000000      0.000337
     10.58552      0.00000      3.61920         0.002210      0.000000      0.003033
     17.82609      0.00000      5.41259        -0.001236     -0.000000      0.002002
      1.18387      0.00000      3.61325         0.000561      0.000000     -0.002521
     14.79801      1.82996      5.41986        -0.003129     -0.000000      0.002249
     10.60657      0.00000      7.18406        -0.001658     -0.000000      0.000635
     17.79976      0.00000      9.06767         0.005245      0.000000     -0.001502
      1.29412      0.00000      7.27519        -0.005883     -0.000000     -0.001114
     14.76578      1.82996      9.02309        -0.001173     -0.000000      0.001395
      9.87226      1.82996      1.79435         0.000547      0.000000      0.000252
     17.23327      1.82996      0.01333         0.000052      0.000000     -0.000456
      3.60326      0.00000      1.57088         0.000538      0.000000     -0.001447
      8.25950      0.00000      1.88952         0.001173      0.000000     -0.001072
      1.82802      1.82996      1.83747        -0.000482     -0.000000     -0.001211
     15.47268      0.00000      0.00307        -0.000990     -0.000000     -0.001061
     12.61628      1.82996     10.81039         0.001039      0.000000     -0.000279
     12.67505      0.00000      1.79747        -0.000883     -0.000000     -0.000691
      9.70326      1.82996      5.41463         0.000147      0.000000     -0.000913
     17.26363      1.82996      3.61957         0.000339      0.000000     -0.000099
      3.45762      0.00000      5.03678        -0.001119     -0.000000     -0.001790
      8.02619      0.00000      5.86722         0.001970      0.000000      0.003652
      1.80721      1.82996      5.44584         0.000347      0.000000     -0.001256
     15.48669      0.00000      3.61500        -0.000185     -0.000000      0.000155
     12.66570      1.82996      3.61532         0.001267      0.000000     -0.000566
     12.68736      0.00000      5.41180        -0.000421     -0.000000      0.000490
      9.69377      1.82996      8.95962         0.001254      0.000000      0.001023
     17.35007      1.82996      7.23851        -0.001160     -0.000000      0.001419
      3.49532      0.00000      9.67238        -0.000607     -0.000000     -0.000181
      8.04799      0.00000      8.41651        -0.000080     -0.000000      0.001600
      1.81887      1.82996      9.10677         0.000176      0.000000      0.000319
     15.53969      0.00000      7.22782        -0.003725     -0.000000      0.000842
     12.67125      1.82996      7.20898         0.001502      0.000000     -0.000511
     12.65484      0.00000      9.00993        -0.000388     -0.000000      0.001001
      6.52715      1.82996     10.67800        -0.001553     -0.000000     -0.002895
      6.23966      1.82996      3.70738        -0.003464     -0.000000      0.002182
      4.94107      1.82996      7.31550        -0.002258     -0.000000      0.000634
 -----------------------------------------------------------------------------------
    total drift:                               -0.013743      0.002227     -0.010666
```

Step 2:

```
point 1
DAV:  21    -0.600871475034E+03    0.97381E-07   -0.29609E-06 30504   0.172E-02
   1 F= -.60087148E+03 E0= -.60087148E+03  d E =0.000000E+00
  in kB    -108.76348   -24.68989   -20.93963    -0.00000    -0.00000    -0.61196
  largest force 400.9 meV/Å
point 2
DAV:  19    -0.601138590347E+03    0.20787E-06   -0.79038E-06 37668   0.274E-02
   1 F= -.60113859E+03 E0= -.60113859E+03  d E =0.000000E+00
  in kB     -86.63553    -6.97021    -7.03978    -0.00000    -0.00000    -0.64819
  largest force 105.5 meV/Å
point 3
DAV:  18    -0.601194600238E+03   -0.23009E-06   -0.67638E-06 35688   0.268E-02
   1 F= -.60119460E+03 E0= -.60119460E+03  d E =0.000000E+00
  in kB     -78.11631    -5.97196    -6.57136    -0.00000    -0.00000    -0.21180
  largest force 85.6 meV/Å
point 4
DAV:  18    -0.601211658827E+03    0.16595E-05   -0.99695E-06 39924   0.317E-02
   1 F= -.60121166E+03 E0= -.60121166E+03  d E =0.000000E+00
  in kB     -70.55115    -6.89028    -5.80625    -0.00000    -0.00000    -0.26694
  largest force 55.6 meV/Å
point 5
DAV:  15    -0.601213412642E+03    0.14186E-05   -0.12608E-05 41040   0.295E-02
   1 F= -.60121341E+03 E0= -.60121341E+03  d E =0.000000E+00
  in kB     -68.14616    -6.45576    -6.45783    -0.00000    -0.00000    -0.37284
  largest force 74.3 meV/Å
point 6
DAV:  18    -0.601216377270E+03    0.29740E-06   -0.36568E-06 30240   0.381E-02
   1 F= -.60121638E+03 E0= -.60121638E+03  d E =0.000000E+00
  in kB     -69.46408    -6.79185    -6.77486    -0.00000    -0.00000    -0.30456
  largest force 32.5 meV/Å
point 7
DAV:  13    -0.601216796512E+03   -0.25486E-06   -0.85916E-06 36132   0.334E-02
   1 F= -.60121680E+03 E0= -.60121680E+03  d E =0.000000E+00
  in kB     -70.18194    -6.70475    -6.54463    -0.00000    -0.00000    -0.50840
  largest force 24.5 meV/Å
point 8
DAV:  11    -0.601217262079E+03   -0.23225E-07   -0.18967E-05 49476   0.390E-02
   1 F= -.60121726E+03 E0= -.60121726E+03  d E =0.000000E+00
  in kB     -69.56697    -6.45818    -6.11373    -0.00000    -0.00000    -0.48289
  largest force 8.7 meV/Å
point 9
DAV:  11    -0.601217254140E+03    0.64805E-06   -0.16749E-05 49872   0.400E-02
   1 F= -.60121725E+03 E0= -.60121725E+03  d E =0.000000E+00
  in kB     -69.96066    -7.30990    -7.29625    -0.00000    -0.00000    -0.43473
  largest force 9.2 meV/Å
point 10
DAV:  23    -0.601217261783E+03    0.86108E-06   -0.47361E-06 30456   0.176E-02
   1 F= -.60121726E+03 E0= -.60121726E+03  d E =0.000000E+00
  in kB     -69.82275    -6.73543    -6.38975    -0.00000    -0.00000    -0.47465
  largest force 9.3 meV/Å
```

The last point's cell, positions and forces are:

```
  volume of cell :      762.32
      direct lattice vectors                 reciprocal lattice vectors
    -0.000000005  3.653678100 -0.000000000     0.025790479  0.273696799  0.000056257
    -0.023475500  0.000000000 10.762099900    -0.000274800 -0.000000000  0.092918070
    19.386874402 -1.826839025  0.057335600     0.051580958  0.000000000  0.000112514

 POSITION                                       TOTAL-FORCE (eV/Angst)
 -----------------------------------------------------------------------------------
     11.11420      0.00000     10.77945         0.001717      0.000000      0.001220
     18.43266      0.00000      1.85073        -0.001342     -0.000000     -0.002333
      1.06436      0.00000      0.04393        -0.002613     -0.000000     -0.002208
     15.35873      1.82684      1.83971         0.003636      0.000000     -0.001291
     11.12946      0.00000      3.63854         0.003681      0.000000      0.004010
     18.50485      0.00000      5.41863        -0.002735     -0.000000      0.000486
      1.06522      0.00000      3.56607         0.000160      0.000000     -0.002718
     15.39224      1.82684      5.43033         0.006173      0.000000     -0.003016
     11.17582      0.00000      7.20776        -0.002374     -0.000000      0.004081
     18.49220      0.00000      9.04852         0.002662      0.000000     -0.001529
      1.22660      0.00000      7.18952        -0.006311     -0.000000      0.000216
     15.38450      1.82684      9.01089        -0.001754     -0.000000     -0.000438
     10.36903      1.82684      1.82700        -0.001426     -0.000000     -0.002104
     17.87757      1.82684      0.05404         0.009320      0.000000     -0.000149
      3.53727      0.00000      1.76805        -0.001332     -0.000000      0.004987
      8.72789      0.00000      1.82305        -0.004609     -0.000000      0.003614
      1.72564      1.82684      1.80638         0.002756      0.000000      0.001392
     16.07348      0.00000     10.80847         0.002503      0.000000      0.001215
     13.22111      1.82684     10.79214        -0.000712     -0.000000      0.001893
     13.24159      0.00000      1.83430        -0.001801     -0.000000     -0.000826
     10.25160      1.82684      5.43925         0.000013      0.000000      0.001324
     17.87695      1.82684      3.64715         0.006511      0.000000      0.000513
      3.46137      0.00000      4.78304         0.005400      0.000000      0.001892
      8.58125      0.00000      5.93444         0.003663      0.000000      0.007833
      1.78884      1.82684      5.36827        -0.004459     -0.000000     -0.005888
     16.09451      0.00000      3.63702         0.000472      0.000000     -0.000525
     13.23772      1.82684      3.63744        -0.000275     -0.000000     -0.001537
     13.26339      0.00000      5.42520        -0.003729     -0.000000      0.003305
     10.24706      1.82684      8.97296        -0.003517     -0.000000      0.000578
     18.01311      1.82684      7.23337         0.002439      0.000000     -0.001359
      3.45884      0.00000      9.61672        -0.001108     -0.000000     -0.008197
      8.57833      0.00000      8.47287        -0.003066     -0.000000     -0.001125
      1.78051      1.82684      9.01537         0.000714      0.000000      0.000712
     16.18774      0.00000      7.22317        -0.000031     -0.000000      0.000145
     13.26451      1.82684      7.21497        -0.000971     -0.000000     -0.001276
     13.25567      0.00000      9.00141        -0.004798     -0.000000      0.001619
      6.89265      1.82684     10.59163         0.003150      0.000000     -0.002602
      6.90519      1.82684      3.80932        -0.001088     -0.000000     -0.002089
      4.83166      1.82684      7.19931        -0.004921     -0.000000      0.000171
 -----------------------------------------------------------------------------------
    total drift:                               -0.017147      0.000701      0.041526
```

Step 3:

```
point 1
DAV:  20    -0.599465168826E+03   -0.59677E-07   -0.11814E-05 35388   0.304E-02
   1 F= -.59946517E+03 E0= -.59946517E+03  d E =0.000000E+00
  in kB    -122.98643   -22.83434   -19.52386    -0.00000    -0.00000    -0.62528
  largest force 393.2 meV/Å
point 2
DAV:  18    -0.599816531576E+03    0.14587E-06   -0.91743E-06 37512   0.311E-02
   1 F= -.59981653E+03 E0= -.59981653E+03  d E =0.000000E+00
  in kB     -98.81570    -7.79784    -7.50597    -0.00000    -0.00000    -0.56481
  largest force 250.9 meV/Å
point 3
DAV:  20    -0.599986012529E+03    0.13229E-05   -0.37077E-06 32232   0.190E-02
   1 F= -.59998601E+03 E0= -.59998601E+03  d E =0.000000E+00
  in kB     -81.28793    -5.53347    -5.59188    -0.00000    -0.00000    -0.50474
  largest force 128.0 meV/Å
point 4
DAV:  20    -0.600111468938E+03    0.71428E-06   -0.55047E-06 32616   0.246E-02
   1 F= -.60011147E+03 E0= -.60011147E+03  d E =0.000000E+00
  in kB     -61.88127    -5.56588    -5.98473    -0.00000    -0.00000    -0.19205
  largest force 88.9 meV/Å
point 5
DAV:  19    -0.600131567082E+03   -0.88358E-06   -0.60358E-06 36108   0.261E-02
   1 F= -.60013157E+03 E0= -.60013157E+03  d E =0.000000E+00
  in kB     -47.45207    -6.78495    -5.69528    -0.00000    -0.00000    -0.51097
  largest force 85.3 meV/Å
point 6
DAV:  16    -0.600136188456E+03    0.12934E-05   -0.64378E-06 35796   0.369E-02
   1 F= -.60013619E+03 E0= -.60013619E+03  d E =0.000000E+00
  in kB     -47.83600    -6.52475    -6.28688    -0.00000    -0.00000    -0.18444
  largest force 68.2 meV/Å
point 7
DAV:  14    -0.600136304662E+03   -0.83011E-06   -0.12847E-05 44436   0.410E-02
   1 F= -.60013630E+03 E0= -.60013630E+03  d E =0.000000E+00
  in kB     -49.08207    -6.15043    -6.47165    -0.00000    -0.00000    -0.27861
  largest force 55.1 meV/Å
point 8
DAV:  29    -0.600136188595E+03   -0.61598E-06   -0.12298E-05 49188   0.240E-02
   1 F= -.60013619E+03 E0= -.60013619E+03  d E =0.000000E+00
  in kB     -47.81299    -6.52214    -6.26657     0.00000     0.00000    -0.17875
  largest force 65.2 meV/Å
point 9
DAV:  16    -0.600130511757E+03   -0.73954E-06   -0.12811E-05 47400   0.321E-02
   1 F= -.60013051E+03 E0= -.60013051E+03  d E =0.000000E+00
  in kB     -48.77136    -6.28908    -5.59381     0.00000     0.00000    -0.18573
  largest force 111.2 meV/Å
point 10
DAV:  17    -0.600137733211E+03    0.86610E-06   -0.28844E-06 31620   0.265E-02
   1 F= -.60013773E+03 E0= -.60013773E+03  d E =0.000000E+00
  in kB     -48.77597    -6.65219    -6.68494     0.00000     0.00000    -0.38678
  largest force 28.6 meV/Å
point 11
DAV:  12    -0.600138221014E+03   -0.73943E-06   -0.11530E-05 44964   0.339E-02
   1 F= -.60013822E+03 E0= -.60013822E+03  d E =0.000000E+00
  in kB     -48.74426    -5.88745    -5.71725     0.00000     0.00000    -0.26300
  largest force 14.4 meV/Å
point 12
DAV:  11    -0.600138074192E+03    0.11988E-05   -0.12607E-05 40152   0.312E-02
   1 F= -.60013807E+03 E0= -.60013807E+03  d E =0.000000E+00
  in kB     -48.89865    -6.96976    -6.89318     0.00000     0.00000    -0.24270
  largest force 14.1 meV/Å
point 13
DAV:  10    -0.600138243625E+03   -0.43331E-06   -0.11991E-05 38124   0.350E-02
   1 F= -.60013824E+03 E0= -.60013824E+03  d E =0.000000E+00
  in kB     -49.34070    -6.70881    -6.51552     0.00000     0.00000    -0.28534
  largest force 7.4 meV/Å
```

The last point's cell, positions and forces are:

```
  volume of cell :      796.38
      direct lattice vectors                 reciprocal lattice vectors
     0.000000000  3.670271254  0.000000000     0.024798786  0.272459426  0.000025637
    -0.011125482  0.000000000 10.761784193    -0.000378229  0.000000000  0.092921004
    20.162192759 -1.835135627  0.082068951     0.049597571 -0.000000000  0.000051274

 POSITION                                       TOTAL-FORCE (eV/Angst)
 -----------------------------------------------------------------------------------
     11.78870      0.00000      0.04833        -0.000553      0.000000     -0.001047
     19.01271     -0.00000      1.86369        -0.002376      0.000000      0.001187
      0.85739      0.00000      0.03055        -0.003406     -0.000000      0.001413
     15.98292      1.83514      1.86037         0.000308     -0.000000      0.000423
     11.78517      0.00000      3.66494         0.001602      0.000000     -0.000598
     19.08098      0.00000      5.43050        -0.003546      0.000000      0.000795
      0.86089     -0.00000      3.54427         0.000259      0.000000      0.000951
     16.02949      1.83514      5.44439         0.002228     -0.000000      0.000347
     11.88375      0.00000      7.23792         0.001077      0.000000     -0.001564
     19.07752     -0.00000      9.06157        -0.005121      0.000000      0.003046
      1.00935     -0.00000      7.17082         0.003131      0.000000      0.001196
     16.02454      1.83514      9.03856         0.001281      0.000000      0.001218
     11.00616      1.83514      1.85614         0.002801     -0.000000     -0.001493
     18.45436      1.83514     10.82977         0.000331     -0.000000     -0.000205
      3.31852      0.00000      1.77065        -0.001842     -0.000000     -0.001596
      9.35883      0.00000      1.85022         0.005110     -0.000000     -0.002949
      1.51983      1.83514      1.78786        -0.001398      0.000000     -0.000933
     16.69877     -0.00000      0.07066        -0.000672      0.000000      0.000321
     13.87531      1.83514      0.05964         0.000395     -0.000000     -0.000293
     13.87284      0.00000      1.85953        -0.001191     -0.000000     -0.000022
     10.97022      1.83514      5.47425        -0.000031     -0.000000      0.002455
     18.46655      1.83514      3.65920         0.000560      0.000000     -0.000450
      3.23737      0.00000      4.75631         0.006451     -0.000000     -0.000340
      9.33026     -0.00000      5.97151        -0.000531     -0.000000      0.000717
      1.57585      1.83514      5.35211         0.001628      0.000000     -0.001415
     16.69811      0.00000      3.65080        -0.000229     -0.000000      0.000581
     13.87376      1.83514      3.65861        -0.001005     -0.000000      0.000218
     13.91949      0.00000      5.44547        -0.000944      0.000000     -0.000122
     10.96499      1.83514      8.99948         0.000636     -0.000000     -0.000531
     18.59339      1.83514      7.24565         0.000560      0.000000     -0.001158
      3.23816      0.00000      9.61217        -0.001602      0.000000     -0.000019
      9.32681     -0.00000      8.49864        -0.000053      0.000000     -0.000304
      1.57644      1.83514      8.99121        -0.001260      0.000000     -0.000721
     16.78954     -0.00000      7.24286        -0.000151      0.000000     -0.000711
     13.93156      1.83514      7.24103        -0.000096     -0.000000     -0.000313
     13.91502     -0.00000      9.03390         0.000315      0.000000      0.000411
      7.68564      1.83514     10.53002         0.002518     -0.000000      0.003643
      7.70358      1.83514      3.92878         0.001720     -0.000000     -0.004861
      4.52549      1.83514      7.18309        -0.006906      0.000000      0.002728
 -----------------------------------------------------------------------------------
    total drift:                                0.036454      0.000181      0.018051
```

The table follows the longest of each kind of bond that the unstrained crystal has, which are the contacts within 1.2 times an atom's nearest distance and under 1 Å longer than the sum of the covalent radii. Together, the steps are:

| strain (%) | stress (GPa) | energy (meV/atom) | volume (Å³/atom) | space group | longest Ba–Ba (Å) | longest Ba–Ge (Å) | longest Ge–Ge (Å) | longest Ge–Ti (Å) |
| --- | --- | --- | --- | --- | --- | --- | --- | --- |
| 0.00 | 0.025 | 0.00 | 18.479 | Cm | 3.842 | 3.682 | 2.681 | 3.057 |
| 4.00 | 4.280 | 10.36 | 18.948 | Cm | 3.876 | 3.896 | 2.730 | 3.134 |
| 8.16 | 6.351 | 36.60 | 19.547 | Cm | 3.980 | 4.359 | 2.914 | 3.284 |
| 12.49 | 4.330 | 64.27 | 20.420 | Cm | 4.603 | 5.306 | 2.921 | 3.285 |

In the relaxed steps the other five stresses stay within 0.023 GPa of the unstrained cell's. The first step's rise in stress over its strain is 106.4 GPa, where the elastic tensor, calculated separately, gives 121.8 for a very small one. The work of a step is the mean of stress times volume at its two ends, times its logarithmic strain, summed over the components. Up to step 2 that comes to 35.0 meV per atom, against a rise in energy of 36.6.

The highest stress is 6.35 GPa, at step 2, so the peak lies at a strain between 4.0 and 12.5%. If the curve bends downwards, no step rises by more than the one before it, so the peak is at most 2 × 4.280 − 0.025 = 8.54 GPa. The strength is then 6.35 to 8.54 GPa. At step 3 the bond that has stretched most in proportion, which need not be the longest, is Ba–Ge, from 3.48 Å at rest to 5.31. By the last relaxed step a new bond has formed, Ge–Ge, from 3.82 Å at rest to 2.99, so the structure is rearranging and not only stretching. A contact that was no bond at rest counts as a new one once it comes from beyond 1.25 to within 1.15 times its atom's nearest distance at rest, or from beyond 1.5 to within 1.2, if it is then under 1 Å longer than the sum of the covalent radii.

### The shear on (−1 0 0) along [0 1 0]

In Cartesian axes the plane's normal is (-1.00, 0.00, -0.01), and the side that it faces slides along (0.00, 1.00, 0.00). Each step adds a strain of 5.3% to the last cell.

Step 1:

```
point 1
DAV:  20    -0.602344683406E+03    0.18493E-05   -0.15694E-05 37824   0.357E-02
   1 F= -.60234468E+03 E0= -.60234468E+03  d E =0.000000E+00
  in kB      -6.78337    -6.73768    -7.38972    18.51928     0.22727    -0.65071
  largest force 110.9 meV/Å
point 2
DAV:  19    -0.602363771900E+03    0.16801E-05   -0.14343E-05 48948   0.312E-02
   1 F= -.60236377E+03 E0= -.60236377E+03  d E =0.000000E+00
  in kB      -5.89932    -6.25545    -6.19204    19.47062     0.06090     0.02453
  largest force 44.7 meV/Å
point 3
DAV:  14    -0.602365766780E+03    0.18587E-05   -0.13018E-05 43320   0.386E-02
   1 F= -.60236577E+03 E0= -.60236577E+03  d E =0.000000E+00
  in kB      -7.71084    -7.62210    -7.12410    19.97833     0.12270    -0.05101
  largest force 21.9 meV/Å
point 4
DAV:  12    -0.602366510719E+03   -0.97899E-06   -0.14273E-05 41940   0.300E-02
   1 F= -.60236651E+03 E0= -.60236651E+03  d E =0.000000E+00
  in kB      -6.91291    -7.13972    -7.10149    19.99948     0.09396    -0.10202
  largest force 11.1 meV/Å
point 5
DAV:  10    -0.602366659628E+03    0.13531E-05   -0.14317E-05 44124   0.364E-02
   1 F= -.60236666E+03 E0= -.60236666E+03  d E =0.000000E+00
  in kB      -7.72226    -7.98692    -7.83596    20.23493     0.07545    -0.09313
  largest force 7.7 meV/Å
point 6
DAV:  17    -0.602357227440E+03    0.38772E-06   -0.63028E-06 36972   0.240E-02
   1 F= -.60235723E+03 E0= -.60235723E+03  d E =0.000000E+00
  in kB      -4.81813    -4.98402    -4.09969    22.66684    -0.02482     0.07695
  largest force 72.5 meV/Å
point 7
DAV:  16    -0.602366816973E+03    0.18131E-05   -0.97622E-06 37296   0.412E-02
   1 F= -.60236682E+03 E0= -.60236682E+03  d E =0.000000E+00
  in kB      -6.72352    -6.89389    -6.67203    20.46771     0.07909    -0.06618
  largest force 10.8 meV/Å
point 8
DAV:  12    -0.602366663892E+03   -0.11494E-05   -0.14006E-05 46404   0.317E-02
   1 F= -.60236666E+03 E0= -.60236666E+03  d E =0.000000E+00
  in kB      -6.70191    -6.90015    -6.68540    20.96485     0.07683    -0.03378
  largest force 17.9 meV/Å
point 9
DAV:  12    -0.602366854854E+03   -0.10509E-05   -0.92129E-06 40932   0.278E-02
   1 F= -.60236685E+03 E0= -.60236685E+03  d E =0.000000E+00
  in kB      -6.78713    -6.95369    -6.78464    20.58774     0.08243    -0.08756
  largest force 7.4 meV/Å
```

The last point's cell, positions and forces are:

```
  volume of cell :      724.88
      direct lattice vectors                 reciprocal lattice vectors
    -0.000000921  3.684416568  0.000330609     0.042112987  0.271413387  0.000176119
    -0.051927733  0.000978304 10.909168966     0.000003467 -0.000008225  0.091666028
    18.034567684 -2.798275225 -0.000933243     0.055449082 -0.000000010  0.000263938

 POSITION                                       TOTAL-FORCE (eV/Angst)
 -----------------------------------------------------------------------------------
     10.12918     -0.62260     10.87618        -0.002573      0.001559     -0.001181
     17.22249     -0.79153      1.81996         0.003038     -0.000886      0.000436
      1.15224     -0.04375      0.07553         0.004320     -0.004606      0.002217
     14.29275      1.13125      1.81716        -0.000995      0.000480     -0.000410
     10.18292     -0.62474      3.65360        -0.003889      0.002845     -0.001725
     17.22918     -0.79328      5.44895        -0.001065     -0.001284      0.001944
      1.23142     -0.04011      3.63133         0.006234     -0.001829      0.003581
     14.33448      1.12882      5.45287         0.000659     -0.000105     -0.001861
     10.23559     -0.62064      7.22752        -0.001901      0.002888     -0.003519
     17.20617     -0.79247      9.13065         0.000189     -0.001328      0.000690
      1.30604     -0.04744      7.32985        -0.002539     -0.002992      0.001699
     14.29680      1.12749      9.08828        -0.002393      0.000806      0.000305
      9.52450      1.24011      1.81197        -0.000430     -0.000449     -0.000930
     16.67579      1.06325      0.01350        -0.000268      0.000375     -0.000348
      3.56134     -0.08908      1.52443        -0.001260      0.001396      0.000473
      7.93966     -0.58715      1.90597         0.001067     -0.000324     -0.001465
      1.84024      1.79579      1.84800        -0.000330      0.001361      0.001045
     14.94326     -0.73810      0.00443        -0.000575      0.000334     -0.000078
     12.17450      1.17158     10.88531         0.000515     -0.000366      0.000054
     12.23302     -0.66866      1.80963        -0.000250     -0.000659      0.000127
      9.35519      1.23984      5.45571         0.000153     -0.000406      0.002709
     16.72950      1.05914      3.64019         0.000220      0.000356     -0.000115
      3.39254     -0.10116      5.17596        -0.001793     -0.000100     -0.003458
      7.70837     -0.57702      5.90809        -0.000927      0.000728     -0.001107
      1.76804      1.78596      5.48915         0.000292      0.001017     -0.000419
     14.96977     -0.73773      3.63231        -0.000031      0.000259      0.000043
     12.22891      1.17042      3.64120         0.001011     -0.000536     -0.000022
     12.25889     -0.67079      5.44423        -0.000222     -0.000642     -0.000128
      9.36233      1.24531      9.01362         0.001285     -0.000587      0.000492
     16.79408      1.05481      7.28707        -0.001367      0.000342      0.000051
      3.43091     -0.10881      9.69879        -0.000128      0.000632      0.000602
      7.74861     -0.56931      8.46837        -0.000409     -0.000244      0.000110
      1.78592      1.78651      9.17258         0.000008      0.001337      0.000021
     15.01019     -0.73914      7.27702        -0.001057      0.000359      0.000218
     12.25029      1.17210      7.25627         0.001195     -0.000169      0.000068
     12.22161     -0.66907      9.07397        -0.000321     -0.000320     -0.000124
      6.30164      1.27715     10.75760         0.003240     -0.000322     -0.000861
      5.96660      1.32242      3.70792        -0.002221      0.000749      0.000403
      4.85036      1.74298      7.38213         0.003517      0.000328      0.000465
 -----------------------------------------------------------------------------------
    total drift:                                0.031932     -0.032995     -0.009050
```

Step 2:

```
point 1
DAV:  19    -0.601396054607E+03    0.18602E-06   -0.12343E-05 39540   0.229E-02
   1 F= -.60139605E+03 E0= -.60139605E+03  d E =0.000000E+00
  in kB       2.69983     0.39150    -4.62457    59.90384     0.23512    -0.10590
  largest force 498.5 meV/Å
point 2
DAV:  22    -0.601614764030E+03    0.13135E-06   -0.48714E-06 34404   0.221E-02
   1 F= -.60161476E+03 E0= -.60161476E+03  d E =0.000000E+00
  in kB      -3.14951    -6.04162    -6.69169    45.99470     0.21026     0.03401
  largest force 168.0 meV/Å
point 3
DAV:  18    -0.601719303985E+03    0.89183E-06   -0.49807E-06 30660   0.234E-02
   1 F= -.60171930E+03 E0= -.60171930E+03  d E =0.000000E+00
  in kB      -5.55740    -7.18829    -7.81271    38.71713     0.23558     0.08001
  largest force 111.7 meV/Å
point 4
DAV:  18    -0.601828950410E+03   -0.52477E-06   -0.10205E-05 36936   0.391E-02
   1 F= -.60182895E+03 E0= -.60182895E+03  d E =0.000000E+00
  in kB      -7.08819    -7.60202    -6.64410    30.13088     0.19134    -0.10946
  largest force 94.4 meV/Å
point 5
DAV:  21    -0.601931578987E+03   -0.11615E-05   -0.32231E-06 29448   0.215E-02
   1 F= -.60193158E+03 E0= -.60193158E+03  d E =0.000000E+00
  in kB      -6.12002    -6.44752    -7.55312    21.64188     0.07284     0.17348
  largest force 96.5 meV/Å
point 6
DAV:  19    -0.601931584360E+03   -0.40000E-06   -0.11175E-05 35640   0.325E-02
   1 F= -.60193158E+03 E0= -.60193158E+03  d E =0.000000E+00
  in kB      -6.06941    -6.41725    -7.51382    21.63890     0.07348     0.17066
  largest force 96.5 meV/Å
point 7
DAV:  22    -0.601988334215E+03   -0.13820E-05   -0.17306E-06 28140   0.163E-02
   1 F= -.60198833E+03 E0= -.60198833E+03  d E =0.000000E+00
  in kB      -7.01249    -7.11968    -5.47600    14.33718     1.02409     0.12259
  largest force 174.7 meV/Å
point 8
DAV:  23    -0.602041600200E+03   -0.51341E-06   -0.21497E-06 29556   0.168E-02
   1 F= -.60204160E+03 E0= -.60204160E+03  d E =0.000000E+00
  in kB      -7.06648    -7.11077    -6.68296     7.28783    -0.24365    -0.64004
  largest force 109.2 meV/Å
point 9
DAV:  22    -0.602062987641E+03    0.10491E-05   -0.40640E-06 31044   0.183E-02
   1 F= -.60206299E+03 E0= -.60206299E+03  d E =0.000000E+00
  in kB      -8.01412    -5.73780    -7.09888    -0.25724     0.07791     0.01373
  largest force 51.5 meV/Å
point 10
DAV:  17    -0.602068336478E+03   -0.10010E-06   -0.14977E-05 49260   0.332E-02
   1 F= -.60206834E+03 E0= -.60206834E+03  d E =0.000000E+00
  in kB      -7.13113    -6.53181    -6.60746    -3.12109     0.02449     0.03870
  largest force 29.7 meV/Å
point 11
DAV:  21    -0.602068331995E+03   -0.16956E-05   -0.85505E-06 32388   0.233E-02
   1 F= -.60206833E+03 E0= -.60206833E+03  d E =0.000000E+00
  in kB      -7.22698    -6.61156    -6.69236    -3.12747     0.02349     0.03416
  largest force 29.9 meV/Å
point 12
DAV:  12    -0.602069832276E+03   -0.95606E-07   -0.15789E-05 42528   0.320E-02
   1 F= -.60206983E+03 E0= -.60206983E+03  d E =0.000000E+00
  in kB      -7.12844    -7.40149    -7.33838    -2.95353     0.00107    -0.10409
  largest force 10.4 meV/Å
```

The last point's cell, positions and forces are:

```
  volume of cell :      736.69
      direct lattice vectors                 reciprocal lattice vectors
     0.000001707  3.685579582 -0.000167889     0.055561328  0.271327732  0.000251133
    -0.045893848 -0.000674364 10.882261696    -0.000056044  0.000004186  0.091892426
    18.367754653 -3.761280470  0.011373679     0.054443091 -0.000000015  0.000229603

 POSITION                                       TOTAL-FORCE (eV/Angst)
 -----------------------------------------------------------------------------------
     10.40140     -1.55962     10.85448        -0.001027      0.000313     -0.001958
     17.48825     -1.53448      1.82445         0.008649      0.003233      0.003563
      1.08369      0.42020      0.07030        -0.000684      0.005606      0.006368
     14.55686      0.29673      1.82623        -0.004218     -0.001052      0.001276
     10.43948     -1.55887      3.65603        -0.000959     -0.000004     -0.004757
     17.50391     -1.53485      5.44143         0.003367      0.006663      0.002854
      1.15654      0.41901      3.60815        -0.003182      0.003466      0.003008
     14.59991      0.29601      5.44961        -0.001321      0.002278     -0.003316
     10.50956     -1.56000      7.23212         0.002749      0.004126     -0.002549
     17.47995     -1.53402      9.12030        -0.003214      0.002496      0.006649
      1.24325      0.42076      7.30150        -0.002186      0.003885      0.001141
     14.56857      0.29655      9.07596        -0.003162     -0.000970      0.001932
      9.77644      0.28031      1.81493        -0.002537      0.003912      0.001335
     16.93661     -3.37903      0.02192         0.002319     -0.001094      0.001106
      3.51531      0.42663      1.55479         0.003725      0.003860      0.001276
      8.18824     -1.56449      1.85620         0.000799      0.004829     -0.001318
      1.77526      2.26256      1.83517         0.000622     -0.004165      0.002371
     15.20793     -1.54222      0.01582        -0.000550     -0.000692      0.000704
     12.44537      0.29434     10.87125        -0.001783     -0.002382     -0.001260
     12.49755     -1.54818      1.81797        -0.001573      0.003296     -0.000076
      9.61149      0.28131      5.46499         0.001177     -0.002884     -0.000761
     16.98716     -3.37803      3.63945         0.000643     -0.003695     -0.002272
      3.34778      0.42678      5.09813         0.000095     -0.001956     -0.004766
      7.97836     -1.56485      5.94495        -0.000842     -0.004653     -0.000511
      1.71890      2.26270      5.46149         0.001118     -0.004449     -0.001617
     15.23390     -1.54308      3.63642         0.000482      0.001315     -0.001185
     12.48817      0.29460      3.64452        -0.003874     -0.005060      0.002319
     12.52417     -1.54855      5.44383         0.000956     -0.004391     -0.003351
      9.62088      0.27797      9.00545         0.000584     -0.001147      0.000246
     17.06259     -3.37752      7.27832         0.000617      0.000921     -0.000294
      3.37230      0.43242      9.68399         0.002602     -0.000267     -0.003738
      8.00524     -1.57030      8.48014         0.002364      0.005212     -0.001113
      1.72777      2.26493      9.14182        -0.000890     -0.005684     -0.000521
     15.28077     -1.54363      7.26796         0.002407      0.000845     -0.000511
     12.51645      0.29382      7.25151         0.000551     -0.010379      0.000381
     12.49706     -1.54881      9.06389        -0.000012     -0.002604      0.000635
      6.54805      0.27322     10.71050        -0.002794      0.001187     -0.003645
      6.38723      0.27655      3.75468         0.001783      0.000805      0.000393
      4.75404      2.26551      7.34366        -0.002800     -0.000717      0.001960
 -----------------------------------------------------------------------------------
    total drift:                               -0.003056      0.034880      0.011735
```

The table follows the longest of each kind of bond that the unstrained crystal has, which are the contacts within 1.2 times an atom's nearest distance and under 1 Å longer than the sum of the covalent radii. Together, the steps are:

| strain (%) | stress (GPa) | energy (meV/atom) | volume (Å³/atom) | space group | longest Ba–Ba (Å) | longest Ba–Ge (Å) | longest Ge–Ge (Å) | longest Ge–Ti (Å) |
| --- | --- | --- | --- | --- | --- | --- | --- | --- |
| 0.00 | 0.000 | 0.00 | 18.479 | Cm | 3.842 | 3.682 | 2.681 | 3.057 |
| 5.33 | 2.059 | 7.12 | 18.587 | P1 | 3.879 | 3.998 | 2.736 | 3.069 |
| 10.70 | -0.295 | 14.74 | 18.889 | P1 | 4.416 | 5.273 | 2.755 | 3.067 |

In the relaxed steps the other five stresses stay within 0.050 GPa of the unstrained cell's. The first step's rise in stress over its strain is 38.6 GPa, where the elastic tensor, calculated separately, gives 45.5 for a very small one. The work of a step is the mean of stress times volume at its two ends, times its logarithmic strain, summed over the components. Up to step 1 that comes to 6.4 meV per atom, against a rise in energy of 7.1.

The highest stress is 2.06 GPa, at step 1, so the peak lies at a strain between 0.0 and 10.7%. If the curve bends downwards, no step rises by more than the one before it, so the peak is at most 2 × 2.059 − 0.000 = 4.12 GPa. The strength is then 2.06 to 4.12 GPa. At step 2 the bond that has stretched most in proportion, which need not be the longest, is Ba–Ge, from 3.35 Å at rest to 5.08.

### All the loads

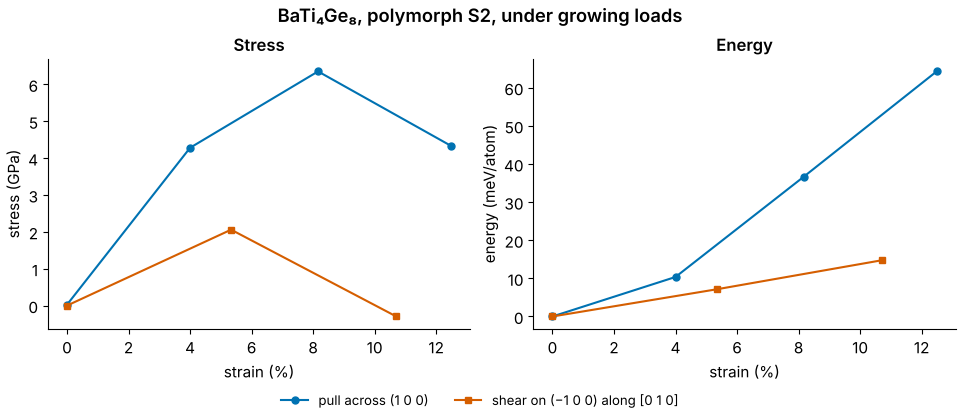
The stress (left) and the energy (right) of polymorph S2 along each load, with the other strains and the atoms relaxed at every step. A curve's peak, which lies near its highest point, is its ideal strength.

These strengths are for a perfect crystal at 0 K, with its symmetry kept, and along these loads alone. The weakest direction may be another, and vibrations and flaws would lower them all. Their ranges come from the steps' size alone, and leave out the k-mesh and the functional's error.

## Vibrations at the zone centre, in DFT: polymorph S2 of BaTi4Ge8

### The relaxed cell

Frequencies are curvatures of the energy at its minimum, and a low one moves a lot with a small error in the structure. So the cell and the atoms were relaxed again with the settings that give the forces: r²SCAN+rVV10 in our DFT code, with projector-augmented waves up to 500 eV and a mesh of 10×4×2 k-points through Γ. All the runs here are without spin polarisation or spin–orbit coupling, so what follows holds for the unpolarised crystal only. Our DFT code's steps follow, between which the energy can also shift slightly as the basis follows the cell. The aim was forces under 0.004 eV/Å and stresses under 0.01 GPa.

| Step | Energy above the lowest (meV/atom) | Largest force component (eV/Å) | Pressure (GPa) |
| --- | --- | --- | --- |
| 1 | 0.219 | 0.1096 | -0.102 |
| 2 | 0.016 | 0.0185 | 0.010 |
| 3 | 0.003 | 0.0180 | 0.002 |
| 4 | 0.000 | 0.0042 | -0.002 |
| 5 | 0.000 | 0.0006 | -0.001 |

The volume went from 18.481 to 18.468 Å³ per atom. The total energy at rest is -3876.6702 eV per atom, which compares only with runs of the same build and settings. The space group is Cm and the point group m. The primitive cell that it returned, averaged over that symmetry, has these vectors, as rows in Å. They fix the Cartesian axes x, y and z of every tensor below:

```
 0.0000   3.6825   0.0000
-0.0556   0.0000  10.9157
17.9184  -1.8412  -0.0071
```

The conventional cell, to whose axes a, b and c the modes' labels refer, is:

```
35.8367   0.0000  -0.0141
 0.0000   3.6825   0.0000
-0.0556   0.0000  10.9157
```

| Atom | Fractional coordinates in the primitive cell |
| --- | --- |
| Ti1 | 0.28161 0.99796 0.56322 |
| Ti2 | 0.47852 0.16657 0.95703 |
| Ti3 | 0.03249 0.00647 0.06498 |
| Ti4 | 0.89662 0.16666 0.79325 |
| Ti5 | 0.28257 0.33503 0.56513 |
| Ti6 | 0.47883 0.49968 0.95765 |
| Ti7 | 0.03609 0.33314 0.07217 |
| Ti8 | 0.89840 0.49980 0.79679 |
| Ti9 | 0.28406 0.66099 0.56813 |
| Ti10 | 0.47876 0.83725 0.95752 |
| Ti11 | 0.03793 0.67252 0.07587 |
| Ti12 | 0.89742 0.83306 0.79485 |
| Ge1 | 0.76315 0.16675 0.52630 |
| Ge2 | 0.96235 0.00127 0.92470 |
| Ge3 | 0.09984 0.13433 0.19969 |
| Ge4 | 0.21911 0.18269 0.43823 |
| Ge5 | 0.55251 0.16910 0.10501 |
| Ge6 | 0.41430 0.00043 0.82861 |
| Ge7 | 0.83861 0.99796 0.67723 |
| Ge8 | 0.33918 0.16585 0.67836 |
| Ge9 | 0.75948 0.49895 0.51896 |
| Ge10 | 0.96505 0.33346 0.93009 |
| Ge11 | 0.09554 0.48435 0.19109 |
| Ge12 | 0.21322 0.53539 0.42644 |
| Ge13 | 0.55050 0.50357 0.10101 |
| Ge14 | 0.41605 0.33291 0.83210 |
| Ge15 | 0.83955 0.33355 0.67909 |
| Ge16 | 0.34045 0.49878 0.68089 |
| Ge17 | 0.76019 0.82564 0.52039 |
| Ge18 | 0.96669 0.66825 0.93339 |
| Ge19 | 0.09783 0.88901 0.19567 |
| Ge20 | 0.21558 0.77355 0.43116 |
| Ge21 | 0.55196 0.84109 0.10392 |
| Ge22 | 0.41714 0.66728 0.83428 |
| Ge23 | 0.84031 0.66488 0.68062 |
| Ge24 | 0.33952 0.83177 0.67903 |
| Ba1 | 0.67651 0.98786 0.35302 |
| Ba2 | 0.65829 0.33372 0.31658 |
| Ba3 | 0.63836 0.67963 0.27672 |

On the 10×4×2 k-mesh, r²SCAN+rVV10 gives this structure no gap. The levels are filled as a metal's, with a Gaussian smearing of 0.1 eV, and the frequencies can depend on both that width and the mesh. The response to an electric field wasn't calculated, as that is done here only for gaps above 0.3 eV.

### Displaced cells and force constants

Each atom that symmetry doesn't relate to an earlier one was moved by 0.015 Å, in as many directions as its site's symmetry needs, and in both senses unless symmetry turns one into the other. That takes 156 cells, where there would be 234 without symmetry. Our DFT code returned these energies in eV (at zero smearing) and forces along x, y and z in eV/Å, with the shifts in Å:

```
at rest; energy -151190.135858
Ti1 0.00023 -0.00056 -0.00020
Ti2 0.00006 0.00053 -0.00016
Ti3 0.00015 0.00008 0.00013
Ti4 0.00044 -0.00098 0.00004
Ti5 -0.00020 -0.00112 -0.00006
Ti6 -0.00008 0.00035 0.00022
Ti7 0.00007 0.00096 -0.00020
Ti8 -0.00023 -0.00088 0.00028
Ti9 0.00021 -0.00010 -0.00054
Ti10 0.00004 0.00008 0.00011
Ti11 -0.00007 0.00089 0.00018
Ti12 -0.00032 -0.00042 0.00013
Ge1 -0.00004 0.00014 -0.00008
Ge2 0.00009 0.00025 0.00006
Ge3 0.00002 -0.00053 0.00013
Ge4 -0.00027 0.00001 -0.00001
Ge5 0.00029 -0.00049 0.00012
Ge6 0.00003 0.00013 -0.00006
Ge7 -0.00013 -0.00007 0.00013
Ge8 0.00005 -0.00086 0.00036
Ge9 0.00025 0.00015 0.00020
Ge10 0.00000 0.00023 -0.00001
Ge11 0.00024 -0.00041 0.00009
Ge12 0.00016 -0.00004 0.00018
Ge13 -0.00014 -0.00065 -0.00055
Ge14 0.00009 0.00029 -0.00002
Ge15 -0.00018 0.00091 0.00003
Ge16 0.00003 0.00086 -0.00056
Ge17 -0.00007 0.00017 -0.00007
Ge18 -0.00031 0.00001 -0.00014
Ge19 -0.00044 -0.00028 0.00031
Ge20 -0.00052 -0.00018 -0.00013
Ge21 0.00024 0.00011 -0.00014
Ge22 0.00029 0.00011 0.00005
Ge23 -0.00017 -0.00069 0.00000
Ge24 0.00028 0.00155 0.00014
Ba1 0.00027 -0.00037 0.00005
Ba2 -0.00021 0.00015 0.00033
Ba3 -0.00010 0.00063 -0.00037

Ti1 moved by 0.01492 -0.00153 -0.00001; energy -151190.134979
Ti1 -0.12330 0.00945 0.00968
Ti2 0.00052 0.00055 0.00049
Ti3 0.00053 0.00007 0.00018
Ti4 0.01338 -0.00119 0.00521
Ti5 -0.00167 -0.00139 0.00313
Ti6 0.00063 0.00033 0.00002
Ti7 -0.00006 0.00094 -0.00019
Ti8 0.00139 -0.00089 -0.00089
Ti9 -0.00149 -0.00065 -0.00132
Ti10 0.00043 0.00011 -0.00024
Ti11 -0.00006 0.00088 0.00003
Ti12 0.01063 -0.00048 -0.00380
Ge1 0.00206 -0.00356 -0.01217
Ge2 -0.00297 0.00022 -0.00010
Ge3 -0.00009 -0.00056 0.00004
Ge4 0.01414 -0.00012 0.00027
Ge5 -0.00011 -0.00047 -0.00005
Ge6 -0.00247 0.00010 -0.00007
Ge7 0.03744 -0.00246 -0.00123
Ge8 0.02003 -0.00149 0.00836
Ge9 0.00101 0.00039 0.00032
Ge10 -0.00098 0.00023 -0.00028
Ge11 0.00068 -0.00043 -0.00006
Ge12 -0.00077 -0.00009 -0.00038
Ge13 -0.00052 -0.00065 -0.00053
Ge14 0.00000 0.00025 -0.00067
Ge15 -0.00078 0.00135 -0.00075
Ge16 -0.00167 0.00071 -0.00017
Ge17 0.00413 -0.00205 0.00590
Ge18 -0.00146 0.00001 0.00006
Ge19 -0.00042 -0.00031 0.00044
Ge20 0.00868 -0.00013 -0.00303
Ge21 -0.00002 0.00013 -0.00018
Ge22 0.00008 0.00004 0.00092
Ge23 -0.00001 -0.00032 0.00012
Ge24 0.01922 0.00100 -0.00792
Ba1 0.00224 -0.00036 -0.00050
Ba2 0.00102 0.00017 -0.00030
Ba3 0.00064 0.00064 -0.00031

Ti1 moved by -0.01492 0.00153 0.00001; energy -151190.134911
Ti1 0.12021 -0.01053 -0.01044
Ti2 -0.00039 0.00050 -0.00080
Ti3 -0.00023 0.00009 0.00007
Ti4 -0.01231 -0.00077 -0.00499
Ti5 0.00123 -0.00088 -0.00328
Ti6 -0.00081 0.00036 0.00042
Ti7 0.00019 0.00097 -0.00019
Ti8 -0.00181 -0.00087 0.00145
Ti9 0.00189 0.00042 0.00023
Ti10 -0.00034 0.00006 0.00045
Ti11 -0.00007 0.00091 0.00033
Ti12 -0.01103 -0.00037 0.00392
Ge1 -0.00200 0.00396 0.01214
Ge2 0.00312 0.00027 0.00023
Ge3 0.00013 -0.00050 0.00023
Ge4 -0.01515 0.00017 0.00001
Ge5 0.00067 -0.00051 0.00029
Ge6 0.00248 0.00016 -0.00005
Ge7 -0.03568 0.00204 0.00147
Ge8 -0.01900 -0.00023 -0.00682
Ge9 -0.00055 -0.00008 0.00008
Ge10 0.00098 0.00024 0.00026
Ge11 -0.00022 -0.00039 0.00023
Ge12 0.00107 0.00001 0.00073
Ge13 0.00023 -0.00064 -0.00057
Ge14 0.00018 0.00034 0.00063
Ge15 0.00047 0.00048 0.00082
Ge16 0.00177 0.00101 -0.00095
Ge17 -0.00423 0.00253 -0.00613
Ge18 0.00084 0.00002 -0.00032
Ge19 -0.00044 -0.00026 0.00018
Ge20 -0.00988 -0.00025 0.00278
Ge21 0.00049 0.00008 -0.00010
Ge22 0.00050 0.00018 -0.00080
Ge23 -0.00030 -0.00105 -0.00007
Ge24 -0.01769 0.00211 0.00741
Ba1 -0.00192 -0.00037 0.00059
Ba2 -0.00150 0.00013 0.00101
Ba3 -0.00085 0.00062 -0.00043

Ti1 moved by -0.00008 0.00000 0.01500; energy -151190.134968
Ti1 0.01081 -0.00058 -0.12401
Ti2 0.00096 0.00054 0.00028
Ti3 0.00023 0.00007 0.00000
Ti4 0.00566 -0.00099 0.00392
Ti5 -0.00079 -0.00113 0.00415
Ti6 0.00001 0.00035 0.00046
Ti7 -0.00028 0.00094 -0.00016
Ti8 -0.00036 -0.00088 0.00185
Ti9 -0.00265 -0.00010 0.00027
Ti10 -0.00033 0.00008 0.00009
Ti11 0.00031 0.00090 0.00012
Ti12 -0.00488 -0.00042 0.00407
Ge1 -0.00441 0.00014 0.04338
Ge2 -0.00003 0.00024 0.00035
Ge3 -0.00020 -0.00051 0.00028
Ge4 -0.00966 0.00002 0.00343
Ge5 0.00015 -0.00048 0.00010
Ge6 0.00003 0.00013 0.00055
Ge7 -0.00031 -0.00006 0.01213
Ge8 0.01304 -0.00088 0.00990
Ge9 0.00155 0.00014 0.00207
Ge10 -0.00040 0.00023 -0.00031
Ge11 -0.00007 -0.00041 0.00032
Ge12 -0.00294 -0.00005 0.00301
Ge13 0.00003 -0.00065 -0.00063
Ge14 -0.00001 0.00030 -0.00008
Ge15 0.00066 0.00091 0.00101
Ge16 -0.00083 0.00087 -0.00386
Ge17 0.00147 0.00019 0.03483
Ge18 -0.00004 0.00002 -0.00023
Ge19 -0.00056 -0.00028 0.00036
Ge20 0.00377 -0.00019 -0.00758
Ge21 0.00047 0.00010 -0.00014
Ge22 0.00068 0.00011 0.00017
Ge23 -0.00207 -0.00070 0.00126
Ge24 -0.01245 0.00157 0.01014
Ba1 0.00145 -0.00038 -0.00108
Ba2 0.00053 0.00016 0.00027
Ba3 0.00149 0.00064 -0.00068

Ti1 moved by 0.00008 0.00000 -0.01500; energy -151190.134893
Ti1 -0.01055 -0.00057 0.12275
Ti2 -0.00086 0.00051 -0.00062
Ti3 0.00009 0.00008 0.00025
Ti4 -0.00468 -0.00096 -0.00385
Ti5 0.00047 -0.00112 -0.00382
Ti6 -0.00019 0.00035 -0.00002
Ti7 0.00042 0.00097 -0.00024
Ti8 -0.00006 -0.00087 -0.00129
Ti9 0.00318 -0.00011 -0.00177
Ti10 0.00040 0.00008 0.00014
Ti11 -0.00043 0.00088 0.00026
Ti12 0.00430 -0.00042 -0.00380
Ge1 0.00374 0.00013 -0.04184
Ge2 0.00025 0.00025 -0.00021
Ge3 0.00024 -0.00054 -0.00002
Ge4 0.00889 0.00001 -0.00322
Ge5 0.00042 -0.00050 0.00015
Ge6 0.00004 0.00014 -0.00066
Ge7 -0.00010 -0.00007 -0.01183
Ge8 -0.01229 -0.00083 -0.00849
Ge9 -0.00112 0.00017 -0.00168
Ge10 0.00041 0.00024 0.00029
Ge11 0.00054 -0.00041 -0.00014
Ge12 0.00324 -0.00003 -0.00265
Ge13 -0.00033 -0.00064 -0.00048
Ge14 0.00017 0.00029 0.00008
Ge15 -0.00099 0.00091 -0.00082
Ge16 0.00095 0.00085 0.00273
Ge17 -0.00210 0.00016 -0.03621
Ge18 -0.00056 0.00001 -0.00004
Ge19 -0.00030 -0.00028 0.00026
Ge20 -0.00489 -0.00018 0.00727
Ge21 -0.00001 0.00011 -0.00013
Ge22 -0.00011 0.00011 -0.00009
Ge23 0.00174 -0.00067 -0.00132
Ge24 0.01360 0.00153 -0.01045
Ba1 -0.00079 -0.00036 0.00115
Ba2 -0.00100 0.00014 0.00047
Ba3 -0.00169 0.00062 -0.00007

Ti2 moved by 0.01492 -0.00153 -0.00001; energy -151190.134950
Ti1 0.00068 -0.00054 0.00070
Ti2 -0.11688 0.01251 -0.00100
Ti3 0.00714 0.00008 -0.00124
Ti4 0.01058 -0.00110 0.00045
Ti5 0.00009 -0.00108 -0.00111
Ti6 0.00468 0.00060 0.00181
Ti7 0.00176 0.00085 0.00191
Ti8 0.00295 -0.00053 -0.00023
Ti9 0.00064 -0.00009 -0.00048
Ti10 0.00390 0.00029 -0.00171
Ti11 -0.00214 0.00091 -0.00124
Ti12 0.00169 -0.00005 0.00005
Ge1 -0.00038 0.00014 -0.00005
Ge2 0.00478 -0.00508 0.01437
Ge3 -0.00157 -0.00026 0.00217
Ge4 -0.00026 0.00002 -0.00012
Ge5 0.05838 -0.00111 0.00030
Ge6 0.00793 -0.00039 0.00786
Ge7 0.00133 -0.00017 0.00073
Ge8 -0.00265 -0.00094 0.00053
Ge9 -0.00006 0.00011 0.00033
Ge10 0.00356 -0.00513 -0.01278
Ge11 0.00248 -0.00033 0.00175
Ge12 0.00067 -0.00004 0.00015
Ge13 0.00060 -0.00092 0.00166
Ge14 0.00896 -0.00031 -0.00881
Ge15 0.00090 0.00084 -0.00067
Ge16 0.00035 0.00082 -0.00032
Ge17 -0.00047 0.00014 -0.00028
Ge18 -0.00064 0.00014 -0.00001
Ge19 -0.00008 -0.00025 -0.00015
Ge20 -0.00001 -0.00019 0.00004
Ge21 0.00104 -0.00015 -0.00481
Ge22 0.00071 -0.00001 0.00001
Ge23 -0.00047 -0.00073 0.00008
Ge24 0.00083 0.00151 0.00010
Ba1 -0.00044 -0.00030 0.00047
Ba2 -0.00072 0.00012 0.00006
Ba3 0.00018 0.00063 -0.00052

Ti2 moved by -0.01492 0.00153 0.00001; energy -151190.135019
Ti1 -0.00023 -0.00058 -0.00111
Ti2 0.11434 -0.01177 0.00068
Ti3 -0.00660 0.00006 0.00150
Ti4 -0.01014 -0.00081 -0.00037
Ti5 -0.00051 -0.00116 0.00099
Ti6 -0.00483 0.00008 -0.00153
Ti7 -0.00141 0.00107 -0.00227
Ti8 -0.00349 -0.00122 0.00083
Ti9 -0.00023 -0.00011 -0.00060
Ti10 -0.00385 -0.00014 0.00213
Ti11 0.00205 0.00087 0.00157
Ti12 -0.00241 -0.00079 0.00018
Ge1 0.00030 0.00012 -0.00011
Ge2 -0.00445 0.00575 -0.01429
Ge3 0.00191 -0.00079 -0.00194
Ge4 -0.00025 0.00001 0.00010
Ge5 -0.05445 0.00015 -0.00005
Ge6 -0.00839 0.00066 -0.00855
Ge7 -0.00159 0.00003 -0.00056
Ge8 0.00275 -0.00077 0.00019
Ge9 0.00057 0.00019 0.00006
Ge10 -0.00339 0.00575 0.01270
Ge11 -0.00200 -0.00048 -0.00153
Ge12 -0.00035 -0.00004 0.00022
Ge13 -0.00087 -0.00038 -0.00270
Ge14 -0.00937 0.00090 0.00942
Ge15 -0.00126 0.00098 0.00083
Ge16 -0.00035 0.00090 -0.00078
Ge17 0.00035 0.00021 0.00015
Ge18 -0.00001 -0.00010 -0.00027
Ge19 -0.00072 -0.00032 0.00078
Ge20 -0.00101 -0.00018 -0.00030
Ge21 -0.00057 0.00035 0.00448
Ge22 -0.00014 0.00024 0.00011
Ge23 0.00016 -0.00064 -0.00009
Ge24 -0.00033 0.00160 0.00016
Ba1 0.00093 -0.00044 -0.00035
Ba2 0.00027 0.00017 0.00056
Ba3 -0.00040 0.00063 -0.00022

Ti2 moved by -0.00008 0.00000 0.01500; energy -151190.134805
Ti1 0.00091 -0.00055 0.00025
Ti2 0.00090 0.00055 -0.14125
Ti3 0.00289 0.00007 0.00311
Ti4 -0.00048 -0.00098 0.00027
Ti5 -0.00142 -0.00114 0.00042
Ti6 -0.00177 0.00037 0.00241
Ti7 -0.00190 0.00095 0.00130
Ti8 -0.00359 -0.00089 0.00302
Ti9 0.00019 -0.00014 -0.00008
Ti10 0.00169 0.00010 0.00422
Ti11 0.00059 0.00088 -0.00331
Ti12 0.00297 -0.00042 0.00283
Ge1 0.00005 0.00014 -0.00036
Ge2 0.00844 0.00025 0.04912
Ge3 0.00055 -0.00053 0.00219
Ge4 -0.00029 0.00002 0.00004
Ge5 0.00029 -0.00049 -0.00486
Ge6 0.00434 0.00012 0.00801
Ge7 0.00051 -0.00007 -0.00020
Ge8 0.00018 -0.00085 0.00150
Ge9 0.00053 0.00017 0.00004
Ge10 -0.00684 0.00023 0.05141
Ge11 0.00128 -0.00041 0.00149
Ge12 0.00021 -0.00003 0.00008
Ge13 0.00228 -0.00064 0.00266
Ge14 -0.00606 0.00030 0.01006
Ge15 -0.00054 0.00092 -0.00059
Ge16 0.00057 0.00085 -0.00069
Ge17 -0.00019 0.00017 -0.00014
Ge18 -0.00108 0.00001 -0.00101
Ge19 -0.00247 -0.00028 0.00159
Ge20 -0.00048 -0.00018 -0.00024
Ge21 -0.00174 0.00011 0.00401
Ge22 -0.00003 0.00012 0.00274
Ge23 -0.00008 -0.00066 -0.00008
Ge24 -0.00008 0.00154 0.00005
Ba1 0.00049 -0.00039 0.00012
Ba2 -0.00067 0.00015 0.00045
Ba3 -0.00009 0.00062 -0.00054

Ti2 moved by 0.00008 0.00000 -0.01500; energy -151190.134804
Ti1 -0.00038 -0.00058 -0.00064
Ti2 0.00152 0.00052 0.14099
Ti3 -0.00265 0.00009 -0.00333
Ti4 0.00181 -0.00097 -0.00022
Ti5 0.00109 -0.00111 -0.00059
Ti6 0.00143 0.00033 -0.00144
Ti7 0.00203 0.00097 -0.00153
Ti8 0.00309 -0.00086 -0.00238
Ti9 0.00022 -0.00007 -0.00100
Ti10 -0.00174 0.00007 -0.00427
Ti11 -0.00061 0.00091 0.00353
Ti12 -0.00366 -0.00042 -0.00264
Ge1 -0.00014 0.00013 0.00021
Ge2 -0.00910 0.00024 -0.05118
Ge3 -0.00051 -0.00052 -0.00189
Ge4 -0.00027 0.00001 -0.00007
Ge5 -0.00010 -0.00049 0.00512
Ge6 -0.00444 0.00015 -0.00847
Ge7 -0.00079 -0.00007 0.00043
Ge8 -0.00016 -0.00086 -0.00076
Ge9 -0.00004 0.00014 0.00035
Ge10 0.00609 0.00024 -0.04921
Ge11 -0.00082 -0.00041 -0.00125
Ge12 0.00011 -0.00005 0.00029
Ge13 -0.00260 -0.00065 -0.00376
Ge14 0.00606 0.00029 -0.00969
Ge15 0.00015 0.00090 0.00067
Ge16 -0.00052 0.00087 -0.00042
Ge17 0.00004 0.00017 0.00001
Ge18 0.00037 0.00002 0.00068
Ge19 0.00159 -0.00029 -0.00098
Ge20 -0.00056 -0.00018 0.00000
Ge21 0.00218 0.00010 -0.00424
Ge22 0.00072 0.00010 -0.00263
Ge23 -0.00022 -0.00071 0.00008
Ge24 0.00062 0.00156 0.00022
Ba1 0.00006 -0.00035 -0.00002
Ba2 0.00026 0.00015 0.00020
Ba3 -0.00011 0.00064 -0.00020

Ti3 moved by 0.01492 -0.00153 -0.00001; energy -151190.134353
Ti1 0.00061 -0.00057 -0.00013
Ti2 0.00680 0.00056 0.00259
Ti3 -0.19776 0.01232 0.00696
Ti4 0.00142 -0.00101 -0.00140
Ti5 -0.00079 -0.00114 0.00025
Ti6 -0.00394 0.00047 0.00031
Ti7 0.00181 0.00087 0.00226
Ti8 -0.00108 -0.00093 0.00015
Ti9 -0.00018 -0.00013 -0.00049
Ti10 0.00727 0.00005 -0.00237
Ti11 0.00181 0.00102 -0.00113
Ti12 0.00036 -0.00050 0.00171
Ge1 -0.00002 0.00014 -0.00006
Ge2 0.08895 0.00001 0.00221
Ge3 0.02820 -0.00133 0.01792
Ge4 0.00087 0.00000 0.00042
Ge5 0.00693 -0.00568 0.01555
Ge6 -0.00259 0.00013 -0.00024
Ge7 -0.00126 -0.00007 0.00003
Ge8 0.00059 -0.00084 0.00029
Ge9 0.00047 0.00014 0.00014
Ge10 0.00326 -0.00003 -0.00213
Ge11 -0.00131 -0.00035 -0.00013
Ge12 0.00044 -0.00003 0.00025
Ge13 0.00048 -0.00050 -0.00064
Ge14 0.00241 0.00035 -0.00197
Ge15 0.00036 0.00087 -0.00012
Ge16 0.00085 0.00092 -0.00057
Ge17 -0.00005 0.00018 -0.00020
Ge18 0.00278 -0.00022 0.00179
Ge19 0.03819 -0.00116 -0.02262
Ge20 -0.00013 -0.00018 -0.00040
Ge21 0.00616 -0.00458 -0.01755
Ge22 0.00222 0.00014 0.00171
Ge23 0.00028 -0.00068 0.00000
Ge24 0.00075 0.00155 0.00037
Ba1 0.00196 -0.00039 -0.00016
Ba2 -0.00012 0.00008 -0.00022
Ba3 0.00301 0.00051 -0.00238

Ti3 moved by -0.01492 0.00153 0.00001; energy -151190.134365
Ti1 -0.00015 -0.00055 -0.00027
Ti2 -0.00694 0.00053 -0.00299
Ti3 0.20187 -0.01186 -0.00612
Ti4 -0.00058 -0.00095 0.00150
Ti5 0.00037 -0.00111 -0.00039
Ti6 0.00375 0.00025 0.00017
Ti7 -0.00155 0.00104 -0.00268
Ti8 0.00065 -0.00081 0.00041
Ti9 0.00059 -0.00008 -0.00058
Ti10 -0.00748 0.00015 0.00261
Ti11 -0.00186 0.00077 0.00141
Ti12 -0.00106 -0.00035 -0.00143
Ge1 -0.00003 0.00013 -0.00011
Ge2 -0.09421 0.00041 -0.00224
Ge3 -0.02713 0.00027 -0.01652
Ge4 -0.00141 0.00003 -0.00047
Ge5 -0.00652 0.00453 -0.01487
Ge6 0.00243 0.00016 0.00013
Ge7 0.00102 -0.00006 0.00023
Ge8 -0.00052 -0.00087 0.00044
Ge9 0.00004 0.00017 0.00025
Ge10 -0.00327 0.00049 0.00222
Ge11 0.00170 -0.00047 0.00032
Ge12 -0.00013 -0.00005 0.00011
Ge13 -0.00075 -0.00079 -0.00045
Ge14 -0.00228 0.00024 0.00195
Ge15 -0.00071 0.00096 0.00017
Ge16 -0.00079 0.00079 -0.00055
Ge17 -0.00007 0.00016 0.00007
Ge18 -0.00343 0.00024 -0.00215
Ge19 -0.03738 0.00061 0.02173
Ge20 -0.00090 -0.00018 0.00016
Ge21 -0.00587 0.00462 0.01687
Ge22 -0.00163 0.00008 -0.00161
Ge23 -0.00061 -0.00069 0.00001
Ge24 -0.00021 0.00155 -0.00009
Ba1 -0.00146 -0.00034 0.00026
Ba2 -0.00029 0.00021 0.00088
Ba3 -0.00315 0.00075 0.00163

Ti3 moved by -0.00008 0.00000 0.01500; energy -151190.134827
Ti1 0.00027 -0.00058 -0.00033
Ti2 -0.00149 0.00052 0.00328
Ti3 0.00615 0.00009 -0.13846
Ti4 0.00024 -0.00097 0.00009
Ti5 0.00003 -0.00112 -0.00019
Ti6 -0.00009 0.00035 -0.00381
Ti7 0.00009 0.00095 0.01231
Ti8 -0.00056 -0.00087 -0.00107
Ti9 0.00000 -0.00010 -0.00040
Ti10 0.00128 0.00007 0.00059
Ti11 -0.00179 0.00090 0.00780
Ti12 -0.00001 -0.00042 0.00041
Ge1 -0.00008 0.00015 0.00005
Ge2 0.00221 0.00025 -0.00217
Ge3 0.01747 -0.00051 0.00468
Ge4 -0.00003 0.00000 -0.00015
Ge5 0.00813 -0.00049 0.05047
Ge6 0.00035 0.00013 0.00225
Ge7 -0.00018 -0.00007 0.00031
Ge8 0.00008 -0.00086 0.00036
Ge9 0.00012 0.00015 0.00034
Ge10 -0.00236 0.00023 0.00311
Ge11 -0.00006 -0.00040 0.00072
Ge12 0.00023 -0.00004 0.00031
Ge13 -0.00025 -0.00064 -0.00346
Ge14 -0.00121 0.00030 0.00088
Ge15 -0.00050 0.00091 0.00054
Ge16 0.00005 0.00087 -0.00043
Ge17 -0.00011 0.00018 -0.00005
Ge18 0.00200 0.00002 0.00335
Ge19 -0.02270 -0.00028 0.00797
Ge20 -0.00054 -0.00017 -0.00023
Ge21 -0.00720 0.00010 0.04754
Ge22 0.00210 0.00011 0.00061
Ge23 0.00002 -0.00070 0.00026
Ge24 0.00027 0.00157 0.00011
Ba1 0.00041 -0.00038 -0.00027
Ba2 -0.00020 0.00016 0.00040
Ba3 -0.00210 0.00061 0.00226

Ti3 moved by 0.00008 0.00000 -0.01500; energy -151190.134833
Ti1 0.00017 -0.00055 -0.00008
Ti2 0.00133 0.00053 -0.00312
Ti3 -0.00892 0.00007 0.13879
Ti4 0.00061 -0.00098 -0.00001
Ti5 -0.00046 -0.00113 0.00006
Ti6 -0.00018 0.00036 0.00436
Ti7 0.00014 0.00096 -0.01258
Ti8 0.00011 -0.00088 0.00161
Ti9 0.00041 -0.00011 -0.00068
Ti10 -0.00151 0.00009 -0.00085
Ti11 0.00178 0.00088 -0.00780
Ti12 -0.00065 -0.00042 -0.00017
Ge1 0.00001 0.00012 -0.00022
Ge2 -0.00107 0.00025 0.00231
Ge3 -0.01712 -0.00054 -0.00424
Ge4 -0.00050 0.00003 0.00013
Ge5 -0.00673 -0.00049 -0.04855
Ge6 -0.00025 0.00014 -0.00237
Ge7 -0.00009 -0.00006 -0.00004
Ge8 0.00002 -0.00085 0.00037
Ge9 0.00038 0.00016 0.00006
Ge10 0.00243 0.00024 -0.00321
Ge11 0.00047 -0.00041 -0.00052
Ge12 0.00007 -0.00004 0.00006
Ge13 0.00012 -0.00066 0.00238
Ge14 0.00136 0.00029 -0.00084
Ge15 0.00016 0.00092 -0.00049
Ge16 0.00002 0.00085 -0.00069
Ge17 -0.00002 0.00016 -0.00008
Ge18 -0.00259 0.00001 -0.00355
Ge19 0.02230 -0.00029 -0.00748
Ge20 -0.00050 -0.00020 -0.00002
Ge21 0.00848 0.00011 -0.04950
Ge22 -0.00153 0.00012 -0.00055
Ge23 -0.00035 -0.00067 -0.00026
Ge24 0.00029 0.00154 0.00017
Ba1 0.00010 -0.00036 0.00036
Ba2 -0.00020 0.00014 0.00027
Ba3 0.00195 0.00065 -0.00303

Ti4 moved by 0.01492 -0.00153 -0.00001; energy -151190.134834
Ti1 0.01297 -0.00077 0.00495
Ti2 0.01045 0.00039 -0.00128
Ti3 0.00117 0.00004 -0.00011
Ti4 -0.13098 0.01147 0.00496
Ti5 0.01306 -0.00134 -0.00688
Ti6 0.00240 0.00069 0.00289
Ti7 0.00026 0.00098 -0.00168
Ti8 0.00030 -0.00131 -0.00418
Ti9 0.00187 -0.00014 -0.00075
Ti10 0.00215 0.00046 -0.00263
Ti11 0.00070 0.00085 -0.00006
Ti12 0.00084 -0.00068 0.00425
Ge1 -0.00358 0.00004 0.00011
Ge2 0.01043 0.00025 -0.00254
Ge3 -0.00085 -0.00043 0.00048
Ge4 -0.00346 0.00001 0.00009
Ge5 0.00133 -0.00049 0.00057
Ge6 0.00381 -0.00467 -0.01213
Ge7 0.01525 -0.00062 0.00471
Ge8 0.03619 -0.00299 0.00077
Ge9 -0.00084 0.00012 0.00013
Ge10 0.00700 0.00026 0.00133
Ge11 -0.00001 -0.00043 0.00108
Ge12 0.00032 -0.00005 -0.00040
Ge13 -0.00046 -0.00063 -0.00067
Ge14 0.00464 -0.00408 0.01256
Ge15 0.01758 0.00037 -0.00658
Ge16 -0.00029 0.00120 0.00038
Ge17 -0.00108 0.00013 0.00003
Ge18 0.00142 0.00002 0.00002
Ge19 -0.00112 -0.00031 0.00054
Ge20 -0.00087 -0.00019 0.00072
Ge21 0.00021 0.00015 -0.00041
Ge22 0.00066 0.00018 -0.00009
Ge23 -0.00052 -0.00077 -0.00024
Ge24 -0.00029 0.00188 0.00009
Ba1 0.00024 -0.00037 0.00056
Ba2 -0.00039 0.00017 -0.00033
Ba3 -0.00051 0.00062 -0.00029

Ti4 moved by -0.01492 0.00153 0.00001; energy -151190.134894
Ti1 -0.01272 -0.00034 -0.00546
Ti2 -0.01026 0.00066 0.00089
Ti3 -0.00084 0.00012 0.00025
Ti4 0.13495 -0.01343 -0.00481
Ti5 -0.01374 -0.00089 0.00685
Ti6 -0.00249 0.00000 -0.00230
Ti7 -0.00008 0.00093 0.00138
Ti8 -0.00073 -0.00043 0.00468
Ti9 -0.00148 -0.00006 -0.00034
Ti10 -0.00199 -0.00030 0.00272
Ti11 -0.00083 0.00094 0.00040
Ti12 -0.00144 -0.00015 -0.00390
Ge1 0.00356 0.00023 -0.00027
Ge2 -0.00969 0.00025 0.00224
Ge3 0.00094 -0.00062 -0.00020
Ge4 0.00295 0.00002 -0.00011
Ge5 -0.00077 -0.00049 -0.00034
Ge6 -0.00385 0.00477 0.01192
Ge7 -0.01635 0.00050 -0.00522
Ge8 -0.03817 0.00156 -0.00007
Ge9 0.00134 0.00019 0.00029
Ge10 -0.00656 0.00021 -0.00102
Ge11 0.00048 -0.00039 -0.00092
Ge12 -0.00002 -0.00003 0.00072
Ge13 0.00016 -0.00066 -0.00042
Ge14 -0.00455 0.00450 -0.01249
Ge15 -0.01884 0.00146 0.00747
Ge16 0.00034 0.00050 -0.00142
Ge17 0.00093 0.00022 -0.00017
Ge18 -0.00203 0.00001 -0.00030
Ge19 0.00024 -0.00026 0.00010
Ge20 -0.00017 -0.00017 -0.00094
Ge21 0.00026 0.00006 0.00013
Ge22 -0.00008 0.00005 0.00020
Ge23 0.00020 -0.00059 0.00024
Ge24 0.00080 0.00121 0.00012
Ba1 0.00029 -0.00037 -0.00051
Ba2 -0.00005 0.00013 0.00102
Ba3 0.00030 0.00064 -0.00044

Ti4 moved by -0.00008 0.00000 0.01500; energy -151190.134782
Ti1 0.00529 -0.00059 0.00370
Ti2 0.00024 0.00052 0.00009
Ti3 -0.00131 0.00009 0.00016
Ti4 0.00568 -0.00098 -0.14039
Ti5 -0.00514 -0.00111 0.00425
Ti6 -0.00082 0.00036 0.00234
Ti7 0.00063 0.00095 -0.00073
Ti8 0.00426 -0.00089 -0.00051
Ti9 0.00041 -0.00011 0.00138
Ti10 0.00073 0.00007 0.00210
Ti11 0.00031 0.00091 -0.00240
Ti12 -0.00433 -0.00040 -0.00086
Ge1 -0.00009 0.00013 -0.00036
Ge2 -0.00498 0.00026 0.00194
Ge3 -0.00023 -0.00054 0.00091
Ge4 -0.00015 0.00000 0.00056
Ge5 0.00042 -0.00047 -0.00035
Ge6 -0.00393 0.00014 0.04707
Ge7 0.00964 -0.00004 0.00851
Ge8 0.00001 -0.00087 0.00899
Ge9 0.00091 0.00013 0.00031
Ge10 0.00248 0.00023 0.00134
Ge11 0.00034 -0.00040 0.00061
Ge12 0.00036 -0.00004 0.00033
Ge13 -0.00011 -0.00066 -0.00062
Ge14 0.00485 0.00031 0.04676
Ge15 -0.01277 0.00091 0.01063
Ge16 -0.00247 0.00087 0.00144
Ge17 -0.00057 0.00019 -0.00016
Ge18 -0.00044 0.00003 0.00153
Ge19 -0.00037 -0.00029 -0.00035
Ge20 -0.00072 -0.00019 0.00018
Ge21 0.00035 0.00010 -0.00022
Ge22 0.00024 0.00010 0.00285
Ge23 -0.00063 -0.00069 -0.00247
Ge24 0.00184 0.00156 0.00170
Ba1 0.00037 -0.00035 -0.00026
Ba2 -0.00014 0.00016 0.00044
Ba3 -0.00016 0.00062 -0.00045

Ti4 moved by 0.00008 0.00000 -0.01500; energy -151190.134832
Ti1 -0.00483 -0.00053 -0.00406
Ti2 -0.00048 0.00053 -0.00042
Ti3 0.00161 0.00007 0.00007
Ti4 -0.00539 -0.00097 0.14055
Ti5 0.00471 -0.00114 -0.00443
Ti6 0.00074 0.00035 -0.00175
Ti7 -0.00049 0.00096 0.00035
Ti8 -0.00465 -0.00086 0.00148
Ti9 0.00000 -0.00010 -0.00245
Ti10 -0.00055 0.00010 -0.00202
Ti11 -0.00049 0.00088 0.00278
Ti12 0.00378 -0.00044 0.00075
Ge1 0.00000 0.00014 0.00021
Ge2 0.00545 0.00024 -0.00212
Ge3 0.00032 -0.00051 -0.00067
Ge4 -0.00038 0.00003 -0.00059
Ge5 0.00011 -0.00051 0.00058
Ge6 0.00473 0.00013 -0.04896
Ge7 -0.01042 -0.00009 -0.00873
Ge8 0.00008 -0.00084 -0.00828
Ge9 -0.00040 0.00017 0.00011
Ge10 -0.00229 0.00024 -0.00111
Ge11 0.00015 -0.00042 -0.00046
Ge12 -0.00004 -0.00004 0.00001
Ge13 -0.00020 -0.00063 -0.00049
Ge14 -0.00393 0.00028 -0.04510
Ge15 0.01181 0.00092 -0.01005
Ge16 0.00249 0.00085 -0.00237
Ge17 0.00046 0.00016 0.00001
Ge18 -0.00021 0.00000 -0.00180
Ge19 -0.00047 -0.00028 0.00101
Ge20 -0.00031 -0.00018 -0.00041
Ge21 0.00010 0.00011 -0.00005
Ge22 0.00038 0.00012 -0.00274
Ge23 0.00017 -0.00068 0.00247
Ge24 -0.00134 0.00155 -0.00162
Ba1 0.00016 -0.00038 0.00035
Ba2 -0.00030 0.00014 0.00022
Ba3 -0.00005 0.00065 -0.00029

Ti5 moved by 0.01492 -0.00153 -0.00001; energy -151190.134814
Ti1 -0.00123 -0.00081 -0.00085
Ti2 0.00038 0.00058 -0.00142
Ti3 -0.00044 0.00007 0.00036
Ti4 0.01396 -0.00121 -0.00486
Ti5 -0.13414 0.01059 -0.02164
Ti6 0.00011 0.00039 0.00106
Ti7 0.00086 0.00091 -0.00004
Ti8 0.01092 -0.00095 0.00504
Ti9 -0.00376 -0.00083 -0.00219
Ti10 0.00069 0.00009 0.00046
Ti11 -0.00031 0.00089 0.00001
Ti12 0.00169 -0.00046 0.00099
Ge1 0.00246 -0.00377 0.01565
Ge2 -0.00055 0.00023 0.00022
Ge3 0.00024 -0.00051 0.00006
Ge4 0.02348 -0.00048 0.00908
Ge5 0.00005 -0.00049 0.00021
Ge6 -0.00041 0.00010 0.00083
Ge7 -0.00072 0.00033 0.00152
Ge8 0.01980 -0.00144 -0.00847
Ge9 0.00576 -0.00307 -0.00888
Ge10 -0.00294 0.00020 0.00007
Ge11 -0.00020 -0.00043 -0.00021
Ge12 0.01114 0.00008 -0.00076
Ge13 -0.00035 -0.00061 -0.00042
Ge14 -0.00266 0.00026 -0.00011
Ge15 0.03497 -0.00157 0.00141
Ge16 0.02165 0.00030 0.00995
Ge17 0.00016 0.00046 -0.00024
Ge18 -0.00145 0.00002 -0.00019
Ge19 -0.00002 -0.00031 0.00024
Ge20 -0.00032 -0.00027 0.00141
Ge21 0.00006 0.00008 -0.00003
Ge22 0.00017 0.00004 -0.00099
Ge23 0.00088 -0.00035 -0.00055
Ge24 -0.00123 0.00144 -0.00006
Ba1 0.00299 -0.00053 0.00340
Ba2 -0.00203 0.00040 0.00008
Ba3 0.00036 0.00063 -0.00019

Ti5 moved by -0.01492 0.00153 0.00001; energy -151190.134916
Ti1 0.00166 -0.00034 0.00042
Ti2 -0.00023 0.00047 0.00108
Ti3 0.00072 0.00009 -0.00011
Ti4 -0.01284 -0.00075 0.00481
Ti5 0.13061 -0.01285 0.02200
Ti6 -0.00026 0.00031 -0.00059
Ti7 -0.00072 0.00100 -0.00036
Ti8 -0.01110 -0.00081 -0.00433
Ti9 0.00425 0.00060 0.00116
Ti10 -0.00061 0.00007 -0.00023
Ti11 0.00018 0.00089 0.00035
Ti12 -0.00227 -0.00039 -0.00070
Ge1 -0.00232 0.00418 -0.01585
Ge2 0.00073 0.00027 -0.00008
Ge3 -0.00021 -0.00054 0.00019
Ge4 -0.02507 0.00053 -0.00991
Ge5 0.00051 -0.00049 0.00004
Ge6 0.00043 0.00017 -0.00095
Ge7 0.00047 -0.00045 -0.00125
Ge8 -0.01882 -0.00028 0.00842
Ge9 -0.00534 0.00358 0.00945
Ge10 0.00289 0.00027 -0.00008
Ge11 0.00065 -0.00039 0.00039
Ge12 -0.01113 -0.00018 0.00118
Ge13 0.00005 -0.00068 -0.00070
Ge14 0.00280 0.00031 0.00009
Ge15 -0.03338 0.00311 -0.00129
Ge16 -0.02051 0.00142 -0.01021
Ge17 -0.00032 -0.00011 0.00010
Ge18 0.00081 0.00001 -0.00010
Ge19 -0.00086 -0.00026 0.00040
Ge20 -0.00077 -0.00009 -0.00171
Ge21 0.00042 0.00013 -0.00026
Ge22 0.00040 0.00018 0.00107
Ge23 -0.00123 -0.00101 0.00051
Ge24 0.00179 0.00167 0.00030
Ba1 -0.00248 -0.00020 -0.00336
Ba2 0.00163 -0.00010 0.00062
Ba3 -0.00052 0.00064 -0.00051

Ti5 moved by -0.00008 0.00000 0.01500; energy -151190.134760
Ti1 0.00348 -0.00056 0.00358
Ti2 -0.00100 0.00051 0.00035
Ti3 0.00049 0.00009 0.00000
Ti4 -0.00647 -0.00098 0.00436
Ti5 -0.02146 -0.00112 -0.14469
Ti6 0.00042 0.00033 0.00009
Ti7 0.00038 0.00096 -0.00050
Ti8 0.00511 -0.00087 0.00455
Ti9 0.00544 -0.00008 0.00635
Ti10 -0.00021 0.00008 0.00038
Ti11 -0.00002 0.00092 0.00027
Ti12 0.00001 -0.00041 0.00136
Ge1 0.00508 0.00013 0.04219
Ge2 0.00053 0.00026 -0.00036
Ge3 0.00049 -0.00055 0.00017
Ge4 0.01603 0.00001 0.01167
Ge5 0.00029 -0.00048 0.00010
Ge6 0.00026 0.00012 -0.00018
Ge7 -0.00046 -0.00007 0.00048
Ge8 -0.01269 -0.00084 0.00832
Ge9 -0.00389 0.00015 0.04069
Ge10 0.00039 0.00024 0.00031
Ge11 0.00009 -0.00040 0.00040
Ge12 -0.00753 -0.00005 -0.00484
Ge13 -0.00048 -0.00066 -0.00049
Ge14 0.00036 0.00029 0.00071
Ge15 -0.00067 0.00091 0.01275
Ge16 0.01508 0.00085 0.01330
Ge17 -0.00172 0.00017 0.00201
Ge18 -0.00052 0.00002 -0.00029
Ge19 -0.00019 -0.00030 0.00036
Ge20 0.00207 -0.00019 -0.00065
Ge21 0.00012 0.00010 -0.00004
Ge22 -0.00023 0.00010 0.00013
Ge23 0.00112 -0.00069 0.00159
Ge24 0.00110 0.00153 -0.00312
Ba1 0.00027 -0.00034 -0.00006
Ba2 0.00016 0.00015 -0.00075
Ba3 -0.00123 0.00064 -0.00052

Ti5 moved by 0.00008 0.00000 -0.01500; energy -151190.134780
Ti1 -0.00298 -0.00057 -0.00443
Ti2 0.00111 0.00054 -0.00067
Ti3 -0.00017 0.00007 0.00025
Ti4 0.00746 -0.00097 -0.00429
Ti5 0.02116 -0.00114 0.14539
Ti6 -0.00063 0.00037 0.00034
Ti7 -0.00023 0.00095 0.00010
Ti8 -0.00548 -0.00088 -0.00400
Ti9 -0.00488 -0.00013 -0.00693
Ti10 0.00027 0.00008 -0.00017
Ti11 -0.00009 0.00087 0.00010
Ti12 -0.00062 -0.00043 -0.00108
Ge1 -0.00580 0.00014 -0.04418
Ge2 -0.00034 0.00023 0.00049
Ge3 -0.00045 -0.00050 0.00009
Ge4 -0.01689 0.00002 -0.01189
Ge5 0.00028 -0.00050 0.00015
Ge6 -0.00023 0.00015 0.00005
Ge7 0.00024 -0.00007 -0.00033
Ge8 0.01349 -0.00087 -0.00835
Ge9 0.00370 0.00016 -0.03897
Ge10 -0.00035 0.00022 -0.00033
Ge11 0.00040 -0.00042 -0.00023
Ge12 0.00774 -0.00003 0.00528
Ge13 0.00018 -0.00063 -0.00063
Ge14 -0.00016 0.00029 -0.00074
Ge15 0.00009 0.00091 -0.01274
Ge16 -0.01423 0.00087 -0.01375
Ge17 0.00152 0.00018 -0.00214
Ge18 -0.00008 0.00000 0.00003
Ge19 -0.00069 -0.00026 0.00026
Ge20 -0.00313 -0.00018 0.00042
Ge21 0.00035 0.00011 -0.00024
Ge22 0.00080 0.00012 0.00000
Ge23 -0.00145 -0.00068 -0.00154
Ge24 -0.00047 0.00157 0.00340
Ba1 0.00016 -0.00039 -0.00001
Ba2 -0.00062 0.00015 0.00145
Ba3 0.00105 0.00062 -0.00020

Ti6 moved by 0.01492 -0.00153 -0.00001; energy -151190.134867
Ti1 0.00095 -0.00058 -0.00009
Ti2 0.00483 0.00076 -0.00163
Ti3 -0.00369 0.00020 0.00014
Ti4 0.00286 -0.00062 -0.00073
Ti5 -0.00002 -0.00109 0.00046
Ti6 -0.13898 0.01244 -0.00226
Ti7 0.00205 0.00093 -0.00124
Ti8 0.01070 -0.00108 0.00029
Ti9 0.00037 -0.00009 -0.00148
Ti10 0.00435 0.00042 0.00128
Ti11 0.00216 0.00082 0.00114
Ti12 0.00207 -0.00007 0.00033
Ge1 -0.00052 0.00011 -0.00043
Ge2 -0.00036 0.00032 -0.00003
Ge3 0.00175 -0.00054 -0.00143
Ge4 0.00019 0.00000 0.00026
Ge5 0.00106 -0.00059 -0.00193
Ge6 0.00033 0.00001 -0.00010
Ge7 -0.00019 -0.00007 0.00016
Ge8 0.00065 -0.00091 0.00005
Ge9 0.00003 0.00015 0.00021
Ge10 0.00511 -0.00535 0.01317
Ge11 0.00233 -0.00008 0.00019
Ge12 0.00047 -0.00004 0.00032
Ge13 0.07423 -0.00130 0.00200
Ge14 0.01035 -0.00030 0.01020
Ge15 0.00136 0.00083 0.00114
Ge16 -0.00274 0.00074 -0.00029
Ge17 -0.00047 0.00015 0.00016
Ge18 0.00382 -0.00529 -0.01182
Ge19 0.00150 -0.00027 0.00195
Ge20 -0.00022 -0.00019 -0.00011
Ge21 0.00044 0.00004 0.00108
Ge22 0.01067 -0.00049 -0.00992
Ge23 0.00127 -0.00076 -0.00117
Ge24 0.00080 0.00151 0.00074
Ba1 0.00017 -0.00034 0.00001
Ba2 -0.00004 0.00014 0.00051
Ba3 0.00040 0.00047 -0.00113

Ti6 moved by -0.01492 0.00153 0.00001; energy -151190.134786
Ti1 -0.00048 -0.00054 -0.00030
Ti2 -0.00468 0.00027 0.00151
Ti3 0.00400 -0.00005 0.00009
Ti4 -0.00204 -0.00133 0.00080
Ti5 -0.00040 -0.00116 -0.00059
Ti6 0.13505 -0.01206 0.00262
Ti7 -0.00174 0.00098 0.00080
Ti8 -0.01155 -0.00064 0.00027
Ti9 0.00006 -0.00011 0.00042
Ti10 -0.00426 -0.00027 -0.00121
Ti11 -0.00211 0.00097 -0.00070
Ti12 -0.00277 -0.00077 -0.00005
Ge1 0.00046 0.00017 0.00026
Ge2 0.00051 0.00018 0.00015
Ge3 -0.00169 -0.00052 0.00163
Ge4 -0.00073 0.00003 -0.00029
Ge5 -0.00051 -0.00039 0.00212
Ge6 -0.00028 0.00025 -0.00001
Ge7 -0.00006 -0.00006 0.00010
Ge8 -0.00058 -0.00080 0.00066
Ge9 0.00045 0.00015 0.00019
Ge10 -0.00497 0.00598 -0.01322
Ge11 -0.00147 -0.00073 -0.00001
Ge12 -0.00015 -0.00004 0.00003
Ge13 -0.07015 0.00005 -0.00304
Ge14 -0.01074 0.00088 -0.01090
Ge15 -0.00172 0.00099 -0.00119
Ge16 0.00280 0.00097 -0.00084
Ge17 0.00034 0.00019 -0.00029
Ge18 -0.00428 0.00545 0.01152
Ge19 -0.00235 -0.00030 -0.00126
Ge20 -0.00082 -0.00017 -0.00015
Ge21 0.00002 0.00017 -0.00133
Ge22 -0.01069 0.00071 0.01070
Ge23 -0.00161 -0.00061 0.00127
Ge24 -0.00026 0.00160 -0.00042
Ba1 0.00037 -0.00040 0.00009
Ba2 -0.00038 0.00016 0.00020
Ba3 -0.00057 0.00078 0.00034

Ti6 moved by -0.00008 0.00000 0.01500; energy -151190.134775
Ti1 0.00002 -0.00055 0.00004
Ti2 0.00170 0.00051 0.00168
Ti3 0.00030 0.00008 -0.00401
Ti4 0.00303 -0.00098 0.00205
Ti5 0.00065 -0.00112 -0.00019
Ti6 -0.00076 0.00037 -0.13446
Ti7 0.00308 0.00095 -0.00112
Ti8 -0.00037 -0.00088 -0.00050
Ti9 -0.00098 -0.00012 -0.00067
Ti10 -0.00163 0.00009 0.00068
Ti11 -0.00166 0.00089 -0.00200
Ti12 -0.00368 -0.00041 0.00205
Ge1 -0.00028 0.00013 0.00012
Ge2 -0.00020 0.00025 -0.00056
Ge3 -0.00014 -0.00053 0.00132
Ge4 -0.00042 0.00000 -0.00017
Ge5 -0.00197 -0.00048 0.00401
Ge6 -0.00004 0.00013 0.00322
Ge7 -0.00003 -0.00007 0.00000
Ge8 -0.00014 -0.00086 0.00043
Ge9 0.00023 0.00016 0.00013
Ge10 0.00574 0.00024 0.05106
Ge11 -0.00022 -0.00041 0.00381
Ge12 0.00018 -0.00004 -0.00001
Ge13 0.00101 -0.00064 -0.00418
Ge14 0.00714 0.00029 0.01001
Ge15 0.00043 0.00091 -0.00015
Ge16 -0.00005 0.00086 0.00076
Ge17 0.00020 0.00017 0.00003
Ge18 -0.00559 0.00001 0.05049
Ge19 -0.00072 -0.00028 0.00081
Ge20 -0.00020 -0.00018 0.00005
Ge21 0.00212 0.00010 0.00335
Ge22 -0.00851 0.00011 0.01163
Ge23 -0.00069 -0.00068 -0.00040
Ge24 0.00070 0.00157 0.00041
Ba1 0.00049 -0.00038 0.00009
Ba2 0.00023 0.00015 0.00019
Ba3 0.00108 0.00063 0.00000

Ti6 moved by 0.00008 0.00000 -0.01500; energy -151190.134929
Ti1 0.00043 -0.00057 -0.00043
Ti2 -0.00161 0.00054 -0.00221
Ti3 0.00012 0.00008 0.00415
Ti4 -0.00216 -0.00097 -0.00208
Ti5 -0.00100 -0.00112 0.00006
Ti6 0.00285 0.00034 0.13511
Ti7 -0.00299 0.00096 0.00025
Ti8 0.00021 -0.00087 0.00102
Ti9 0.00147 -0.00009 -0.00042
Ti10 0.00164 0.00007 0.00004
Ti11 0.00149 0.00090 0.00247
Ti12 0.00298 -0.00044 -0.00167
Ge1 0.00020 0.00014 -0.00027
Ge2 0.00033 0.00024 0.00061
Ge3 0.00012 -0.00052 -0.00106
Ge4 -0.00013 0.00003 0.00013
Ge5 0.00249 -0.00050 -0.00372
Ge6 0.00015 0.00014 -0.00331
Ge7 -0.00019 -0.00006 0.00026
Ge8 0.00021 -0.00085 0.00030
Ge9 0.00024 0.00014 0.00027
Ge10 -0.00649 0.00023 -0.05334
Ge11 0.00069 -0.00041 -0.00357
Ge12 0.00012 -0.00004 0.00037
Ge13 -0.00175 -0.00065 0.00305
Ge14 -0.00716 0.00030 -0.01037
Ge15 -0.00080 0.00091 0.00019
Ge16 0.00010 0.00086 -0.00187
Ge17 -0.00035 0.00018 -0.00016
Ge18 0.00427 0.00001 -0.04860
Ge19 -0.00020 -0.00029 -0.00019
Ge20 -0.00085 -0.00019 -0.00031
Ge21 -0.00168 0.00011 -0.00360
Ge22 0.00892 0.00011 -0.01114
Ge23 0.00034 -0.00069 0.00041
Ge24 -0.00016 0.00154 -0.00012
Ba1 0.00004 -0.00036 0.00001
Ba2 -0.00065 0.00015 0.00048
Ba3 -0.00123 0.00064 -0.00074

Ti7 moved by 0.01492 -0.00153 -0.00001; energy -151190.134659
Ti1 0.00011 -0.00055 -0.00055
Ti2 0.00153 0.00045 -0.00209
Ti3 0.00184 0.00001 0.00010
Ti4 0.00059 -0.00095 0.00060
Ti5 0.00058 -0.00118 0.00024
Ti6 0.00167 0.00033 0.00325
Ti7 -0.13509 0.01244 -0.01821
Ti8 0.00004 -0.00097 -0.00127
Ti9 -0.00002 -0.00010 -0.00042
Ti10 -0.00221 0.00013 -0.00039
Ti11 0.00036 0.00123 -0.00178
Ti12 -0.00026 -0.00043 0.00002
Ge1 -0.00015 0.00015 0.00009
Ge2 0.00299 0.00005 0.00140
Ge3 0.01023 -0.00064 -0.00291
Ge4 -0.00016 0.00000 0.00020
Ge5 0.00526 -0.00577 -0.01178
Ge6 0.00155 0.00018 0.00204
Ge7 0.00021 -0.00010 0.00052
Ge8 0.00033 -0.00085 0.00054
Ge9 0.00049 0.00016 0.00025
Ge10 0.07709 -0.00014 0.00074
Ge11 0.03254 -0.00144 0.01770
Ge12 0.00019 -0.00006 -0.00007
Ge13 -0.00070 -0.00518 0.01405
Ge14 -0.00308 0.00041 -0.00028
Ge15 -0.00147 0.00090 0.00011
Ge16 0.00050 0.00088 -0.00090
Ge17 -0.00014 0.00014 -0.00002
Ge18 0.00215 -0.00023 -0.00261
Ge19 -0.00143 -0.00027 -0.00014
Ge20 -0.00052 -0.00018 -0.00016
Ge21 0.00138 0.00015 0.00163
Ge22 0.00272 0.00015 -0.00143
Ge23 0.00032 -0.00070 -0.00019
Ge24 0.00073 0.00162 -0.00010
Ba1 -0.00025 -0.00040 -0.00003
Ba2 -0.00228 0.00026 -0.00050
Ba3 0.00238 0.00049 0.00234

Ti7 moved by -0.01492 0.00153 0.00001; energy -151190.134988
Ti1 0.00035 -0.00057 0.00015
Ti2 -0.00164 0.00063 0.00180
Ti3 -0.00153 0.00015 0.00014
Ti4 0.00025 -0.00101 -0.00052
Ti5 -0.00100 -0.00107 -0.00037
Ti6 -0.00212 0.00039 -0.00282
Ti7 0.13991 -0.01027 0.01693
Ti8 -0.00055 -0.00078 0.00183
Ti9 0.00044 -0.00010 -0.00067
Ti10 0.00231 0.00004 0.00062
Ti11 -0.00044 0.00056 0.00209
Ti12 -0.00035 -0.00041 0.00025
Ge1 0.00008 0.00012 -0.00025
Ge2 -0.00282 0.00044 -0.00135
Ge3 -0.01018 -0.00040 0.00313
Ge4 -0.00040 0.00003 -0.00021
Ge5 -0.00492 0.00461 0.01183
Ge6 -0.00152 0.00009 -0.00217
Ge7 -0.00047 -0.00003 -0.00026
Ge8 -0.00026 -0.00086 0.00018
Ge9 0.00002 0.00014 0.00014
Ge10 -0.08190 0.00055 -0.00081
Ge11 -0.03079 0.00062 -0.01631
Ge12 0.00010 -0.00002 0.00042
Ge13 0.00005 0.00378 -0.01520
Ge14 0.00306 0.00019 0.00024
Ge15 0.00113 0.00092 -0.00005
Ge16 -0.00046 0.00084 -0.00023
Ge17 0.00000 0.00021 -0.00011
Ge18 -0.00276 0.00026 0.00242
Ge19 0.00055 -0.00029 0.00071
Ge20 -0.00053 -0.00019 -0.00007
Ge21 -0.00088 0.00006 -0.00186
Ge22 -0.00217 0.00007 0.00156
Ge23 -0.00066 -0.00067 0.00017
Ge24 -0.00016 0.00148 0.00040
Ba1 0.00082 -0.00034 0.00010
Ba2 0.00196 0.00004 0.00114
Ba3 -0.00251 0.00077 -0.00301

Ti7 moved by -0.00008 0.00000 0.01500; energy -151190.134996
Ti1 0.00022 -0.00057 -0.00017
Ti2 0.00209 0.00052 0.00121
Ti3 0.00262 0.00010 0.01229
Ti4 -0.00108 -0.00097 -0.00053
Ti5 -0.00005 -0.00109 -0.00037
Ti6 -0.00124 0.00032 -0.00017
Ti7 -0.01815 0.00097 -0.13088
Ti8 -0.00063 -0.00084 0.00051
Ti9 0.00030 -0.00007 -0.00043
Ti10 0.00127 0.00007 -0.00264
Ti11 0.00250 0.00089 0.00579
Ti12 0.00034 -0.00041 -0.00205
Ge1 0.00005 0.00013 0.00029
Ge2 0.00180 0.00025 0.00303
Ge3 -0.01361 -0.00053 0.00070
Ge4 -0.00056 0.00002 0.00007
Ge5 -0.00385 -0.00049 0.04546
Ge6 0.00040 0.00013 0.00065
Ge7 0.00021 -0.00007 0.00096
Ge8 0.00018 -0.00086 0.00031
Ge9 0.00019 0.00014 0.00022
Ge10 0.00124 0.00023 -0.00034
Ge11 0.02263 -0.00041 0.01309
Ge12 0.00005 -0.00006 0.00033
Ge13 0.00269 -0.00065 0.05196
Ge14 -0.00043 0.00029 0.00179
Ge15 -0.00013 0.00089 0.00015
Ge16 0.00011 0.00086 -0.00087
Ge17 -0.00016 0.00016 0.00005
Ge18 -0.00124 0.00002 0.00280
Ge19 0.00126 -0.00029 -0.00454
Ge20 -0.00035 -0.00019 -0.00033
Ge21 -0.00019 0.00011 -0.00176
Ge22 -0.00117 0.00010 0.00100
Ge23 -0.00038 -0.00070 0.00036
Ge24 0.00028 0.00155 0.00010
Ba1 0.00000 -0.00034 -0.00026
Ba2 0.00201 0.00014 0.00005
Ba3 0.00081 0.00064 0.00220

Ti7 moved by 0.00008 0.00000 -0.01500; energy -151190.134779
Ti1 0.00022 -0.00055 -0.00025
Ti2 -0.00210 0.00053 -0.00166
Ti3 -0.00234 0.00006 -0.01263
Ti4 0.00200 -0.00098 0.00057
Ti5 -0.00037 -0.00116 0.00023
Ti6 0.00084 0.00038 0.00125
Ti7 0.01586 0.00095 0.12957
Ti8 0.00011 -0.00091 0.00009
Ti9 0.00011 -0.00014 -0.00066
Ti10 -0.00137 0.00010 0.00294
Ti11 -0.00257 0.00089 -0.00524
Ti12 -0.00094 -0.00044 0.00234
Ge1 -0.00012 0.00014 -0.00045
Ge2 -0.00152 0.00024 -0.00291
Ge3 0.01375 -0.00052 -0.00066
Ge4 0.00002 0.00001 -0.00008
Ge5 0.00506 -0.00049 -0.04690
Ge6 -0.00037 0.00014 -0.00081
Ge7 -0.00046 -0.00007 -0.00070
Ge8 -0.00011 -0.00085 0.00043
Ge9 0.00030 0.00016 0.00017
Ge10 -0.00048 0.00024 0.00034
Ge11 -0.02159 -0.00041 -0.01238
Ge12 0.00026 -0.00002 0.00005
Ge13 -0.00239 -0.00064 -0.05109
Ge14 0.00060 0.00029 -0.00182
Ge15 -0.00023 0.00093 -0.00008
Ge16 -0.00005 0.00086 -0.00026
Ge17 0.00003 0.00018 -0.00018
Ge18 0.00067 0.00001 -0.00316
Ge19 -0.00213 -0.00028 0.00530
Ge20 -0.00069 -0.00018 0.00007
Ge21 0.00076 0.00010 0.00153
Ge22 0.00174 0.00013 -0.00084
Ge23 0.00007 -0.00066 -0.00037
Ge24 0.00027 0.00155 0.00018
Ba1 0.00051 -0.00040 0.00035
Ba2 -0.00242 0.00016 0.00062
Ba3 -0.00091 0.00062 -0.00289

Ti8 moved by 0.01492 -0.00153 -0.00001; energy -151190.134812
Ti1 0.00178 -0.00061 -0.00034
Ti2 0.00330 0.00085 -0.00354
Ti3 -0.00071 0.00006 -0.00021
Ti4 0.00098 -0.00139 0.00449
Ti5 0.01066 -0.00118 0.00521
Ti6 0.01103 0.00012 -0.00003
Ti7 0.00041 0.00086 -0.00064
Ti8 -0.12783 0.01138 0.00388
Ti9 0.01168 -0.00027 -0.00693
Ti10 0.00329 0.00037 0.00373
Ti11 -0.00011 0.00088 -0.00102
Ti12 0.00014 -0.00087 -0.00430
Ge1 0.00040 0.00011 -0.00048
Ge2 0.00230 0.00036 0.00031
Ge3 -0.00019 -0.00051 0.00058
Ge4 -0.00107 -0.00003 0.00028
Ge5 0.00027 -0.00050 -0.00003
Ge6 0.00012 0.00014 -0.00007
Ge7 -0.00127 -0.00016 -0.00007
Ge8 -0.00096 -0.00051 -0.00013
Ge9 -0.00211 0.00000 0.00022
Ge10 0.00951 0.00029 -0.00141
Ge11 -0.00028 -0.00020 0.00095
Ge12 -0.00097 -0.00002 0.00026
Ge13 0.00062 -0.00069 -0.00055
Ge14 0.00400 -0.00431 -0.01182
Ge15 0.01571 0.00027 0.00556
Ge16 0.03341 -0.00100 -0.00101
Ge17 -0.00003 0.00010 0.00026
Ge18 0.00702 0.00008 0.00030
Ge19 -0.00088 -0.00029 0.00026
Ge20 -0.00119 -0.00019 0.00047
Ge21 0.00028 0.00007 -0.00021
Ge22 0.00451 -0.00422 0.01135
Ge23 0.01727 -0.00132 -0.00651
Ge24 -0.00042 0.00190 0.00144
Ba1 0.00032 -0.00032 0.00006
Ba2 -0.00055 0.00015 0.00045
Ba3 -0.00040 0.00060 -0.00080

Ti8 moved by -0.01492 0.00153 0.00001; energy -151190.134959
Ti1 -0.00141 -0.00051 -0.00006
Ti2 -0.00314 0.00019 0.00307
Ti3 0.00101 0.00011 0.00047
Ti4 -0.00006 -0.00054 -0.00438
Ti5 -0.01137 -0.00105 -0.00543
Ti6 -0.01121 0.00058 0.00044
Ti7 -0.00018 0.00105 0.00011
Ti8 0.13048 -0.01313 -0.00327
Ti9 -0.01147 0.00009 0.00600
Ti10 -0.00317 -0.00022 -0.00336
Ti11 0.00006 0.00091 0.00149
Ti12 -0.00076 0.00004 0.00453
Ge1 -0.00042 0.00016 0.00029
Ge2 -0.00208 0.00013 -0.00019
Ge3 0.00023 -0.00054 -0.00030
Ge4 0.00055 0.00006 -0.00028
Ge5 0.00029 -0.00048 0.00028
Ge6 -0.00005 0.00013 -0.00004
Ge7 0.00103 0.00003 0.00033
Ge8 0.00103 -0.00122 0.00082
Ge9 0.00270 0.00031 0.00020
Ge10 -0.00899 0.00018 0.00100
Ge11 0.00075 -0.00061 -0.00078
Ge12 0.00128 -0.00006 0.00007
Ge13 -0.00088 -0.00060 -0.00056
Ge14 -0.00393 0.00473 0.01170
Ge15 -0.01689 0.00157 -0.00626
Ge16 -0.03537 0.00299 -0.00012
Ge17 -0.00009 0.00025 -0.00040
Ge18 -0.00722 -0.00005 -0.00026
Ge19 0.00000 -0.00028 0.00034
Ge20 0.00015 -0.00018 -0.00073
Ge21 0.00021 0.00014 -0.00006
Ge22 -0.00405 0.00428 -0.01114
Ge23 -0.01850 -0.00003 0.00733
Ge24 0.00096 0.00119 -0.00114
Ba1 0.00022 -0.00042 0.00001
Ba2 0.00013 0.00015 0.00021
Ba3 0.00021 0.00066 0.00008

Ti8 moved by -0.00008 0.00000 0.01500; energy -151190.134864
Ti1 -0.00095 -0.00054 0.00135
Ti2 -0.00044 0.00050 0.00248
Ti3 0.00001 0.00009 -0.00121
Ti4 -0.00398 -0.00096 -0.00121
Ti5 0.00446 -0.00114 0.00423
Ti6 -0.00033 0.00035 -0.00054
Ti7 -0.00148 0.00096 -0.00001
Ti8 0.00370 -0.00087 -0.13432
Ti9 -0.00513 -0.00008 0.00390
Ti10 0.00045 0.00008 0.00278
Ti11 0.00039 0.00089 -0.00043
Ti12 0.00417 -0.00044 -0.00018
Ge1 -0.00006 0.00014 -0.00006
Ge2 0.00044 0.00025 0.00095
Ge3 0.00009 -0.00054 -0.00038
Ge4 -0.00018 0.00001 -0.00053
Ge5 0.00010 -0.00049 0.00090
Ge6 -0.00017 0.00013 0.00244
Ge7 -0.00005 -0.00007 -0.00100
Ge8 0.00184 -0.00086 0.00125
Ge9 0.00027 0.00016 -0.00029
Ge10 -0.00332 0.00024 0.00085
Ge11 0.00065 -0.00041 0.00031
Ge12 0.00042 -0.00005 0.00025
Ge13 -0.00027 -0.00065 -0.00064
Ge14 -0.00390 0.00030 0.04673
Ge15 0.00895 0.00092 0.00786
Ge16 -0.00017 0.00085 0.00685
Ge17 0.00087 0.00014 0.00004
Ge18 0.00270 0.00002 0.00028
Ge19 0.00001 -0.00027 -0.00049
Ge20 0.00017 -0.00018 -0.00023
Ge21 0.00030 0.00010 0.00054
Ge22 0.00406 0.00012 0.04705
Ge23 -0.01178 -0.00068 0.00881
Ge24 -0.00166 0.00155 0.00106
Ba1 0.00018 -0.00035 0.00031
Ba2 -0.00023 0.00014 0.00038
Ba3 -0.00011 0.00063 -0.00009

Ti8 moved by 0.00008 0.00000 -0.01500; energy -151190.134834
Ti1 0.00142 -0.00059 -0.00177
Ti2 0.00067 0.00055 -0.00294
Ti3 0.00026 0.00006 0.00146
Ti4 0.00494 -0.00099 0.00087
Ti5 -0.00484 -0.00111 -0.00432
Ti6 -0.00024 0.00035 0.00098
Ti7 0.00165 0.00095 -0.00043
Ti8 -0.00471 -0.00087 0.13503
Ti9 0.00559 -0.00013 -0.00502
Ti10 -0.00027 0.00008 -0.00242
Ti11 -0.00052 0.00090 0.00082
Ti12 -0.00476 -0.00040 0.00083
Ge1 0.00000 0.00013 -0.00013
Ge2 -0.00031 0.00024 -0.00083
Ge3 -0.00004 -0.00051 0.00066
Ge4 -0.00035 0.00002 0.00051
Ge5 0.00043 -0.00048 -0.00065
Ge6 0.00026 0.00014 -0.00254
Ge7 -0.00030 -0.00006 0.00126
Ge8 -0.00180 -0.00085 -0.00072
Ge9 0.00020 0.00014 0.00069
Ge10 0.00358 0.00023 -0.00113
Ge11 -0.00015 -0.00041 -0.00015
Ge12 -0.00011 -0.00003 0.00011
Ge13 -0.00002 -0.00065 -0.00047
Ge14 0.00479 0.00029 -0.04852
Ge15 -0.00981 0.00090 -0.00825
Ge16 0.00021 0.00087 -0.00800
Ge17 -0.00099 0.00020 -0.00017
Ge18 -0.00310 0.00001 -0.00031
Ge19 -0.00087 -0.00030 0.00111
Ge20 -0.00121 -0.00018 -0.00001
Ge21 0.00016 0.00011 -0.00083
Ge22 -0.00280 0.00011 -0.04526
Ge23 0.01089 -0.00068 -0.00834
Ge24 0.00214 0.00155 -0.00059
Ba1 0.00036 -0.00039 -0.00022
Ba2 -0.00020 0.00016 0.00029
Ba3 -0.00009 0.00064 -0.00064

Ti9 moved by 0.01492 -0.00153 -0.00001; energy -151190.134325
Ti1 -0.00143 -0.00113 -0.00308
Ti2 0.00050 0.00054 -0.00017
Ti3 -0.00024 0.00007 -0.00009
Ti4 0.00217 -0.00105 0.00026
Ti5 -0.00413 -0.00183 0.00501
Ti6 0.00008 0.00034 -0.00101
Ti7 -0.00017 0.00094 -0.00011
Ti8 0.01152 -0.00105 -0.00507
Ti9 -0.18776 0.01399 0.00744
Ti10 0.00003 0.00012 0.00164
Ti11 0.00032 0.00088 -0.00012
Ti12 0.01099 -0.00062 0.00498
Ge1 -0.00020 0.00041 -0.00048
Ge2 -0.00065 0.00025 -0.00001
Ge3 0.00069 -0.00053 0.00003
Ge4 -0.00007 -0.00010 -0.00073
Ge5 0.00002 -0.00050 0.00022
Ge6 -0.00024 0.00008 -0.00103
Ge7 0.00136 0.00026 -0.00081
Ge8 -0.00010 -0.00091 0.00021
Ge9 0.00902 -0.00380 0.00955
Ge10 -0.00080 0.00024 -0.00010
Ge11 0.00082 -0.00042 0.00113
Ge12 0.02540 -0.00038 0.00699
Ge13 -0.00077 -0.00063 -0.00027
Ge14 -0.00017 0.00024 0.00099
Ge15 0.00179 0.00118 0.00053
Ge16 0.02611 0.00023 -0.01483
Ge17 0.00641 -0.00343 -0.01006
Ge18 -0.00346 0.00000 -0.00017
Ge19 -0.00039 -0.00030 -0.00013
Ge20 0.03417 -0.00058 -0.01080
Ge21 -0.00008 0.00012 -0.00027
Ge22 -0.00254 0.00003 -0.00005
Ge23 0.03849 -0.00373 0.00074
Ge24 0.02310 0.00090 0.01301
Ba1 0.00524 -0.00051 -0.00346
Ba2 0.00211 0.00011 0.00035
Ba3 0.00294 0.00057 -0.00021

Ti9 moved by -0.01492 0.00153 0.00001; energy -151190.134571
Ti1 0.00195 -0.00002 0.00274
Ti2 -0.00037 0.00051 -0.00016
Ti3 0.00052 0.00009 0.00033
Ti4 -0.00119 -0.00091 -0.00017
Ti5 0.00388 -0.00045 -0.00519
Ti6 -0.00022 0.00037 0.00143
Ti7 0.00029 0.00098 -0.00029
Ti8 -0.01164 -0.00071 0.00548
Ti9 0.18726 -0.01423 -0.00873
Ti10 0.00009 0.00004 -0.00139
Ti11 -0.00044 0.00090 0.00048
Ti12 -0.01131 -0.00023 -0.00460
Ge1 0.00015 -0.00014 0.00034
Ge2 0.00082 0.00024 0.00013
Ge3 -0.00067 -0.00052 0.00021
Ge4 -0.00053 0.00013 0.00071
Ge5 0.00054 -0.00048 0.00004
Ge6 0.00026 0.00018 0.00089
Ge7 -0.00161 -0.00039 0.00105
Ge8 0.00012 -0.00079 0.00054
Ge9 -0.00882 0.00431 -0.00942
Ge10 0.00079 0.00023 0.00009
Ge11 -0.00044 -0.00040 -0.00096
Ge12 -0.02643 0.00031 -0.00752
Ge13 0.00046 -0.00067 -0.00083
Ge14 0.00031 0.00035 -0.00099
Ge15 -0.00215 0.00065 -0.00045
Ge16 -0.02494 0.00149 0.01273
Ge17 -0.00670 0.00396 0.01017
Ge18 0.00279 0.00003 -0.00010
Ge19 -0.00053 -0.00027 0.00077
Ge20 -0.03715 0.00023 0.01175
Ge21 0.00054 0.00010 -0.00001
Ge22 0.00309 0.00019 0.00015
Ge23 -0.03684 0.00205 -0.00069
Ge24 -0.02164 0.00221 -0.01186
Ba1 -0.00470 -0.00023 0.00351
Ba2 -0.00249 0.00019 0.00036
Ba3 -0.00301 0.00069 -0.00053

Ti9 moved by -0.00008 0.00000 0.01500; energy -151190.134656
Ti1 -0.00054 -0.00058 0.00103
Ti2 0.00011 0.00052 0.00030
Ti3 0.00020 0.00008 0.00027
Ti4 0.00023 -0.00097 0.00195
Ti5 -0.00179 -0.00113 0.00628
Ti6 -0.00106 0.00035 0.00010
Ti7 0.00020 0.00095 -0.00008
Ti8 -0.00675 -0.00088 0.00474
Ti9 0.00934 -0.00010 -0.15492
Ti10 0.00105 0.00009 0.00014
Ti11 -0.00022 0.00089 0.00008
Ti12 0.00667 -0.00044 0.00474
Ge1 0.00030 0.00013 0.00088
Ge2 -0.00052 0.00024 -0.00024
Ge3 0.00008 -0.00053 0.00039
Ge4 -0.00040 0.00002 -0.00157
Ge5 0.00017 -0.00049 0.00040
Ge6 -0.00050 0.00014 0.00006
Ge7 0.00165 -0.00005 0.00125
Ge8 -0.00007 -0.00086 -0.00345
Ge9 0.00587 0.00014 0.03947
Ge10 0.00040 0.00024 -0.00024
Ge11 0.00056 -0.00042 0.00006
Ge12 0.01672 -0.00003 0.00448
Ge13 0.00017 -0.00065 -0.00062
Ge14 0.00064 0.00029 -0.00008
Ge15 -0.00189 0.00091 0.00154
Ge16 -0.01721 0.00087 0.01499
Ge17 -0.00770 0.00018 0.04067
Ge18 -0.00046 0.00001 0.00043
Ge19 -0.00073 -0.00028 0.00011
Ge20 -0.02098 -0.00019 0.00687
Ge21 0.00003 0.00010 -0.00025
Ge22 0.00013 0.00012 0.00052
Ge23 0.00072 -0.00067 0.01324
Ge24 0.01704 0.00154 0.01479
Ba1 -0.00121 -0.00037 0.00158
Ba2 -0.00034 0.00016 -0.00004
Ba3 0.00017 0.00064 0.00013

Ti9 moved by 0.00008 0.00000 -0.01500; energy -151190.134745
Ti1 0.00100 -0.00055 -0.00103
Ti2 -0.00001 0.00053 -0.00062
Ti3 0.00011 0.00007 -0.00002
Ti4 0.00066 -0.00098 -0.00189
Ti5 0.00153 -0.00112 -0.00693
Ti6 0.00086 0.00035 0.00035
Ti7 -0.00005 0.00096 -0.00031
Ti8 0.00636 -0.00087 -0.00416
Ti9 -0.00872 -0.00011 0.15395
Ti10 -0.00099 0.00007 0.00007
Ti11 0.00010 0.00090 0.00027
Ti12 -0.00721 -0.00040 -0.00450
Ge1 -0.00041 0.00014 -0.00101
Ge2 0.00073 0.00025 0.00038
Ge3 -0.00003 -0.00052 -0.00012
Ge4 -0.00016 0.00001 0.00151
Ge5 0.00039 -0.00049 -0.00015
Ge6 0.00053 0.00012 -0.00016
Ge7 -0.00186 -0.00008 -0.00091
Ge8 0.00025 -0.00085 0.00418
Ge9 -0.00616 0.00016 -0.04058
Ge10 -0.00037 0.00023 0.00022
Ge11 -0.00007 -0.00040 0.00013
Ge12 -0.01665 -0.00005 -0.00424
Ge13 -0.00046 -0.00065 -0.00048
Ge14 -0.00047 0.00030 0.00004
Ge15 0.00154 0.00091 -0.00155
Ge16 0.01828 0.00085 -0.01696
Ge17 0.00685 0.00016 -0.03927
Ge18 -0.00011 0.00001 -0.00070
Ge19 -0.00014 -0.00029 0.00049
Ge20 0.01960 -0.00018 -0.00702
Ge21 0.00044 0.00011 -0.00003
Ge22 0.00046 0.00010 -0.00042
Ge23 -0.00133 -0.00070 -0.01325
Ge24 -0.01558 0.00157 -0.01367
Ba1 0.00167 -0.00037 -0.00140
Ba2 -0.00015 0.00014 0.00065
Ba3 -0.00037 0.00062 -0.00087

Ti10 moved by 0.01492 -0.00153 -0.00001; energy -151190.134972
Ti1 0.00061 -0.00051 -0.00057
Ti2 0.00394 0.00074 0.00146
Ti3 0.00767 0.00000 0.00156
Ti4 0.00248 -0.00059 0.00071
Ti5 0.00045 -0.00113 -0.00029
Ti6 0.00423 0.00071 -0.00131
Ti7 -0.00218 0.00099 0.00111
Ti8 0.00298 -0.00055 0.00064
Ti9 0.00018 -0.00007 0.00047
Ti10 -0.12382 0.01206 0.00182
Ti11 0.00175 0.00077 -0.00139
Ti12 0.00995 -0.00057 0.00020
Ge1 -0.00047 0.00012 0.00016
Ge2 0.00572 -0.00514 -0.01573
Ge3 0.00039 -0.00053 0.00115
Ge4 0.00003 0.00000 -0.00047
Ge5 0.00099 -0.00070 0.00404
Ge6 0.00814 -0.00038 -0.00807
Ge7 0.00131 -0.00016 -0.00053
Ge8 0.00068 -0.00090 0.00029
Ge9 -0.00012 0.00014 -0.00009
Ge10 -0.00015 0.00034 0.00006
Ge11 0.00178 -0.00033 -0.00135
Ge12 0.00065 -0.00005 0.00012
Ge13 0.00069 -0.00088 -0.00254
Ge14 0.00042 0.00017 -0.00014
Ge15 -0.00042 0.00090 -0.00003
Ge16 0.00039 0.00080 -0.00111
Ge17 -0.00032 0.00015 -0.00002
Ge18 0.00247 -0.00528 0.01114
Ge19 -0.00193 0.00006 -0.00107
Ge20 -0.00042 -0.00018 -0.00005
Ge21 0.06388 -0.00047 -0.00099
Ge22 0.00991 -0.00053 0.00934
Ge23 0.00110 -0.00075 0.00109
Ge24 -0.00232 0.00146 -0.00039
Ba1 -0.00020 -0.00031 0.00008
Ba2 -0.00038 0.00016 0.00040
Ba3 -0.00002 0.00046 0.00027

Ti10 moved by -0.01492 0.00153 0.00001; energy -151190.134899
Ti1 -0.00017 -0.00061 0.00015
Ti2 -0.00382 0.00029 -0.00198
Ti3 -0.00708 0.00014 -0.00129
Ti4 -0.00167 -0.00136 -0.00059
Ti5 -0.00084 -0.00112 0.00017
Ti6 -0.00438 -0.00002 0.00191
Ti7 0.00234 0.00091 -0.00150
Ti8 -0.00349 -0.00120 -0.00010
Ti9 0.00024 -0.00013 -0.00156
Ti10 0.12076 -0.01221 -0.00173
Ti11 -0.00162 0.00102 0.00167
Ti12 -0.01099 -0.00023 0.00002
Ge1 0.00041 0.00016 -0.00032
Ge2 -0.00540 0.00582 0.01593
Ge3 -0.00032 -0.00052 -0.00090
Ge4 -0.00056 0.00003 0.00045
Ge5 -0.00044 -0.00029 -0.00373
Ge6 -0.00861 0.00065 0.00855
Ge7 -0.00157 0.00003 0.00090
Ge8 -0.00062 -0.00081 0.00044
Ge9 0.00062 0.00017 0.00049
Ge10 0.00012 0.00014 -0.00007
Ge11 -0.00130 -0.00048 0.00149
Ge12 -0.00033 -0.00003 0.00025
Ge13 -0.00096 -0.00042 0.00139
Ge14 -0.00026 0.00042 0.00010
Ge15 0.00007 0.00092 0.00009
Ge16 -0.00036 0.00092 -0.00005
Ge17 0.00018 0.00020 -0.00011
Ge18 -0.00294 0.00544 -0.01131
Ge19 0.00136 -0.00062 0.00172
Ge20 -0.00061 -0.00019 -0.00019
Ge21 -0.05973 0.00071 0.00080
Ge22 -0.00995 0.00076 -0.00989
Ge23 -0.00144 -0.00062 -0.00119
Ge24 0.00289 0.00165 0.00068
Ba1 0.00070 -0.00043 -0.00001
Ba2 -0.00005 0.00014 0.00027
Ba3 -0.00016 0.00080 -0.00096

Ti10 moved by -0.00008 0.00000 0.01500; energy -151190.134775
Ti1 -0.00009 -0.00057 -0.00023
Ti2 -0.00192 0.00053 0.00426
Ti3 -0.00244 0.00007 0.00101
Ti4 -0.00228 -0.00097 0.00213
Ti5 0.00014 -0.00112 0.00021
Ti6 0.00110 0.00032 0.00041
Ti7 -0.00039 0.00097 -0.00302
Ti8 0.00329 -0.00086 0.00283
Ti9 0.00177 -0.00006 -0.00049
Ti10 0.00352 0.00006 -0.13717
Ti11 0.00238 0.00091 -0.00022
Ti12 0.00160 -0.00042 0.00017
Ge1 0.00001 0.00014 -0.00009
Ge2 -0.01041 0.00025 0.05138
Ge3 0.00154 -0.00053 0.00123
Ge4 -0.00026 0.00002 -0.00006
Ge5 0.00210 -0.00049 0.00474
Ge6 -0.00518 0.00014 0.00828
Ge7 -0.00092 -0.00006 -0.00010
Ge8 0.00017 -0.00086 0.00042
Ge9 -0.00003 0.00014 0.00034
Ge10 0.00034 0.00023 -0.00074
Ge11 -0.00002 -0.00041 0.00010
Ge12 -0.00019 -0.00005 0.00046
Ge13 -0.00270 -0.00065 0.00299
Ge14 0.00053 0.00029 0.00271
Ge15 -0.00036 0.00090 -0.00019
Ge16 -0.00048 0.00086 -0.00051
Ge17 -0.00018 0.00017 -0.00019
Ge18 0.00315 0.00002 0.04847
Ge19 -0.00022 -0.00028 0.00202
Ge20 -0.00072 -0.00019 -0.00034
Ge21 0.00018 0.00011 -0.00342
Ge22 0.00787 0.00010 0.01101
Ge23 0.00001 -0.00072 -0.00046
Ge24 0.00003 0.00156 0.00134
Ba1 -0.00011 -0.00035 0.00021
Ba2 0.00005 0.00015 0.00037
Ba3 -0.00086 0.00064 0.00014

Ti10 moved by 0.00008 0.00000 -0.01500; energy -151190.134892
Ti1 0.00061 -0.00055 -0.00018
Ti2 0.00197 0.00052 -0.00419
Ti3 0.00265 0.00009 -0.00040
Ti4 0.00311 -0.00098 -0.00196
Ti5 -0.00055 -0.00113 -0.00034
Ti6 -0.00135 0.00038 -0.00026
Ti7 0.00061 0.00094 0.00257
Ti8 -0.00381 -0.00089 -0.00240
Ti9 -0.00127 -0.00015 -0.00056
Ti10 -0.00120 0.00010 0.13758
Ti11 -0.00249 0.00088 0.00023
Ti12 -0.00185 -0.00043 0.00013
Ge1 -0.00009 0.00013 -0.00007
Ge2 0.00973 0.00025 -0.04918
Ge3 -0.00153 -0.00052 -0.00097
Ge4 -0.00028 0.00001 0.00003
Ge5 -0.00156 -0.00049 -0.00448
Ge6 0.00509 0.00013 -0.00805
Ge7 0.00065 -0.00007 0.00040
Ge8 -0.00010 -0.00085 0.00032
Ge9 0.00052 0.00017 0.00005
Ge10 -0.00041 0.00024 0.00074
Ge11 0.00046 -0.00041 0.00005
Ge12 0.00050 -0.00003 -0.00009
Ge13 0.00237 -0.00064 -0.00405
Ge14 -0.00029 0.00029 -0.00273
Ge15 0.00005 0.00092 0.00025
Ge16 0.00053 0.00085 -0.00062
Ge17 0.00002 0.00018 0.00005
Ge18 -0.00447 0.00000 -0.05105
Ge19 -0.00064 -0.00028 -0.00147
Ge20 -0.00034 -0.00018 0.00010
Ge21 -0.00011 0.00010 0.00317
Ge22 -0.00749 0.00012 -0.01128
Ge23 -0.00038 -0.00065 0.00043
Ge24 0.00049 0.00154 -0.00107
Ba1 0.00065 -0.00039 -0.00013
Ba2 -0.00049 0.00015 0.00030
Ba3 0.00071 0.00062 -0.00088

Ti11 moved by 0.01492 -0.00153 -0.00001; energy -151190.134757
Ti1 0.00024 -0.00058 0.00016
Ti2 -0.00202 0.00056 0.00042
Ti3 0.00198 0.00021 -0.00162
Ti4 0.00121 -0.00101 0.00045
Ti5 -0.00044 -0.00113 -0.00003
Ti6 0.00195 0.00030 -0.00135
Ti7 0.00049 0.00130 0.00231
Ti8 -0.00032 -0.00091 0.00074
Ti9 0.00059 -0.00011 -0.00070
Ti10 0.00161 -0.00003 0.00254
Ti11 -0.11908 0.01203 0.00507
Ti12 -0.00076 -0.00048 0.00007
Ge1 -0.00028 0.00012 -0.00022
Ge2 0.00266 0.00006 -0.00156
Ge3 -0.00080 -0.00053 0.00026
Ge4 0.00092 0.00003 0.00001
Ge5 0.00188 -0.00050 -0.00031
Ge6 0.00147 0.00019 -0.00183
Ge7 0.00004 -0.00007 -0.00045
Ge8 0.00014 -0.00081 0.00042
Ge9 0.00030 0.00015 0.00009
Ge10 0.00148 0.00004 0.00171
Ge11 0.01725 -0.00115 -0.00378
Ge12 0.00090 -0.00005 0.00017
Ge13 0.00123 -0.00539 -0.01090
Ge14 0.00177 0.00033 0.00143
Ge15 0.00017 0.00090 0.00033
Ge16 0.00051 0.00089 -0.00042
Ge17 -0.00025 0.00017 0.00013
Ge18 0.07219 -0.00043 0.00038
Ge19 0.01066 -0.00057 -0.00234
Ge20 0.00046 -0.00020 -0.00028
Ge21 0.00293 -0.00462 0.00889
Ge22 -0.00221 0.00025 0.00043
Ge23 -0.00137 -0.00073 0.00002
Ge24 0.00084 0.00158 -0.00001
Ba1 -0.00028 -0.00039 -0.00030
Ba2 -0.00089 0.00011 -0.00017
Ba3 0.00283 0.00046 0.00021

Ti11 moved by -0.01492 0.00153 0.00001; energy -151190.135128
Ti1 0.00023 -0.00055 -0.00057
Ti2 0.00217 0.00050 -0.00076
Ti3 -0.00168 -0.00005 0.00192
Ti4 -0.00031 -0.00094 -0.00036
Ti5 0.00005 -0.00112 -0.00009
Ti6 -0.00232 0.00042 0.00176
Ti7 -0.00031 0.00061 -0.00272
Ti8 -0.00015 -0.00084 -0.00017
Ti9 -0.00017 -0.00010 -0.00038
Ti10 -0.00177 0.00022 -0.00231
Ti11 0.12383 -0.00999 -0.00428
Ti12 0.00007 -0.00036 0.00017
Ge1 0.00020 0.00015 0.00006
Ge2 -0.00252 0.00043 0.00175
Ge3 0.00084 -0.00052 0.00000
Ge4 -0.00147 0.00000 -0.00005
Ge5 -0.00132 -0.00048 0.00053
Ge6 -0.00143 0.00008 0.00174
Ge7 -0.00029 -0.00006 0.00072
Ge8 -0.00006 -0.00090 0.00029
Ge9 0.00019 0.00015 0.00030
Ge10 -0.00150 0.00043 -0.00179
Ge11 -0.01635 0.00033 0.00344
Ge12 -0.00060 -0.00003 0.00019
Ge13 -0.00175 0.00399 0.00987
Ge14 -0.00162 0.00026 -0.00148
Ge15 -0.00054 0.00093 -0.00027
Ge16 -0.00047 0.00083 -0.00070
Ge17 0.00011 0.00017 -0.00026
Ge18 -0.07750 0.00041 -0.00071
Ge19 -0.01144 0.00001 0.00300
Ge20 -0.00152 -0.00016 0.00004
Ge21 -0.00268 0.00470 -0.00916
Ge22 0.00260 -0.00002 -0.00031
Ge23 0.00106 -0.00063 -0.00002
Ge24 -0.00030 0.00152 0.00029
Ba1 0.00085 -0.00035 0.00042
Ba2 0.00051 0.00019 0.00078
Ba3 -0.00266 0.00077 -0.00092

Ti11 moved by -0.00008 0.00000 0.01500; energy -151190.135069
Ti1 0.00008 -0.00053 -0.00027
Ti2 -0.00142 0.00052 -0.00355
Ti3 -0.00118 0.00008 0.00814
Ti4 0.00024 -0.00098 -0.00256
Ti5 -0.00038 -0.00113 0.00001
Ti6 0.00080 0.00038 -0.00208
Ti7 -0.00188 0.00095 0.00503
Ti8 -0.00154 -0.00091 -0.00039
Ti9 -0.00011 -0.00015 -0.00063
Ti10 -0.00155 0.00009 0.00002
Ti11 0.00437 0.00090 -0.11410
Ti12 0.00154 -0.00043 -0.00013
Ge1 0.00015 0.00012 0.00005
Ge2 -0.00047 0.00024 0.00304
Ge3 -0.00204 -0.00053 -0.00232
Ge4 -0.00057 0.00002 0.00043
Ge5 0.00090 -0.00049 -0.00110
Ge6 -0.00059 0.00014 0.00082
Ge7 -0.00048 -0.00008 0.00107
Ge8 0.00009 -0.00085 0.00037
Ge9 0.00026 0.00018 0.00017
Ge10 0.00142 0.00023 0.00268
Ge11 -0.01441 -0.00041 0.00406
Ge12 0.00026 -0.00003 -0.00012
Ge13 -0.00154 -0.00065 0.04977
Ge14 0.00078 0.00030 0.00083
Ge15 0.00040 0.00093 0.00067
Ge16 0.00022 0.00084 -0.00083
Ge17 0.00013 0.00017 0.00025
Ge18 0.00222 0.00000 0.00106
Ge19 0.01288 -0.00028 -0.00205
Ge20 -0.00025 -0.00017 0.00011
Ge21 0.00131 0.00010 0.04875
Ge22 0.00038 0.00013 0.00165
Ge23 -0.00004 -0.00066 0.00009
Ge24 0.00004 0.00155 -0.00024
Ba1 0.00041 -0.00037 -0.00066
Ba2 0.00095 0.00014 0.00068
Ba3 -0.00136 0.00063 0.00128

Ti11 moved by 0.00008 0.00000 -0.01500; energy -151190.134946
Ti1 0.00037 -0.00060 -0.00013
Ti2 0.00139 0.00053 0.00332
Ti3 0.00139 0.00008 -0.00748
Ti4 0.00071 -0.00097 0.00263
Ti5 -0.00005 -0.00112 -0.00015
Ti6 -0.00103 0.00032 0.00237
Ti7 0.00201 0.00096 -0.00596
Ti8 0.00100 -0.00084 0.00088
Ti9 0.00051 -0.00006 -0.00044
Ti10 0.00154 0.00008 0.00052
Ti11 -0.00618 0.00090 0.11466
Ti12 -0.00216 -0.00041 0.00042
Ge1 -0.00021 0.00015 -0.00021
Ge2 0.00076 0.00025 -0.00293
Ge3 0.00214 -0.00052 0.00252
Ge4 0.00004 0.00001 -0.00046
Ge5 -0.00027 -0.00049 0.00137
Ge6 0.00063 0.00013 -0.00089
Ge7 0.00023 -0.00006 -0.00080
Ge8 0.00000 -0.00086 0.00036
Ge9 0.00024 0.00012 0.00023
Ge10 -0.00133 0.00024 -0.00270
Ge11 0.01511 -0.00041 -0.00421
Ge12 0.00005 -0.00005 0.00050
Ge13 0.00175 -0.00064 -0.05283
Ge14 -0.00063 0.00029 -0.00088
Ge15 -0.00074 0.00089 -0.00059
Ge16 -0.00016 0.00088 -0.00028
Ge17 -0.00026 0.00018 -0.00038
Ge18 -0.00228 0.00003 -0.00138
Ge19 -0.01369 -0.00029 0.00287
Ge20 -0.00081 -0.00019 -0.00037
Ge21 -0.00032 0.00011 -0.04716
Ge22 0.00018 0.00010 -0.00153
Ge23 -0.00028 -0.00071 -0.00010
Ge24 0.00050 0.00155 0.00052
Ba1 0.00010 -0.00037 0.00078
Ba2 -0.00140 0.00016 -0.00005
Ba3 0.00116 0.00063 -0.00202

Ti12 moved by 0.01492 -0.00153 -0.00001; energy -151190.134809
Ti1 0.01091 -0.00063 -0.00468
Ti2 0.00213 0.00087 0.00322
Ti3 0.00088 0.00000 0.00051
Ti4 0.00161 -0.00124 -0.00401
Ti5 0.00176 -0.00116 0.00026
Ti6 0.00237 0.00069 -0.00316
Ti7 0.00010 0.00093 0.00043
Ti8 0.00024 -0.00136 0.00473
Ti9 0.01125 -0.00030 0.00636
Ti10 0.01053 -0.00006 0.00192
Ti11 -0.00045 0.00084 0.00197
Ti12 -0.12974 0.01191 -0.00776
Ge1 0.00027 0.00011 -0.00011
Ge2 0.01190 0.00023 0.00327
Ge3 -0.00027 -0.00053 -0.00055
Ge4 -0.00077 -0.00001 -0.00039
Ge5 0.00020 -0.00047 0.00053
Ge6 0.00292 -0.00473 0.01060
Ge7 0.01534 -0.00066 -0.00438
Ge8 -0.00103 -0.00055 0.00016
Ge9 0.00000 0.00012 -0.00024
Ge10 0.00192 0.00027 -0.00057
Ge11 0.00021 -0.00042 -0.00097
Ge12 -0.00005 -0.00005 -0.00001
Ge13 -0.00026 -0.00065 -0.00017
Ge14 0.00043 0.00032 0.00008
Ge15 -0.00130 0.00083 0.00038
Ge16 -0.00026 0.00116 -0.00224
Ge17 -0.00255 0.00004 -0.00011
Ge18 0.00667 0.00005 -0.00050
Ge19 -0.00061 -0.00019 -0.00041
Ge20 -0.00212 -0.00016 -0.00023
Ge21 0.00082 0.00011 -0.00062
Ge22 0.00442 -0.00409 -0.01231
Ge23 0.01861 -0.00124 0.00804
Ge24 0.03430 -0.00042 0.00083
Ba1 0.00040 -0.00036 -0.00014
Ba2 -0.00074 0.00014 0.00013
Ba3 -0.00001 0.00064 0.00013

Ti12 moved by -0.01492 0.00153 0.00001; energy -151190.134940
Ti1 -0.01074 -0.00048 0.00436
Ti2 -0.00196 0.00017 -0.00340
Ti3 -0.00054 0.00016 -0.00013
Ti4 -0.00066 -0.00069 0.00405
Ti5 -0.00220 -0.00109 -0.00038
Ti6 -0.00247 0.00000 0.00344
Ti7 0.00002 0.00099 -0.00084
Ti8 -0.00066 -0.00038 -0.00416
Ti9 -0.01105 0.00011 -0.00757
Ti10 -0.01042 0.00022 -0.00162
Ti11 0.00037 0.00095 -0.00171
Ti12 0.13213 -0.01274 0.00799
Ge1 -0.00030 0.00016 -0.00003
Ge2 -0.01113 0.00027 -0.00265
Ge3 0.00031 -0.00052 0.00079
Ge4 0.00027 0.00004 0.00033
Ge5 0.00036 -0.00051 -0.00030
Ge6 -0.00297 0.00484 -0.01069
Ge7 -0.01642 0.00054 0.00539
Ge8 0.00110 -0.00117 0.00063
Ge9 0.00049 0.00019 0.00064
Ge10 -0.00190 0.00019 0.00056
Ge11 0.00027 -0.00039 0.00118
Ge12 0.00035 -0.00003 0.00038
Ge13 -0.00003 -0.00064 -0.00095
Ge14 -0.00025 0.00026 -0.00012
Ge15 0.00093 0.00099 -0.00032
Ge16 0.00032 0.00055 0.00106
Ge17 0.00250 0.00031 -0.00005
Ge18 -0.00689 -0.00002 -0.00004
Ge19 -0.00023 -0.00038 0.00104
Ge20 0.00108 -0.00021 0.00001
Ge21 -0.00035 0.00010 0.00036
Ge22 -0.00393 0.00414 0.01231
Ge23 -0.01987 -0.00012 -0.00889
Ge24 -0.03575 0.00378 -0.00057
Ba1 0.00013 -0.00038 0.00024
Ba2 0.00029 0.00016 0.00054
Ba3 -0.00018 0.00062 -0.00088

Ti12 moved by -0.00008 0.00000 0.01500; energy -151190.134841
Ti1 -0.00369 -0.00056 0.00372
Ti2 0.00005 0.00053 0.00262
Ti3 0.00173 0.00007 0.00045
Ti4 0.00458 -0.00100 -0.00052
Ti5 0.00063 -0.00112 0.00116
Ti6 0.00015 0.00035 0.00204
Ti7 -0.00007 0.00096 -0.00240
Ti8 -0.00464 -0.00085 -0.00047
Ti9 0.00498 -0.00011 0.00411
Ti10 -0.00010 0.00010 0.00012
Ti11 -0.00012 0.00089 -0.00012
Ti12 -0.00789 -0.00041 -0.13824
Ge1 -0.00014 0.00014 -0.00003
Ge2 0.00578 0.00022 0.00240
Ge3 -0.00072 -0.00051 -0.00082
Ge4 -0.00045 0.00002 -0.00020
Ge5 0.00026 -0.00049 0.00018
Ge6 0.00426 0.00015 0.04949
Ge7 -0.00993 -0.00008 0.00816
Ge8 -0.00143 -0.00084 0.00172
Ge9 -0.00037 0.00017 0.00027
Ge10 -0.00045 0.00023 0.00128
Ge11 -0.00007 -0.00043 -0.00009
Ge12 -0.00020 -0.00004 0.00036
Ge13 -0.00019 -0.00063 0.00004
Ge14 0.00025 0.00028 0.00282
Ge15 0.00005 0.00091 -0.00160
Ge16 0.00238 0.00086 0.00057
Ge17 -0.00021 0.00017 -0.00025
Ge18 -0.00240 0.00002 0.00032
Ge19 -0.00031 -0.00027 0.00066
Ge20 -0.00083 -0.00018 0.00001
Ge21 0.00032 0.00010 -0.00037
Ge22 -0.00361 0.00010 0.04425
Ge23 0.01258 -0.00068 0.00974
Ge24 0.00030 0.00154 0.00832
Ba1 0.00011 -0.00039 -0.00012
Ba2 -0.00023 0.00015 0.00026
Ba3 -0.00028 0.00064 0.00018

Ti12 moved by 0.00008 0.00000 -0.01500; energy -151190.134807
Ti1 0.00417 -0.00057 -0.00416
Ti2 0.00020 0.00052 -0.00282
Ti3 -0.00141 0.00008 -0.00014
Ti4 -0.00361 -0.00095 0.00100
Ti5 -0.00105 -0.00112 -0.00128
Ti6 -0.00022 0.00036 -0.00173
Ti7 0.00016 0.00095 0.00199
Ti8 0.00424 -0.00090 0.00063
Ti9 -0.00453 -0.00010 -0.00512
Ti10 -0.00018 0.00006 0.00010
Ti11 -0.00001 0.00090 0.00045
Ti12 0.00671 -0.00042 0.13826
Ge1 0.00008 0.00013 -0.00010
Ge2 -0.00530 0.00027 -0.00194
Ge3 0.00077 -0.00054 0.00105
Ge4 -0.00009 0.00001 0.00014
Ge5 0.00028 -0.00049 0.00005
Ge6 -0.00349 0.00012 -0.04779
Ge7 0.00919 -0.00005 -0.00746
Ge8 0.00145 -0.00087 -0.00081
Ge9 0.00089 0.00014 0.00011
Ge10 0.00040 0.00024 -0.00128
Ge11 0.00056 -0.00039 0.00029
Ge12 0.00052 -0.00004 0.00001
Ge13 -0.00011 -0.00066 -0.00114
Ge14 -0.00005 0.00030 -0.00286
Ge15 -0.00051 0.00092 0.00168
Ge16 -0.00238 0.00086 -0.00189
Ge17 0.00006 0.00017 0.00011
Ge18 0.00196 0.00001 -0.00082
Ge19 -0.00053 -0.00029 0.00000
Ge20 -0.00022 -0.00018 -0.00026
Ge21 0.00013 0.00011 0.00010
Ge22 0.00493 0.00012 -0.04577
Ge23 -0.01354 -0.00069 -0.01028
Ge24 0.00025 0.00157 -0.00800
Ba1 0.00042 -0.00034 0.00020
Ba2 -0.00021 0.00015 0.00040
Ba3 0.00009 0.00062 -0.00092

Ge1 moved by 0.01492 -0.00153 -0.00001; energy -151190.135004
Ti1 0.00211 -0.00440 -0.00422
Ti2 -0.00029 0.00053 -0.00007
Ti3 0.00015 0.00008 0.00008
Ti4 -0.00313 -0.00107 -0.00003
Ti5 0.00204 -0.00518 0.00532
Ti6 -0.00059 0.00034 -0.00003
Ti7 -0.00005 0.00097 -0.00012
Ti8 0.00018 -0.00093 0.00027
Ti9 0.00005 0.00016 -0.00019
Ti10 -0.00041 0.00008 0.00016
Ti11 -0.00031 0.00087 0.00037
Ti12 -0.00004 -0.00048 0.00000
Ge1 -0.11340 0.01979 0.00526
Ge2 0.00070 0.00026 0.00018
Ge3 -0.00022 -0.00054 0.00015
Ge4 0.07908 -0.01068 -0.00955
Ge5 0.00069 -0.00049 0.00018
Ge6 0.00074 0.00012 0.00008
Ge7 0.00764 -0.00014 -0.00548
Ge8 0.01317 -0.00121 0.00011
Ge9 -0.00102 -0.00010 0.00138
Ge10 0.00061 0.00026 -0.00001
Ge11 -0.00005 -0.00045 0.00007
Ge12 0.00000 -0.00011 0.00183
Ge13 -0.00005 -0.00065 -0.00056
Ge14 0.00065 0.00026 -0.00023
Ge15 0.00784 0.00085 0.00564
Ge16 0.00027 0.00103 0.00122
Ge17 -0.00130 -0.00011 -0.00090
Ge18 -0.00019 0.00001 -0.00017
Ge19 -0.00061 -0.00031 0.00020
Ge20 0.00002 -0.00020 -0.00270
Ge21 0.00028 0.00011 -0.00016
Ge22 0.00001 0.00014 0.00014
Ge23 -0.00029 -0.00080 0.00006
Ge24 0.00035 0.00171 -0.00164
Ba1 0.00514 -0.00050 0.00228
Ba2 0.00034 0.00012 0.00144
Ba3 -0.00010 0.00064 -0.00037

Ge1 moved by -0.01492 0.00153 0.00001; energy -151190.134968
Ti1 -0.00195 0.00313 0.00389
Ti2 0.00038 0.00052 -0.00026
Ti3 0.00014 0.00008 0.00017
Ti4 0.00401 -0.00089 0.00010
Ti5 -0.00273 0.00276 -0.00549
Ti6 0.00039 0.00036 0.00046
Ti7 0.00018 0.00094 -0.00028
Ti8 -0.00064 -0.00082 0.00032
Ti9 0.00040 -0.00036 -0.00089
Ti10 0.00046 0.00008 0.00007
Ti11 0.00017 0.00091 0.00000
Ti12 -0.00060 -0.00036 0.00022
Ge1 0.11646 -0.02027 -0.00579
Ge2 -0.00050 0.00023 -0.00005
Ge3 0.00024 -0.00052 0.00011
Ge4 -0.08225 0.01177 0.01000
Ge5 -0.00012 -0.00049 0.00007
Ge6 -0.00066 0.00015 -0.00019
Ge7 -0.00777 0.00001 0.00562
Ge8 -0.01279 -0.00052 0.00061
Ge9 0.00149 0.00041 -0.00097
Ge10 -0.00058 0.00021 -0.00001
Ge11 0.00049 -0.00037 0.00011
Ge12 0.00030 0.00003 -0.00146
Ge13 -0.00024 -0.00064 -0.00054
Ge14 -0.00045 0.00032 0.00020
Ge15 -0.00807 0.00098 -0.00544
Ge16 -0.00023 0.00068 -0.00231
Ge17 0.00117 0.00045 0.00078
Ge18 -0.00042 0.00002 -0.00010
Ge19 -0.00028 -0.00025 0.00043
Ge20 -0.00107 -0.00017 0.00244
Ge21 0.00021 0.00010 -0.00012
Ge22 0.00057 0.00008 -0.00004
Ge23 -0.00007 -0.00057 -0.00006
Ge24 0.00018 0.00139 0.00188
Ba1 -0.00490 -0.00023 -0.00237
Ba2 -0.00081 0.00018 -0.00076
Ba3 -0.00009 0.00062 -0.00037

Ge1 moved by -0.00008 0.00000 0.01500; energy -151190.135045
Ti1 -0.01166 -0.00054 0.04159
Ti2 0.00008 0.00054 -0.00045
Ti3 0.00018 0.00007 0.00026
Ti4 0.00065 -0.00099 -0.00025
Ti5 0.01604 -0.00112 0.04397
Ti6 -0.00044 0.00037 0.00041
Ti7 0.00025 0.00096 0.00017
Ti8 -0.00064 -0.00088 0.00031
Ti9 -0.00016 -0.00011 0.00038
Ti10 0.00028 0.00010 0.00011
Ti11 -0.00020 0.00089 0.00031
Ti12 -0.00038 -0.00045 0.00016
Ge1 0.00492 0.00012 -0.10426
Ge2 0.00017 0.00024 0.00022
Ge3 0.00011 -0.00052 -0.00007
Ge4 -0.01204 0.00001 -0.00880
Ge5 0.00041 -0.00050 0.00008
Ge6 0.00011 0.00014 0.00014
Ge7 -0.00817 -0.00007 0.00232
Ge8 -0.00078 -0.00085 -0.00288
Ge9 -0.00204 0.00016 0.00846
Ge10 -0.00010 0.00023 0.00008
Ge11 -0.00029 -0.00041 0.00009
Ge12 0.00010 -0.00004 -0.00079
Ge13 -0.00012 -0.00064 -0.00034
Ge14 0.00002 0.00030 0.00004
Ge15 0.00705 0.00090 0.00261
Ge16 0.00212 0.00086 0.00029
Ge17 0.00201 0.00016 0.00766
Ge18 -0.00027 0.00001 -0.00019
Ge19 0.00031 -0.00027 0.00035
Ge20 -0.00029 -0.00017 -0.00111
Ge21 0.00019 0.00010 -0.00007
Ge22 0.00049 0.00012 -0.00004
Ge23 0.00021 -0.00070 0.00032
Ge24 -0.00193 0.00158 0.00174
Ba1 0.00636 -0.00037 0.00617
Ba2 -0.00215 0.00015 0.00175
Ba3 -0.00035 0.00063 -0.00073

Ge1 moved by 0.00008 0.00000 -0.01500; energy -151190.135106
Ti1 0.01278 -0.00058 -0.04354
Ti2 0.00001 0.00051 0.00012
Ti3 0.00013 0.00009 -0.00001
Ti4 0.00023 -0.00095 0.00032
Ti5 -0.01565 -0.00113 -0.04251
Ti6 0.00025 0.00034 0.00002
Ti7 -0.00010 0.00095 -0.00057
Ti8 0.00015 -0.00087 0.00026
Ti9 0.00066 -0.00010 -0.00149
Ti10 -0.00021 0.00007 0.00012
Ti11 0.00008 0.00090 0.00005
Ti12 -0.00030 -0.00039 0.00009
Ge1 -0.00727 0.00015 0.10442
Ge2 0.00002 0.00025 -0.00009
Ge3 -0.00006 -0.00053 0.00034
Ge4 0.01253 0.00002 0.00846
Ge5 0.00016 -0.00048 0.00017
Ge6 -0.00005 0.00012 -0.00025
Ge7 0.00804 -0.00006 -0.00200
Ge8 0.00081 -0.00086 0.00360
Ge9 0.00248 0.00014 -0.00793
Ge10 0.00011 0.00024 -0.00009
Ge11 0.00078 -0.00040 0.00009
Ge12 0.00013 -0.00004 0.00123
Ge13 -0.00017 -0.00065 -0.00077
Ge14 0.00017 0.00029 -0.00007
Ge15 -0.00731 0.00092 -0.00262
Ge16 -0.00202 0.00085 -0.00136
Ge17 -0.00214 0.00018 -0.00790
Ge18 -0.00034 0.00002 -0.00008
Ge19 -0.00118 -0.00029 0.00027
Ge20 -0.00081 -0.00019 0.00082
Ge21 0.00029 0.00011 -0.00021
Ge22 0.00009 0.00011 0.00014
Ge23 -0.00055 -0.00067 -0.00030
Ge24 0.00252 0.00153 -0.00150
Ba1 -0.00600 -0.00037 -0.00622
Ba2 0.00162 0.00015 -0.00100
Ba3 0.00014 0.00063 -0.00001

Ge2 moved by 0.01492 -0.00153 -0.00001; energy -151190.134470
Ti1 -0.00282 -0.00059 -0.00036
Ti2 0.00454 -0.00495 0.00854
Ti3 0.09425 -0.00010 0.00229
Ti4 0.01022 -0.00097 -0.00491
Ti5 -0.00086 -0.00114 0.00037
Ti6 -0.00053 0.00042 -0.00006
Ti7 0.00297 0.00076 0.00145
Ti8 0.00193 -0.00080 0.00066
Ti9 -0.00054 -0.00012 -0.00116
Ti10 0.00547 -0.00547 -0.00989
Ti11 0.00253 0.00071 -0.00040
Ti12 0.01092 -0.00045 0.00550
Ge1 0.00057 0.00016 0.00000
Ge2 -0.18512 0.01701 -0.00145
Ge3 0.00125 -0.00052 0.00078
Ge4 -0.00026 0.00003 -0.00010
Ge5 -0.00033 -0.00042 -0.00048
Ge6 0.06053 -0.00532 0.00031
Ge7 0.00098 -0.00001 0.00041
Ge8 0.00195 -0.00079 -0.00089
Ge9 0.00025 0.00015 0.00025
Ge10 -0.00462 0.00006 0.00125
Ge11 -0.00029 -0.00045 -0.00015
Ge12 -0.00025 -0.00004 0.00038
Ge13 0.00069 -0.00051 -0.00033
Ge14 -0.00180 0.00033 0.00017
Ge15 0.00050 0.00087 -0.00049
Ge16 -0.00053 0.00087 -0.00050
Ge17 0.00047 0.00020 0.00013
Ge18 -0.00458 -0.00013 -0.00183
Ge19 0.00194 -0.00028 -0.00121
Ge20 -0.00060 -0.00017 -0.00030
Ge21 -0.00035 0.00017 0.00044
Ge22 -0.00161 0.00015 -0.00019
Ge23 0.00055 -0.00071 0.00041
Ge24 0.00205 0.00160 0.00124
Ba1 0.00013 -0.00036 0.00002
Ba2 0.00022 0.00016 0.00048
Ba3 0.00022 0.00064 -0.00039

Ge2 moved by -0.01492 0.00153 0.00001; energy -151190.134458
Ti1 0.00328 -0.00054 -0.00005
Ti2 -0.00470 0.00584 -0.00891
Ti3 -0.08889 0.00032 -0.00190
Ti4 -0.00990 -0.00100 0.00537
Ti5 0.00042 -0.00110 -0.00049
Ti6 0.00034 0.00028 0.00048
Ti7 -0.00284 0.00115 -0.00188
Ti8 -0.00244 -0.00095 -0.00010
Ti9 0.00093 -0.00008 0.00009
Ti10 -0.00566 0.00546 0.01012
Ti11 -0.00265 0.00107 0.00080
Ti12 -0.01211 -0.00041 -0.00564
Ge1 -0.00063 0.00011 -0.00016
Ge2 0.18357 -0.01698 0.00153
Ge3 -0.00118 -0.00053 -0.00050
Ge4 -0.00028 0.00000 0.00008
Ge5 0.00086 -0.00055 0.00074
Ge6 -0.06208 0.00631 -0.00043
Ge7 -0.00130 -0.00011 -0.00014
Ge8 -0.00186 -0.00092 0.00159
Ge9 0.00025 0.00016 0.00014
Ge10 0.00463 0.00041 -0.00133
Ge11 0.00075 -0.00037 0.00033
Ge12 0.00056 -0.00004 -0.00003
Ge13 -0.00100 -0.00078 -0.00077
Ge14 0.00201 0.00026 -0.00019
Ge15 -0.00085 0.00096 0.00055
Ge16 0.00062 0.00085 -0.00063
Ge17 -0.00060 0.00014 -0.00027
Ge18 0.00397 0.00016 0.00162
Ge19 -0.00276 -0.00029 0.00180
Ge20 -0.00043 -0.00019 0.00005
Ge21 0.00080 0.00005 -0.00073
Ge22 0.00222 0.00007 0.00029
Ge23 -0.00087 -0.00066 -0.00041
Ge24 -0.00150 0.00151 -0.00093
Ba1 0.00040 -0.00038 0.00008
Ba2 -0.00064 0.00014 0.00018
Ba3 -0.00041 0.00062 -0.00034

Ge2 moved by -0.00008 0.00000 0.01500; energy -151190.134978
Ti1 0.00008 -0.00056 0.00009
Ti2 0.01481 0.00052 0.05092
Ti3 0.00157 0.00007 -0.00213
Ti4 -0.00217 -0.00098 0.00217
Ti5 -0.00005 -0.00113 -0.00049
Ti6 -0.00018 0.00035 -0.00037
Ti7 0.00146 0.00095 0.00279
Ti8 0.00002 -0.00088 0.00117
Ti9 0.00014 -0.00010 -0.00085
Ti10 -0.01552 0.00010 0.04946
Ti11 -0.00171 0.00089 0.00314
Ti12 0.00240 -0.00042 0.00217
Ge1 0.00007 0.00014 0.00007
Ge2 -0.00078 0.00025 -0.12212
Ge3 -0.00022 -0.00052 -0.00026
Ge4 -0.00025 0.00001 0.00003
Ge5 0.00158 -0.00048 0.00022
Ge6 0.00040 0.00013 -0.00803
Ge7 -0.00010 -0.00007 0.00036
Ge8 -0.00177 -0.00084 0.00051
Ge9 0.00015 0.00015 0.00008
Ge10 -0.00074 0.00023 0.01232
Ge11 0.00002 -0.00041 -0.00004
Ge12 0.00015 -0.00004 -0.00001
Ge13 -0.00007 -0.00065 -0.00170
Ge14 0.00075 0.00030 -0.00141
Ge15 -0.00077 0.00090 0.00056
Ge16 0.00002 0.00087 -0.00013
Ge17 -0.00020 0.00016 -0.00001
Ge18 0.00060 0.00001 0.01189
Ge19 -0.00031 -0.00028 -0.00001
Ge20 -0.00054 -0.00018 0.00007
Ge21 -0.00085 0.00011 0.00008
Ge22 -0.00075 0.00011 -0.00126
Ge23 0.00044 -0.00069 0.00055
Ge24 0.00230 0.00155 0.00024
Ba1 0.00021 -0.00037 -0.00005
Ba2 -0.00012 0.00015 0.00041
Ba3 -0.00005 0.00063 -0.00043

Ge2 moved by 0.00008 0.00000 -0.01500; energy -151190.134907
Ti1 0.00038 -0.00056 -0.00048
Ti2 -0.01400 0.00053 -0.04942
Ti3 -0.00196 0.00008 0.00234
Ti4 0.00273 -0.00097 -0.00191
Ti5 -0.00036 -0.00112 0.00036
Ti6 0.00000 0.00035 0.00081
Ti7 -0.00127 0.00096 -0.00315
Ti8 -0.00047 -0.00087 -0.00062
Ti9 0.00028 -0.00011 -0.00023
Ti10 0.01632 0.00007 -0.05103
Ti11 0.00165 0.00090 -0.00283
Ti12 -0.00343 -0.00043 -0.00214
Ge1 -0.00015 0.00013 -0.00024
Ge2 0.00042 0.00025 0.12230
Ge3 0.00023 -0.00053 0.00052
Ge4 -0.00030 0.00002 -0.00006
Ge5 -0.00096 -0.00049 0.00002
Ge6 0.00011 0.00013 0.00792
Ge7 -0.00015 -0.00006 -0.00010
Ge8 0.00186 -0.00087 0.00020
Ge9 0.00035 0.00016 0.00032
Ge10 0.00066 0.00023 -0.01217
Ge11 0.00044 -0.00041 0.00022
Ge12 0.00017 -0.00004 0.00037
Ge13 -0.00020 -0.00065 0.00059
Ge14 -0.00056 0.00029 0.00138
Ge15 0.00042 0.00092 -0.00052
Ge16 0.00005 0.00084 -0.00100
Ge17 0.00006 0.00018 -0.00012
Ge18 -0.00131 0.00002 -0.01233
Ge19 -0.00059 -0.00028 0.00064
Ge20 -0.00050 -0.00018 -0.00032
Ge21 0.00139 0.00011 -0.00034
Ge22 0.00133 0.00011 0.00138
Ge23 -0.00076 -0.00068 -0.00052
Ge24 -0.00173 0.00155 0.00006
Ba1 0.00034 -0.00037 0.00015
Ba2 -0.00030 0.00015 0.00025
Ba3 -0.00015 0.00063 -0.00031

Ge3 moved by 0.01492 -0.00153 -0.00001; energy -151190.134966
Ti1 0.00012 -0.00060 -0.00043
Ti2 -0.00186 0.00080 0.00036
Ti3 0.02722 -0.00073 0.01722
Ti4 -0.00043 -0.00090 -0.00024
Ti5 0.00002 -0.00112 0.00041
Ti6 0.00163 0.00036 0.00012
Ti7 0.01028 0.00083 -0.01380
Ti8 -0.00044 -0.00085 0.00035
Ti9 0.00089 -0.00014 -0.00048
Ti10 0.00040 0.00008 0.00163
Ti11 -0.00088 0.00089 -0.00191
Ti12 -0.00061 -0.00044 -0.00061
Ge1 -0.00026 0.00012 0.00000
Ge2 0.00129 0.00026 -0.00015
Ge3 -0.12006 0.00659 -0.00795
Ge4 0.00277 0.00001 0.00001
Ge5 0.05428 -0.00584 -0.01124
Ge6 0.00102 0.00014 -0.00012
Ge7 0.00017 -0.00005 0.00019
Ge8 0.00013 -0.00090 0.00050
Ge9 0.00011 0.00014 0.00017
Ge10 -0.00045 0.00027 0.00014
Ge11 0.00171 -0.00035 0.00161
Ge12 0.00116 -0.00006 0.00092
Ge13 -0.00003 -0.00076 -0.00108
Ge14 0.00042 0.00023 0.00031
Ge15 -0.00004 0.00092 0.00010
Ge16 -0.00003 0.00085 -0.00060
Ge17 0.00023 0.00018 -0.00015
Ge18 -0.00085 0.00002 0.00035
Ge19 0.00642 -0.00031 0.00889
Ge20 0.00001 -0.00021 -0.00125
Ge21 0.00002 -0.00005 0.00398
Ge22 -0.00022 0.00013 -0.00012
Ge23 -0.00026 -0.00066 0.00012
Ge24 0.00023 0.00154 0.00014
Ba1 0.00819 -0.00067 -0.00429
Ba2 0.00732 -0.00033 0.00847
Ba3 0.00044 0.00060 -0.00159

Ge3 moved by -0.01492 0.00153 0.00001; energy -151190.134919
Ti1 0.00034 -0.00052 0.00002
Ti2 0.00163 0.00025 -0.00068
Ti3 -0.02812 0.00088 -0.01747
Ti4 0.00137 -0.00105 0.00031
Ti5 -0.00043 -0.00113 -0.00052
Ti6 -0.00182 0.00035 0.00037
Ti7 -0.01012 0.00107 0.01331
Ti8 -0.00002 -0.00090 0.00021
Ti9 -0.00046 -0.00007 -0.00060
Ti10 -0.00031 0.00009 -0.00144
Ti11 0.00076 0.00089 0.00225
Ti12 -0.00003 -0.00040 0.00088
Ge1 0.00019 0.00015 -0.00017
Ge2 -0.00115 0.00023 0.00028
Ge3 0.12360 -0.00822 0.00779
Ge4 -0.00328 0.00002 -0.00004
Ge5 -0.05620 0.00551 0.01218
Ge6 -0.00098 0.00013 0.00001
Ge7 -0.00043 -0.00008 0.00007
Ge8 -0.00004 -0.00081 0.00022
Ge9 0.00039 0.00017 0.00022
Ge10 0.00042 0.00020 -0.00016
Ge11 -0.00134 -0.00046 -0.00132
Ge12 -0.00083 -0.00002 -0.00055
Ge13 -0.00018 -0.00054 0.00002
Ge14 -0.00025 0.00035 -0.00036
Ge15 -0.00032 0.00090 -0.00003
Ge16 0.00008 0.00086 -0.00053
Ge17 -0.00036 0.00017 0.00001
Ge18 0.00022 0.00001 -0.00062
Ge19 -0.00718 -0.00027 -0.00803
Ge20 -0.00103 -0.00016 0.00097
Ge21 0.00057 0.00027 -0.00428
Ge22 0.00082 0.00009 0.00023
Ge23 -0.00006 -0.00071 -0.00013
Ge24 0.00032 0.00156 0.00015
Ba1 -0.00740 -0.00009 0.00417
Ba2 -0.00771 0.00060 -0.00761
Ba3 -0.00062 0.00067 0.00085

Ge3 moved by -0.00008 0.00000 0.01500; energy -151190.135466
Ti1 0.00013 -0.00056 -0.00005
Ti2 0.00212 0.00052 0.00189
Ti3 0.01719 0.00008 0.00451
Ti4 0.00079 -0.00097 0.00083
Ti5 -0.00027 -0.00110 -0.00003
Ti6 -0.00161 0.00034 0.00140
Ti7 -0.00306 0.00096 0.00050
Ti8 0.00021 -0.00089 -0.00024
Ti9 0.00012 -0.00007 -0.00029
Ti10 0.00106 0.00009 0.00122
Ti11 0.00012 0.00090 -0.00215
Ti12 -0.00098 -0.00043 -0.00080
Ge1 -0.00001 0.00013 -0.00029
Ge2 0.00074 0.00025 -0.00033
Ge3 -0.00722 -0.00054 -0.04821
Ge4 0.00012 0.00001 -0.00060
Ge5 -0.00978 -0.00049 0.00274
Ge6 0.00030 0.00013 -0.00010
Ge7 -0.00012 -0.00006 0.00004
Ge8 0.00010 -0.00086 0.00043
Ge9 0.00008 0.00013 0.00052
Ge10 -0.00014 0.00024 0.00058
Ge11 0.00162 -0.00039 0.00237
Ge12 0.00115 -0.00004 0.00083
Ge13 0.00021 -0.00065 -0.00180
Ge14 -0.00017 0.00029 -0.00046
Ge15 -0.00032 0.00090 -0.00013
Ge16 -0.00012 0.00088 -0.00051
Ge17 -0.00007 0.00017 0.00012
Ge18 -0.00028 0.00001 -0.00018
Ge19 -0.00974 -0.00029 0.02556
Ge20 0.00002 -0.00019 0.00017
Ge21 0.00676 0.00010 0.00300
Ge22 0.00062 0.00011 0.00018
Ge23 0.00015 -0.00071 0.00028
Ge24 0.00023 0.00155 0.00019
Ba1 -0.00635 -0.00035 0.00154
Ba2 0.00665 0.00015 0.00915
Ba3 -0.00021 0.00064 -0.00189

Ge3 moved by 0.00008 0.00000 -0.01500; energy -151190.135508
Ti1 0.00033 -0.00056 -0.00035
Ti2 -0.00203 0.00053 -0.00220
Ti3 -0.01714 0.00008 -0.00441
Ti4 0.00010 -0.00098 -0.00076
Ti5 -0.00014 -0.00114 -0.00010
Ti6 0.00147 0.00037 -0.00096
Ti7 0.00311 0.00095 -0.00096
Ti8 -0.00068 -0.00086 0.00079
Ti9 0.00030 -0.00013 -0.00080
Ti10 -0.00101 0.00007 -0.00098
Ti11 -0.00014 0.00089 0.00267
Ti12 0.00037 -0.00042 0.00107
Ge1 -0.00005 0.00014 0.00013
Ge2 -0.00053 0.00024 0.00044
Ge3 0.00741 -0.00051 0.05116
Ge4 -0.00068 0.00002 0.00057
Ge5 0.01060 -0.00048 -0.00279
Ge6 -0.00024 0.00013 0.00000
Ge7 -0.00014 -0.00007 0.00023
Ge8 -0.00001 -0.00085 0.00030
Ge9 0.00041 0.00017 -0.00013
Ge10 0.00011 0.00023 -0.00063
Ge11 -0.00113 -0.00042 -0.00214
Ge12 -0.00084 -0.00004 -0.00047
Ge13 -0.00053 -0.00064 0.00073
Ge14 0.00033 0.00030 0.00045
Ge15 -0.00004 0.00092 0.00019
Ge16 0.00017 0.00084 -0.00061
Ge17 -0.00006 0.00018 -0.00026
Ge18 -0.00034 0.00001 -0.00009
Ge19 0.00870 -0.00028 -0.02733
Ge20 -0.00105 -0.00018 -0.00041
Ge21 -0.00647 0.00012 -0.00347
Ge22 -0.00006 0.00011 -0.00008
Ge23 -0.00049 -0.00066 -0.00028
Ge24 0.00032 0.00155 0.00009
Ba1 0.00686 -0.00039 -0.00139
Ba2 -0.00676 0.00015 -0.00835
Ba3 0.00001 0.00062 0.00111

Ge4 moved by 0.01492 -0.00153 -0.00001; energy -151190.134647
Ti1 0.01509 -0.00069 -0.00951
Ti2 0.00004 0.00053 -0.00018
Ti3 0.00128 0.00007 0.00037
Ti4 -0.00277 -0.00096 0.00014
Ti5 0.02458 -0.00161 0.01681
Ti6 0.00036 0.00033 0.00008
Ti7 0.00019 0.00094 -0.00049
Ti8 -0.00104 -0.00093 0.00037
Ti9 0.00047 -0.00021 -0.00066
Ti10 0.00032 0.00008 0.00013
Ti11 0.00112 0.00089 -0.00011
Ti12 -0.00084 -0.00047 -0.00007
Ge1 0.08190 -0.01164 -0.01213
Ge2 0.00010 0.00026 0.00009
Ge3 0.00304 -0.00053 0.00054
Ge4 -0.16111 0.01613 -0.00486
Ge5 0.00052 -0.00050 0.00031
Ge6 0.00027 0.00012 -0.00035
Ge7 0.00177 -0.00004 -0.00159
Ge8 0.00276 -0.00105 0.00001
Ge9 0.00044 0.00005 0.00018
Ge10 0.00010 0.00024 -0.00005
Ge11 0.00354 -0.00044 -0.00044
Ge12 -0.00053 0.00002 0.00103
Ge13 -0.00027 -0.00067 -0.00099
Ge14 0.00023 0.00029 0.00030
Ge15 0.00208 0.00092 0.00114
Ge16 0.00085 0.00089 -0.00051
Ge17 0.00119 0.00015 0.00008
Ge18 -0.00038 0.00002 -0.00011
Ge19 0.00135 -0.00032 0.00040
Ge20 -0.00428 -0.00013 0.00028
Ge21 0.00016 0.00010 0.00027
Ge22 0.00044 0.00013 0.00009
Ge23 -0.00045 -0.00071 -0.00026
Ge24 0.00017 0.00154 0.00126
Ba1 0.01584 -0.00221 0.02234
Ba2 0.01301 -0.00124 -0.01315
Ba3 -0.00155 0.00063 -0.00078

Ge4 moved by -0.01492 0.00153 0.00001; energy -151190.134671
Ti1 -0.01419 -0.00041 0.00881
Ti2 0.00005 0.00052 -0.00015
Ti3 -0.00099 0.00009 -0.00012
Ti4 0.00363 -0.00100 -0.00006
Ti5 -0.02397 -0.00062 -0.01619
Ti6 -0.00055 0.00037 0.00036
Ti7 -0.00004 0.00097 0.00009
Ti8 0.00058 -0.00082 0.00021
Ti9 0.00001 0.00000 -0.00043
Ti10 -0.00026 0.00009 0.00010
Ti11 -0.00127 0.00089 0.00048
Ti12 0.00021 -0.00038 0.00030
Ge1 -0.07941 0.01083 0.01149
Ge2 0.00009 0.00023 0.00004
Ge3 -0.00302 -0.00052 -0.00029
Ge4 0.15712 -0.01523 0.00475
Ge5 0.00004 -0.00048 -0.00006
Ge6 -0.00022 0.00015 0.00024
Ge7 -0.00200 -0.00010 0.00188
Ge8 -0.00256 -0.00066 0.00070
Ge9 -0.00001 0.00026 0.00026
Ge10 -0.00009 0.00023 0.00003
Ge11 -0.00309 -0.00038 0.00061
Ge12 0.00080 -0.00010 -0.00067
Ge13 -0.00002 -0.00062 -0.00011
Ge14 -0.00005 0.00029 -0.00034
Ge15 -0.00240 0.00090 -0.00111
Ge16 -0.00077 0.00083 -0.00060
Ge17 -0.00135 0.00018 -0.00021
Ge18 -0.00024 0.00000 -0.00016
Ge19 -0.00222 -0.00024 0.00023
Ge20 0.00323 -0.00024 -0.00053
Ge21 0.00031 0.00011 -0.00055
Ge22 0.00014 0.00009 0.00002
Ge23 0.00008 -0.00066 0.00026
Ge24 0.00040 0.00156 -0.00098
Ba1 -0.01545 0.00157 -0.02278
Ba2 -0.01385 0.00163 0.01441
Ba3 0.00136 0.00064 0.00004

Ge4 moved by -0.00008 0.00000 0.01500; energy -151190.135533
Ti1 0.00043 -0.00058 0.00300
Ti2 -0.00005 0.00051 -0.00011
Ti3 0.00060 0.00008 -0.00002
Ti4 0.00059 -0.00096 0.00061
Ti5 0.00955 -0.00112 0.01178
Ti6 0.00019 0.00034 0.00007
Ti7 0.00026 0.00095 -0.00011
Ti8 0.00006 -0.00089 -0.00024
Ti9 -0.00052 -0.00010 -0.00209
Ti10 -0.00042 0.00007 0.00007
Ti11 -0.00004 0.00089 0.00063
Ti12 -0.00067 -0.00038 -0.00002
Ge1 -0.01069 0.00015 -0.00851
Ge2 0.00000 0.00026 0.00011
Ge3 0.00003 -0.00053 -0.00046
Ge4 -0.00392 0.00001 -0.04912
Ge5 0.00032 -0.00048 -0.00008
Ge6 0.00020 0.00012 -0.00012
Ge7 -0.00083 -0.00006 -0.00020
Ge8 0.00015 -0.00087 0.00067
Ge9 0.00179 0.00015 0.00348
Ge10 0.00008 0.00024 -0.00007
Ge11 -0.00054 -0.00040 0.00025
Ge12 0.00072 -0.00004 0.00028
Ge13 -0.00028 -0.00065 -0.00034
Ge14 0.00004 0.00029 0.00005
Ge15 0.00107 0.00092 -0.00126
Ge16 0.00029 0.00087 0.00077
Ge17 0.00030 0.00017 0.00159
Ge18 -0.00040 0.00002 -0.00028
Ge19 0.00065 -0.00030 0.00092
Ge20 -0.00122 -0.00019 0.00510
Ge21 0.00008 0.00012 -0.00046
Ge22 0.00016 0.00010 0.00029
Ge23 -0.00029 -0.00067 0.00009
Ge24 0.00070 0.00153 0.00071
Ba1 0.01709 -0.00037 0.02459
Ba2 -0.01509 0.00016 0.00963
Ba3 -0.00031 0.00062 -0.00119

Ge4 moved by 0.00008 0.00000 -0.01500; energy -151190.135451
Ti1 0.00032 -0.00054 -0.00373
Ti2 0.00018 0.00054 -0.00022
Ti3 -0.00030 0.00007 0.00026
Ti4 0.00034 -0.00099 -0.00053
Ti5 -0.00929 -0.00112 -0.01171
Ti6 -0.00035 0.00036 0.00037
Ti7 -0.00015 0.00096 -0.00026
Ti8 -0.00051 -0.00086 0.00079
Ti9 0.00093 -0.00011 0.00101
Ti10 0.00050 0.00010 0.00017
Ti11 -0.00009 0.00090 -0.00027
Ti12 0.00003 -0.00047 0.00032
Ge1 0.00978 0.00012 0.00872
Ge2 0.00018 0.00024 0.00002
Ge3 0.00001 -0.00052 0.00072
Ge4 0.00415 0.00001 0.04924
Ge5 0.00027 -0.00050 0.00034
Ge6 -0.00015 0.00015 -0.00001
Ge7 0.00061 -0.00008 0.00050
Ge8 -0.00005 -0.00084 0.00007
Ge9 -0.00129 0.00015 -0.00302
Ge10 -0.00008 0.00023 0.00005
Ge11 0.00100 -0.00042 -0.00009
Ge12 -0.00047 -0.00005 0.00002
Ge13 0.00000 -0.00064 -0.00076
Ge14 0.00014 0.00029 -0.00007
Ge15 -0.00140 0.00091 0.00130
Ge16 -0.00020 0.00085 -0.00188
Ge17 -0.00043 0.00017 -0.00179
Ge18 -0.00022 0.00001 0.00001
Ge19 -0.00152 -0.00027 -0.00029
Ge20 0.00017 -0.00018 -0.00529
Ge21 0.00040 0.00009 0.00018
Ge22 0.00041 0.00012 -0.00019
Ge23 -0.00005 -0.00069 -0.00009
Ge24 -0.00014 0.00158 -0.00045
Ba1 -0.01714 -0.00037 -0.02491
Ba2 0.01432 0.00014 -0.00898
Ba3 0.00014 0.00064 0.00045

Ge5 moved by 0.01492 -0.00153 -0.00001; energy -151190.134992
Ti1 -0.00016 -0.00052 -0.00034
Ti2 0.05483 -0.00014 0.00030
Ti3 0.00695 -0.00493 0.00747
Ti4 0.00149 -0.00100 0.00021
Ti5 -0.00044 -0.00110 -0.00006
Ti6 0.00071 0.00027 -0.00197
Ti7 0.00528 -0.00416 -0.00472
Ti8 -0.00024 -0.00088 0.00011
Ti9 -0.00005 -0.00011 -0.00065
Ti10 0.00076 -0.00012 0.00194
Ti11 0.00152 0.00087 0.00077
Ti12 -0.00040 -0.00038 0.00012
Ge1 0.00037 0.00013 0.00005
Ge2 -0.00048 0.00030 0.00130
Ge3 0.05632 -0.00656 -0.01008
Ge4 -0.00002 0.00001 0.00001
Ge5 -0.12173 0.01737 0.01136
Ge6 0.00047 0.00011 0.00005
Ge7 -0.00018 -0.00008 0.00007
Ge8 -0.00013 -0.00083 0.00031
Ge9 0.00037 0.00015 0.00018
Ge10 -0.00041 0.00028 -0.00145
Ge11 -0.00100 -0.00055 0.00092
Ge12 0.00003 -0.00004 0.00011
Ge13 -0.00148 -0.00090 -0.00124
Ge14 0.00083 0.00030 -0.00056
Ge15 -0.00010 0.00090 0.00007
Ge16 0.00023 0.00086 -0.00053
Ge17 -0.00002 0.00015 -0.00001
Ge18 -0.00012 0.00009 -0.00020
Ge19 -0.00112 -0.00051 -0.00705
Ge20 -0.00038 -0.00018 0.00017
Ge21 -0.00099 -0.00023 0.00276
Ge22 0.00037 0.00011 0.00033
Ge23 -0.00009 -0.00070 0.00001
Ge24 0.00051 0.00155 0.00021
Ba1 -0.00063 -0.00022 0.00088
Ba2 -0.00037 0.00009 -0.00039
Ba3 -0.00046 0.00056 -0.00047

Ge5 moved by -0.01492 0.00153 0.00001; energy -151190.134870
Ti1 0.00062 -0.00060 -0.00006
Ti2 -0.05799 0.00116 -0.00067
Ti3 -0.00650 0.00528 -0.00733
Ti4 -0.00060 -0.00094 -0.00011
Ti5 0.00002 -0.00114 -0.00006
Ti6 -0.00087 0.00044 0.00246
Ti7 -0.00490 0.00625 0.00413
Ti8 -0.00021 -0.00087 0.00044
Ti9 0.00047 -0.00010 -0.00043
Ti10 -0.00067 0.00029 -0.00171
Ti11 -0.00168 0.00091 -0.00041
Ti12 -0.00024 -0.00046 0.00015
Ge1 -0.00045 0.00014 -0.00021
Ge2 0.00070 0.00019 -0.00122
Ge3 -0.05416 0.00479 0.00965
Ge4 -0.00050 0.00002 -0.00003
Ge5 0.12301 -0.01795 -0.01013
Ge6 -0.00043 0.00016 -0.00019
Ge7 -0.00007 -0.00006 0.00020
Ge8 0.00022 -0.00088 0.00041
Ge9 0.00014 0.00016 0.00022
Ge10 0.00044 0.00019 0.00147
Ge11 0.00146 -0.00028 -0.00072
Ge12 0.00029 -0.00004 0.00026
Ge13 0.00119 -0.00040 0.00008
Ge14 -0.00069 0.00028 0.00057
Ge15 -0.00026 0.00092 -0.00001
Ge16 -0.00018 0.00086 -0.00060
Ge17 -0.00012 0.00019 -0.00013
Ge18 -0.00050 -0.00006 -0.00008
Ge19 0.00027 -0.00007 0.00766
Ge20 -0.00064 -0.00019 -0.00043
Ge21 0.00147 0.00044 -0.00301
Ge22 0.00022 0.00011 -0.00022
Ge23 -0.00024 -0.00067 -0.00001
Ge24 0.00004 0.00155 0.00007
Ba1 0.00111 -0.00052 -0.00075
Ba2 -0.00002 0.00020 0.00104
Ba3 0.00028 0.00070 -0.00027

Ge5 moved by -0.00008 0.00000 0.01500; energy -151190.134953
Ti1 0.00006 -0.00056 -0.00023
Ti2 0.00010 0.00053 -0.00509
Ti3 0.01508 0.00008 0.04892
Ti4 0.00091 -0.00098 -0.00042
Ti5 -0.00011 -0.00113 -0.00009
Ti6 -0.00216 0.00036 0.00412
Ti7 -0.01216 0.00095 0.04670
Ti8 -0.00039 -0.00088 0.00105
Ti9 0.00030 -0.00011 -0.00027
Ti10 0.00393 0.00008 0.00474
Ti11 -0.00050 0.00089 -0.00107
Ti12 0.00010 -0.00042 0.00019
Ge1 0.00001 0.00013 -0.00013
Ge2 -0.00055 0.00025 0.00017
Ge3 -0.01211 -0.00052 0.00307
Ge4 -0.00009 0.00002 -0.00022
Ge5 0.01230 -0.00050 -0.12084
Ge6 -0.00024 0.00013 -0.00001
Ge7 -0.00008 -0.00007 0.00010
Ge8 -0.00019 -0.00085 0.00039
Ge9 0.00033 0.00016 0.00017
Ge10 -0.00127 0.00023 0.00035
Ge11 0.00150 -0.00041 0.00318
Ge12 0.00020 -0.00004 0.00028
Ge13 0.00231 -0.00064 0.00773
Ge14 0.00003 0.00030 0.00008
Ge15 -0.00014 0.00090 0.00031
Ge16 -0.00017 0.00086 -0.00065
Ge17 -0.00013 0.00017 -0.00015
Ge18 -0.00015 0.00001 -0.00172
Ge19 -0.00451 -0.00029 0.00471
Ge20 -0.00068 -0.00018 0.00007
Ge21 -0.00300 0.00010 0.00491
Ge22 -0.00004 0.00011 -0.00017
Ge23 -0.00003 -0.00068 -0.00022
Ge24 0.00036 0.00155 0.00010
Ba1 0.00066 -0.00037 0.00118
Ba2 0.00058 0.00015 0.00039
Ba3 -0.00002 0.00064 -0.00165

Ge5 moved by 0.00008 0.00000 -0.01500; energy -151190.134954
Ti1 0.00040 -0.00057 -0.00017
Ti2 0.00034 0.00052 0.00490
Ti3 -0.01548 0.00008 -0.05017
Ti4 0.00001 -0.00097 0.00050
Ti5 -0.00029 -0.00112 -0.00004
Ti6 0.00191 0.00034 -0.00362
Ti7 0.01160 0.00096 -0.04558
Ti8 -0.00007 -0.00087 -0.00049
Ti9 0.00012 -0.00010 -0.00082
Ti10 -0.00387 0.00008 -0.00451
Ti11 0.00037 0.00089 0.00142
Ti12 -0.00074 -0.00042 0.00006
Ge1 -0.00009 0.00014 -0.00003
Ge2 0.00067 0.00024 -0.00001
Ge3 0.01198 -0.00054 -0.00244
Ge4 -0.00046 0.00001 0.00019
Ge5 -0.01045 -0.00048 0.12068
Ge6 0.00029 0.00014 -0.00011
Ge7 -0.00018 -0.00007 0.00016
Ge8 0.00027 -0.00087 0.00034
Ge9 0.00017 0.00015 0.00022
Ge10 0.00120 0.00024 -0.00041
Ge11 -0.00105 -0.00041 -0.00300
Ge12 0.00010 -0.00004 0.00008
Ge13 -0.00252 -0.00065 -0.00866
Ge14 0.00015 0.00029 -0.00012
Ge15 -0.00022 0.00092 -0.00024
Ge16 0.00023 0.00085 -0.00048
Ge17 -0.00002 0.00018 0.00002
Ge18 -0.00046 0.00001 0.00144
Ge19 0.00367 -0.00028 -0.00427
Ge20 -0.00036 -0.00019 -0.00031
Ge21 0.00350 0.00011 -0.00533
Ge22 0.00064 0.00011 0.00028
Ge23 -0.00030 -0.00069 0.00022
Ge24 0.00020 0.00156 0.00018
Ba1 -0.00012 -0.00037 -0.00108
Ba2 -0.00095 0.00015 0.00027
Ba3 -0.00019 0.00063 0.00091

Ge6 moved by 0.01492 -0.00153 -0.00001; energy -151190.135034
Ti1 -0.00226 -0.00059 -0.00022
Ti2 0.00851 -0.00001 0.00443
Ti3 -0.00227 0.00005 0.00041
Ti4 0.00439 -0.00560 -0.00431
Ti5 -0.00063 -0.00116 0.00019
Ti6 0.00022 0.00023 0.00012
Ti7 0.00159 0.00100 0.00018
Ti8 -0.00017 -0.00087 0.00006
Ti9 -0.00003 -0.00015 -0.00105
Ti10 0.00871 -0.00045 -0.00515
Ti11 0.00138 0.00096 -0.00042
Ti12 0.00275 -0.00512 0.00405
Ge1 0.00065 0.00011 0.00000
Ge2 0.06227 -0.00589 0.00053
Ge3 0.00102 -0.00053 0.00040
Ge4 -0.00003 0.00001 0.00016
Ge5 0.00074 -0.00051 -0.00014
Ge6 -0.10732 0.01740 0.00065
Ge7 0.01422 -0.00071 0.00016
Ge8 0.00720 -0.00081 -0.00532
Ge9 0.00020 0.00016 0.00038
Ge10 -0.00208 0.00029 -0.00039
Ge11 -0.00030 -0.00036 0.00021
Ge12 0.00017 -0.00003 0.00002
Ge13 -0.00009 -0.00068 -0.00072
Ge14 -0.00300 0.00018 -0.00108
Ge15 -0.00036 0.00104 -0.00187
Ge16 0.00085 0.00076 -0.00040
Ge17 0.00075 0.00015 -0.00028
Ge18 -0.00220 0.00007 0.00049
Ge19 0.00049 -0.00028 0.00000
Ge20 -0.00021 -0.00019 -0.00044
Ge21 0.00084 0.00007 0.00042
Ge22 -0.00269 -0.00002 0.00089
Ge23 -0.00063 -0.00057 0.00194
Ge24 0.00737 0.00162 0.00602
Ba1 0.00026 -0.00037 0.00011
Ba2 -0.00014 0.00014 0.00022
Ba3 -0.00016 0.00063 -0.00023

Ge6 moved by -0.01492 0.00153 0.00001; energy -151190.135080
Ti1 0.00269 -0.00052 -0.00019
Ti2 -0.00781 0.00104 -0.00438
Ti3 0.00275 0.00010 -0.00016
Ti4 -0.00329 0.00383 0.00429
Ti5 0.00022 -0.00109 -0.00030
Ti6 -0.00039 0.00047 0.00031
Ti7 -0.00148 0.00091 -0.00060
Ti8 -0.00034 -0.00089 0.00049
Ti9 0.00046 -0.00006 -0.00001
Ti10 -0.00803 0.00060 0.00499
Ti11 -0.00153 0.00083 0.00079
Ti12 -0.00313 0.00445 -0.00364
Ge1 -0.00074 0.00016 -0.00016
Ge2 -0.06035 0.00574 -0.00040
Ge3 -0.00098 -0.00053 -0.00014
Ge4 -0.00052 0.00002 -0.00019
Ge5 -0.00015 -0.00047 0.00039
Ge6 0.10434 -0.01680 -0.00083
Ge7 -0.01478 0.00060 0.00011
Ge8 -0.00724 -0.00091 0.00621
Ge9 0.00030 0.00014 0.00002
Ge10 0.00207 0.00018 0.00043
Ge11 0.00077 -0.00045 -0.00002
Ge12 0.00015 -0.00005 0.00034
Ge13 -0.00020 -0.00062 -0.00039
Ge14 0.00323 0.00041 0.00099
Ge15 0.00004 0.00078 0.00194
Ge16 -0.00078 0.00096 -0.00072
Ge17 -0.00090 0.00019 0.00015
Ge18 0.00158 -0.00004 -0.00081
Ge19 -0.00138 -0.00029 0.00064
Ge20 -0.00084 -0.00017 0.00020
Ge21 -0.00034 0.00014 -0.00069
Ge22 0.00330 0.00024 -0.00073
Ge23 0.00033 -0.00079 -0.00196
Ge24 -0.00694 0.00147 -0.00589
Ba1 0.00027 -0.00037 -0.00002
Ba2 -0.00030 0.00016 0.00044
Ba3 -0.00003 0.00063 -0.00051

Ge6 moved by -0.00008 0.00000 0.01500; energy -151190.134871
Ti1 0.00024 -0.00056 0.00041
Ti2 0.00845 0.00051 0.00826
Ti3 -0.00007 0.00008 0.00243
Ti4 -0.01199 -0.00096 0.04885
Ti5 0.00070 -0.00113 -0.00018
Ti6 -0.00012 0.00035 0.00348
Ti7 0.00218 0.00097 0.00055
Ti8 -0.00025 -0.00088 0.00277
Ti9 -0.00075 -0.00010 -0.00043
Ti10 -0.00816 0.00009 0.00809
Ti11 -0.00186 0.00089 0.00101
Ti12 0.01007 -0.00045 0.04795
Ge1 0.00009 0.00014 0.00012
Ge2 -0.00019 0.00025 -0.00792
Ge3 -0.00006 -0.00052 0.00008
Ge4 -0.00057 0.00001 -0.00008
Ge5 0.00041 -0.00049 0.00016
Ge6 0.00192 0.00014 -0.13085
Ge7 0.00003 -0.00007 -0.00200
Ge8 -0.00776 -0.00086 0.00180
Ge9 0.00031 0.00016 0.00019
Ge10 -0.00032 0.00023 -0.00156
Ge11 0.00015 -0.00041 -0.00021
Ge12 0.00027 -0.00004 0.00024
Ge13 -0.00006 -0.00065 -0.00091
Ge14 0.00124 0.00029 0.00823
Ge15 -0.00221 0.00092 0.00167
Ge16 0.00004 0.00085 -0.00173
Ge17 -0.00004 0.00017 -0.00007
Ge18 0.00005 0.00001 -0.00180
Ge19 -0.00051 -0.00028 -0.00016
Ge20 -0.00033 -0.00018 -0.00009
Ge21 -0.00004 0.00011 -0.00010
Ge22 -0.00114 0.00012 0.00799
Ge23 0.00191 -0.00068 0.00186
Ge24 0.00821 0.00155 0.00184
Ba1 0.00025 -0.00037 0.00021
Ba2 -0.00019 0.00015 0.00024
Ba3 0.00008 0.00063 -0.00037

Ge6 moved by 0.00008 0.00000 -0.01500; energy -151190.134894
Ti1 0.00023 -0.00057 -0.00081
Ti2 -0.00795 0.00054 -0.00824
Ti3 0.00029 0.00008 -0.00218
Ti4 0.01220 -0.00099 -0.04709
Ti5 -0.00109 -0.00112 0.00004
Ti6 -0.00002 0.00035 -0.00305
Ti7 -0.00203 0.00094 -0.00092
Ti8 -0.00022 -0.00087 -0.00221
Ti9 0.00118 -0.00011 -0.00064
Ti10 0.00861 0.00007 -0.00820
Ti11 0.00175 0.00090 -0.00068
Ti12 -0.01135 -0.00040 -0.04939
Ge1 -0.00017 0.00013 -0.00027
Ge2 -0.00031 0.00024 0.00804
Ge3 0.00008 -0.00053 0.00018
Ge4 0.00002 0.00001 0.00003
Ge5 0.00017 -0.00049 0.00007
Ge6 -0.00055 0.00013 0.13076
Ge7 -0.00019 -0.00006 0.00227
Ge8 0.00773 -0.00085 -0.00113
Ge9 0.00018 0.00015 0.00020
Ge10 0.00031 0.00024 0.00157
Ge11 0.00033 -0.00041 0.00038
Ge12 0.00004 -0.00004 0.00013
Ge13 -0.00022 -0.00065 -0.00019
Ge14 -0.00103 0.00030 -0.00810
Ge15 0.00185 0.00090 -0.00161
Ge16 0.00002 0.00087 0.00061
Ge17 -0.00010 0.00017 -0.00008
Ge18 -0.00067 0.00001 0.00151
Ge19 -0.00037 -0.00029 0.00078
Ge20 -0.00073 -0.00018 -0.00016
Ge21 0.00053 0.00011 -0.00016
Ge22 0.00176 0.00010 -0.00803
Ge23 -0.00226 -0.00069 -0.00186
Ge24 -0.00777 0.00156 -0.00151
Ba1 0.00029 -0.00037 -0.00011
Ba2 -0.00024 0.00015 0.00041
Ba3 -0.00027 0.00063 -0.00036

Ge7 moved by 0.01492 -0.00153 -0.00001; energy -151190.135041
Ti1 0.03577 -0.00267 -0.00012
Ti2 0.00150 0.00043 0.00048
Ti3 -0.00098 0.00007 0.00008
Ti4 0.01669 -0.00153 0.01060
Ti5 -0.00086 -0.00071 -0.00039
Ti6 -0.00016 0.00033 0.00030
Ti7 0.00042 0.00094 0.00014
Ti8 -0.00140 -0.00098 0.00040
Ti9 0.00165 0.00023 0.00119
Ti10 0.00146 -0.00001 -0.00065
Ti11 0.00011 0.00089 -0.00017
Ti12 0.01603 -0.00100 -0.00981
Ge1 0.00763 0.00005 -0.00803
Ge2 0.00128 0.00031 0.00010
Ge3 0.00032 -0.00052 0.00014
Ge4 0.00164 0.00004 -0.00073
Ge5 0.00023 -0.00050 0.00018
Ge6 0.01462 -0.00054 0.00014
Ge7 -0.09901 0.01247 0.00063
Ge8 -0.00442 -0.00453 -0.00028
Ge9 0.00016 -0.00002 0.00007
Ge10 0.00070 0.00020 0.00059
Ge11 0.00057 -0.00039 0.00006
Ge12 -0.00020 -0.00007 0.00060
Ge13 -0.00026 -0.00065 -0.00049
Ge14 -0.00002 0.00041 0.00186
Ge15 0.00229 0.00013 -0.00057
Ge16 0.00144 0.00121 -0.00058
Ge17 0.00503 -0.00007 0.00625
Ge18 0.00050 -0.00001 -0.00076
Ge19 -0.00012 -0.00028 0.00040
Ge20 0.00046 -0.00012 0.00056
Ge21 0.00010 0.00010 -0.00012
Ge22 0.00040 0.00023 -0.00184
Ge23 0.00226 -0.00143 0.00006
Ge24 -0.00467 -0.00248 -0.00029
Ba1 -0.00015 -0.00035 -0.00023
Ba2 -0.00067 0.00015 0.00072
Ba3 -0.00030 0.00064 -0.00049

Ge7 moved by -0.01492 0.00153 0.00001; energy -151190.135183
Ti1 -0.03735 0.00184 -0.00028
Ti2 -0.00141 0.00061 -0.00083
Ti3 0.00129 0.00008 0.00018
Ti4 -0.01491 -0.00041 -0.00951
Ti5 0.00033 -0.00153 0.00030
Ti6 -0.00003 0.00037 0.00014
Ti7 -0.00027 0.00097 -0.00053
Ti8 0.00090 -0.00077 0.00016
Ti9 -0.00131 -0.00044 -0.00231
Ti10 -0.00142 0.00017 0.00089
Ti11 -0.00023 0.00090 0.00054
Ti12 -0.01573 0.00017 0.00905
Ge1 -0.00777 0.00022 0.00803
Ge2 -0.00100 0.00018 0.00003
Ge3 -0.00028 -0.00053 0.00012
Ge4 -0.00213 -0.00001 0.00068
Ge5 0.00034 -0.00048 0.00008
Ge6 -0.01438 0.00079 -0.00024
Ge7 0.09881 -0.01283 -0.00043
Ge8 0.00454 0.00278 0.00057
Ge9 0.00035 0.00033 0.00032
Ge10 -0.00071 0.00027 -0.00060
Ge11 -0.00008 -0.00043 0.00012
Ge12 0.00049 -0.00001 -0.00022
Ge13 -0.00003 -0.00064 -0.00063
Ge14 0.00023 0.00018 -0.00184
Ge15 -0.00255 0.00170 0.00053
Ge16 -0.00136 0.00050 -0.00054
Ge17 -0.00523 0.00042 -0.00654
Ge18 -0.00113 0.00004 0.00048
Ge19 -0.00074 -0.00029 0.00023
Ge20 -0.00151 -0.00026 -0.00078
Ge21 0.00037 0.00012 -0.00017
Ge22 0.00021 -0.00001 0.00190
Ge23 -0.00252 0.00007 0.00005
Ge24 0.00527 0.00553 0.00100
Ba1 0.00065 -0.00039 0.00031
Ba2 0.00021 0.00015 -0.00005
Ba3 0.00009 0.00062 -0.00025

Ge7 moved by -0.00008 0.00000 0.01500; energy -151190.134804
Ti1 -0.00102 -0.00056 0.01177
Ti2 0.00068 0.00053 -0.00048
Ti3 0.00006 0.00008 0.00031
Ti4 0.00571 -0.00097 0.00890
Ti5 0.00120 -0.00114 0.00040
Ti6 -0.00007 0.00035 0.00008
Ti7 0.00046 0.00097 0.00063
Ti8 -0.00043 -0.00088 -0.00086
Ti9 -0.00074 -0.00010 0.00048
Ti10 -0.00071 0.00009 -0.00014
Ti11 -0.00064 0.00089 0.00112
Ti12 -0.00498 -0.00045 0.00772
Ge1 -0.00569 0.00014 0.00213
Ge2 0.00036 0.00025 0.00030
Ge3 0.00008 -0.00053 0.00003
Ge4 -0.00204 0.00003 -0.00038
Ge5 0.00021 -0.00051 0.00009
Ge6 -0.00008 0.00013 -0.00219
Ge7 0.00025 -0.00006 -0.14041
Ge8 -0.00243 -0.00086 0.03879
Ge9 0.00002 0.00016 -0.00009
Ge10 0.00068 0.00023 0.00035
Ge11 0.00037 -0.00041 -0.00012
Ge12 0.00047 -0.00003 -0.00005
Ge13 -0.00021 -0.00064 -0.00075
Ge14 0.00182 0.00029 0.00133
Ge15 0.00017 0.00092 0.01559
Ge16 0.00004 0.00085 -0.00269
Ge17 0.00484 0.00016 0.00110
Ge18 -0.00068 0.00001 0.00017
Ge19 -0.00021 -0.00028 0.00033
Ge20 0.00165 -0.00018 0.00043
Ge21 0.00026 0.00011 -0.00026
Ge22 -0.00145 0.00013 0.00133
Ge23 -0.00046 -0.00068 0.01621
Ge24 0.00276 0.00156 0.03773
Ba1 0.00020 -0.00037 0.00130
Ba2 -0.00014 0.00014 0.00029
Ba3 -0.00031 0.00063 -0.00050

Ge7 moved by 0.00008 0.00000 -0.01500; energy -151190.134803
Ti1 0.00205 -0.00057 -0.01218
Ti2 -0.00060 0.00052 0.00016
Ti3 0.00024 0.00008 -0.00005
Ti4 -0.00411 -0.00098 -0.00828
Ti5 -0.00159 -0.00111 -0.00042
Ti6 -0.00013 0.00035 0.00035
Ti7 -0.00032 0.00094 -0.00103
Ti8 -0.00003 -0.00087 0.00141
Ti9 0.00115 -0.00010 -0.00165
Ti10 0.00074 0.00007 0.00036
Ti11 0.00053 0.00090 -0.00075
Ti12 0.00499 -0.00040 -0.00795
Ge1 0.00554 0.00013 -0.00222
Ge2 -0.00017 0.00024 -0.00017
Ge3 -0.00004 -0.00052 0.00023
Ge4 0.00147 0.00000 0.00033
Ge5 0.00034 -0.00047 0.00015
Ge6 0.00002 0.00014 0.00208
Ge7 -0.00172 -0.00007 0.14068
Ge8 0.00241 -0.00085 -0.03631
Ge9 0.00047 0.00015 0.00048
Ge10 -0.00067 0.00023 -0.00036
Ge11 0.00010 -0.00041 0.00030
Ge12 -0.00015 -0.00005 0.00039
Ge13 -0.00008 -0.00065 -0.00037
Ge14 -0.00163 0.00030 -0.00133
Ge15 -0.00060 0.00091 -0.01528
Ge16 -0.00001 0.00086 0.00155
Ge17 -0.00508 0.00019 -0.00127
Ge18 0.00008 0.00002 -0.00045
Ge19 -0.00066 -0.00028 0.00029
Ge20 -0.00271 -0.00019 -0.00066
Ge21 0.00021 0.00011 -0.00001
Ge22 0.00204 0.00009 -0.00124
Ge23 0.00006 -0.00069 -0.01644
Ge24 -0.00223 0.00154 -0.03927
Ba1 0.00034 -0.00037 -0.00121
Ba2 -0.00031 0.00016 0.00037
Ba3 0.00011 0.00063 -0.00023

Ge8 moved by 0.01492 -0.00153 -0.00001; energy -151190.135116
Ti1 0.01921 -0.00118 0.01193
Ti2 -0.00263 0.00041 -0.00001
Ti3 0.00070 0.00010 0.00016
Ti4 0.03866 -0.00338 0.00020
Ti5 0.01856 -0.00172 -0.01243
Ti6 0.00054 0.00030 0.00006
Ti7 0.00037 0.00099 -0.00005
Ti8 -0.00118 -0.00050 0.00210
Ti9 0.00010 -0.00017 -0.00069
Ti10 0.00069 0.00003 0.00023
Ti11 0.00003 0.00094 0.00023
Ti12 -0.00136 -0.00012 -0.00133
Ge1 0.01288 -0.00019 -0.00081
Ge2 0.00199 0.00030 -0.00172
Ge3 0.00010 -0.00057 0.00019
Ge4 0.00235 -0.00018 0.00011
Ge5 0.00011 -0.00046 -0.00010
Ge6 0.00729 0.00020 -0.00779
Ge7 -0.00461 -0.00372 -0.00206
Ge8 -0.10655 0.01116 0.00111
Ge9 0.00065 0.00031 -0.00121
Ge10 0.00200 0.00028 0.00172
Ge11 0.00031 -0.00044 0.00000
Ge12 -0.00015 -0.00008 -0.00020
Ge13 0.00009 -0.00064 -0.00053
Ge14 0.00673 0.00029 0.00674
Ge15 -0.00431 -0.00278 0.00257
Ge16 0.00304 0.00007 -0.00076
Ge17 0.00031 0.00035 0.00122
Ge18 -0.00072 0.00004 -0.00005
Ge19 -0.00052 -0.00030 0.00033
Ge20 -0.00082 -0.00020 0.00042
Ge21 0.00046 0.00011 -0.00024
Ge22 0.00089 -0.00002 0.00010
Ge23 0.00139 -0.00035 0.00012
Ge24 0.00326 0.00075 0.00034
Ba1 0.00076 -0.00040 -0.00024
Ba2 -0.00024 0.00013 0.00066
Ba3 -0.00035 0.00063 -0.00032

Ge8 moved by -0.01492 0.00153 0.00001; energy -151190.134992
Ti1 -0.01981 0.00004 -0.01346
Ti2 0.00277 0.00064 -0.00032
Ti3 -0.00041 0.00006 0.00009
Ti4 -0.03569 0.00114 -0.00010
Ti5 -0.02004 -0.00054 0.01342
Ti6 -0.00069 0.00040 0.00040
Ti7 -0.00023 0.00092 -0.00034
Ti8 0.00080 -0.00125 -0.00151
Ti9 0.00032 -0.00004 -0.00038
Ti10 -0.00060 0.00013 -0.00004
Ti11 -0.00016 0.00085 0.00014
Ti12 0.00078 -0.00073 0.00155
Ge1 -0.01309 0.00047 0.00064
Ge2 -0.00181 0.00019 0.00187
Ge3 -0.00007 -0.00049 0.00007
Ge4 -0.00297 0.00022 -0.00011
Ge5 0.00046 -0.00052 0.00036
Ge6 -0.00715 0.00007 0.00755
Ge7 0.00435 0.00363 0.00283
Ge8 0.10667 -0.01261 -0.00040
Ge9 -0.00014 -0.00001 0.00161
Ge10 -0.00199 0.00019 -0.00175
Ge11 0.00016 -0.00038 0.00018
Ge12 0.00048 0.00000 0.00054
Ge13 -0.00038 -0.00065 -0.00059
Ge14 -0.00648 0.00029 -0.00665
Ge15 0.00394 0.00463 -0.00302
Ge16 -0.00300 0.00164 -0.00043
Ge17 -0.00044 0.00000 -0.00136
Ge18 0.00012 -0.00001 -0.00022
Ge19 -0.00036 -0.00027 0.00029
Ge20 -0.00021 -0.00017 -0.00065
Ge21 0.00001 0.00010 -0.00003
Ge22 -0.00031 0.00024 0.00001
Ge23 -0.00176 -0.00101 -0.00012
Ge24 -0.00272 0.00234 0.00001
Ba1 -0.00023 -0.00034 0.00032
Ba2 -0.00022 0.00017 0.00002
Ba3 0.00014 0.00063 -0.00041

Ge8 moved by -0.00008 0.00000 0.01500; energy -151190.134788
Ti1 0.00741 -0.00057 0.00871
Ti2 0.00023 0.00053 0.00097
Ti3 0.00007 0.00008 0.00012
Ti4 0.00043 -0.00098 0.00868
Ti5 -0.00914 -0.00111 0.00857
Ti6 -0.00038 0.00034 0.00029
Ti7 0.00024 0.00095 -0.00026
Ti8 -0.00070 -0.00086 0.00134
Ti9 0.00004 -0.00010 -0.00436
Ti10 -0.00003 0.00009 0.00016
Ti11 0.00000 0.00090 0.00019
Ti12 -0.00056 -0.00043 0.00132
Ge1 -0.00030 0.00013 -0.00331
Ge2 -0.00116 0.00024 0.00022
Ge3 0.00016 -0.00053 0.00020
Ge4 -0.00062 0.00001 0.00028
Ge5 0.00024 -0.00048 0.00015
Ge6 -0.00576 0.00015 0.00141
Ge7 -0.00045 -0.00006 0.03684
Ge8 0.00186 -0.00086 -0.13915
Ge9 -0.00208 0.00015 0.00209
Ge10 0.00122 0.00024 0.00014
Ge11 0.00027 -0.00042 -0.00012
Ge12 0.00143 -0.00004 0.00112
Ge13 0.00004 -0.00065 -0.00041
Ge14 0.00520 0.00029 0.00107
Ge15 0.00093 0.00090 0.03806
Ge16 0.00103 0.00085 0.01777
Ge17 0.00231 0.00017 0.00137
Ge18 -0.00019 0.00002 0.00020
Ge19 -0.00039 -0.00027 0.00030
Ge20 -0.00149 -0.00018 0.00092
Ge21 0.00015 0.00010 -0.00012
Ge22 0.00034 0.00011 -0.00107
Ge23 0.00008 -0.00069 -0.00128
Ge24 -0.00059 0.00156 0.01749
Ba1 0.00075 -0.00037 0.00019
Ba2 -0.00033 0.00016 0.00031
Ba3 -0.00024 0.00064 -0.00039

Ge8 moved by 0.00008 0.00000 -0.01500; energy -151190.134834
Ti1 -0.00766 -0.00055 -0.00963
Ti2 -0.00014 0.00052 -0.00129
Ti3 0.00023 0.00008 0.00013
Ti4 -0.00004 -0.00097 -0.00858
Ti5 0.00802 -0.00113 -0.00815
Ti6 0.00023 0.00036 0.00016
Ti7 -0.00011 0.00096 -0.00014
Ti8 0.00025 -0.00089 -0.00061
Ti9 0.00037 -0.00011 0.00328
Ti10 0.00013 0.00008 0.00006
Ti11 -0.00013 0.00089 0.00018
Ti12 -0.00010 -0.00042 -0.00122
Ge1 0.00034 0.00014 0.00316
Ge2 0.00136 0.00026 -0.00010
Ge3 -0.00012 -0.00052 0.00007
Ge4 0.00010 0.00002 -0.00032
Ge5 0.00034 -0.00050 0.00010
Ge6 0.00590 0.00012 -0.00154
Ge7 0.00032 -0.00008 -0.03828
Ge8 -0.00063 -0.00085 0.13984
Ge9 0.00257 0.00016 -0.00166
Ge10 -0.00119 0.00023 -0.00015
Ge11 0.00021 -0.00040 0.00029
Ge12 -0.00113 -0.00004 -0.00077
Ge13 -0.00032 -0.00064 -0.00070
Ge14 -0.00496 0.00030 -0.00110
Ge15 -0.00114 0.00092 -0.03629
Ge16 -0.00089 0.00086 -0.01865
Ge17 -0.00244 0.00017 -0.00152
Ge18 -0.00046 0.00001 -0.00047
Ge19 -0.00049 -0.00030 0.00032
Ge20 0.00044 -0.00018 -0.00117
Ge21 0.00033 0.00011 -0.00016
Ge22 0.00024 0.00012 0.00118
Ge23 -0.00033 -0.00068 0.00128
Ge24 0.00122 0.00155 -0.01746
Ba1 -0.00021 -0.00037 -0.00010
Ba2 -0.00011 0.00014 0.00037
Ba3 0.00004 0.00063 -0.00035

Ge9 moved by 0.01492 -0.00153 -0.00001; energy -151190.135290
Ti1 0.00104 -0.00032 0.00113
Ti2 -0.00027 0.00049 0.00012
Ti3 0.00037 0.00006 0.00000
Ti4 -0.00066 -0.00101 0.00068
Ti5 0.00529 -0.00457 -0.00381
Ti6 -0.00030 0.00035 0.00021
Ti7 0.00030 0.00096 -0.00025
Ti8 -0.00265 -0.00102 0.00030
Ti9 0.00913 -0.00424 0.00554
Ti10 -0.00034 0.00006 -0.00017
Ti11 -0.00001 0.00090 0.00019
Ti12 -0.00057 -0.00049 -0.00048
Ge1 -0.00131 -0.00010 -0.00235
Ge2 0.00010 0.00025 -0.00003
Ge3 -0.00013 -0.00055 -0.00004
Ge4 -0.00004 -0.00009 0.00151
Ge5 0.00040 -0.00049 0.00021
Ge6 -0.00001 0.00015 0.00001
Ge7 -0.00023 -0.00024 -0.00009
Ge8 0.00042 -0.00070 -0.00196
Ge9 -0.08423 0.01611 0.01569
Ge10 0.00049 0.00025 0.00015
Ge11 0.00033 -0.00040 0.00004
Ge12 0.05024 -0.00704 -0.01019
Ge13 0.00001 -0.00065 -0.00044
Ge14 0.00086 0.00028 0.00009
Ge15 0.00552 0.00073 -0.00464
Ge16 0.01081 0.00068 -0.00033
Ge17 -0.00049 -0.00011 0.00226
Ge18 0.00028 0.00003 -0.00022
Ge19 -0.00037 -0.00029 0.00072
Ge20 -0.00028 -0.00059 -0.01054
Ge21 0.00036 0.00010 -0.00023
Ge22 0.00074 0.00011 -0.00007
Ge23 0.00530 -0.00082 0.00428
Ge24 0.00083 0.00179 0.00241
Ba1 -0.00014 -0.00043 -0.00003
Ba2 -0.00008 0.00002 0.00061
Ba3 -0.00066 0.00082 -0.00030

Ge9 moved by -0.01492 0.00153 0.00001; energy -151190.135127
Ti1 -0.00053 -0.00080 -0.00153
Ti2 0.00037 0.00056 -0.00044
Ti3 -0.00007 0.00010 0.00025
Ti4 0.00153 -0.00094 -0.00061
Ti5 -0.00582 0.00211 0.00370
Ti6 0.00012 0.00036 0.00023
Ti7 -0.00017 0.00095 -0.00015
Ti8 0.00215 -0.00073 0.00026
Ti9 -0.00872 0.00383 -0.00647
Ti10 0.00040 0.00010 0.00038
Ti11 -0.00012 0.00089 0.00018
Ti12 -0.00007 -0.00035 0.00077
Ge1 0.00120 0.00038 0.00217
Ge2 0.00009 0.00025 0.00016
Ge3 0.00015 -0.00050 0.00029
Ge4 -0.00049 0.00012 -0.00156
Ge5 0.00017 -0.00049 0.00005
Ge6 0.00008 0.00012 -0.00013
Ge7 -0.00004 0.00011 0.00036
Ge8 -0.00036 -0.00101 0.00266
Ge9 0.08706 -0.01617 -0.01631
Ge10 -0.00047 0.00021 -0.00016
Ge11 0.00010 -0.00042 0.00012
Ge12 -0.05234 0.00771 0.01140
Ge13 -0.00030 -0.00064 -0.00067
Ge14 -0.00067 0.00031 -0.00012
Ge15 -0.00576 0.00110 0.00458
Ge16 -0.01054 0.00102 -0.00079
Ge17 0.00024 0.00045 -0.00237
Ge18 -0.00088 0.00000 -0.00005
Ge19 -0.00052 -0.00028 -0.00007
Ge20 -0.00076 0.00023 0.01033
Ge21 0.00012 0.00011 -0.00005
Ge22 -0.00014 0.00011 0.00017
Ge23 -0.00554 -0.00054 -0.00415
Ge24 -0.00031 0.00131 -0.00213
Ba1 0.00070 -0.00031 0.00012
Ba2 -0.00040 0.00028 0.00008
Ba3 0.00056 0.00044 -0.00050

Ge9 moved by -0.00008 0.00000 0.01500; energy -151190.134979
Ti1 0.00038 -0.00055 0.00168
Ti2 0.00020 0.00053 -0.00032
Ti3 0.00010 0.00008 0.00027
Ti4 0.00036 -0.00097 0.00013
Ti5 -0.00908 -0.00112 0.03913
Ti6 -0.00008 0.00035 0.00015
Ti7 0.00013 0.00096 -0.00018
Ti8 -0.00021 -0.00088 -0.00021
Ti9 0.01012 -0.00011 0.04014
Ti10 -0.00026 0.00009 0.00025
Ti11 -0.00016 0.00089 0.00015
Ti12 -0.00077 -0.00041 0.00021
Ge1 0.00115 0.00013 0.00806
Ge2 0.00014 0.00024 -0.00005
Ge3 0.00000 -0.00053 0.00046
Ge4 -0.00032 0.00002 0.00321
Ge5 0.00026 -0.00049 0.00010
Ge6 0.00021 0.00013 -0.00006
Ge7 -0.00025 -0.00007 -0.00015
Ge8 -0.00137 -0.00085 0.00224
Ge9 0.01579 0.00015 -0.11582
Ge10 -0.00013 0.00024 0.00001
Ge11 0.00047 -0.00041 0.00011
Ge12 -0.01447 -0.00004 0.00748
Ge13 -0.00013 -0.00065 -0.00051
Ge14 0.00024 0.00029 -0.00006
Ge15 -0.00666 0.00091 0.00061
Ge16 -0.00057 0.00087 -0.00416
Ge17 -0.00263 0.00017 0.00776
Ge18 -0.00014 0.00002 -0.00011
Ge19 -0.00052 -0.00028 0.00022
Ge20 -0.00446 -0.00018 0.00615
Ge21 0.00024 0.00011 -0.00007
Ge22 0.00013 0.00011 0.00023
Ge23 0.00632 -0.00070 0.00106
Ge24 0.00255 0.00156 0.00176
Ba1 0.00055 -0.00036 -0.00108
Ba2 0.00184 0.00015 0.00056
Ba3 0.00105 0.00063 0.00066

Ge9 moved by 0.00008 0.00000 -0.01500; energy -151190.134993
Ti1 0.00014 -0.00057 -0.00206
Ti2 -0.00009 0.00052 0.00000
Ti3 0.00021 0.00008 -0.00001
Ti4 0.00052 -0.00098 -0.00005
Ti5 0.00939 -0.00112 -0.04047
Ti6 -0.00010 0.00036 0.00029
Ti7 0.00001 0.00095 -0.00022
Ti8 -0.00025 -0.00087 0.00076
Ti9 -0.00890 -0.00010 -0.03994
Ti10 0.00032 0.00008 -0.00004
Ti11 0.00005 0.00090 0.00021
Ti12 0.00011 -0.00043 0.00005
Ge1 -0.00124 0.00014 -0.00837
Ge2 0.00003 0.00025 0.00018
Ge3 0.00004 -0.00053 -0.00019
Ge4 -0.00024 0.00001 -0.00327
Ge5 0.00030 -0.00049 0.00015
Ge6 -0.00015 0.00014 -0.00005
Ge7 0.00000 -0.00006 0.00042
Ge8 0.00146 -0.00086 -0.00152
Ge9 -0.01715 0.00015 0.11640
Ge10 0.00014 0.00023 -0.00003
Ge11 0.00003 -0.00041 0.00007
Ge12 0.01517 -0.00004 -0.00759
Ge13 -0.00015 -0.00065 -0.00060
Ge14 -0.00006 0.00029 0.00003
Ge15 0.00638 0.00092 -0.00053
Ge16 0.00056 0.00085 0.00302
Ge17 0.00243 0.00018 -0.00766
Ge18 -0.00047 0.00001 -0.00015
Ge19 -0.00035 -0.00029 0.00039
Ge20 0.00341 -0.00018 -0.00620
Ge21 0.00025 0.00011 -0.00021
Ge22 0.00045 0.00011 -0.00012
Ge23 -0.00656 -0.00067 -0.00109
Ge24 -0.00198 0.00155 -0.00144
Ba1 0.00001 -0.00038 0.00119
Ba2 -0.00236 0.00015 0.00001
Ba3 -0.00133 0.00063 -0.00136

Ge10 moved by 0.01492 -0.00153 -0.00001; energy -151190.134690
Ti1 -0.00076 -0.00056 -0.00061
Ti2 0.00343 -0.00497 -0.00652
Ti3 0.00342 -0.00017 -0.00225
Ti4 0.00699 -0.00095 0.00231
Ti5 -0.00312 -0.00116 0.00030
Ti6 0.00485 -0.00539 0.00630
Ti7 0.08183 0.00064 0.00105
Ti8 0.00877 -0.00085 -0.00294
Ti9 -0.00060 -0.00010 -0.00016
Ti10 -0.00011 0.00019 0.00051
Ti11 0.00142 0.00072 0.00152
Ti12 0.00156 -0.00040 -0.00029
Ge1 0.00056 0.00016 -0.00018
Ge2 -0.00454 0.00008 -0.00064
Ge3 -0.00043 -0.00050 0.00000
Ge4 -0.00018 0.00002 0.00007
Ge5 -0.00015 -0.00044 -0.00113
Ge6 -0.00202 0.00019 -0.00038
Ge7 0.00058 -0.00011 0.00081
Ge8 0.00204 -0.00080 0.00158
Ge9 0.00073 0.00017 0.00007
Ge10 -0.16109 0.01667 -0.00012
Ge11 0.00214 -0.00042 0.00194
Ge12 0.00006 -0.00003 0.00038
Ge13 -0.00047 -0.00058 -0.00050
Ge14 0.05726 -0.00449 0.00036
Ge15 0.00077 0.00099 -0.00036
Ge16 0.00181 0.00090 -0.00163
Ge17 0.00002 0.00016 0.00002
Ge18 -0.00389 -0.00009 0.00120
Ge19 -0.00071 -0.00030 0.00021
Ge20 -0.00081 -0.00018 -0.00045
Ge21 0.00076 0.00020 -0.00043
Ge22 -0.00172 0.00016 0.00037
Ge23 0.00050 -0.00071 -0.00029
Ge24 -0.00003 0.00157 0.00001
Ba1 0.00057 -0.00038 -0.00008
Ba2 0.00031 0.00016 0.00072
Ba3 0.00027 0.00062 -0.00073

Ge10 moved by -0.01492 0.00153 0.00001; energy -151190.134599
Ti1 0.00119 -0.00056 0.00020
Ti2 -0.00353 0.00589 0.00633
Ti3 -0.00312 0.00033 0.00248
Ti4 -0.00656 -0.00102 -0.00250
Ti5 0.00271 -0.00109 -0.00042
Ti6 -0.00523 0.00596 -0.00587
Ti7 -0.07716 0.00132 -0.00148
Ti8 -0.00971 -0.00091 0.00383
Ti9 0.00099 -0.00011 -0.00092
Ti10 0.00017 -0.00003 -0.00023
Ti11 -0.00156 0.00107 -0.00123
Ti12 -0.00226 -0.00044 0.00054
Ge1 -0.00063 0.00011 0.00003
Ge2 0.00472 0.00042 0.00081
Ge3 0.00045 -0.00055 0.00025
Ge4 -0.00036 0.00000 -0.00010
Ge5 0.00070 -0.00054 0.00134
Ge6 0.00213 0.00008 0.00027
Ge7 -0.00082 -0.00002 -0.00054
Ge8 -0.00195 -0.00091 -0.00084
Ge9 -0.00023 0.00014 0.00033
Ge10 0.15955 -0.01664 0.00003
Ge11 -0.00161 -0.00040 -0.00169
Ge12 0.00026 -0.00005 -0.00002
Ge13 0.00016 -0.00071 -0.00059
Ge14 -0.05865 0.00573 -0.00041
Ge15 -0.00119 0.00084 0.00041
Ge16 -0.00176 0.00082 0.00048
Ge17 -0.00015 0.00018 -0.00016
Ge18 0.00327 0.00012 -0.00156
Ge19 -0.00018 -0.00027 0.00041
Ge20 -0.00022 -0.00018 0.00021
Ge21 -0.00031 0.00002 0.00016
Ge22 0.00235 0.00007 -0.00025
Ge23 -0.00082 -0.00065 0.00029
Ge24 0.00063 0.00154 0.00028
Ba1 -0.00003 -0.00036 0.00018
Ba2 -0.00073 0.00014 -0.00005
Ba3 -0.00046 0.00064 -0.00001

Ge10 moved by -0.00008 0.00000 0.01500; energy -151190.134936
Ti1 -0.00004 -0.00058 -0.00050
Ti2 -0.01244 0.00052 0.04915
Ti3 -0.00203 0.00007 0.00327
Ti4 0.00147 -0.00098 0.00121
Ti5 -0.00011 -0.00112 0.00025
Ti6 0.01348 0.00033 0.05342
Ti7 0.00015 0.00096 -0.00055
Ti8 -0.00164 -0.00084 0.00137
Ti9 0.00012 -0.00009 -0.00078
Ti10 0.00009 0.00007 -0.00063
Ti11 0.00173 0.00090 0.00289
Ti12 -0.00090 -0.00041 0.00142
Ge1 -0.00004 0.00013 0.00001
Ge2 0.00137 0.00025 0.01222
Ge3 0.00016 -0.00053 0.00075
Ge4 -0.00032 0.00001 -0.00008
Ge5 -0.00114 -0.00049 0.00051
Ge6 -0.00037 0.00014 -0.00162
Ge7 0.00047 -0.00006 0.00049
Ge8 0.00178 -0.00086 0.00052
Ge9 0.00040 0.00015 0.00022
Ge10 0.00041 0.00024 -0.12594
Ge11 -0.00012 -0.00041 -0.00050
Ge12 0.00019 -0.00005 0.00028
Ge13 0.00120 -0.00065 -0.00028
Ge14 -0.00009 0.00029 -0.00697
Ge15 -0.00024 0.00091 0.00019
Ge16 -0.00179 0.00087 -0.00051
Ge17 0.00007 0.00018 -0.00015
Ge18 -0.00138 0.00002 0.01204
Ge19 -0.00084 -0.00028 0.00049
Ge20 -0.00046 -0.00019 -0.00020
Ge21 0.00034 0.00011 -0.00153
Ge22 0.00141 0.00010 -0.00157
Ge23 -0.00076 -0.00070 0.00051
Ge24 0.00027 0.00155 0.00052
Ba1 0.00020 -0.00036 0.00025
Ba2 -0.00043 0.00015 0.00016
Ba3 -0.00014 0.00063 -0.00035

Ge10 moved by 0.00008 0.00000 -0.01500; energy -151190.134892
Ti1 0.00050 -0.00055 0.00010
Ti2 0.01318 0.00053 -0.05138
Ti3 0.00237 0.00008 -0.00305
Ti4 -0.00081 -0.00097 -0.00124
Ti5 -0.00030 -0.00113 -0.00039
Ti6 -0.01304 0.00037 -0.05104
Ti7 -0.00060 0.00095 0.00014
Ti8 0.00085 -0.00091 -0.00064
Ti9 0.00029 -0.00012 -0.00031
Ti10 -0.00003 0.00009 0.00086
Ti11 -0.00178 0.00089 -0.00250
Ti12 0.00026 -0.00043 -0.00114
Ge1 -0.00003 0.00014 -0.00016
Ge2 -0.00128 0.00024 -0.01228
Ge3 -0.00015 -0.00052 -0.00046
Ge4 -0.00023 0.00001 0.00004
Ge5 0.00179 -0.00049 -0.00025
Ge6 0.00044 0.00013 0.00151
Ge7 -0.00072 -0.00007 -0.00022
Ge8 -0.00169 -0.00085 0.00023
Ge9 0.00010 0.00015 0.00018
Ge10 -0.00098 0.00023 0.12586
Ge11 0.00057 -0.00041 0.00067
Ge12 0.00012 -0.00003 0.00008
Ge13 -0.00142 -0.00064 -0.00085
Ge14 0.00067 0.00030 0.00692
Ge15 -0.00012 0.00092 -0.00013
Ge16 0.00185 0.00085 -0.00064
Ge17 -0.00020 0.00016 0.00001
Ge18 0.00066 0.00001 -0.01215
Ge19 -0.00005 -0.00029 0.00011
Ge20 -0.00057 -0.00018 -0.00005
Ge21 0.00017 0.00010 0.00127
Ge22 -0.00082 0.00012 0.00166
Ge23 0.00044 -0.00067 -0.00053
Ge24 0.00030 0.00156 -0.00023
Ba1 0.00034 -0.00038 -0.00015
Ba2 0.00000 0.00015 0.00050
Ba3 -0.00006 0.00063 -0.00038

Ge11 moved by 0.01492 -0.00153 -0.00001; energy -151190.134713
Ti1 0.00068 -0.00060 -0.00051
Ti2 0.00228 0.00060 0.00090
Ti3 -0.00136 0.00012 -0.00013
Ti4 0.00020 -0.00102 0.00013
Ti5 -0.00062 -0.00112 -0.00023
Ti6 0.00165 0.00066 -0.00022
Ti7 0.03110 -0.00006 0.02143
Ti8 -0.00073 -0.00068 0.00067
Ti9 0.00086 -0.00009 -0.00021
Ti10 0.00157 0.00017 -0.00012
Ti11 0.01655 0.00016 -0.01430
Ti12 -0.00035 -0.00044 -0.00017
Ge1 -0.00031 0.00008 -0.00061
Ge2 -0.00042 0.00022 -0.00015
Ge3 0.00154 -0.00047 0.00147
Ge4 0.00306 -0.00002 -0.00077
Ge5 -0.00091 -0.00063 0.00135
Ge6 -0.00051 0.00018 -0.00016
Ge7 0.00020 -0.00005 0.00027
Ge8 0.00012 -0.00087 0.00039
Ge9 0.00036 0.00014 0.00042
Ge10 0.00185 0.00022 -0.00033
Ge11 -0.16626 0.01225 -0.00864
Ge12 0.00343 -0.00005 0.00096
Ge13 0.08003 -0.00883 -0.01102
Ge14 0.00032 0.00026 0.00011
Ge15 0.00022 0.00090 -0.00025
Ge16 -0.00007 0.00083 -0.00028
Ge17 0.00018 0.00017 -0.00004
Ge18 0.00068 0.00003 -0.00001
Ge19 -0.00359 -0.00033 0.00181
Ge20 0.00144 -0.00021 -0.00039
Ge21 0.00003 0.00006 -0.00042
Ge22 0.00021 0.00003 0.00009
Ge23 0.00013 -0.00070 0.00003
Ge24 -0.00003 0.00153 0.00011
Ba1 -0.00114 -0.00039 -0.00023
Ba2 0.01265 -0.00100 -0.01366
Ba3 0.01501 -0.00110 0.02271

Ge11 moved by -0.01492 0.00153 0.00001; energy -151190.134470
Ti1 -0.00021 -0.00052 0.00009
Ti2 -0.00220 0.00045 -0.00121
Ti3 0.00166 0.00004 0.00041
Ti4 0.00070 -0.00093 -0.00005
Ti5 0.00022 -0.00112 0.00009
Ti6 -0.00215 0.00006 0.00067
Ti7 -0.03224 0.00196 -0.02288
Ti8 0.00031 -0.00107 -0.00013
Ti9 -0.00040 -0.00012 -0.00085
Ti10 -0.00151 -0.00001 0.00033
Ti11 -0.01704 0.00162 0.01490
Ti12 -0.00030 -0.00041 0.00046
Ge1 0.00024 0.00018 0.00045
Ge2 0.00062 0.00027 0.00027
Ge3 -0.00150 -0.00059 -0.00127
Ge4 -0.00357 0.00005 0.00074
Ge5 0.00155 -0.00035 -0.00117
Ge6 0.00056 0.00009 0.00004
Ge7 -0.00044 -0.00008 -0.00001
Ge8 -0.00003 -0.00084 0.00033
Ge9 0.00013 0.00016 -0.00003
Ge10 -0.00190 0.00025 0.00033
Ge11 0.17063 -0.01382 0.00921
Ge12 -0.00311 -0.00003 -0.00059
Ge13 -0.08284 0.00846 0.01041
Ge14 -0.00013 0.00033 -0.00014
Ge15 -0.00059 0.00092 0.00031
Ge16 0.00012 0.00089 -0.00084
Ge17 -0.00032 0.00017 -0.00009
Ge18 -0.00135 -0.00001 -0.00029
Ge19 0.00268 -0.00024 -0.00114
Ge20 -0.00250 -0.00016 0.00013
Ge21 0.00050 0.00015 0.00022
Ge22 0.00037 0.00019 0.00002
Ge23 -0.00046 -0.00067 -0.00003
Ge24 0.00059 0.00157 0.00017
Ba1 0.00167 -0.00035 0.00032
Ba2 -0.01266 0.00122 0.01377
Ba3 -0.01506 0.00228 -0.02296

Ge11 moved by -0.00008 0.00000 0.01500; energy -151190.135410
Ti1 0.00007 -0.00058 0.00003
Ti2 0.00171 0.00053 0.00122
Ti3 -0.00006 0.00006 0.00077
Ti4 0.00146 -0.00096 0.00058
Ti5 -0.00051 -0.00114 0.00025
Ti6 0.00001 0.00036 0.00393
Ti7 0.01652 0.00095 0.01230
Ti8 0.00065 -0.00088 0.00051
Ti9 0.00126 -0.00011 -0.00057
Ti10 -0.00139 0.00008 0.00012
Ti11 -0.00401 0.00090 0.00457
Ti12 -0.00141 -0.00045 -0.00006
Ge1 -0.00006 0.00014 -0.00008
Ge2 -0.00014 0.00025 -0.00007
Ge3 0.00153 -0.00053 0.00241
Ge4 -0.00083 0.00001 0.00016
Ge5 0.00108 -0.00050 0.00315
Ge6 0.00013 0.00013 -0.00036
Ge7 -0.00016 -0.00004 -0.00008
Ge8 -0.00004 -0.00087 0.00016
Ge9 0.00020 0.00015 0.00021
Ge10 0.00181 0.00025 -0.00058
Ge11 -0.00808 -0.00041 -0.05913
Ge12 0.00048 -0.00004 -0.00005
Ge13 -0.00893 -0.00065 -0.01056
Ge14 0.00055 0.00028 -0.00029
Ge15 -0.00024 0.00093 0.00007
Ge16 -0.00011 0.00086 -0.00021
Ge17 -0.00040 0.00019 -0.00058
Ge18 -0.00300 0.00001 -0.00022
Ge19 -0.00257 -0.00027 0.00637
Ge20 0.00092 -0.00019 0.00023
Ge21 0.00141 0.00011 -0.00020
Ge22 0.00034 0.00012 0.00015
Ge23 -0.00025 -0.00069 0.00001
Ge24 0.00030 0.00154 0.00009
Ba1 0.00028 -0.00038 -0.00027
Ba2 -0.01652 0.00016 0.00923
Ba3 0.01803 0.00063 0.02678

Ge11 moved by 0.00008 0.00000 -0.01500; energy -151190.135422
Ti1 0.00037 -0.00054 -0.00043
Ti2 -0.00156 0.00052 -0.00152
Ti3 0.00038 0.00009 -0.00047
Ti4 -0.00055 -0.00099 -0.00050
Ti5 0.00009 -0.00111 -0.00039
Ti6 -0.00018 0.00035 -0.00346
Ti7 -0.01735 0.00096 -0.01311
Ti8 -0.00110 -0.00087 0.00005
Ti9 -0.00084 -0.00010 -0.00051
Ti10 0.00147 0.00008 0.00009
Ti11 0.00342 0.00089 -0.00380
Ti12 0.00076 -0.00039 0.00033
Ge1 -0.00001 0.00013 -0.00008
Ge2 0.00033 0.00025 0.00020
Ge3 -0.00141 -0.00052 -0.00210
Ge4 0.00026 0.00002 -0.00018
Ge5 -0.00058 -0.00048 -0.00302
Ge6 -0.00010 0.00013 0.00023
Ge7 -0.00010 -0.00009 0.00034
Ge8 0.00014 -0.00084 0.00057
Ge9 0.00028 0.00015 0.00018
Ge10 -0.00181 0.00022 0.00058
Ge11 0.00819 -0.00041 0.05904
Ge12 -0.00019 -0.00004 0.00041
Ge13 0.00936 -0.00064 0.00915
Ge14 -0.00037 0.00031 0.00026
Ge15 -0.00012 0.00090 -0.00001
Ge16 0.00017 0.00086 -0.00091
Ge17 0.00027 0.00015 0.00045
Ge18 0.00234 0.00001 -0.00008
Ge19 0.00168 -0.00029 -0.00574
Ge20 -0.00199 -0.00018 -0.00048
Ge21 -0.00092 0.00010 -0.00001
Ge22 0.00023 0.00010 -0.00003
Ge23 -0.00008 -0.00068 -0.00001
Ge24 0.00027 0.00156 0.00019
Ba1 0.00027 -0.00036 0.00037
Ba2 0.01654 0.00014 -0.00856
Ba3 -0.01754 0.00063 -0.02701

Ge12 moved by 0.01492 -0.00153 -0.00001; energy -151190.135003
Ti1 -0.00067 -0.00063 -0.00325
Ti2 0.00056 0.00051 -0.00011
Ti3 0.00044 0.00010 0.00021
Ti4 0.00062 -0.00097 0.00024
Ti5 0.01098 -0.00100 -0.00761
Ti6 0.00022 0.00036 0.00026
Ti7 0.00012 0.00095 -0.00031
Ti8 -0.00135 -0.00084 0.00053
Ti9 0.02674 -0.00045 0.01654
Ti10 0.00053 0.00008 -0.00024
Ti11 0.00068 0.00088 0.00029
Ti12 -0.00052 -0.00044 -0.00024
Ge1 -0.00019 0.00006 -0.00010
Ge2 -0.00031 0.00026 0.00005
Ge3 0.00101 -0.00055 0.00112
Ge4 -0.00093 0.00008 0.00052
Ge5 0.00016 -0.00050 0.00017
Ge6 0.00004 0.00014 0.00006
Ge7 -0.00048 -0.00008 0.00043
Ge8 -0.00028 -0.00090 0.00163
Ge9 0.05262 -0.00760 -0.01469
Ge10 -0.00010 0.00024 0.00003
Ge11 0.00348 -0.00042 0.00043
Ge12 -0.11922 0.00969 -0.00564
Ge13 0.00038 -0.00065 -0.00062
Ge14 0.00020 0.00027 -0.00023
Ge15 0.00071 0.00102 -0.00184
Ge16 0.00060 0.00062 0.00003
Ge17 0.00137 -0.00012 0.00356
Ge18 -0.00016 0.00002 -0.00010
Ge19 0.00033 -0.00029 -0.00099
Ge20 0.00589 -0.00032 0.00447
Ge21 0.00039 0.00009 -0.00017
Ge22 0.00048 0.00011 0.00025
Ge23 0.00175 -0.00060 0.00059
Ge24 -0.00037 0.00155 -0.00007
Ba1 0.00009 -0.00042 0.00028
Ba2 0.00774 -0.00049 0.00932
Ba3 0.00650 0.00022 -0.00482

Ge12 moved by -0.01492 0.00153 0.00001; energy -151190.134939
Ti1 0.00117 -0.00049 0.00291
Ti2 -0.00045 0.00054 -0.00021
Ti3 -0.00014 0.00006 0.00005
Ti4 0.00028 -0.00098 -0.00016
Ti5 -0.01128 -0.00124 0.00747
Ti6 -0.00040 0.00035 0.00019
Ti7 0.00003 0.00096 -0.00010
Ti8 0.00089 -0.00091 0.00002
Ti9 -0.02511 0.00023 -0.01692
Ti10 -0.00046 0.00009 0.00045
Ti11 -0.00081 0.00090 0.00007
Ti12 -0.00012 -0.00041 0.00049
Ge1 0.00011 0.00021 -0.00006
Ge2 0.00049 0.00023 0.00008
Ge3 -0.00098 -0.00050 -0.00086
Ge4 0.00039 -0.00005 -0.00065
Ge5 0.00041 -0.00048 0.00008
Ge6 0.00002 0.00012 -0.00017
Ge7 0.00020 -0.00005 -0.00018
Ge8 0.00035 -0.00082 -0.00092
Ge9 -0.04995 0.00716 0.01429
Ge10 0.00010 0.00022 -0.00004
Ge11 -0.00305 -0.00039 -0.00026
Ge12 0.11661 -0.00913 0.00657
Ge13 -0.00067 -0.00064 -0.00048
Ge14 -0.00002 0.00032 0.00021
Ge15 -0.00106 0.00081 0.00192
Ge16 -0.00048 0.00109 -0.00117
Ge17 -0.00160 0.00045 -0.00374
Ge18 -0.00046 0.00001 -0.00017
Ge19 -0.00121 -0.00028 0.00165
Ge20 -0.00706 -0.00003 -0.00507
Ge21 0.00009 0.00012 -0.00011
Ge22 0.00010 0.00012 -0.00015
Ge23 -0.00207 -0.00076 -0.00061
Ge24 0.00093 0.00156 0.00035
Ba1 0.00044 -0.00032 -0.00017
Ba2 -0.00824 0.00083 -0.00894
Ba3 -0.00698 0.00108 0.00435

Ge12 moved by -0.00008 0.00000 0.01500; energy -151190.135463
Ti1 -0.00034 -0.00057 0.00260
Ti2 0.00002 0.00052 -0.00027
Ti3 0.00021 0.00009 0.00025
Ti4 -0.00010 -0.00096 0.00020
Ti5 -0.00120 -0.00112 -0.00514
Ti6 0.00006 0.00035 0.00003
Ti7 -0.00019 0.00095 -0.00006
Ti8 -0.00011 -0.00088 0.00034
Ti9 0.00742 -0.00010 0.00383
Ti10 -0.00003 0.00007 0.00039
Ti11 -0.00008 0.00089 -0.00012
Ti12 -0.00051 -0.00041 0.00031
Ge1 0.00166 0.00013 -0.00110
Ge2 0.00030 0.00025 -0.00012
Ge3 0.00075 -0.00054 0.00078
Ge4 0.00056 0.00002 0.00018
Ge5 0.00021 -0.00048 0.00022
Ge6 -0.00014 0.00013 -0.00001
Ge7 0.00028 -0.00006 -0.00010
Ge8 -0.00034 -0.00086 0.00130
Ge9 -0.01101 0.00016 0.00793
Ge10 0.00020 0.00023 0.00010
Ge11 0.00100 -0.00040 -0.00013
Ge12 -0.00535 -0.00005 -0.06548
Ge13 -0.00003 -0.00064 -0.00070
Ge14 0.00034 0.00029 0.00012
Ge15 -0.00064 0.00090 0.00042
Ge16 0.00028 0.00087 0.00013
Ge17 0.00878 0.00017 0.00446
Ge18 -0.00009 0.00001 -0.00018
Ge19 -0.00032 -0.00028 0.00047
Ge20 -0.00505 -0.00019 0.03798
Ge21 0.00024 0.00011 0.00013
Ge22 0.00010 0.00011 0.00000
Ge23 0.00091 -0.00070 -0.00100
Ge24 0.00002 0.00156 0.00088
Ba1 -0.00008 -0.00036 0.00014
Ba2 0.00831 0.00014 0.01065
Ba3 -0.00605 0.00064 0.00057

Ge12 moved by 0.00008 0.00000 -0.01500; energy -151190.135298
Ti1 0.00077 -0.00056 -0.00309
Ti2 0.00010 0.00053 -0.00006
Ti3 0.00008 0.00007 0.00000
Ti4 0.00103 -0.00099 -0.00011
Ti5 0.00086 -0.00113 0.00492
Ti6 -0.00023 0.00035 0.00042
Ti7 0.00031 0.00097 -0.00034
Ti8 -0.00032 -0.00087 0.00019
Ti9 -0.00689 -0.00011 -0.00479
Ti10 0.00010 0.00009 -0.00017
Ti11 -0.00004 0.00089 0.00049
Ti12 -0.00013 -0.00043 -0.00003
Ge1 -0.00166 0.00014 0.00090
Ge2 -0.00012 0.00025 0.00025
Ge3 -0.00072 -0.00052 -0.00052
Ge4 -0.00115 0.00001 -0.00008
Ge5 0.00036 -0.00050 0.00003
Ge6 0.00019 0.00013 -0.00012
Ge7 -0.00054 -0.00007 0.00035
Ge8 0.00040 -0.00085 -0.00057
Ge9 0.01119 0.00015 -0.00718
Ge10 -0.00020 0.00024 -0.00011
Ge11 -0.00052 -0.00042 0.00032
Ge12 0.00579 -0.00003 0.06221
Ge13 -0.00026 -0.00065 -0.00040
Ge14 -0.00017 0.00029 -0.00014
Ge15 0.00026 0.00092 -0.00033
Ge16 -0.00023 0.00085 -0.00126
Ge17 -0.00876 0.00017 -0.00443
Ge18 -0.00053 0.00002 -0.00009
Ge19 -0.00057 -0.00028 0.00016
Ge20 0.00418 -0.00017 -0.03497
Ge21 0.00024 0.00010 -0.00042
Ge22 0.00047 0.00011 0.00011
Ge23 -0.00124 -0.00067 0.00098
Ge24 0.00054 0.00155 -0.00060
Ba1 0.00062 -0.00038 -0.00001
Ba2 -0.00904 0.00016 -0.01017
Ba3 0.00587 0.00063 -0.00135

Ge13 moved by 0.01492 -0.00153 -0.00001; energy -151190.134644
Ti1 -0.00014 -0.00057 -0.00002
Ti2 0.00080 0.00024 0.00225
Ti3 0.00074 0.00022 -0.00005
Ti4 0.00014 -0.00096 0.00009
Ti5 -0.00041 -0.00109 -0.00039
Ti6 0.07005 -0.00034 0.00192
Ti7 -0.00017 -0.00346 0.00233
Ti8 0.00051 -0.00093 0.00016
Ti9 -0.00040 -0.00009 -0.00023
Ti10 0.00087 -0.00015 -0.00239
Ti11 0.00154 -0.00371 -0.00157
Ti12 -0.00043 -0.00042 0.00009
Ge1 0.00006 0.00014 -0.00006
Ge2 0.00093 0.00038 0.00013
Ge3 0.00010 -0.00063 0.00050
Ge4 -0.00038 -0.00001 -0.00016
Ge5 -0.00107 -0.00075 0.00254
Ge6 0.00009 0.00011 0.00002
Ge7 -0.00025 -0.00007 0.00007
Ge8 0.00028 -0.00086 0.00054
Ge9 0.00040 0.00014 0.00021
Ge10 -0.00030 0.00030 0.00127
Ge11 0.08282 -0.00955 -0.00885
Ge12 0.00068 -0.00005 0.00030
Ge13 -0.16027 0.01915 0.00305
Ge14 0.00124 0.00028 0.00046
Ge15 -0.00030 0.00091 -0.00013
Ge16 -0.00010 0.00089 -0.00064
Ge17 0.00030 0.00016 -0.00008
Ge18 -0.00055 0.00007 -0.00164
Ge19 0.00008 -0.00027 -0.00082
Ge20 -0.00033 -0.00019 -0.00020
Ge21 -0.00079 -0.00023 -0.00114
Ge22 0.00136 0.00012 -0.00065
Ge23 -0.00008 -0.00069 0.00023
Ge24 0.00039 0.00156 -0.00003
Ba1 0.00029 -0.00035 0.00027
Ba2 -0.00117 0.00025 0.00235
Ba3 0.00353 0.00045 0.00029

Ge13 moved by -0.01492 0.00153 0.00001; energy -151190.134646
Ti1 0.00061 -0.00056 -0.00038
Ti2 -0.00067 0.00081 -0.00260
Ti3 -0.00048 -0.00007 0.00032
Ti4 0.00077 -0.00099 0.00000
Ti5 0.00000 -0.00115 0.00026
Ti6 -0.07433 0.00099 -0.00156
Ti7 0.00058 0.00551 -0.00267
Ti8 -0.00098 -0.00082 0.00039
Ti9 0.00083 -0.00011 -0.00085
Ti10 -0.00078 0.00032 0.00265
Ti11 -0.00145 0.00562 0.00172
Ti12 -0.00020 -0.00042 0.00018
Ge1 -0.00013 0.00013 -0.00010
Ge2 -0.00076 0.00011 -0.00001
Ge3 -0.00005 -0.00042 -0.00024
Ge4 -0.00014 0.00003 0.00012
Ge5 0.00159 -0.00024 -0.00224
Ge6 -0.00002 0.00016 -0.00014
Ge7 -0.00002 -0.00006 0.00019
Ge8 -0.00019 -0.00085 0.00018
Ge9 0.00009 0.00016 0.00018
Ge10 0.00032 0.00016 -0.00134
Ge11 -0.08006 0.00773 0.00851
Ge12 -0.00037 -0.00004 0.00007
Ge13 0.16111 -0.01963 -0.00358
Ge14 -0.00110 0.00030 -0.00052
Ge15 -0.00005 0.00091 0.00021
Ge16 0.00015 0.00083 -0.00048
Ge17 -0.00044 0.00018 -0.00005
Ge18 -0.00004 -0.00004 0.00141
Ge19 -0.00094 -0.00029 0.00143
Ge20 -0.00070 -0.00018 -0.00005
Ge21 0.00123 0.00044 0.00082
Ge22 -0.00082 0.00010 0.00080
Ge23 -0.00024 -0.00068 -0.00024
Ge24 0.00017 0.00155 0.00032
Ba1 0.00024 -0.00039 -0.00017
Ba2 0.00076 0.00005 -0.00169
Ba3 -0.00346 0.00081 -0.00085

Ge13 moved by -0.00008 0.00000 0.01500; energy -151190.134987
Ti1 0.00025 -0.00056 -0.00027
Ti2 0.00225 0.00053 0.00304
Ti3 0.00006 0.00008 -0.00280
Ti4 0.00032 -0.00097 -0.00003
Ti5 -0.00006 -0.00112 0.00001
Ti6 0.00222 0.00035 -0.00332
Ti7 0.01451 0.00096 0.05054
Ti8 -0.00023 -0.00088 0.00020
Ti9 0.00049 -0.00010 -0.00061
Ti10 -0.00195 0.00008 0.00365
Ti11 -0.01078 0.00089 0.05230
Ti12 0.00007 -0.00043 0.00074
Ge1 -0.00005 0.00014 0.00014
Ge2 0.00031 0.00024 -0.00108
Ge3 -0.00055 -0.00052 -0.00113
Ge4 -0.00071 0.00001 0.00019
Ge5 -0.00037 -0.00049 0.00823
Ge6 -0.00015 0.00014 -0.00042
Ge7 -0.00006 -0.00007 -0.00005
Ge8 0.00008 -0.00085 0.00051
Ge9 0.00036 0.00015 0.00024
Ge10 0.00001 0.00023 0.00029
Ge11 -0.01121 -0.00041 -0.00962
Ge12 0.00008 -0.00004 0.00003
Ge13 0.00464 -0.00065 -0.11269
Ge14 0.00010 0.00030 0.00005
Ge15 -0.00012 0.00091 -0.00002
Ge16 -0.00007 0.00085 -0.00057
Ge17 -0.00013 0.00017 -0.00013
Ge18 -0.00158 0.00001 -0.00004
Ge19 -0.00078 -0.00029 -0.00062
Ge20 -0.00041 -0.00018 -0.00006
Ge21 0.00090 0.00011 0.00990
Ge22 -0.00006 0.00012 -0.00010
Ge23 -0.00017 -0.00068 0.00000
Ge24 0.00017 0.00156 0.00018
Ba1 0.00033 -0.00037 -0.00016
Ba2 -0.00093 0.00015 0.00140
Ba3 0.00324 0.00063 0.00211

Ge13 moved by 0.00008 0.00000 -0.01500; energy -151190.135052
Ti1 0.00021 -0.00056 -0.00013
Ti2 -0.00213 0.00053 -0.00339
Ti3 0.00026 0.00008 0.00305
Ti4 0.00057 -0.00098 0.00009
Ti5 -0.00035 -0.00113 -0.00014
Ti6 -0.00210 0.00035 0.00389
Ti7 -0.01495 0.00095 -0.05263
Ti8 -0.00023 -0.00087 0.00037
Ti9 -0.00007 -0.00011 -0.00047
Ti10 0.00200 0.00008 -0.00340
Ti11 0.01009 0.00090 -0.05021
Ti12 -0.00071 -0.00042 -0.00045
Ge1 -0.00002 0.00013 -0.00029
Ge2 -0.00013 0.00025 0.00121
Ge3 0.00056 -0.00054 0.00140
Ge4 0.00017 0.00001 -0.00023
Ge5 0.00093 -0.00049 -0.00812
Ge6 0.00019 0.00013 0.00031
Ge7 -0.00020 -0.00006 0.00032
Ge8 0.00002 -0.00086 0.00022
Ge9 0.00013 0.00015 0.00015
Ge10 -0.00008 0.00024 -0.00027
Ge11 0.01116 -0.00041 0.01012
Ge12 0.00023 -0.00004 0.00034
Ge13 -0.00357 -0.00065 0.11107
Ge14 0.00009 0.00029 -0.00008
Ge15 -0.00024 0.00092 0.00007
Ge16 0.00012 0.00087 -0.00056
Ge17 -0.00001 0.00017 0.00000
Ge18 0.00089 0.00002 -0.00029
Ge19 -0.00013 -0.00028 0.00121
Ge20 -0.00064 -0.00019 -0.00019
Ge21 -0.00040 0.00010 -0.01001
Ge22 0.00066 0.00011 0.00020
Ge23 -0.00016 -0.00069 0.00000
Ge24 0.00039 0.00155 0.00010
Ba1 0.00023 -0.00037 0.00026
Ba2 0.00054 0.00015 -0.00072
Ba3 -0.00329 0.00063 -0.00282

Ge14 moved by 0.01492 -0.00153 -0.00001; energy -151190.135104
Ti1 0.00013 -0.00060 -0.00031
Ti2 0.00955 -0.00009 -0.00637
Ti3 0.00248 0.00012 -0.00113
Ti4 0.00513 -0.00519 0.00444
Ti5 -0.00294 -0.00116 0.00018
Ti6 0.01078 -0.00024 0.00763
Ti7 -0.00292 0.00105 -0.00074
Ti8 0.00387 -0.00528 -0.00410
Ti9 -0.00002 -0.00016 0.00001
Ti10 0.00037 -0.00003 0.00053
Ti11 0.00162 0.00093 0.00087
Ti12 -0.00001 -0.00041 0.00029
Ge1 0.00051 0.00011 -0.00015
Ge2 -0.00182 0.00028 0.00067
Ge3 0.00036 -0.00058 -0.00012
Ge4 -0.00012 0.00002 -0.00006
Ge5 0.00104 -0.00049 0.00008
Ge6 -0.00305 0.00001 0.00108
Ge7 -0.00023 0.00006 0.00185
Ge8 0.00659 -0.00084 0.00537
Ge9 0.00101 0.00014 0.00035
Ge10 0.05880 -0.00516 -0.00008
Ge11 0.00046 -0.00045 0.00055
Ge12 0.00027 -0.00004 0.00043
Ge13 0.00104 -0.00065 -0.00054
Ge14 -0.10748 0.01627 -0.00117
Ge15 0.01407 0.00028 0.00022
Ge16 0.00699 0.00088 -0.00614
Ge17 -0.00024 0.00020 -0.00021
Ge18 -0.00227 0.00006 -0.00103
Ge19 -0.00121 -0.00025 0.00009
Ge20 -0.00049 -0.00018 -0.00013
Ge21 0.00042 0.00010 0.00030
Ge22 -0.00289 -0.00002 -0.00085
Ge23 -0.00050 -0.00055 -0.00175
Ge24 0.00089 0.00143 -0.00001
Ba1 0.00015 -0.00038 0.00005
Ba2 -0.00025 0.00014 0.00026
Ba3 -0.00005 0.00065 -0.00035

Ge14 moved by -0.01492 0.00153 0.00001; energy -151190.135006
Ti1 0.00031 -0.00052 -0.00012
Ti2 -0.00878 0.00113 0.00561
Ti3 -0.00220 0.00004 0.00139
Ti4 -0.00406 0.00342 -0.00428
Ti5 0.00252 -0.00109 -0.00031
Ti6 -0.01031 0.00093 -0.00669
Ti7 0.00323 0.00085 0.00032
Ti8 -0.00407 0.00370 0.00453
Ti9 0.00045 -0.00004 -0.00110
Ti10 -0.00031 0.00019 -0.00029
Ti11 -0.00177 0.00086 -0.00055
Ti12 -0.00069 -0.00044 -0.00002
Ge1 -0.00060 0.00016 0.00000
Ge2 0.00199 0.00021 -0.00061
Ge3 -0.00031 -0.00047 0.00038
Ge4 -0.00041 0.00001 0.00004
Ge5 -0.00047 -0.00049 0.00020
Ge6 0.00317 0.00025 -0.00115
Ge7 0.00002 -0.00019 -0.00159
Ge8 -0.00663 -0.00088 -0.00480
Ge9 -0.00052 0.00016 0.00004
Ge10 -0.05711 0.00505 0.00008
Ge11 0.00001 -0.00037 -0.00037
Ge12 0.00004 -0.00004 -0.00008
Ge13 -0.00131 -0.00064 -0.00056
Ge14 0.10455 -0.01543 0.00115
Ge15 -0.01473 0.00156 -0.00017
Ge16 -0.00706 0.00082 0.00517
Ge17 0.00011 0.00014 0.00007
Ge18 0.00165 -0.00003 0.00080
Ge19 0.00034 -0.00031 0.00054
Ge20 -0.00055 -0.00019 -0.00011
Ge21 0.00007 0.00011 -0.00056
Ge22 0.00352 0.00024 0.00092
Ge23 0.00021 -0.00082 0.00176
Ge24 -0.00031 0.00168 0.00029
Ba1 0.00039 -0.00036 0.00005
Ba2 -0.00019 0.00016 0.00041
Ba3 -0.00014 0.00062 -0.00038

Ge14 moved by -0.00008 0.00000 0.01500; energy -151190.134865
Ti1 -0.00042 -0.00056 -0.00028
Ti2 -0.00892 0.00055 0.00951
Ti3 -0.00183 0.00008 0.00097
Ti4 0.01269 -0.00098 0.04521
Ti5 -0.00028 -0.00113 0.00066
Ti6 0.01068 0.00033 0.01062
Ti7 -0.00020 0.00095 0.00161
Ti8 -0.01239 -0.00085 0.04869
Ti9 0.00121 -0.00011 -0.00060
Ti10 -0.00008 0.00008 0.00284
Ti11 0.00140 0.00089 0.00105
Ti12 -0.00022 -0.00043 0.00297
Ge1 -0.00026 0.00013 -0.00003
Ge2 0.00028 0.00025 -0.00135
Ge3 0.00035 -0.00052 -0.00031
Ge4 0.00005 0.00002 0.00005
Ge5 -0.00028 -0.00050 0.00022
Ge6 -0.00098 0.00014 0.00802
Ge7 0.00173 -0.00007 0.00147
Ge8 0.00669 -0.00085 0.00149
Ge9 0.00035 0.00015 0.00016
Ge10 -0.00021 0.00024 -0.00695
Ge11 0.00036 -0.00042 -0.00019
Ge12 -0.00007 -0.00004 0.00031
Ge13 0.00035 -0.00063 -0.00049
Ge14 -0.00002 0.00028 -0.13162
Ge15 -0.00025 0.00091 -0.00164
Ge16 -0.00741 0.00087 0.00088
Ge17 -0.00034 0.00017 0.00002
Ge18 -0.00063 0.00001 -0.00162
Ge19 0.00001 -0.00029 0.00065
Ge20 -0.00068 -0.00019 0.00002
Ge21 -0.00009 0.00011 -0.00029
Ge22 0.00159 0.00011 0.00773
Ge23 -0.00216 -0.00069 0.00156
Ge24 0.00015 0.00156 -0.00100
Ba1 0.00019 -0.00038 -0.00013
Ba2 -0.00017 0.00015 0.00019
Ba3 -0.00016 0.00064 -0.00039

Ge14 moved by 0.00008 0.00000 -0.01500; energy -151190.134887
Ti1 0.00089 -0.00056 -0.00011
Ti2 0.00947 0.00050 -0.01021
Ti3 0.00213 0.00008 -0.00074
Ti4 -0.01250 -0.00097 -0.04672
Ti5 -0.00012 -0.00112 -0.00079
Ti6 -0.01041 0.00037 -0.00980
Ti7 0.00030 0.00096 -0.00200
Ti8 0.01126 -0.00090 -0.04647
Ti9 -0.00078 -0.00010 -0.00049
Ti10 0.00016 0.00008 -0.00260
Ti11 -0.00151 0.00089 -0.00067
Ti12 -0.00042 -0.00042 -0.00271
Ge1 0.00018 0.00014 -0.00013
Ge2 -0.00010 0.00025 0.00144
Ge3 -0.00033 -0.00053 0.00059
Ge4 -0.00060 0.00001 -0.00007
Ge5 0.00087 -0.00048 0.00003
Ge6 0.00107 0.00013 -0.00829
Ge7 -0.00199 -0.00006 -0.00119
Ge8 -0.00671 -0.00086 -0.00071
Ge9 0.00015 0.00015 0.00025
Ge10 -0.00039 0.00023 0.00695
Ge11 0.00011 -0.00040 0.00036
Ge12 0.00037 -0.00004 0.00006
Ge13 -0.00062 -0.00066 -0.00062
Ge14 0.00133 0.00031 0.13152
Ge15 -0.00001 0.00091 0.00171
Ge16 0.00735 0.00085 -0.00205
Ge17 0.00019 0.00017 -0.00015
Ge18 0.00001 0.00002 0.00137
Ge19 -0.00089 -0.00028 -0.00004
Ge20 -0.00036 -0.00018 -0.00027
Ge21 0.00059 0.00011 0.00000
Ge22 -0.00097 0.00012 -0.00747
Ge23 0.00182 -0.00068 -0.00157
Ge24 0.00041 0.00155 0.00128
Ba1 0.00035 -0.00036 0.00023
Ba2 -0.00025 0.00015 0.00047
Ba3 -0.00003 0.00062 -0.00035

Ge15 moved by 0.01492 -0.00153 -0.00001; energy -151190.135069
Ti1 -0.00046 -0.00015 0.00060
Ti2 0.00112 0.00045 -0.00049
Ti3 0.00069 0.00005 -0.00020
Ti4 0.01914 -0.00149 -0.01265
Ti5 0.03299 -0.00330 -0.00027
Ti6 0.00143 0.00028 0.00083
Ti7 -0.00123 0.00093 -0.00015
Ti8 0.01656 -0.00150 0.01022
Ti9 0.00215 0.00017 -0.00222
Ti10 -0.00023 0.00006 -0.00010
Ti11 0.00030 0.00087 0.00075
Ti12 -0.00146 -0.00052 0.00041
Ge1 0.00789 0.00006 0.00702
Ge2 0.00076 0.00019 -0.00053
Ge3 0.00017 -0.00052 -0.00001
Ge4 0.00198 0.00004 0.00122
Ge5 0.00036 -0.00050 0.00017
Ge6 -0.00016 0.00026 -0.00210
Ge7 0.00234 -0.00082 0.00058
Ge8 -0.00406 -0.00458 0.00159
Ge9 0.00584 -0.00004 -0.00618
Ge10 0.00103 0.00031 -0.00006
Ge11 0.00065 -0.00040 0.00003
Ge12 0.00104 0.00006 -0.00027
Ge13 -0.00027 -0.00065 -0.00049
Ge14 0.01458 -0.00036 -0.00007
Ge15 -0.10071 0.01369 0.00087
Ge16 -0.00490 -0.00334 -0.00007
Ge17 -0.00027 0.00003 -0.00012
Ge18 0.00054 -0.00003 0.00047
Ge19 -0.00015 -0.00025 0.00026
Ge20 -0.00085 -0.00023 -0.00048
Ge21 0.00004 0.00011 -0.00036
Ge22 0.00010 0.00024 0.00214
Ge23 0.00183 -0.00138 0.00007
Ge24 0.00170 0.00185 -0.00006
Ba1 0.00010 -0.00033 -0.00066
Ba2 -0.00018 0.00011 0.00061
Ba3 -0.00038 0.00062 -0.00028

Ge15 moved by -0.01492 0.00153 0.00001; energy -151190.135133
Ti1 0.00079 -0.00098 -0.00104
Ti2 -0.00104 0.00060 0.00018
Ti3 -0.00037 0.00011 0.00045
Ti4 -0.01727 -0.00045 0.01162
Ti5 -0.03535 0.00135 0.00014
Ti6 -0.00164 0.00042 -0.00041
Ti7 0.00137 0.00098 -0.00024
Ti8 -0.01605 -0.00023 -0.00860
Ti9 -0.00179 -0.00038 0.00118
Ti10 0.00027 0.00011 0.00031
Ti11 -0.00042 0.00092 -0.00039
Ti12 0.00078 -0.00032 -0.00015
Ge1 -0.00802 0.00022 -0.00735
Ge2 -0.00059 0.00030 0.00065
Ge3 -0.00012 -0.00053 0.00026
Ge4 -0.00250 -0.00002 -0.00125
Ge5 0.00020 -0.00048 0.00008
Ge6 0.00024 0.00001 0.00194
Ge7 -0.00250 0.00070 -0.00021
Ge8 0.00419 0.00283 -0.00041
Ge9 -0.00543 0.00035 0.00674
Ge10 -0.00093 0.00015 0.00005
Ge11 -0.00017 -0.00041 0.00015
Ge12 -0.00074 -0.00015 0.00061
Ge13 -0.00002 -0.00064 -0.00062
Ge14 -0.01422 0.00093 0.00002
Ge15 0.10021 -0.01211 -0.00069
Ge16 0.00502 0.00502 -0.00151
Ge17 0.00014 0.00031 -0.00001
Ge18 -0.00118 0.00006 -0.00073
Ge19 -0.00071 -0.00032 0.00037
Ge20 -0.00021 -0.00014 0.00022
Ge21 0.00043 0.00010 0.00009
Ge22 0.00051 -0.00001 -0.00198
Ge23 -0.00210 0.00002 -0.00019
Ge24 -0.00112 0.00125 0.00033
Ba1 0.00043 -0.00041 0.00075
Ba2 -0.00026 0.00019 0.00007
Ba3 0.00017 0.00064 -0.00045

Ge15 moved by -0.00008 0.00000 0.01500; energy -151190.134790
Ti1 -0.00053 -0.00054 0.00064
Ti2 -0.00071 0.00054 -0.00079
Ti3 0.00001 0.00006 0.00064
Ti4 -0.00630 -0.00098 0.01011
Ti5 0.00127 -0.00113 0.01267
Ti6 0.00105 0.00035 0.00005
Ti7 0.00016 0.00096 -0.00008
Ti8 0.00595 -0.00088 0.00856
Ti9 0.00068 -0.00013 0.00105
Ti10 -0.00003 0.00009 -0.00011
Ti11 0.00025 0.00088 0.00081
Ti12 0.00004 -0.00043 -0.00151
Ge1 0.00545 0.00013 0.00249
Ge2 -0.00043 0.00024 0.00061
Ge3 0.00008 -0.00051 -0.00002
Ge4 0.00084 0.00001 -0.00128
Ge5 0.00032 -0.00050 0.00040
Ge6 -0.00188 0.00014 0.00157
Ge7 -0.00073 -0.00007 0.01544
Ge8 0.00281 -0.00085 0.03666
Ge9 -0.00447 0.00017 0.00079
Ge10 -0.00039 0.00023 0.00015
Ge11 -0.00004 -0.00041 0.00013
Ge12 -0.00174 -0.00003 0.00054
Ge13 -0.00031 -0.00063 -0.00061
Ge14 0.00016 0.00030 -0.00169
Ge15 0.00043 0.00091 -0.14315
Ge16 -0.00322 0.00086 0.03870
Ge17 -0.00016 0.00017 -0.00013
Ge18 0.00000 0.00000 0.00025
Ge19 -0.00060 -0.00028 0.00049
Ge20 -0.00078 -0.00017 -0.00023
Ge21 0.00025 0.00011 -0.00028
Ge22 0.00203 0.00012 0.00132
Ge23 -0.00025 -0.00068 0.01693
Ge24 0.00006 0.00156 -0.00166
Ba1 0.00052 -0.00039 0.00028
Ba2 -0.00003 0.00015 0.00083
Ba3 0.00027 0.00063 -0.00061

Ge15 moved by 0.00008 0.00000 -0.01500; energy -151190.134777
Ti1 0.00103 -0.00059 -0.00117
Ti2 0.00081 0.00051 0.00047
Ti3 0.00030 0.00009 -0.00039
Ti4 0.00799 -0.00097 -0.01062
Ti5 -0.00110 -0.00112 -0.01283
Ti6 -0.00128 0.00035 0.00039
Ti7 -0.00002 0.00095 -0.00032
Ti8 -0.00576 -0.00087 -0.00751
Ti9 -0.00028 -0.00007 -0.00205
Ti10 0.00009 0.00007 0.00033
Ti11 -0.00035 0.00090 -0.00045
Ti12 -0.00067 -0.00042 0.00178
Ge1 -0.00560 0.00014 -0.00272
Ge2 0.00062 0.00026 -0.00047
Ge3 -0.00005 -0.00054 0.00029
Ge4 -0.00140 0.00002 0.00129
Ge5 0.00024 -0.00048 -0.00016
Ge6 0.00194 0.00013 -0.00171
Ge7 0.00039 -0.00006 -0.01542
Ge8 -0.00288 -0.00086 -0.03771
Ge9 0.00486 0.00013 -0.00036
Ge10 0.00040 0.00024 -0.00016
Ge11 0.00052 -0.00040 0.00005
Ge12 0.00204 -0.00005 -0.00019
Ge13 0.00002 -0.00066 -0.00051
Ge14 -0.00008 0.00029 0.00166
Ge15 -0.00205 0.00092 0.14327
Ge16 0.00324 0.00086 -0.03798
Ge17 0.00001 0.00017 0.00001
Ge18 -0.00060 0.00002 -0.00052
Ge19 -0.00028 -0.00028 0.00013
Ge20 -0.00026 -0.00019 0.00001
Ge21 0.00023 0.00010 0.00001
Ge22 -0.00144 0.00010 -0.00120
Ge23 -0.00017 -0.00069 -0.01670
Ge24 0.00046 0.00155 0.00196
Ba1 0.00001 -0.00035 -0.00020
Ba2 -0.00042 0.00015 -0.00017
Ba3 -0.00047 0.00063 -0.00012

Ge16 moved by 0.01492 -0.00153 -0.00001; energy -151190.135113
Ti1 -0.00148 -0.00070 -0.00109
Ti2 0.00042 0.00047 0.00037
Ti3 0.00096 0.00014 0.00014
Ti4 0.00016 -0.00064 -0.00245
Ti5 0.02028 -0.00170 0.01406
Ti6 -0.00284 0.00020 0.00013
Ti7 0.00055 0.00097 -0.00012
Ti8 0.03520 -0.00302 0.00026
Ti9 0.02509 -0.00076 -0.01743
Ti10 0.00042 0.00003 -0.00038
Ti11 0.00043 0.00091 0.00038
Ti12 -0.00058 -0.00007 0.00251
Ge1 0.00022 0.00031 0.00196
Ge2 -0.00048 0.00026 0.00004
Ge3 -0.00004 -0.00054 -0.00001
Ge4 0.00054 0.00004 0.00026
Ge5 0.00049 -0.00048 -0.00008
Ge6 0.00084 0.00004 -0.00004
Ge7 0.00125 0.00027 0.00016
Ge8 0.00305 -0.00164 0.00135
Ge9 0.01089 0.00000 -0.00032
Ge10 0.00179 0.00026 -0.00180
Ge11 0.00014 -0.00046 -0.00005
Ge12 0.00067 -0.00026 0.00045
Ge13 -0.00027 -0.00060 -0.00065
Ge14 0.00716 0.00034 -0.00738
Ge15 -0.00515 -0.00325 -0.00293
Ge16 -0.10498 0.01311 0.00391
Ge17 0.00057 0.00041 -0.00208
Ge18 0.00131 0.00004 0.00153
Ge19 -0.00065 -0.00032 0.00049
Ge20 -0.00063 -0.00015 -0.00015
Ge21 0.00036 0.00011 0.00003
Ge22 0.00666 0.00012 0.00678
Ge23 -0.00489 -0.00464 0.00254
Ge24 0.00304 0.00078 -0.00072
Ba1 -0.00012 -0.00040 -0.00017
Ba2 0.00006 0.00014 0.00059
Ba3 -0.00042 0.00066 -0.00011

Ge16 moved by -0.01492 0.00153 0.00001; energy -151190.135019
Ti1 0.00195 -0.00043 0.00069
Ti2 -0.00029 0.00057 -0.00072
Ti3 -0.00068 0.00003 0.00011
Ti4 0.00079 -0.00132 0.00249
Ti5 -0.02188 -0.00058 -0.01532
Ti6 0.00270 0.00050 0.00031
Ti7 -0.00042 0.00094 -0.00029
Ti8 -0.03357 0.00100 0.00030
Ti9 -0.02595 0.00053 0.01762
Ti10 -0.00034 0.00013 0.00062
Ti11 -0.00055 0.00087 -0.00001
Ti12 -0.00001 -0.00078 -0.00222
Ge1 -0.00028 -0.00004 -0.00215
Ge2 0.00067 0.00023 0.00008
Ge3 0.00007 -0.00051 0.00028
Ge4 -0.00108 0.00000 -0.00024
Ge5 0.00008 -0.00050 0.00033
Ge6 -0.00079 0.00024 -0.00007
Ge7 -0.00155 -0.00040 0.00009
Ge8 -0.00299 -0.00008 -0.00058
Ge9 -0.01046 0.00032 0.00070
Ge10 -0.00178 0.00021 0.00180
Ge11 0.00033 -0.00036 0.00023
Ge12 -0.00042 0.00019 -0.00006
Ge13 -0.00002 -0.00069 -0.00046
Ge14 -0.00690 0.00024 0.00723
Ge15 0.00478 0.00510 0.00357
Ge16 0.10531 -0.01112 -0.00519
Ge17 -0.00070 -0.00006 0.00195
Ge18 -0.00191 -0.00001 -0.00182
Ge19 -0.00023 -0.00025 0.00012
Ge20 -0.00042 -0.00021 -0.00010
Ge21 0.00011 0.00010 -0.00031
Ge22 -0.00601 0.00009 -0.00656
Ge23 0.00455 0.00331 -0.00309
Ge24 -0.00250 0.00232 0.00097
Ba1 0.00067 -0.00034 0.00025
Ba2 -0.00049 0.00016 0.00005
Ba3 0.00022 0.00060 -0.00061

Ge16 moved by -0.00008 0.00000 0.01500; energy -151190.134679
Ti1 0.00062 -0.00058 -0.00348
Ti2 0.00030 0.00053 -0.00030
Ti3 0.00014 0.00008 0.00026
Ti4 0.00133 -0.00098 0.00188
Ti5 0.00941 -0.00113 0.01317
Ti6 0.00018 0.00035 0.00154
Ti7 -0.00028 0.00095 -0.00051
Ti8 -0.00106 -0.00086 0.00771
Ti9 -0.01422 -0.00009 0.01576
Ti10 -0.00049 0.00008 0.00016
Ti11 0.00008 0.00090 -0.00009
Ti12 -0.00200 -0.00042 0.00142
Ge1 0.00175 0.00014 0.00073
Ge2 0.00015 0.00025 0.00050
Ge3 -0.00002 -0.00052 0.00018
Ge4 -0.00021 0.00001 0.00132
Ge5 0.00032 -0.00049 0.00004
Ge6 0.00019 0.00014 -0.00123
Ge7 -0.00012 -0.00007 -0.00199
Ge8 -0.00009 -0.00086 0.01844
Ge9 0.00047 0.00015 -0.00338
Ge10 -0.00105 0.00023 0.00006
Ge11 0.00052 -0.00041 0.00045
Ge12 0.00076 -0.00004 0.00086
Ge13 -0.00022 -0.00064 -0.00056
Ge14 -0.00559 0.00029 0.00146
Ge15 0.00065 0.00092 0.03751
Ge16 0.00581 0.00086 -0.15230
Ge17 -0.00255 0.00018 0.00112
Ge18 0.00072 0.00002 -0.00005
Ge19 -0.00022 -0.00029 0.00040
Ge20 -0.00113 -0.00019 0.00123
Ge21 0.00024 0.00011 -0.00021
Ge22 0.00589 0.00010 0.00157
Ge23 -0.00085 -0.00070 0.03759
Ge24 0.00068 0.00156 0.01926
Ba1 0.00059 -0.00036 -0.00042
Ba2 -0.00028 0.00016 0.00012
Ba3 -0.00038 0.00063 -0.00021

Ge16 moved by 0.00008 0.00000 -0.01500; energy -151190.134761
Ti1 -0.00018 -0.00055 0.00309
Ti2 -0.00016 0.00052 -0.00003
Ti3 0.00016 0.00007 0.00000
Ti4 -0.00049 -0.00097 -0.00196
Ti5 -0.01065 -0.00112 -0.01383
Ti6 -0.00040 0.00036 -0.00110
Ti7 0.00041 0.00096 0.00011
Ti8 0.00018 -0.00089 -0.00713
Ti9 0.01373 -0.00012 -0.01623
Ti10 0.00058 0.00009 0.00006
Ti11 -0.00020 0.00089 0.00046
Ti12 0.00132 -0.00042 -0.00100
Ge1 -0.00179 0.00013 -0.00092
Ge2 0.00001 0.00025 -0.00037
Ge3 0.00006 -0.00053 0.00008
Ge4 -0.00030 0.00001 -0.00133
Ge5 0.00025 -0.00049 0.00021
Ge6 -0.00012 0.00012 0.00111
Ge7 -0.00006 -0.00007 0.00225
Ge8 0.00026 -0.00085 -0.01797
Ge9 0.00012 0.00016 0.00379
Ge10 0.00109 0.00024 -0.00008
Ge11 -0.00004 -0.00041 -0.00026
Ge12 -0.00044 -0.00004 -0.00053
Ge13 -0.00006 -0.00065 -0.00055
Ge14 0.00584 0.00029 -0.00149
Ge15 -0.00089 0.00090 -0.03921
Ge16 -0.00430 0.00086 0.15112
Ge17 0.00241 0.00017 -0.00124
Ge18 -0.00131 0.00001 -0.00022
Ge19 -0.00064 -0.00028 0.00022
Ge20 0.00011 -0.00017 -0.00148
Ge21 0.00024 0.00010 -0.00007
Ge22 -0.00525 0.00012 -0.00147
Ge23 0.00063 -0.00067 -0.03588
Ge24 -0.00006 0.00155 -0.01872
Ba1 -0.00006 -0.00038 0.00051
Ba2 -0.00016 0.00014 0.00055
Ba3 0.00018 0.00063 -0.00053

Ge17 moved by 0.01492 -0.00153 -0.00001; energy -151190.135187
Ti1 0.00432 -0.00292 0.00153
Ti2 -0.00036 0.00050 -0.00029
Ti3 0.00016 0.00009 0.00009
Ti4 -0.00056 -0.00103 -0.00047
Ti5 0.00009 -0.00083 -0.00169
Ti6 -0.00050 0.00035 0.00049
Ti7 -0.00001 0.00094 -0.00029
Ti8 -0.00020 -0.00097 0.00120
Ti9 0.00669 -0.00389 -0.00781
Ti10 -0.00022 0.00006 0.00001
Ti11 -0.00025 0.00089 0.00038
Ti12 -0.00286 -0.00055 -0.00002
Ge1 -0.00127 -0.00015 0.00200
Ge2 0.00063 0.00026 -0.00006
Ge3 0.00031 -0.00053 0.00013
Ge4 0.00101 0.00000 0.00033
Ge5 0.00034 -0.00050 0.00007
Ge6 0.00086 0.00013 -0.00002
Ge7 0.00506 -0.00030 0.00516
Ge8 0.00041 -0.00067 0.00274
Ge9 -0.00017 -0.00013 -0.00234
Ge10 0.00008 0.00022 0.00013
Ge11 0.00047 -0.00041 -0.00025
Ge12 0.00164 -0.00033 0.00892
Ge13 0.00023 -0.00066 -0.00061
Ge14 -0.00008 0.00033 -0.00028
Ge15 -0.00040 0.00075 -0.00005
Ge16 0.00065 0.00110 -0.00304
Ge17 -0.09282 0.01485 -0.01296
Ge18 0.00033 0.00003 -0.00009
Ge19 -0.00036 -0.00027 0.00035
Ge20 0.05158 -0.00744 0.01636
Ge21 0.00028 0.00010 -0.00017
Ge22 0.00070 0.00010 0.00024
Ge23 0.00615 -0.00084 -0.00450
Ge24 0.01217 0.00138 0.00033
Ba1 0.00802 -0.00055 -0.00537
Ba2 -0.00086 0.00011 0.00022
Ba3 -0.00121 0.00078 -0.00035

Ge17 moved by -0.01492 0.00153 0.00001; energy -151190.135108
Ti1 -0.00404 0.00164 -0.00202
Ti2 0.00045 0.00055 -0.00005
Ti3 0.00014 0.00007 0.00017
Ti4 0.00144 -0.00092 0.00056
Ti5 -0.00039 -0.00141 0.00153
Ti6 0.00031 0.00036 -0.00004
Ti7 0.00013 0.00097 -0.00010
Ti8 -0.00026 -0.00078 -0.00066
Ti9 -0.00642 0.00349 0.00662
Ti10 0.00028 0.00011 0.00021
Ti11 0.00011 0.00090 -0.00001
Ti12 0.00219 -0.00030 0.00028
Ge1 0.00120 0.00042 -0.00211
Ge2 -0.00043 0.00023 0.00019
Ge3 -0.00028 -0.00052 0.00013
Ge4 -0.00154 0.00003 -0.00041
Ge5 0.00023 -0.00048 0.00018
Ge6 -0.00079 0.00014 -0.00010
Ge7 -0.00519 0.00017 -0.00476
Ge8 -0.00034 -0.00104 -0.00198
Ge9 0.00056 0.00043 0.00270
Ge10 -0.00009 0.00024 -0.00014
Ge11 -0.00002 -0.00041 0.00041
Ge12 -0.00134 0.00025 -0.00854
Ge13 -0.00051 -0.00063 -0.00050
Ge14 0.00027 0.00026 0.00025
Ge15 0.00001 0.00108 0.00011
Ge16 -0.00062 0.00061 0.00189
Ge17 0.09516 -0.01492 0.01397
Ge18 -0.00092 0.00000 -0.00018
Ge19 -0.00054 -0.00030 0.00028
Ge20 -0.05472 0.00783 -0.01779
Ge21 0.00021 0.00011 -0.00011
Ge22 -0.00011 0.00012 -0.00013
Ge23 -0.00635 -0.00053 0.00436
Ge24 -0.01138 0.00171 -0.00005
Ba1 -0.00793 -0.00019 0.00572
Ba2 0.00044 0.00019 0.00044
Ba3 0.00107 0.00049 -0.00035

Ge17 moved by -0.00008 0.00000 0.01500; energy -151190.135013
Ti1 0.00654 -0.00055 0.03590
Ti2 -0.00016 0.00052 -0.00024
Ti3 0.00002 0.00007 0.00014
Ti4 0.00055 -0.00098 -0.00003
Ti5 -0.00035 -0.00112 0.00202
Ti6 0.00014 0.00035 0.00032
Ti7 0.00012 0.00096 -0.00008
Ti8 0.00009 -0.00087 0.00038
Ti9 -0.00961 -0.00011 0.03879
Ti10 0.00007 0.00007 -0.00001
Ti11 0.00014 0.00090 0.00050
Ti12 -0.00034 -0.00041 -0.00004
Ge1 -0.00089 0.00014 0.00775
Ge2 0.00029 0.00024 0.00012
Ge3 -0.00006 -0.00052 0.00032
Ge4 -0.00015 0.00001 0.00169
Ge5 0.00035 -0.00048 0.00004
Ge6 -0.00020 0.00014 -0.00005
Ge7 0.00631 -0.00008 0.00130
Ge8 0.00135 -0.00086 0.00181
Ge9 0.00254 0.00015 0.00782
Ge10 0.00008 0.00023 -0.00009
Ge11 0.00027 -0.00041 -0.00042
Ge12 0.00382 -0.00004 0.00448
Ge13 -0.00015 -0.00064 -0.00062
Ge14 -0.00004 0.00030 0.00007
Ge15 -0.00023 0.00093 -0.00004
Ge16 -0.00199 0.00084 0.00059
Ge17 -0.01383 0.00017 -0.11618
Ge18 -0.00040 0.00001 -0.00023
Ge19 -0.00060 -0.00028 0.00041
Ge20 0.02081 -0.00018 0.00981
Ge21 0.00011 0.00012 -0.00010
Ge22 0.00041 0.00011 0.00019
Ge23 -0.00658 -0.00067 0.00186
Ge24 0.00153 0.00156 -0.00333
Ba1 -0.00769 -0.00038 0.00470
Ba2 -0.00119 0.00014 -0.00036
Ba3 -0.00105 0.00062 0.00081

Ge17 moved by 0.00008 0.00000 -0.01500; energy -151190.134963
Ti1 -0.00554 -0.00057 -0.03517
Ti2 0.00027 0.00053 -0.00009
Ti3 0.00029 0.00009 0.00011
Ti4 0.00034 -0.00097 0.00012
Ti5 -0.00001 -0.00113 -0.00215
Ti6 -0.00031 0.00035 0.00013
Ti7 0.00002 0.00095 -0.00032
Ti8 -0.00058 -0.00088 0.00018
Ti9 0.01076 -0.00010 -0.04112
Ti10 -0.00001 0.00010 0.00023
Ti11 -0.00025 0.00089 -0.00013
Ti12 -0.00031 -0.00044 0.00032
Ge1 0.00078 0.00013 -0.00778
Ge2 -0.00011 0.00025 0.00001
Ge3 0.00010 -0.00053 -0.00005
Ge4 -0.00042 0.00002 -0.00169
Ge5 0.00023 -0.00049 0.00020
Ge6 0.00025 0.00013 -0.00007
Ge7 -0.00649 -0.00006 -0.00108
Ge8 -0.00125 -0.00085 -0.00107
Ge9 -0.00212 0.00015 -0.00765
Ge10 -0.00009 0.00023 0.00007
Ge11 0.00022 -0.00041 0.00061
Ge12 -0.00351 -0.00004 -0.00435
Ge13 -0.00013 -0.00065 -0.00049
Ge14 0.00023 0.00028 -0.00010
Ge15 -0.00013 0.00090 0.00010
Ge16 0.00207 0.00088 -0.00177
Ge17 0.01235 0.00017 0.11583
Ge18 -0.00021 0.00002 -0.00004
Ge19 -0.00026 -0.00029 0.00020
Ge20 -0.02158 -0.00018 -0.00952
Ge21 0.00037 0.00010 -0.00019
Ge22 0.00017 0.00011 -0.00009
Ge23 0.00634 -0.00070 -0.00182
Ge24 -0.00103 0.00155 0.00364
Ba1 0.00804 -0.00036 -0.00445
Ba2 0.00077 0.00016 0.00100
Ba3 0.00078 0.00065 -0.00157

Ge18 moved by 0.01492 -0.00153 -0.00001; energy -151190.134847
Ti1 -0.00094 -0.00056 0.00005
Ti2 -0.00027 0.00065 -0.00090
Ti3 0.00327 -0.00016 0.00243
Ti4 0.00215 -0.00099 -0.00007
Ti5 -0.00135 -0.00110 -0.00029
Ti6 0.00388 -0.00509 -0.00466
Ti7 0.00253 0.00073 -0.00113
Ti8 0.00666 -0.00085 0.00306
Ti9 -0.00291 -0.00013 -0.00073
Ti10 0.00265 -0.00533 0.00386
Ti11 0.07696 0.00050 0.00287
Ti12 0.00625 -0.00038 -0.00188
Ge1 0.00008 0.00012 -0.00004
Ge2 -0.00418 0.00011 0.00096
Ge3 -0.00053 -0.00053 0.00017
Ge4 -0.00033 0.00002 -0.00011
Ge5 0.00046 -0.00041 0.00028
Ge6 -0.00183 0.00019 0.00030
Ge7 0.00069 -0.00010 -0.00024
Ge8 -0.00036 -0.00082 0.00050
Ge9 0.00083 0.00016 0.00037
Ge10 -0.00357 0.00014 -0.00100
Ge11 0.00126 -0.00039 -0.00261
Ge12 0.00030 -0.00004 0.00040
Ge13 -0.00041 -0.00060 -0.00181
Ge14 -0.00184 0.00034 -0.00035
Ge15 0.00069 0.00086 0.00034
Ge16 0.00164 0.00090 0.00047
Ge17 0.00056 0.00019 -0.00016
Ge18 -0.14961 0.01582 -0.00088
Ge19 -0.00041 -0.00025 0.00058
Ge20 -0.00031 -0.00018 -0.00044
Ge21 -0.00016 0.00014 0.00132
Ge22 0.05556 -0.00435 0.00013
Ge23 0.00064 -0.00061 -0.00006
Ge24 0.00204 0.00159 -0.00090
Ba1 0.00042 -0.00037 0.00023
Ba2 -0.00001 0.00014 0.00063
Ba3 -0.00045 0.00061 -0.00068

Ge18 moved by -0.01492 0.00153 0.00001; energy -151190.134622
Ti1 0.00136 -0.00056 -0.00045
Ti2 0.00036 0.00040 0.00054
Ti3 -0.00295 0.00031 -0.00217
Ti4 -0.00131 -0.00096 0.00015
Ti5 0.00090 -0.00114 0.00016
Ti6 -0.00422 0.00568 0.00513
Ti7 -0.00239 0.00117 0.00075
Ti8 -0.00757 -0.00092 -0.00277
Ti9 0.00334 -0.00008 -0.00035
Ti10 -0.00277 0.00539 -0.00369
Ti11 -0.07271 0.00133 -0.00238
Ti12 -0.00731 -0.00048 0.00239
Ge1 -0.00015 0.00015 -0.00011
Ge2 0.00437 0.00039 -0.00090
Ge3 0.00055 -0.00053 0.00012
Ge4 -0.00019 0.00001 0.00007
Ge5 0.00008 -0.00057 -0.00004
Ge6 0.00194 0.00008 -0.00040
Ge7 -0.00093 -0.00003 0.00050
Ge8 0.00048 -0.00089 0.00023
Ge9 -0.00033 0.00014 0.00003
Ge10 0.00358 0.00034 0.00108
Ge11 -0.00077 -0.00043 0.00269
Ge12 0.00000 -0.00004 -0.00004
Ge13 0.00011 -0.00069 0.00066
Ge14 0.00207 0.00025 0.00030
Ge15 -0.00103 0.00097 -0.00027
Ge16 -0.00159 0.00082 -0.00157
Ge17 -0.00069 0.00015 0.00002
Ge18 0.14750 -0.01624 0.00058
Ge19 -0.00049 -0.00032 0.00008
Ge20 -0.00074 -0.00019 0.00019
Ge21 0.00063 0.00008 -0.00156
Ge22 -0.05656 0.00518 -0.00003
Ge23 -0.00104 -0.00075 0.00006
Ge24 -0.00149 0.00152 0.00116
Ba1 0.00011 -0.00037 -0.00014
Ba2 -0.00042 0.00016 0.00004
Ba3 0.00025 0.00065 -0.00006

Ge18 moved by -0.00008 0.00000 0.01500; energy -151190.134955
Ti1 0.00042 -0.00057 -0.00029
Ti2 0.00019 0.00053 -0.00100
Ti3 0.00214 0.00009 0.00358
Ti4 0.00061 -0.00098 0.00170
Ti5 -0.00024 -0.00112 -0.00022
Ti6 -0.01155 0.00036 0.04878
Ti7 -0.00244 0.00096 0.00273
Ti8 -0.00012 -0.00090 0.00049
Ti9 0.00019 -0.00011 0.00003
Ti10 0.01160 0.00008 0.05089
Ti11 -0.00016 0.00089 0.00136
Ti12 -0.00069 -0.00043 0.00075
Ge1 -0.00007 0.00013 -0.00013
Ge2 -0.00167 0.00024 0.01224
Ge3 0.00050 -0.00053 0.00010
Ge4 -0.00025 0.00002 -0.00016
Ge5 0.00023 -0.00049 -0.00146
Ge6 0.00070 0.00014 -0.00172
Ge7 -0.00075 -0.00005 0.00043
Ge8 0.00014 -0.00085 0.00070
Ge9 0.00016 0.00015 0.00022
Ge10 0.00135 0.00024 0.01201
Ge11 0.00036 -0.00041 0.00005
Ge12 0.00019 -0.00003 0.00013
Ge13 -0.00164 -0.00065 -0.00041
Ge14 -0.00082 0.00029 -0.00150
Ge15 0.00043 0.00091 0.00043
Ge16 0.00170 0.00086 -0.00047
Ge17 -0.00003 0.00018 -0.00016
Ge18 -0.00060 0.00001 -0.12377
Ge19 -0.00026 -0.00028 0.00123
Ge20 -0.00050 -0.00019 -0.00023
Ge21 0.00163 0.00011 0.00003
Ge22 0.00087 0.00013 -0.00661
Ge23 -0.00017 -0.00068 -0.00004
Ge24 -0.00130 0.00155 0.00023
Ba1 0.00032 -0.00037 0.00019
Ba2 -0.00045 0.00016 0.00039
Ba3 0.00001 0.00063 -0.00051

Ge18 moved by 0.00008 0.00000 -0.01500; energy -151190.134908
Ti1 0.00004 -0.00056 -0.00011
Ti2 -0.00007 0.00053 0.00070
Ti3 -0.00179 0.00007 -0.00331
Ti4 0.00029 -0.00098 -0.00163
Ti5 -0.00016 -0.00113 0.00010
Ti6 0.01192 0.00034 -0.05024
Ti7 0.00264 0.00096 -0.00321
Ti8 -0.00060 -0.00085 -0.00007
Ti9 0.00023 -0.00010 -0.00111
Ti10 -0.01099 0.00009 -0.04870
Ti11 -0.00049 0.00090 -0.00107
Ti12 -0.00017 -0.00041 -0.00040
Ge1 0.00000 0.00014 -0.00002
Ge2 0.00175 0.00025 -0.01195
Ge3 -0.00048 -0.00052 0.00018
Ge4 -0.00030 0.00001 0.00013
Ge5 0.00036 -0.00049 0.00170
Ge6 -0.00062 0.00013 0.00159
Ge7 0.00050 -0.00008 -0.00018
Ge8 -0.00004 -0.00086 0.00003
Ge9 0.00033 0.00016 0.00018
Ge10 -0.00146 0.00023 -0.01221
Ge11 0.00008 -0.00041 0.00016
Ge12 0.00012 -0.00005 0.00023
Ge13 0.00143 -0.00064 -0.00066
Ge14 0.00101 0.00030 0.00149
Ge15 -0.00077 0.00091 -0.00034
Ge16 -0.00164 0.00085 -0.00064
Ge17 -0.00011 0.00017 0.00003
Ge18 -0.00055 0.00002 0.12353
Ge19 -0.00065 -0.00029 -0.00063
Ge20 -0.00054 -0.00018 -0.00002
Ge21 -0.00108 0.00010 -0.00032
Ge22 0.00009 0.00009 0.00673
Ge23 -0.00016 -0.00069 0.00004
Ge24 0.00186 0.00156 0.00004
Ba1 0.00022 -0.00037 -0.00010
Ba2 0.00003 0.00014 0.00027
Ba3 -0.00020 0.00063 -0.00022

Ge19 moved by 0.01492 -0.00153 -0.00001; energy -151190.134857
Ti1 0.00024 -0.00060 -0.00033
Ti2 0.00037 0.00055 -0.00217
Ti3 0.03701 -0.00081 -0.02160
Ti4 -0.00023 -0.00101 0.00008
Ti5 0.00022 -0.00117 0.00019
Ti6 0.00184 0.00038 -0.00004
Ti7 -0.00092 0.00098 0.00147
Ti8 -0.00067 -0.00086 0.00071
Ti9 0.00029 -0.00011 -0.00084
Ti10 -0.00177 0.00042 0.00030
Ti11 0.01097 0.00061 0.01348
Ti12 -0.00049 -0.00036 0.00025
Ge1 -0.00020 0.00010 0.00067
Ge2 0.00242 0.00023 0.00021
Ge3 0.00689 -0.00055 -0.00914
Ge4 0.00152 -0.00002 0.00109
Ge5 -0.00037 -0.00071 -0.00394
Ge6 0.00096 0.00014 -0.00012
Ge7 0.00018 -0.00006 0.00036
Ge8 -0.00003 -0.00087 0.00041
Ge9 0.00033 0.00016 0.00011
Ge10 -0.00027 0.00022 -0.00041
Ge11 -0.00295 -0.00046 -0.00202
Ge12 0.00092 -0.00004 0.00031
Ge13 0.00039 -0.00064 -0.00090
Ge14 -0.00068 0.00032 0.00043
Ge15 0.00011 0.00094 -0.00012
Ge16 -0.00018 0.00083 -0.00035
Ge17 0.00002 0.00019 -0.00024
Ge18 -0.00030 0.00005 0.00006
Ge19 -0.13850 0.00830 0.01814
Ge20 0.00213 -0.00022 -0.00098
Ge21 0.05552 -0.00547 0.01619
Ge22 0.00021 0.00005 -0.00024
Ge23 -0.00003 -0.00068 -0.00021
Ge24 0.00027 0.00153 -0.00012
Ba1 0.01496 -0.00100 0.00400
Ba2 -0.00110 0.00016 0.00081
Ba3 0.01092 -0.00055 -0.01551

Ge19 moved by -0.01492 0.00153 0.00001; energy -151190.134759
Ti1 0.00023 -0.00053 -0.00008
Ti2 -0.00026 0.00050 0.00186
Ti3 -0.03857 0.00095 0.02281
Ti4 0.00113 -0.00095 -0.00002
Ti5 -0.00061 -0.00108 -0.00031
Ti6 -0.00201 0.00033 0.00046
Ti7 0.00105 0.00093 -0.00191
Ti8 0.00020 -0.00089 -0.00016
Ti9 0.00015 -0.00010 -0.00025
Ti10 0.00153 -0.00025 -0.00010
Ti11 -0.01114 0.00117 -0.01307
Ti12 -0.00010 -0.00049 0.00004
Ge1 0.00013 0.00017 -0.00081
Ge2 -0.00227 0.00026 -0.00009
Ge3 -0.00669 -0.00051 0.00915
Ge4 -0.00205 0.00005 -0.00109
Ge5 0.00102 -0.00027 0.00420
Ge6 -0.00091 0.00013 0.00001
Ge7 -0.00045 -0.00007 -0.00009
Ge8 0.00012 -0.00084 0.00032
Ge9 0.00017 0.00014 0.00028
Ge10 0.00027 0.00024 0.00039
Ge11 0.00333 -0.00035 0.00225
Ge12 -0.00062 -0.00004 0.00005
Ge13 -0.00062 -0.00065 -0.00026
Ge14 0.00086 0.00026 -0.00046
Ge15 -0.00045 0.00088 0.00020
Ge16 0.00024 0.00088 -0.00077
Ge17 -0.00016 0.00015 0.00010
Ge18 -0.00037 -0.00002 -0.00032
Ge19 0.14139 -0.00941 -0.01732
Ge20 -0.00315 -0.00014 0.00072
Ge21 -0.05727 0.00635 -0.01746
Ge22 0.00036 0.00017 0.00035
Ge23 -0.00030 -0.00069 0.00020
Ge24 0.00028 0.00158 0.00040
Ba1 -0.01390 0.00021 -0.00364
Ba2 0.00068 0.00014 -0.00015
Ba3 -0.01117 0.00175 0.01458

Ge19 moved by -0.00008 0.00000 0.01500; energy -151190.135339
Ti1 0.00035 -0.00056 -0.00015
Ti2 -0.00041 0.00053 0.00111
Ti3 -0.02250 0.00007 0.00790
Ti4 0.00069 -0.00097 -0.00065
Ti5 -0.00030 -0.00113 -0.00002
Ti6 0.00152 0.00037 0.00074
Ti7 -0.00025 0.00095 -0.00520
Ti8 -0.00027 -0.00087 -0.00053
Ti9 -0.00024 -0.00014 -0.00073
Ti10 -0.00138 0.00008 0.00182
Ti11 -0.00278 0.00087 -0.00235
Ti12 -0.00104 -0.00043 0.00045
Ge1 -0.00015 0.00014 -0.00004
Ge2 -0.00142 0.00024 -0.00026
Ge3 0.00846 -0.00052 0.02786
Ge4 -0.00019 0.00002 0.00058
Ge5 -0.00721 -0.00048 0.00469
Ge6 -0.00030 0.00014 -0.00054
Ge7 -0.00005 -0.00007 0.00015
Ge8 0.00007 -0.00085 0.00036
Ge9 0.00064 0.00015 0.00012
Ge10 -0.00010 0.00024 0.00019
Ge11 0.00168 -0.00042 0.00615
Ge12 -0.00118 -0.00003 0.00033
Ge13 -0.00128 -0.00064 -0.00149
Ge14 -0.00015 0.00029 0.00034
Ge15 -0.00024 0.00091 0.00021
Ge16 0.00021 0.00085 -0.00047
Ge17 -0.00003 0.00019 0.00004
Ge18 -0.00008 0.00001 0.00081
Ge19 0.01816 -0.00027 -0.06775
Ge20 -0.00192 -0.00018 -0.00032
Ge21 0.01430 0.00011 0.00231
Ge22 0.00064 0.00012 -0.00019
Ge23 -0.00048 -0.00065 -0.00011
Ge24 0.00043 0.00154 0.00035
Ba1 0.00891 -0.00039 0.00084
Ba2 0.00031 0.00015 -0.00038
Ba3 -0.01240 0.00062 0.02379

Ge19 moved by 0.00008 0.00000 -0.01500; energy -151190.135378
Ti1 0.00009 -0.00056 -0.00026
Ti2 0.00053 0.00052 -0.00148
Ti3 0.02245 0.00009 -0.00755
Ti4 0.00024 -0.00098 0.00070
Ti5 -0.00012 -0.00111 -0.00012
Ti6 -0.00169 0.00034 -0.00028
Ti7 0.00059 0.00096 0.00466
Ti8 -0.00020 -0.00088 0.00108
Ti9 0.00067 -0.00007 -0.00035
Ti10 0.00141 0.00008 -0.00165
Ti11 0.00270 0.00091 0.00273
Ti12 0.00042 -0.00041 -0.00019
Ge1 0.00008 0.00013 -0.00011
Ge2 0.00163 0.00025 0.00041
Ge3 -0.00851 -0.00053 -0.02521
Ge4 -0.00034 0.00001 -0.00061
Ge5 0.00758 -0.00049 -0.00425
Ge6 0.00036 0.00013 0.00041
Ge7 -0.00021 -0.00006 0.00011
Ge8 0.00002 -0.00086 0.00037
Ge9 -0.00015 0.00015 0.00028
Ge10 0.00010 0.00023 -0.00019
Ge11 -0.00132 -0.00040 -0.00600
Ge12 0.00148 -0.00005 0.00003
Ge13 0.00099 -0.00065 0.00034
Ge14 0.00030 0.00029 -0.00034
Ge15 -0.00012 0.00091 -0.00015
Ge16 -0.00016 0.00086 -0.00065
Ge17 -0.00011 0.00016 -0.00018
Ge18 -0.00059 0.00002 -0.00104
Ge19 -0.01887 -0.00030 0.06606
Ge20 0.00088 -0.00019 0.00008
Ge21 -0.01372 0.00011 -0.00217
Ge22 -0.00007 0.00011 0.00027
Ge23 0.00013 -0.00072 0.00009
Ge24 0.00012 0.00156 -0.00007
Ba1 -0.00849 -0.00035 -0.00081
Ba2 -0.00074 0.00015 0.00105
Ba3 0.01269 0.00064 -0.02503

Ge20 moved by 0.01492 -0.00153 -0.00001; energy -151190.134853
Ti1 0.00954 -0.00047 0.00414
Ti2 0.00055 0.00052 -0.00012
Ti3 0.00053 0.00007 0.00011
Ti4 0.00010 -0.00098 -0.00016
Ti5 0.00007 -0.00121 0.00250
Ti6 0.00022 0.00036 0.00055
Ti7 0.00007 0.00096 -0.00004
Ti8 -0.00091 -0.00089 0.00097
Ti9 0.03674 -0.00052 -0.02104
Ti10 0.00013 0.00008 -0.00008
Ti11 0.00093 0.00087 0.00047
Ti12 -0.00193 -0.00040 -0.00019
Ge1 0.00052 0.00011 0.00018
Ge2 0.00001 0.00025 0.00004
Ge3 0.00055 -0.00055 0.00066
Ge4 -0.00403 0.00006 -0.00072
Ge5 0.00041 -0.00049 -0.00003
Ge6 0.00034 0.00012 0.00014
Ge7 0.00087 0.00000 0.00230
Ge8 -0.00027 -0.00087 -0.00059
Ge9 0.00042 -0.00026 -0.00370
Ge10 -0.00029 0.00024 0.00004
Ge11 0.00220 -0.00043 0.00153
Ge12 0.00657 -0.00019 -0.00424
Ge13 0.00004 -0.00066 -0.00044
Ge14 0.00012 0.00031 -0.00017
Ge15 -0.00052 0.00087 -0.00023
Ge16 -0.00007 0.00088 -0.00119
Ge17 0.05403 -0.00784 0.02186
Ge18 -0.00009 0.00001 -0.00011
Ge19 0.00219 -0.00032 -0.00106
Ge20 -0.13651 0.01094 0.01061
Ge21 0.00050 0.00012 -0.00039
Ge22 0.00063 0.00012 -0.00014
Ge23 0.00213 -0.00063 -0.00041
Ge24 0.00173 0.00133 0.00001
Ba1 0.01140 -0.00153 -0.01422
Ba2 -0.00237 0.00015 -0.00028
Ba3 0.01349 -0.00016 0.00342

Ge20 moved by -0.01492 0.00153 0.00001; energy -151190.134840
Ti1 -0.00904 -0.00063 -0.00458
Ti2 -0.00044 0.00053 -0.00021
Ti3 -0.00024 0.00009 0.00015
Ti4 0.00080 -0.00097 0.00026
Ti5 -0.00038 -0.00104 -0.00268
Ti6 -0.00039 0.00034 -0.00010
Ti7 0.00006 0.00095 -0.00037
Ti8 0.00044 -0.00086 -0.00040
Ti9 -0.03456 0.00031 0.01897
Ti10 -0.00007 0.00008 0.00030
Ti11 -0.00106 0.00091 -0.00009
Ti12 0.00127 -0.00044 0.00044
Ge1 -0.00057 0.00016 -0.00034
Ge2 0.00018 0.00024 0.00008
Ge3 -0.00050 -0.00051 -0.00041
Ge4 0.00349 -0.00003 0.00071
Ge5 0.00016 -0.00049 0.00028
Ge6 -0.00029 0.00015 -0.00026
Ge7 -0.00111 -0.00014 -0.00205
Ge8 0.00034 -0.00084 0.00133
Ge9 -0.00006 0.00056 0.00413
Ge10 0.00029 0.00023 -0.00006
Ge11 -0.00174 -0.00039 -0.00138
Ge12 -0.00638 0.00012 0.00489
Ge13 -0.00032 -0.00063 -0.00067
Ge14 0.00006 0.00028 0.00014
Ge15 0.00012 0.00095 0.00029
Ge16 0.00015 0.00084 0.00004
Ge17 -0.05227 0.00742 -0.02086
Ge18 -0.00052 0.00002 -0.00016
Ge19 -0.00309 -0.00025 0.00170
Ge20 0.13239 -0.01070 -0.01121
Ge21 -0.00002 0.00009 0.00011
Ge22 -0.00004 0.00010 0.00025
Ge23 -0.00243 -0.00074 0.00042
Ge24 -0.00109 0.00177 0.00031
Ba1 -0.01078 0.00085 0.01453
Ba2 0.00195 0.00015 0.00093
Ba3 -0.01425 0.00149 -0.00443

Ge20 moved by -0.00008 0.00000 0.01500; energy -151190.135144
Ti1 -0.00280 -0.00058 -0.00766
Ti2 0.00023 0.00052 -0.00028
Ti3 -0.00014 0.00008 0.00002
Ti4 0.00131 -0.00098 0.00034
Ti5 0.00135 -0.00114 -0.00059
Ti6 -0.00007 0.00034 0.00040
Ti7 0.00001 0.00095 -0.00040
Ti8 0.00039 -0.00086 0.00016
Ti9 -0.01115 -0.00011 0.00643
Ti10 0.00010 0.00008 -0.00011
Ti11 -0.00023 0.00089 0.00041
Ti12 -0.00042 -0.00040 0.00028
Ge1 -0.00262 0.00015 -0.00102
Ge2 -0.00009 0.00026 0.00026
Ge3 -0.00110 -0.00052 0.00041
Ge4 0.00016 0.00002 0.00516
Ge5 0.00059 -0.00049 0.00032
Ge6 -0.00030 0.00013 -0.00003
Ge7 0.00054 -0.00006 0.00065
Ge8 0.00058 -0.00085 0.00142
Ge9 -0.01016 0.00016 0.00629
Ge10 -0.00034 0.00024 -0.00009
Ge11 -0.00004 -0.00042 0.00044
Ge12 0.00491 -0.00004 0.03507
Ge13 -0.00022 -0.00064 -0.00049
Ge14 0.00008 0.00029 0.00014
Ge15 -0.00054 0.00092 -0.00008
Ge16 0.00000 0.00086 0.00080
Ge17 0.01676 0.00017 0.00932
Ge18 -0.00063 0.00002 -0.00024
Ge19 -0.00131 -0.00030 0.00011
Ge20 0.01120 -0.00017 -0.08152
Ge21 0.00005 0.00010 -0.00020
Ge22 0.00046 0.00011 0.00001
Ge23 -0.00178 -0.00066 -0.00138
Ge24 0.00009 0.00152 0.00086
Ba1 -0.01353 -0.00038 0.02403
Ba2 0.00076 0.00015 0.00040
Ba3 0.00789 0.00063 0.00039

Ge20 moved by 0.00008 0.00000 -0.01500; energy -151190.135326
Ti1 0.00314 -0.00055 0.00726
Ti2 -0.00011 0.00053 -0.00004
Ti3 0.00043 0.00007 0.00023
Ti4 -0.00037 -0.00097 -0.00026
Ti5 -0.00178 -0.00111 0.00049
Ti6 -0.00010 0.00036 0.00004
Ti7 0.00011 0.00096 0.00000
Ti8 -0.00083 -0.00089 0.00038
Ti9 0.01186 -0.00009 -0.00755
Ti10 -0.00003 0.00008 0.00033
Ti11 0.00011 0.00090 -0.00006
Ti12 -0.00020 -0.00044 0.00000
Ge1 0.00255 0.00012 0.00093
Ge2 0.00026 0.00023 -0.00013
Ge3 0.00114 -0.00053 -0.00015
Ge4 -0.00070 0.00001 -0.00524
Ge5 -0.00002 -0.00049 -0.00007
Ge6 0.00035 0.00014 -0.00009
Ge7 -0.00080 -0.00007 -0.00042
Ge8 -0.00051 -0.00086 -0.00069
Ge9 0.01081 0.00014 -0.00600
Ge10 0.00033 0.00023 0.00007
Ge11 0.00050 -0.00040 -0.00025
Ge12 -0.00465 -0.00004 -0.03797
Ge13 -0.00007 -0.00065 -0.00062
Ge14 0.00010 0.00030 -0.00016
Ge15 0.00016 0.00090 0.00016
Ge16 0.00005 0.00086 -0.00192
Ge17 -0.01700 0.00017 -0.00996
Ge18 0.00001 0.00001 -0.00003
Ge19 0.00043 -0.00026 0.00050
Ge20 -0.01206 -0.00020 0.08458
Ge21 0.00043 0.00011 -0.00008
Ge22 0.00012 0.00012 0.00011
Ge23 0.00142 -0.00071 0.00139
Ge24 0.00047 0.00158 -0.00058
Ba1 0.01365 -0.00036 -0.02339
Ba2 -0.00116 0.00015 0.00024
Ba3 -0.00802 0.00063 -0.00106

Ge21 moved by 0.01492 -0.00153 -0.00001; energy -151190.134854
Ti1 -0.00002 -0.00053 0.00003
Ti2 0.00087 0.00028 -0.00212
Ti3 0.00626 -0.00442 -0.00759
Ti4 0.00042 -0.00093 0.00017
Ti5 -0.00038 -0.00113 -0.00018
Ti6 0.00014 0.00028 0.00210
Ti7 0.00118 0.00101 -0.00068
Ti8 -0.00019 -0.00091 0.00036
Ti9 -0.00010 -0.00008 -0.00075
Ti10 0.06009 -0.00051 0.00055
Ti11 0.00283 -0.00370 0.00111
Ti12 0.00026 -0.00043 0.00022
Ge1 0.00000 0.00013 -0.00013
Ge2 -0.00046 0.00030 -0.00102
Ge3 -0.00024 -0.00069 0.00670
Ge4 -0.00034 0.00001 -0.00017
Ge5 -0.00096 -0.00083 -0.00313
Ge6 0.00060 0.00010 -0.00032
Ge7 -0.00026 -0.00008 0.00016
Ge8 0.00027 -0.00086 0.00028
Ge9 0.00037 0.00014 0.00019
Ge10 0.00054 0.00033 0.00009
Ge11 0.00000 -0.00045 0.00126
Ge12 0.00031 -0.00004 0.00018
Ge13 -0.00116 -0.00098 0.00010
Ge14 0.00027 0.00029 -0.00036
Ge15 -0.00038 0.00091 0.00004
Ge16 0.00015 0.00085 -0.00056
Ge17 -0.00004 0.00015 -0.00019
Ge18 -0.00069 0.00005 0.00119
Ge19 0.05690 -0.00657 0.01502
Ge20 -0.00026 -0.00017 -0.00031
Ge21 -0.13340 0.01713 -0.00896
Ge22 0.00124 0.00012 0.00081
Ge23 0.00002 -0.00070 0.00003
Ge24 0.00016 0.00158 0.00020
Ba1 -0.00103 -0.00020 -0.00042
Ba2 0.00010 0.00011 0.00033
Ba3 0.00697 0.00040 -0.00422

Ge21 moved by -0.01492 0.00153 0.00001; energy -151190.134835
Ti1 0.00048 -0.00060 -0.00045
Ti2 -0.00073 0.00078 0.00178
Ti3 -0.00579 0.00477 0.00797
Ti4 0.00047 -0.00102 -0.00008
Ti5 -0.00002 -0.00112 0.00006
Ti6 -0.00028 0.00043 -0.00168
Ti7 -0.00108 0.00090 0.00026
Ti8 -0.00027 -0.00085 0.00021
Ti9 0.00052 -0.00012 -0.00033
Ti10 -0.06353 0.00064 -0.00037
Ti11 -0.00277 0.00563 -0.00049
Ti12 -0.00090 -0.00041 0.00003
Ge1 -0.00007 0.00014 -0.00003
Ge2 0.00068 0.00018 0.00120
Ge3 0.00030 -0.00038 -0.00645
Ge4 -0.00019 0.00001 0.00015
Ge5 0.00150 -0.00016 0.00335
Ge6 -0.00057 0.00017 0.00024
Ge7 0.00001 -0.00006 0.00011
Ge8 -0.00018 -0.00085 0.00045
Ge9 0.00013 0.00016 0.00020
Ge10 -0.00054 0.00014 -0.00009
Ge11 0.00046 -0.00037 -0.00106
Ge12 0.00001 -0.00004 0.00018
Ge13 0.00085 -0.00032 -0.00117
Ge14 -0.00008 0.00030 0.00032
Ge15 0.00002 0.00091 0.00002
Ge16 -0.00009 0.00087 -0.00057
Ge17 -0.00010 0.00019 0.00006
Ge18 0.00010 -0.00002 -0.00150
Ge19 -0.05589 0.00528 -0.01345
Ge20 -0.00078 -0.00020 0.00006
Ge21 0.13481 -0.01646 0.00764
Ge22 -0.00071 0.00010 -0.00074
Ge23 -0.00035 -0.00067 -0.00004
Ge24 0.00040 0.00153 0.00009
Ba1 0.00153 -0.00054 0.00050
Ba2 -0.00052 0.00019 0.00034
Ba3 -0.00680 0.00086 0.00327

Ge21 moved by -0.00008 0.00000 0.01500; energy -151190.134940
Ti1 0.00019 -0.00057 -0.00021
Ti2 -0.00462 0.00053 0.00396
Ti3 -0.01747 0.00008 0.04935
Ti4 0.00017 -0.00097 -0.00004
Ti5 -0.00009 -0.00113 0.00004
Ti6 0.00109 0.00034 0.00368
Ti7 0.00182 0.00097 -0.00185
Ti8 -0.00031 -0.00087 0.00096
Ti9 0.00008 -0.00010 -0.00065
Ti10 -0.00100 0.00008 -0.00327
Ti11 0.00875 0.00089 0.04735
Ti12 -0.00081 -0.00041 -0.00011
Ge1 -0.00005 0.00014 -0.00001
Ge2 0.00064 0.00025 0.00027
Ge3 0.00418 -0.00053 0.00344
Ge4 0.00014 0.00002 -0.00033
Ge5 0.00320 -0.00049 0.00534
Ge6 0.00058 0.00013 -0.00002
Ge7 -0.00010 -0.00007 0.00001
Ge8 -0.00006 -0.00087 0.00038
Ge9 0.00016 0.00015 0.00026
Ge10 -0.00030 0.00024 -0.00141
Ge11 -0.00011 -0.00042 0.00000
Ge12 0.00012 -0.00005 0.00046
Ge13 -0.00108 -0.00065 0.00931
Ge14 0.00053 0.00029 -0.00016
Ge15 -0.00040 0.00093 -0.00011
Ge16 0.00020 0.00084 -0.00063
Ge17 -0.00010 0.00017 -0.00002
Ge18 0.00111 0.00002 0.00006
Ge19 0.01614 -0.00029 0.00233
Ge20 -0.00077 -0.00019 -0.00019
Ge21 -0.00705 0.00012 -0.12155
Ge22 0.00045 0.00011 0.00011
Ge23 -0.00012 -0.00069 0.00021
Ge24 0.00046 0.00156 0.00017
Ba1 0.00028 -0.00037 0.00147
Ba2 -0.00150 0.00015 -0.00053
Ba3 -0.00434 0.00064 0.00194

Ge21 moved by 0.00008 0.00000 -0.01500; energy -151190.134952
Ti1 0.00027 -0.00056 -0.00020
Ti2 0.00473 0.00052 -0.00427
Ti3 0.01715 0.00008 -0.04758
Ti4 0.00072 -0.00098 0.00014
Ti5 -0.00032 -0.00112 -0.00016
Ti6 -0.00133 0.00036 -0.00328
Ti7 -0.00169 0.00094 0.00143
Ti8 -0.00016 -0.00088 -0.00041
Ti9 0.00034 -0.00011 -0.00043
Ti10 0.00143 0.00008 0.00333
Ti11 -0.00941 0.00090 -0.04864
Ti12 0.00018 -0.00043 0.00036
Ge1 -0.00002 0.00013 -0.00015
Ge2 -0.00053 0.00024 -0.00017
Ge3 -0.00413 -0.00052 -0.00300
Ge4 -0.00069 0.00001 0.00031
Ge5 -0.00262 -0.00049 -0.00495
Ge6 -0.00053 0.00014 -0.00009
Ge7 -0.00015 -0.00007 0.00026
Ge8 0.00016 -0.00084 0.00035
Ge9 0.00034 0.00016 0.00013
Ge10 0.00030 0.00023 0.00139
Ge11 0.00054 -0.00040 0.00021
Ge12 0.00019 -0.00003 -0.00009
Ge13 0.00087 -0.00065 -0.01058
Ge14 -0.00033 0.00030 0.00013
Ge15 0.00005 0.00090 0.00018
Ge16 -0.00014 0.00087 -0.00049
Ge17 -0.00004 0.00018 -0.00011
Ge18 -0.00180 0.00001 -0.00029
Ge19 -0.01709 -0.00028 -0.00217
Ge20 -0.00027 -0.00018 -0.00006
Ge21 0.00835 0.00009 0.12191
Ge22 0.00014 0.00012 0.00002
Ge23 -0.00021 -0.00068 -0.00021
Ge24 0.00009 0.00155 0.00011
Ba1 0.00024 -0.00037 -0.00139
Ba2 0.00108 0.00015 0.00119
Ba3 0.00432 0.00062 -0.00270

Ge22 moved by 0.01492 -0.00153 -0.00001; energy -151190.135069
Ti1 0.00002 -0.00061 0.00019
Ti2 0.00047 0.00040 -0.00054
Ti3 0.00207 0.00011 0.00194
Ti4 0.00079 -0.00092 -0.00003
Ti5 -0.00032 -0.00120 -0.00057
Ti6 0.01092 -0.00024 -0.00865
Ti7 0.00251 0.00099 -0.00163
Ti8 0.00415 -0.00498 0.00374
Ti9 -0.00261 -0.00018 -0.00072
Ti10 0.01029 -0.00058 0.00804
Ti11 -0.00239 0.00102 0.00027
Ti12 0.00394 -0.00444 -0.00413
Ge1 -0.00032 0.00015 0.00012
Ge2 -0.00183 0.00027 -0.00095
Ge3 -0.00050 -0.00051 0.00046
Ge4 -0.00012 0.00002 -0.00014
Ge5 0.00036 -0.00049 -0.00023
Ge6 -0.00294 0.00001 -0.00153
Ge7 -0.00001 0.00006 -0.00161
Ge8 0.00065 -0.00099 0.00042
Ge9 0.00069 0.00016 0.00004
Ge10 -0.00204 0.00027 0.00107
Ge11 0.00016 -0.00049 0.00015
Ge12 0.00035 -0.00005 0.00000
Ge13 0.00096 -0.00063 -0.00090
Ge14 -0.00309 0.00015 0.00126
Ge15 -0.00036 0.00104 0.00175
Ge16 0.00631 0.00086 0.00493
Ge17 0.00033 0.00016 0.00005
Ge18 0.05658 -0.00503 0.00054
Ge19 -0.00051 -0.00034 0.00067
Ge20 -0.00019 -0.00018 0.00005
Ge21 0.00122 0.00011 0.00001
Ge22 -0.10601 0.01532 0.00088
Ge23 0.01383 -0.00128 -0.00003
Ge24 0.00660 0.00155 -0.00485
Ba1 0.00027 -0.00037 0.00005
Ba2 -0.00017 0.00015 0.00030
Ba3 0.00000 0.00068 -0.00042

Ge22 moved by -0.01492 0.00153 0.00001; energy -151190.135062
Ti1 0.00043 -0.00051 -0.00059
Ti2 -0.00038 0.00065 0.00021
Ti3 -0.00178 0.00005 -0.00169
Ti4 0.00005 -0.00104 0.00010
Ti5 -0.00009 -0.00105 0.00045
Ti6 -0.01044 0.00093 0.00860
Ti7 -0.00238 0.00093 0.00124
Ti8 -0.00442 0.00341 -0.00308
Ti9 0.00302 -0.00002 -0.00036
Ti10 -0.00957 0.00073 -0.00734
Ti11 0.00243 0.00076 0.00010
Ti12 -0.00442 0.00379 0.00434
Ge1 0.00024 0.00012 -0.00027
Ge2 0.00200 0.00022 0.00114
Ge3 0.00053 -0.00054 -0.00021
Ge4 -0.00042 0.00001 0.00011
Ge5 0.00021 -0.00049 0.00046
Ge6 0.00306 0.00026 0.00139
Ge7 -0.00020 -0.00019 0.00187
Ge8 -0.00055 -0.00072 0.00031
Ge9 -0.00020 0.00015 0.00035
Ge10 0.00203 0.00020 -0.00114
Ge11 0.00032 -0.00033 0.00003
Ge12 -0.00004 -0.00004 0.00037
Ge13 -0.00123 -0.00067 -0.00019
Ge14 0.00332 0.00044 -0.00125
Ge15 0.00005 0.00079 -0.00170
Ge16 -0.00636 0.00085 -0.00621
Ge17 -0.00047 0.00018 -0.00019
Ge18 -0.05554 0.00451 -0.00080
Ge19 -0.00036 -0.00023 -0.00004
Ge20 -0.00086 -0.00019 -0.00030
Ge21 -0.00074 0.00010 -0.00031
Ge22 0.10357 -0.01489 -0.00081
Ge23 -0.01447 -0.00007 0.00003
Ge24 -0.00616 0.00155 0.00528
Ba1 0.00027 -0.00037 0.00004
Ba2 -0.00026 0.00015 0.00037
Ba3 -0.00020 0.00058 -0.00031

Ge22 moved by -0.00008 0.00000 0.01500; energy -151190.134872
Ti1 0.00109 -0.00056 -0.00007
Ti2 0.00002 0.00053 0.00252
Ti3 0.00181 0.00008 0.00071
Ti4 0.00030 -0.00098 0.00284
Ti5 -0.00123 -0.00112 0.00000
Ti6 -0.01026 0.00037 0.01140
Ti7 -0.00144 0.00095 0.00071
Ti8 0.01074 -0.00090 0.04566
Ti9 0.00014 -0.00011 -0.00007
Ti10 0.00987 0.00007 0.01147
Ti11 0.00031 0.00090 0.00177
Ti12 -0.01306 -0.00039 0.04587
Ge1 0.00005 0.00014 -0.00017
Ge2 -0.00014 0.00024 -0.00124
Ge3 -0.00016 -0.00052 0.00027
Ge4 -0.00024 0.00001 0.00022
Ge5 0.00056 -0.00049 -0.00010
Ge6 0.00087 0.00012 0.00804
Ge7 -0.00200 -0.00007 0.00142
Ge8 0.00008 -0.00085 -0.00076
Ge9 0.00013 0.00014 0.00038
Ge10 0.00032 0.00024 -0.00164
Ge11 0.00027 -0.00040 0.00018
Ge12 0.00035 -0.00004 0.00013
Ge13 -0.00086 -0.00066 -0.00070
Ge14 -0.00076 0.00030 0.00750
Ge15 0.00189 0.00091 0.00130
Ge16 0.00665 0.00085 0.00099
Ge17 0.00011 0.00018 0.00007
Ge18 -0.00080 0.00001 -0.00682
Ge19 -0.00075 -0.00029 0.00007
Ge20 -0.00072 -0.00019 -0.00018
Ge21 0.00103 0.00012 -0.00009
Ge22 0.00214 0.00010 -0.13093
Ge23 0.00000 -0.00068 -0.00153
Ge24 -0.00612 0.00155 0.00130
Ba1 0.00047 -0.00036 -0.00001
Ba2 -0.00036 0.00014 0.00036
Ba3 -0.00025 0.00063 -0.00089

Ge22 moved by 0.00008 0.00000 -0.01500; energy -151190.134887
Ti1 -0.00064 -0.00056 -0.00034
Ti2 0.00012 0.00052 -0.00286
Ti3 -0.00150 0.00008 -0.00044
Ti4 0.00059 -0.00097 -0.00276
Ti5 0.00083 -0.00113 -0.00012
Ti6 0.01055 0.00033 -0.01135
Ti7 0.00159 0.00096 -0.00112
Ti8 -0.01186 -0.00085 -0.04672
Ti9 0.00031 -0.00010 -0.00101
Ti10 -0.00936 0.00010 -0.01085
Ti11 -0.00046 0.00088 -0.00142
Ti12 0.01171 -0.00045 -0.04406
Ge1 -0.00013 0.00013 0.00001
Ge2 0.00032 0.00025 0.00140
Ge3 0.00019 -0.00053 0.00001
Ge4 -0.00030 0.00002 -0.00025
Ge5 0.00002 -0.00049 0.00035
Ge6 -0.00078 0.00014 -0.00800
Ge7 0.00175 -0.00006 -0.00115
Ge8 0.00000 -0.00086 0.00149
Ge9 0.00037 0.00016 0.00003
Ge10 -0.00032 0.00023 0.00160
Ge11 0.00019 -0.00042 0.00001
Ge12 -0.00005 -0.00004 0.00023
Ge13 0.00060 -0.00064 -0.00040
Ge14 0.00098 0.00028 -0.00768
Ge15 -0.00225 0.00091 -0.00123
Ge16 -0.00669 0.00086 -0.00206
Ge17 -0.00025 0.00016 -0.00021
Ge18 -0.00038 0.00002 0.00653
Ge19 -0.00015 -0.00028 0.00053
Ge20 -0.00033 -0.00018 -0.00007
Ge21 -0.00052 0.00010 -0.00018
Ge22 -0.00052 0.00012 0.13109
Ge23 -0.00025 -0.00069 0.00152
Ge24 0.00658 0.00155 -0.00108
Ba1 0.00008 -0.00037 0.00011
Ba2 -0.00006 0.00016 0.00030
Ba3 0.00007 0.00064 0.00015

Ge23 moved by 0.01492 -0.00153 -0.00001; energy -151190.135142
Ti1 0.00034 -0.00023 -0.00207
Ti2 -0.00027 0.00050 -0.00010
Ti3 0.00060 0.00005 0.00031
Ti4 0.00007 -0.00108 -0.00036
Ti5 0.00082 -0.00082 0.00120
Ti6 0.00134 0.00030 -0.00028
Ti7 0.00056 0.00094 -0.00041
Ti8 0.01817 -0.00151 -0.01146
Ti9 0.03692 -0.00281 0.00064
Ti10 0.00129 -0.00001 0.00031
Ti11 -0.00127 0.00087 0.00029
Ti12 0.01943 -0.00100 0.01378
Ge1 -0.00015 0.00003 0.00030
Ge2 0.00079 0.00020 0.00066
Ge3 -0.00008 -0.00052 0.00045
Ge4 -0.00055 -0.00001 -0.00014
Ge5 0.00036 -0.00049 0.00026
Ge6 -0.00044 0.00025 0.00204
Ge7 0.00229 -0.00078 -0.00018
Ge8 0.00163 -0.00054 0.00058
Ge9 0.00563 0.00001 0.00657
Ge10 0.00065 0.00019 -0.00060
Ge11 0.00053 -0.00040 0.00001
Ge12 0.00206 0.00003 0.00127
Ge13 -0.00006 -0.00067 -0.00056
Ge14 -0.00025 0.00043 -0.00202
Ge15 0.00182 0.00026 0.00005
Ge16 -0.00468 -0.00317 -0.00110
Ge17 0.00614 0.00004 -0.00640
Ge18 0.00059 0.00009 -0.00013
Ge19 -0.00029 -0.00027 0.00001
Ge20 0.00175 -0.00013 -0.00171
Ge21 0.00043 0.00010 -0.00009
Ge22 0.01451 -0.00050 0.00025
Ge23 -0.10495 0.01246 -0.00043
Ge24 -0.00400 -0.00227 -0.00133
Ba1 -0.00014 -0.00037 0.00057
Ba2 -0.00086 0.00016 0.00019
Ba3 -0.00070 0.00062 -0.00037

Ge23 moved by -0.01492 0.00153 0.00001; energy -151190.134997
Ti1 0.00005 -0.00090 0.00172
Ti2 0.00036 0.00055 -0.00022
Ti3 -0.00029 0.00011 -0.00006
Ti4 0.00080 -0.00087 0.00043
Ti5 -0.00128 -0.00144 -0.00137
Ti6 -0.00155 0.00040 0.00074
Ti7 -0.00042 0.00097 0.00002
Ti8 -0.01759 -0.00023 0.01092
Ti9 -0.03840 0.00294 -0.00176
Ti10 -0.00125 0.00017 -0.00010
Ti11 0.00115 0.00091 0.00007
Ti12 -0.01905 0.00017 -0.01238
Ge1 0.00007 0.00024 -0.00046
Ge2 -0.00063 0.00029 -0.00053
Ge3 0.00012 -0.00053 -0.00019
Ge4 -0.00002 0.00004 0.00011
Ge5 0.00020 -0.00049 -0.00001
Ge6 0.00051 0.00002 -0.00210
Ge7 -0.00249 0.00065 0.00033
Ge8 -0.00151 -0.00117 0.00015
Ge9 -0.00521 0.00030 -0.00631
Ge10 -0.00067 0.00028 0.00058
Ge11 -0.00006 -0.00042 0.00017
Ge12 -0.00176 -0.00011 -0.00090
Ge13 -0.00022 -0.00063 -0.00055
Ge14 0.00046 0.00016 0.00194
Ge15 -0.00212 0.00157 0.00013
Ge16 0.00477 0.00485 0.00044
Ge17 -0.00636 0.00032 0.00641
Ge18 -0.00110 -0.00007 -0.00014
Ge19 -0.00057 -0.00030 0.00062
Ge20 -0.00280 -0.00024 0.00145
Ge21 0.00005 0.00011 -0.00018
Ge22 -0.01379 0.00070 -0.00013
Ge23 0.10438 -0.01412 0.00040
Ge24 0.00463 0.00535 0.00115
Ba1 0.00068 -0.00037 -0.00047
Ba2 0.00044 0.00014 0.00046
Ba3 0.00049 0.00065 -0.00036

Ge23 moved by -0.00008 0.00000 0.01500; energy -151190.134794
Ti1 0.00033 -0.00056 0.00115
Ti2 0.00015 0.00054 -0.00024
Ti3 0.00014 0.00007 0.00039
Ti4 0.00022 -0.00097 -0.00243
Ti5 -0.00075 -0.00111 0.00145
Ti6 -0.00135 0.00034 -0.00019
Ti7 -0.00011 0.00096 0.00017
Ti8 -0.00692 -0.00088 0.00861
Ti9 0.00104 -0.00010 0.01271
Ti10 0.00115 0.00008 -0.00034
Ti11 -0.00004 0.00090 0.00028
Ti12 0.00849 -0.00041 0.01041
Ge1 0.00003 0.00013 0.00022
Ge2 0.00051 0.00025 0.00060
Ge3 0.00015 -0.00052 0.00041
Ge4 -0.00053 0.00001 0.00008
Ge5 0.00029 -0.00049 -0.00010
Ge6 0.00199 0.00012 0.00181
Ge7 -0.00018 -0.00007 0.01658
Ge8 0.00013 -0.00085 -0.00092
Ge9 0.00442 0.00013 0.00123
Ge10 -0.00028 0.00023 0.00051
Ge11 0.00027 -0.00040 0.00010
Ge12 0.00074 -0.00004 -0.00081
Ge13 0.00009 -0.00065 -0.00056
Ge14 -0.00167 0.00030 0.00155
Ge15 -0.00009 0.00091 0.01673
Ge16 0.00285 0.00087 0.03528
Ge17 -0.00459 0.00018 0.00182
Ge18 -0.00036 0.00001 -0.00018
Ge19 -0.00065 -0.00030 0.00021
Ge20 -0.00096 -0.00018 -0.00150
Ge21 0.00027 0.00011 0.00008
Ge22 0.00014 0.00011 -0.00147
Ge23 -0.00075 -0.00070 -0.14052
Ge24 -0.00385 0.00155 0.03693
Ba1 0.00023 -0.00036 0.00013
Ba2 -0.00014 0.00015 0.00022
Ba3 -0.00036 0.00063 -0.00038

Ge23 moved by 0.00008 0.00000 -0.01500; energy -151190.134811
Ti1 0.00013 -0.00056 -0.00144
Ti2 -0.00003 0.00051 -0.00008
Ti3 0.00016 0.00009 -0.00013
Ti4 0.00070 -0.00098 0.00251
Ti5 0.00033 -0.00114 -0.00166
Ti6 0.00112 0.00036 0.00064
Ti7 0.00026 0.00095 -0.00057
Ti8 0.00716 -0.00087 -0.00858
Ti9 -0.00003 -0.00011 -0.01377
Ti10 -0.00112 0.00009 0.00054
Ti11 -0.00009 0.00089 0.00009
Ti12 -0.00834 -0.00043 -0.00956
Ge1 -0.00009 0.00014 -0.00040
Ge2 -0.00031 0.00024 -0.00047
Ge3 -0.00011 -0.00053 -0.00015
Ge4 -0.00002 0.00002 -0.00010
Ge5 0.00027 -0.00049 0.00034
Ge6 -0.00193 0.00014 -0.00191
Ge7 -0.00017 -0.00006 -0.01607
Ge8 -0.00010 -0.00086 0.00164
Ge9 -0.00399 0.00017 -0.00089
Ge10 0.00030 0.00024 -0.00053
Ge11 0.00021 -0.00042 0.00008
Ge12 -0.00044 -0.00004 0.00117
Ge13 -0.00039 -0.00064 -0.00055
Ge14 0.00186 0.00029 -0.00158
Ge15 -0.00035 0.00092 -0.01691
Ge16 -0.00288 0.00085 -0.03823
Ge17 0.00439 0.00016 -0.00188
Ge18 -0.00023 0.00001 -0.00009
Ge19 -0.00023 -0.00027 0.00041
Ge20 -0.00009 -0.00019 0.00125
Ge21 0.00020 0.00010 -0.00034
Ge22 0.00034 0.00011 0.00158
Ge23 -0.00088 -0.00067 0.14046
Ge24 0.00423 0.00155 -0.03485
Ba1 0.00032 -0.00037 -0.00004
Ba2 -0.00028 0.00015 0.00043
Ba3 0.00016 0.00063 -0.00035

Ge24 moved by 0.01492 -0.00153 -0.00001; energy -151190.135183
Ti1 0.01813 -0.00111 -0.01254
Ti2 0.00065 0.00047 -0.00049
Ti3 0.00063 0.00010 0.00012
Ti4 -0.00007 -0.00064 0.00164
Ti5 -0.00171 -0.00126 0.00070
Ti6 0.00045 0.00031 0.00064
Ti7 0.00050 0.00102 -0.00019
Ti8 -0.00089 -0.00050 -0.00163
Ti9 0.02204 -0.00077 0.01520
Ti10 -0.00256 -0.00005 -0.00013
Ti11 0.00051 0.00092 -0.00005
Ti12 0.03573 -0.00265 0.00034
Ge1 0.00006 0.00029 -0.00227
Ge2 0.00187 0.00030 0.00206
Ge3 -0.00003 -0.00054 0.00009
Ge4 -0.00038 0.00002 0.00039
Ge5 0.00052 -0.00048 0.00020
Ge6 0.00723 0.00020 0.00799
Ge7 -0.00509 -0.00404 0.00230
Ge8 0.00302 -0.00166 -0.00055
Ge9 0.00082 0.00039 0.00245
Ge10 -0.00032 0.00025 -0.00002
Ge11 -0.00007 -0.00044 0.00011
Ge12 -0.00050 -0.00004 -0.00007
Ge13 -0.00004 -0.00064 -0.00066
Ge14 0.00069 0.00018 -0.00014
Ge15 0.00121 0.00121 -0.00015
Ge16 0.00279 0.00010 -0.00017
Ge17 0.01167 0.00001 0.00127
Ge18 0.00146 0.00004 -0.00169
Ge19 -0.00045 -0.00033 0.00046
Ge20 0.00085 -0.00040 -0.00033
Ge21 0.00012 0.00014 0.00005
Ge22 0.00671 0.00011 -0.00628
Ge23 -0.00450 -0.00449 -0.00380
Ge24 -0.10061 0.01358 -0.00437
Ba1 0.00069 -0.00038 -0.00028
Ba2 -0.00027 0.00013 0.00056
Ba3 -0.00082 0.00065 -0.00074

Ge24 moved by -0.01492 0.00153 0.00001; energy -151190.135010
Ti1 -0.01877 -0.00003 0.01320
Ti2 -0.00051 0.00057 0.00020
Ti3 -0.00033 0.00006 0.00014
Ti4 0.00102 -0.00131 -0.00152
Ti5 0.00131 -0.00100 -0.00085
Ti6 -0.00061 0.00039 -0.00022
Ti7 -0.00038 0.00090 -0.00021
Ti8 0.00049 -0.00125 0.00216
Ti9 -0.02270 0.00054 -0.01747
Ti10 0.00266 0.00021 0.00035
Ti11 -0.00063 0.00087 0.00041
Ti12 -0.03432 0.00153 -0.00007
Ge1 -0.00011 -0.00002 0.00216
Ge2 -0.00168 0.00020 -0.00196
Ge3 0.00006 -0.00051 0.00018
Ge4 -0.00015 0.00001 -0.00045
Ge5 0.00005 -0.00050 0.00004
Ge6 -0.00709 0.00007 -0.00798
Ge7 0.00484 0.00395 -0.00259
Ge8 -0.00296 -0.00006 0.00123
Ge9 -0.00032 -0.00009 -0.00205
Ge10 0.00033 0.00021 0.00001
Ge11 0.00055 -0.00038 0.00008
Ge12 0.00080 -0.00004 0.00045
Ge13 -0.00025 -0.00065 -0.00045
Ge14 -0.00051 0.00041 0.00011
Ge15 -0.00161 0.00061 0.00023
Ge16 -0.00275 0.00161 -0.00092
Ge17 -0.01188 0.00035 -0.00139
Ge18 -0.00206 -0.00001 0.00144
Ge19 -0.00043 -0.00024 0.00015
Ge20 -0.00196 0.00005 0.00002
Ge21 0.00036 0.00007 -0.00032
Ge22 -0.00605 0.00011 0.00629
Ge23 0.00413 0.00314 0.00432
Ge24 0.10120 -0.01021 0.00479
Ba1 -0.00015 -0.00036 0.00039
Ba2 -0.00017 0.00017 0.00011
Ba3 0.00062 0.00062 0.00000

Ge24 moved by -0.00008 0.00000 0.01500; energy -151190.134819
Ti1 -0.00794 -0.00056 0.01037
Ti2 0.00004 0.00051 -0.00025
Ti3 0.00038 0.00009 0.00010
Ti4 0.00041 -0.00098 0.00177
Ti5 -0.00038 -0.00112 -0.00333
Ti6 0.00051 0.00037 0.00049
Ti7 -0.00019 0.00095 -0.00024
Ti8 0.00107 -0.00088 0.00104
Ti9 0.01218 -0.00011 0.01334
Ti10 -0.00051 0.00007 0.00131
Ti11 -0.00022 0.00088 -0.00020
Ti12 -0.00003 -0.00042 0.00828
Ge1 -0.00179 0.00014 0.00156
Ge2 0.00119 0.00025 0.00015
Ge3 0.00001 -0.00053 0.00018
Ge4 0.00086 0.00002 0.00055
Ge5 0.00035 -0.00049 0.00009
Ge6 0.00601 0.00013 0.00162
Ge7 -0.00068 -0.00008 0.03950
Ge8 0.00024 -0.00085 0.01797
Ge9 0.00252 0.00016 0.00179
Ge10 -0.00014 0.00024 0.00037
Ge11 0.00021 -0.00041 0.00004
Ge12 -0.00004 -0.00004 0.00092
Ge13 -0.00032 -0.00064 -0.00051
Ge14 -0.00006 0.00029 -0.00115
Ge15 -0.00034 0.00092 -0.00178
Ge16 -0.00079 0.00084 0.01829
Ge17 0.00011 0.00017 -0.00356
Ge18 -0.00134 0.00001 -0.00004
Ge19 -0.00069 -0.00028 0.00052
Ge20 -0.00067 -0.00018 0.00061
Ge21 0.00030 0.00010 -0.00011
Ge22 -0.00480 0.00011 0.00125
Ge23 -0.00128 -0.00065 0.03504
Ge24 -0.00323 0.00155 -0.14568
Ba1 -0.00047 -0.00038 -0.00023
Ba2 -0.00065 0.00015 0.00043
Ba3 0.00022 0.00063 -0.00050

Ge24 moved by 0.00008 0.00000 -0.01500; energy -151190.134709
Ti1 0.00765 -0.00056 -0.01028
Ti2 0.00011 0.00054 -0.00008
Ti3 -0.00008 0.00007 0.00016
Ti4 0.00044 -0.00097 -0.00153
Ti5 -0.00003 -0.00113 0.00320
Ti6 -0.00066 0.00033 -0.00004
Ti7 0.00032 0.00096 -0.00016
Ti8 -0.00154 -0.00087 -0.00065
Ti9 -0.01261 -0.00010 -0.01507
Ti10 0.00054 0.00010 -0.00109
Ti11 0.00009 0.00091 0.00056
Ti12 -0.00108 -0.00043 -0.00805
Ge1 0.00174 0.00013 -0.00168
Ge2 -0.00097 0.00024 -0.00002
Ge3 0.00003 -0.00052 0.00009
Ge4 -0.00138 0.00001 -0.00061
Ge5 0.00022 -0.00049 0.00016
Ge6 -0.00588 0.00014 -0.00172
Ge7 0.00053 -0.00005 -0.03747
Ge8 -0.00008 -0.00086 -0.01699
Ge9 -0.00204 0.00014 -0.00141
Ge10 0.00012 0.00023 -0.00038
Ge11 0.00028 -0.00041 0.00014
Ge12 0.00037 -0.00004 -0.00057
Ge13 0.00004 -0.00065 -0.00060
Ge14 0.00025 0.00030 0.00113
Ge15 0.00006 0.00091 0.00184
Ge16 0.00093 0.00088 -0.01967
Ge17 -0.00015 0.00017 0.00343
Ge18 0.00075 0.00001 -0.00023
Ge19 -0.00018 -0.00028 0.00010
Ge20 -0.00036 -0.00019 -0.00082
Ge21 0.00019 0.00011 -0.00017
Ge22 0.00544 0.00011 -0.00115
Ge23 0.00113 -0.00072 -0.03676
Ge24 0.00506 0.00156 0.14609
Ba1 0.00100 -0.00036 0.00032
Ba2 0.00020 0.00015 0.00024
Ba3 -0.00043 0.00063 -0.00024

Ba1 moved by 0.01492 -0.00153 -0.00001; energy -151190.135309
Ti1 0.00242 -0.00057 0.00094
Ti2 -0.00062 0.00059 0.00005
Ti3 0.00185 0.00007 0.00030
Ti4 0.00042 -0.00095 0.00015
Ti5 0.00258 -0.00129 0.00003
Ti6 -0.00018 0.00036 0.00044
Ti7 -0.00047 0.00093 -0.00046
Ti8 -0.00017 -0.00085 0.00018
Ti9 0.00523 -0.00027 -0.00198
Ti10 -0.00041 0.00014 -0.00027
Ti11 -0.00064 0.00087 0.00032
Ti12 -0.00018 -0.00039 -0.00002
Ge1 0.00507 0.00001 0.00620
Ge2 -0.00005 0.00028 0.00000
Ge3 0.00769 -0.00079 -0.00627
Ge4 0.01547 -0.00193 0.01725
Ge5 -0.00058 -0.00037 0.00052
Ge6 0.00002 0.00011 -0.00008
Ge7 -0.00054 -0.00005 0.00007
Ge8 0.00055 -0.00089 0.00085
Ge9 -0.00017 0.00010 0.00046
Ge10 0.00029 0.00023 -0.00008
Ge11 -0.00116 -0.00043 0.00009
Ge12 -0.00001 -0.00009 -0.00017
Ge13 -0.00012 -0.00063 -0.00051
Ge14 -0.00003 0.00028 -0.00010
Ge15 -0.00034 0.00094 0.00029
Ge16 -0.00037 0.00084 -0.00024
Ge17 0.00809 -0.00001 -0.00800
Ge18 -0.00016 0.00001 -0.00009
Ge19 0.01373 -0.00086 0.00886
Ge20 0.01059 -0.00140 -0.01373
Ge21 -0.00101 0.00027 -0.00014
Ge22 0.00028 0.00011 0.00025
Ge23 -0.00057 -0.00066 -0.00005
Ge24 0.00069 0.00154 -0.00060
Ba1 -0.06673 0.00355 -0.00807
Ba2 -0.00243 0.00037 -0.00394
Ba3 0.00198 0.00084 0.00754

Ba1 moved by -0.01492 0.00153 0.00001; energy -151190.135408
Ti1 -0.00173 -0.00056 -0.00131
Ti2 0.00074 0.00046 -0.00038
Ti3 -0.00157 0.00009 -0.00004
Ti4 0.00047 -0.00100 -0.00007
Ti5 -0.00289 -0.00096 -0.00010
Ti6 0.00002 0.00034 0.00000
Ti7 0.00060 0.00099 0.00006
Ti8 -0.00027 -0.00090 0.00037
Ti9 -0.00471 0.00005 0.00084
Ti10 0.00049 0.00002 0.00050
Ti11 0.00049 0.00092 0.00002
Ti12 -0.00046 -0.00045 0.00028
Ge1 -0.00497 0.00026 -0.00614
Ge2 0.00022 0.00021 0.00013
Ge3 -0.00790 -0.00023 0.00681
Ge4 -0.01582 0.00186 -0.01693
Ge5 0.00117 -0.00062 -0.00025
Ge6 0.00003 0.00016 -0.00004
Ge7 0.00027 -0.00008 0.00021
Ge8 -0.00044 -0.00083 -0.00011
Ge9 0.00067 0.00020 -0.00007
Ge10 -0.00030 0.00023 0.00006
Ge11 0.00165 -0.00038 0.00009
Ge12 0.00035 0.00000 0.00053
Ge13 -0.00017 -0.00067 -0.00060
Ge14 0.00021 0.00030 0.00007
Ge15 -0.00001 0.00089 -0.00022
Ge16 0.00041 0.00088 -0.00088
Ge17 -0.00786 0.00035 0.00756
Ge18 -0.00046 0.00002 -0.00018
Ge19 -0.01513 0.00036 -0.00860
Ge20 -0.01159 0.00098 0.01321
Ge21 0.00155 -0.00007 -0.00016
Ge22 0.00029 0.00011 -0.00014
Ge23 0.00024 -0.00071 0.00005
Ge24 -0.00014 0.00157 0.00085
Ba1 0.06664 -0.00416 0.00832
Ba2 0.00207 -0.00007 0.00455
Ba3 -0.00211 0.00042 -0.00828

Ba1 moved by -0.00008 0.00000 0.01500; energy -151190.135203
Ti1 -0.00034 -0.00056 -0.00133
Ti2 0.00047 0.00054 -0.00009
Ti3 -0.00006 0.00006 -0.00019
Ti4 0.00099 -0.00097 -0.00026
Ti5 0.00324 -0.00112 -0.00004
Ti6 -0.00012 0.00036 0.00026
Ti7 -0.00001 0.00096 -0.00050
Ti8 -0.00019 -0.00088 0.00054
Ti9 -0.00327 -0.00011 0.00090
Ti10 0.00009 0.00008 0.00028
Ti11 -0.00043 0.00089 -0.00053
Ti12 -0.00051 -0.00044 -0.00002
Ge1 0.00230 0.00014 0.00615
Ge2 0.00005 0.00024 -0.00004
Ge3 -0.00431 -0.00052 0.00163
Ge4 0.02267 0.00002 0.02501
Ge5 0.00112 -0.00049 0.00126
Ge6 0.00009 0.00013 0.00010
Ge7 -0.00040 -0.00006 0.00139
Ge8 -0.00024 -0.00086 0.00050
Ge9 0.00016 0.00015 -0.00095
Ge10 -0.00013 0.00023 0.00019
Ge11 -0.00003 -0.00041 -0.00024
Ge12 0.00041 -0.00004 0.00023
Ge13 0.00007 -0.00065 -0.00077
Ge14 0.00009 0.00029 -0.00019
Ge15 -0.00089 0.00091 0.00027
Ge16 -0.00019 0.00086 -0.00103
Ge17 -0.00564 0.00017 0.00447
Ge18 -0.00012 0.00001 0.00001
Ge19 0.00335 -0.00027 0.00111
Ge20 -0.01479 -0.00018 0.02325
Ge21 -0.00022 0.00011 0.00128
Ge22 0.00029 0.00012 -0.00001
Ge23 0.00035 -0.00069 0.00008
Ge24 -0.00006 0.00157 -0.00013
Ba1 -0.00828 -0.00038 -0.09030
Ba2 -0.00411 0.00014 0.01416
Ba3 0.00862 0.00063 0.01354

Ba1 moved by 0.00008 0.00000 -0.01500; energy -151190.135158
Ti1 0.00078 -0.00056 0.00092
Ti2 -0.00036 0.00051 -0.00023
Ti3 0.00038 0.00009 0.00044
Ti4 -0.00008 -0.00098 0.00034
Ti5 -0.00353 -0.00113 -0.00003
Ti6 -0.00004 0.00034 0.00018
Ti7 0.00012 0.00096 0.00010
Ti8 -0.00024 -0.00087 0.00001
Ti9 0.00380 -0.00010 -0.00205
Ti10 -0.00001 0.00008 -0.00006
Ti11 0.00029 0.00090 0.00091
Ti12 -0.00012 -0.00040 0.00030
Ge1 -0.00233 0.00013 -0.00619
Ge2 0.00012 0.00025 0.00017
Ge3 0.00427 -0.00053 -0.00133
Ge4 -0.02255 0.00001 -0.02454
Ge5 -0.00053 -0.00049 -0.00099
Ge6 -0.00004 0.00014 -0.00022
Ge7 0.00014 -0.00007 -0.00113
Ge8 0.00033 -0.00085 0.00022
Ge9 0.00030 0.00015 0.00133
Ge10 0.00013 0.00023 -0.00021
Ge11 0.00052 -0.00041 0.00040
Ge12 -0.00005 -0.00004 0.00007
Ge13 -0.00037 -0.00065 -0.00035
Ge14 0.00009 0.00030 0.00016
Ge15 0.00052 0.00092 -0.00020
Ge16 0.00023 0.00086 -0.00009
Ge17 0.00558 0.00017 -0.00470
Ge18 -0.00050 0.00002 -0.00028
Ge19 -0.00418 -0.00030 -0.00049
Ge20 0.01422 -0.00019 -0.02416
Ge21 0.00069 0.00010 -0.00158
Ge22 0.00029 0.00010 0.00012
Ge23 -0.00070 -0.00068 -0.00008
Ge24 0.00062 0.00154 0.00041
Ba1 0.00759 -0.00036 0.09064
Ba2 0.00365 0.00016 -0.01331
Ba3 -0.00899 0.00063 -0.01450

Ba2 moved by 0.01492 -0.00153 -0.00001; energy -151190.135575
Ti1 0.00151 -0.00052 0.00055
Ti2 -0.00043 0.00050 -0.00063
Ti3 0.00021 0.00001 0.00012
Ti4 0.00028 -0.00097 0.00012
Ti5 -0.00205 -0.00086 0.00030
Ti6 0.00008 0.00033 0.00066
Ti7 -0.00204 0.00107 0.00198
Ti8 -0.00056 -0.00086 0.00025
Ti9 0.00255 -0.00016 -0.00060
Ti10 -0.00012 0.00010 0.00038
Ti11 -0.00079 0.00085 0.00135
Ti12 -0.00084 -0.00042 0.00012
Ge1 0.00055 0.00009 -0.00198
Ge2 0.00052 0.00025 0.00016
Ge3 0.00746 -0.00098 0.00673
Ge4 0.01339 -0.00147 -0.01480
Ge5 0.00010 -0.00054 0.00088
Ge6 0.00011 0.00013 -0.00003
Ge7 -0.00056 -0.00007 0.00022
Ge8 0.00005 -0.00087 0.00025
Ge9 0.00041 0.00002 0.00233
Ge10 0.00051 0.00025 -0.00022
Ge11 0.01266 -0.00149 -0.01607
Ge12 0.00823 -0.00072 0.00896
Ge13 -0.00110 -0.00055 -0.00129
Ge14 0.00006 0.00029 0.00002
Ge15 -0.00014 0.00086 0.00022
Ge16 0.00030 0.00084 -0.00062
Ge17 -0.00072 0.00012 -0.00104
Ge18 -0.00011 0.00001 -0.00038
Ge19 -0.00134 -0.00028 0.00085
Ge20 -0.00267 -0.00018 0.00082
Ge21 0.00055 0.00007 -0.00142
Ge22 0.00033 0.00011 -0.00009
Ge23 -0.00082 -0.00067 0.00007
Ge24 0.00022 0.00154 -0.00029
Ba1 -0.00200 -0.00016 -0.00377
Ba2 -0.03171 0.00345 0.01897
Ba3 -0.00206 0.00082 -0.00308

Ba2 moved by -0.01492 0.00153 0.00001; energy -151190.135668
Ti1 -0.00101 -0.00060 -0.00098
Ti2 0.00055 0.00055 0.00030
Ti3 0.00004 0.00015 0.00011
Ti4 0.00062 -0.00098 -0.00003
Ti5 0.00160 -0.00138 -0.00046
Ti6 -0.00026 0.00037 -0.00021
Ti7 0.00221 0.00084 -0.00241
Ti8 0.00012 -0.00089 0.00029
Ti9 -0.00204 -0.00005 -0.00043
Ti10 0.00021 0.00006 -0.00016
Ti11 0.00062 0.00094 -0.00098
Ti12 0.00020 -0.00042 0.00015
Ge1 -0.00061 0.00017 0.00176
Ge2 -0.00034 0.00024 -0.00003
Ge3 -0.00757 -0.00004 -0.00668
Ge4 -0.01346 0.00140 0.01433
Ge5 0.00045 -0.00043 -0.00064
Ge6 -0.00005 0.00014 -0.00009
Ge7 0.00032 -0.00006 0.00005
Ge8 0.00007 -0.00084 0.00047
Ge9 0.00009 0.00027 -0.00186
Ge10 -0.00053 0.00022 0.00021
Ge11 -0.01265 0.00075 0.01670
Ge12 -0.00775 0.00060 -0.00837
Ge13 0.00084 -0.00075 0.00019
Ge14 0.00012 0.00030 -0.00005
Ge15 -0.00021 0.00096 -0.00016
Ge16 -0.00024 0.00087 -0.00051
Ge17 0.00058 0.00021 0.00091
Ge18 -0.00052 0.00002 0.00011
Ge19 0.00044 -0.00029 -0.00019
Ge20 0.00164 -0.00019 -0.00107
Ge21 -0.00007 0.00014 0.00114
Ge22 0.00024 0.00011 0.00020
Ge23 0.00048 -0.00070 -0.00006
Ge24 0.00032 0.00156 0.00056
Ba1 0.00250 -0.00058 0.00398
Ba2 0.03113 -0.00314 -0.01834
Ba3 0.00193 0.00044 0.00222

Ba2 moved by -0.00008 0.00000 0.01500; energy -151190.135373
Ti1 -0.00042 -0.00055 -0.00033
Ti2 -0.00019 0.00052 -0.00003
Ti3 -0.00041 0.00008 0.00017
Ti4 -0.00023 -0.00098 0.00014
Ti5 -0.00045 -0.00111 -0.00118
Ti6 0.00007 0.00034 0.00007
Ti7 -0.00073 0.00097 -0.00050
Ti8 -0.00010 -0.00088 0.00032
Ti9 0.00022 -0.00010 -0.00086
Ti10 0.00010 0.00008 0.00014
Ti11 -0.00055 0.00089 0.00055
Ti12 -0.00052 -0.00041 0.00006
Ge1 0.00106 0.00013 0.00130
Ge2 0.00024 0.00024 0.00014
Ge3 0.00795 -0.00051 0.00876
Ge4 -0.01405 0.00001 0.00927
Ge5 -0.00042 -0.00050 0.00017
Ge6 -0.00008 0.00014 -0.00014
Ge7 0.00026 -0.00007 0.00009
Ge8 0.00037 -0.00084 0.00033
Ge9 0.00049 0.00015 0.00048
Ge10 0.00038 0.00023 -0.00018
Ge11 -0.01376 -0.00041 0.00902
Ge12 0.00944 -0.00004 0.01073
Ge13 0.00191 -0.00065 0.00053
Ge14 0.00002 0.00030 -0.00015
Ge15 0.00008 0.00089 0.00054
Ge16 0.00031 0.00086 -0.00078
Ge17 -0.00017 0.00017 -0.00073
Ge18 -0.00001 0.00002 -0.00007
Ge19 0.00005 -0.00029 -0.00041
Ge20 -0.00111 -0.00018 -0.00003
Ge21 0.00023 0.00010 -0.00100
Ge22 0.00025 0.00011 0.00009
Ge23 -0.00030 -0.00069 -0.00011
Ge24 0.00050 0.00155 0.00023
Ba1 -0.00393 -0.00037 0.01369
Ba2 0.01864 0.00014 -0.06314
Ba3 -0.00508 0.00063 0.01281

Ba2 moved by 0.00008 0.00000 -0.01500; energy -151190.135389
Ti1 0.00090 -0.00057 -0.00011
Ti2 0.00030 0.00053 -0.00028
Ti3 0.00069 0.00008 0.00004
Ti4 0.00112 -0.00097 -0.00006
Ti5 0.00007 -0.00114 0.00103
Ti6 -0.00024 0.00036 0.00036
Ti7 0.00089 0.00094 0.00010
Ti8 -0.00035 -0.00087 0.00023
Ti9 0.00025 -0.00011 -0.00017
Ti10 -0.00003 0.00008 0.00008
Ti11 0.00039 0.00089 -0.00016
Ti12 -0.00012 -0.00043 0.00020
Ge1 -0.00115 0.00014 -0.00148
Ge2 -0.00006 0.00025 -0.00001
Ge3 -0.00815 -0.00054 -0.00876
Ge4 0.01379 0.00001 -0.00935
Ge5 0.00101 -0.00048 0.00006
Ge6 0.00013 0.00012 0.00003
Ge7 -0.00052 -0.00006 0.00017
Ge8 -0.00028 -0.00087 0.00040
Ge9 -0.00003 0.00015 -0.00005
Ge10 -0.00038 0.00024 0.00016
Ge11 0.01393 -0.00041 -0.00880
Ge12 -0.00885 -0.00004 -0.01010
Ge13 -0.00217 -0.00064 -0.00162
Ge14 0.00017 0.00029 0.00013
Ge15 -0.00045 0.00093 -0.00047
Ge16 -0.00024 0.00086 -0.00035
Ge17 0.00004 0.00017 0.00062
Ge18 -0.00060 0.00001 -0.00020
Ge19 -0.00093 -0.00028 0.00103
Ge20 0.00009 -0.00018 -0.00017
Ge21 0.00025 0.00011 0.00071
Ge22 0.00032 0.00011 0.00002
Ge23 -0.00003 -0.00068 0.00010
Ge24 0.00005 0.00155 0.00005
Ba1 0.00458 -0.00037 -0.01377
Ba2 -0.01914 0.00016 0.06379
Ba3 0.00477 0.00063 -0.01339

Ba3 moved by 0.01492 -0.00153 -0.00001; energy -151190.135316
Ti1 0.00099 -0.00055 0.00141
Ti2 0.00034 0.00053 -0.00016
Ti3 0.00319 -0.00004 -0.00184
Ti4 0.00004 -0.00099 -0.00001
Ti5 0.00025 -0.00114 -0.00122
Ti6 0.00041 0.00020 0.00136
Ti7 0.00248 0.00079 0.00063
Ti8 -0.00054 -0.00089 0.00026
Ti9 0.00322 -0.00016 -0.00026
Ti10 0.00011 -0.00009 -0.00066
Ti11 0.00256 0.00074 -0.00106
Ti12 -0.00025 -0.00040 -0.00005
Ge1 -0.00004 0.00015 -0.00032
Ge2 0.00040 0.00025 0.00011
Ge3 0.00053 -0.00056 0.00001
Ge4 -0.00174 0.00000 -0.00024
Ge5 -0.00008 -0.00055 0.00021
Ge6 -0.00004 0.00013 0.00011
Ge7 -0.00033 -0.00005 -0.00008
Ge8 -0.00020 -0.00086 0.00022
Ge9 -0.00038 0.00034 0.00138
Ge10 0.00036 0.00022 -0.00005
Ge11 0.01515 -0.00205 0.01766
Ge12 0.00701 -0.00050 -0.00586
Ge13 0.00326 -0.00081 0.00264
Ge14 0.00014 0.00031 -0.00008
Ge15 -0.00046 0.00092 0.00040
Ge16 -0.00029 0.00089 -0.00085
Ge17 -0.00124 0.00032 -0.00099
Ge18 -0.00066 -0.00002 -0.00003
Ge19 0.01057 -0.00140 -0.01195
Ge20 0.01361 -0.00105 0.00805
Ge21 0.00695 -0.00011 -0.00431
Ge22 0.00039 0.00017 -0.00010
Ge23 -0.00076 -0.00070 -0.00026
Ge24 -0.00045 0.00156 0.00046
Ba1 0.00228 -0.00016 0.00881
Ba2 -0.00222 0.00034 -0.00456
Ba3 -0.06453 0.00518 -0.00881

Ba3 moved by -0.01492 0.00153 0.00001; energy -151190.135428
Ti1 -0.00050 -0.00057 -0.00176
Ti2 -0.00024 0.00052 -0.00018
Ti3 -0.00297 0.00021 0.00216
Ti4 0.00085 -0.00096 0.00009
Ti5 -0.00063 -0.00111 0.00105
Ti6 -0.00057 0.00051 -0.00095
Ti7 -0.00241 0.00113 -0.00110
Ti8 0.00007 -0.00086 0.00028
Ti9 -0.00273 -0.00005 -0.00082
Ti10 -0.00003 0.00026 0.00091
Ti11 -0.00292 0.00106 0.00142
Ti12 -0.00041 -0.00044 0.00032
Ge1 -0.00002 0.00012 0.00017
Ge2 -0.00022 0.00024 0.00002
Ge3 -0.00052 -0.00049 0.00022
Ge4 0.00116 0.00002 0.00022
Ge5 0.00065 -0.00043 0.00005
Ge6 0.00010 0.00013 -0.00023
Ge7 0.00007 -0.00008 0.00034
Ge8 0.00029 -0.00085 0.00050
Ge9 0.00084 -0.00003 -0.00098
Ge10 -0.00037 0.00025 0.00004
Ge11 -0.01491 0.00133 -0.01785
Ge12 -0.00647 0.00038 0.00594
Ge13 -0.00374 -0.00047 -0.00389
Ge14 0.00005 0.00028 0.00005
Ge15 0.00009 0.00090 -0.00034
Ge16 0.00034 0.00082 -0.00028
Ge17 0.00104 0.00003 0.00084
Ge18 0.00004 0.00005 -0.00024
Ge19 -0.01153 0.00090 0.01290
Ge20 -0.01413 0.00060 -0.00793
Ge21 -0.00682 0.00033 0.00424
Ge22 0.00019 0.00005 0.00021
Ge23 0.00043 -0.00067 0.00026
Ge24 0.00100 0.00154 -0.00018
Ba1 -0.00180 -0.00057 -0.00872
Ba2 0.00178 -0.00003 0.00527
Ba3 0.06499 -0.00404 0.00794

Ba3 moved by -0.00008 0.00000 0.01500; energy -151190.135168
Ti1 0.00029 -0.00055 -0.00054
Ti2 -0.00010 0.00052 -0.00034
Ti3 -0.00191 0.00009 0.00280
Ti4 0.00053 -0.00098 -0.00004
Ti5 -0.00002 -0.00114 -0.00023
Ti6 -0.00081 0.00037 0.00058
Ti7 0.00270 0.00095 0.00234
Ti8 -0.00067 -0.00087 0.00055
Ti9 0.00038 -0.00012 -0.00004
Ti10 0.00067 0.00009 0.00063
Ti11 0.00053 0.00089 0.00184
Ti12 0.00018 -0.00044 0.00069
Ge1 -0.00004 0.00014 -0.00043
Ge2 0.00007 0.00024 0.00001
Ge3 -0.00124 -0.00053 -0.00137
Ge4 -0.00071 0.00001 -0.00083
Ge5 0.00020 -0.00049 -0.00115
Ge6 0.00017 0.00014 -0.00007
Ge7 -0.00025 -0.00008 0.00000
Ge8 0.00010 -0.00085 0.00035
Ge9 0.00034 0.00016 0.00120
Ge10 -0.00036 0.00023 0.00000
Ge11 0.02277 -0.00042 0.02674
Ge12 -0.00447 -0.00003 0.00113
Ge13 0.00038 -0.00065 0.00186
Ge14 0.00010 0.00029 -0.00003
Ge15 -0.00009 0.00093 -0.00022
Ge16 0.00028 0.00084 -0.00040
Ge17 -0.00006 0.00016 0.00114
Ge18 -0.00062 0.00001 -0.00028
Ge19 -0.01587 -0.00028 0.02506
Ge20 0.00333 -0.00017 0.00059
Ge21 -0.00361 0.00011 0.00221
Ge22 0.00023 0.00011 -0.00046
Ge23 -0.00016 -0.00068 -0.00001
Ge24 -0.00009 0.00157 0.00000
Ba1 0.00831 -0.00037 0.01417
Ba2 -0.00281 0.00015 0.01336
Ba3 -0.00764 0.00062 -0.09081

Ba3 moved by 0.00008 0.00000 -0.01500; energy -151190.135195
Ti1 0.00017 -0.00057 0.00009
Ti2 0.00020 0.00053 0.00001
Ti3 0.00216 0.00007 -0.00249
Ti4 0.00037 -0.00097 0.00012
Ti5 -0.00033 -0.00111 0.00008
Ti6 0.00067 0.00034 -0.00014
Ti7 -0.00266 0.00096 -0.00278
Ti8 0.00021 -0.00088 0.00001
Ti9 0.00009 -0.00009 -0.00105
Ti10 -0.00057 0.00007 -0.00041
Ti11 -0.00058 0.00089 -0.00148
Ti12 -0.00083 -0.00041 -0.00042
Ge1 -0.00004 0.00013 0.00029
Ge2 0.00012 0.00025 0.00012
Ge3 0.00121 -0.00052 0.00164
Ge4 0.00010 0.00002 0.00081
Ge5 0.00040 -0.00049 0.00141
Ge6 -0.00012 0.00013 -0.00005
Ge7 0.00000 -0.00005 0.00027
Ge8 0.00000 -0.00086 0.00039
Ge9 0.00013 0.00014 -0.00081
Ge10 0.00036 0.00024 -0.00002
Ge11 -0.02302 -0.00040 -0.02710
Ge12 0.00482 -0.00005 -0.00081
Ge13 -0.00072 -0.00064 -0.00304
Ge14 0.00007 0.00029 0.00000
Ge15 -0.00027 0.00089 0.00027
Ge16 -0.00023 0.00087 -0.00072
Ge17 -0.00007 0.00018 -0.00126
Ge18 0.00000 0.00002 0.00002
Ge19 0.01448 -0.00029 -0.02374
Ge20 -0.00442 -0.00019 -0.00081
Ge21 0.00399 0.00011 -0.00244
Ge22 0.00034 0.00011 0.00057
Ge23 -0.00017 -0.00069 0.00001
Ge24 0.00065 0.00154 0.00027
Ba1 -0.00759 -0.00037 -0.01386
Ba2 0.00249 0.00015 -0.01286
Ba3 0.00860 0.00064 0.08991
```

The force constants are Φ(iα, jβ) = −ΔF(jβ)/Δu(iα), with the forces at rest taken off. In the first cell the force on Ti1 changes by -0.12391 eV/Å along its shift, so its spring that way is 0.12391/0.015 = 8.261 eV/Å² from this one sense. The two senses are averaged, and symmetry supplies the other atoms.

An exact Φ is symmetric, and each row sums to zero over the atoms, since moving the whole crystal costs nothing. The raw one is asymmetric by 0.0026 eV/Å² in root mean square and 0.036 at most, and its sums miss zero by up to 0.0056. Both faults were taken out. That repair, weighted by the masses and applied to a mode's eigenvector, measures the mode's noise, which is taken as no less than the root-mean-square asymmetry divided by the mode's mean mass, weighted by the squared displacements. For the lowest mode its size is 2.31e-05 eV/Å²/amu, which is worth 521.47 × √2.31e-05 = 2.5 cm⁻¹. A mode whose frequency is under its own noise can't be told from zero.

Each site's own block of Φ gives the springs that hold it when all other atoms stand still, and the frequencies at which it would rattle alone:

| Site | Atoms | Principal springs (eV/Å²) | Lone frequencies (cm⁻¹) |
| --- | --- | --- | --- |
| Ti1 | 1 | 6.52 7.52 8.86 | 192 207 224 |
| Ti2 | 1 | 7.75 7.92 9.41 | 210 212 231 |
| Ti3 | 1 | 7.88 9.19 13.44 | 212 229 276 |
| Ti4 | 1 | 8.12 8.74 9.53 | 215 223 233 |
| Ti5 | 1 | 7.65 7.75 10.79 | 208 210 248 |
| Ti6 | 1 | 7.99 8.89 9.28 | 213 225 230 |
| Ti7 | 1 | 7.41 7.74 10.16 | 205 210 240 |
| Ti8 | 1 | 7.99 8.53 9.10 | 213 220 227 |
| Ti9 | 1 | 9.20 10.17 12.69 | 229 240 268 |
| Ti10 | 1 | 7.91 8.18 9.17 | 212 216 228 |
| Ti11 | 1 | 7.18 7.48 8.29 | 202 206 217 |
| Ti12 | 1 | 8.04 8.42 9.57 | 214 219 233 |
| Ge1 | 1 | 6.80 7.85 13.06 | 160 171 221 |
| Ge2 | 1 | 8.15 11.08 12.36 | 175 204 215 |
| Ge3 | 1 | 3.26 4.83 8.22 | 110 134 175 |
| Ge4 | 1 | 3.27 10.23 10.68 | 111 196 200 |
| Ge5 | 1 | 7.40 8.84 11.52 | 166 182 208 |
| Ge6 | 1 | 7.09 8.72 11.16 | 163 181 204 |
| Ge7 | 1 | 6.63 8.25 9.37 | 158 176 187 |
| Ge8 | 1 | 7.14 7.75 9.30 | 164 170 187 |
| Ge9 | 1 | 5.27 8.20 10.53 | 141 175 199 |
| Ge10 | 1 | 8.39 10.74 10.86 | 177 201 202 |
| Ge11 | 1 | 3.89 8.50 11.34 | 121 178 206 |
| Ge12 | 1 | 4.21 6.14 7.95 | 126 152 173 |
| Ge13 | 1 | 7.44 10.78 12.65 | 167 201 218 |
| Ge14 | 1 | 7.10 8.78 10.34 | 163 181 197 |
| Ge15 | 1 | 6.73 8.41 9.55 | 159 177 189 |
| Ge16 | 1 | 7.02 7.90 10.14 | 162 172 195 |
| Ge17 | 1 | 5.86 8.18 9.71 | 148 175 191 |
| Ge18 | 1 | 8.24 9.96 10.45 | 176 193 198 |
| Ge19 | 1 | 4.18 5.78 9.65 | 125 147 190 |
| Ge20 | 1 | 5.39 7.06 9.16 | 142 163 185 |
| Ge21 | 1 | 7.84 9.26 10.95 | 171 186 202 |
| Ge22 | 1 | 7.02 8.74 9.85 | 162 181 192 |
| Ge23 | 1 | 7.01 8.67 9.37 | 162 180 187 |
| Ge24 | 1 | 6.73 7.76 9.76 | 159 170 191 |
| Ba1 | 1 | 2.51 4.29 6.21 | 71 92 111 |
| Ba2 | 1 | 1.53 2.15 4.80 | 55 65 98 |
| Ba3 | 1 | 3.00 4.17 6.20 | 77 91 111 |

### The modes

Dividing Φ by the square roots of the two masses gives the dynamical matrix, whose eigenvalues are the squared frequencies. Three are the crystal's rigid translations, which leaves 114 optical modes. The matrix was first split by the point group's representations, so that each mode has a label however close two frequencies lie. By symmetry the optical modes are 76A′ + 38A″, allowed in both Raman and infrared spectra.

For the highest mode the eigenvalue is 0.3628 eV/Å²/amu, and 521.47 × √0.3628 = 314.1 cm⁻¹. The number of atoms that take part is the inverse of the sum of the squares of their shares of the kinetic energy.

| Mode | cm⁻¹ | THz | Symmetry | Allowed in | Atoms taking part | Kinetic energy and motion |
| --- | --- | --- | --- | --- | --- | --- |
| 1 | 24.1 | 0.72 | A′ | Raman and infrared | 2.1 | Ba 77%, Ge 21% |
| 2 | 40.9 | 1.23 | A′ | Raman and infrared | 24.4 | Ge 64%, Ti 21%, Ba 15% |
| 3 | 43.8 | 1.31 | A″ | Raman and infrared | 17.0 | Ge 63%, Ba 20%, Ti 18% |
| 4 | 46.8 | 1.40 | A′ | Raman and infrared | 15.5 | Ge 57%, Ba 25%, Ti 18% |
| 5 | 53.0 | 1.59 | A″ | Raman and infrared | 7.9 | Ba 45%, Ge 40% |
| 6 | 62.1 | 1.86 | A′ | Raman and infrared | 15.5 | Ge 68%, Ba 16%, Ti 15% |
| 7 | 62.3 | 1.87 | A″ | Raman and infrared | 2.1 | Ba 94% |
| 8 | 67.3 | 2.02 | A′ | Raman and infrared | 16.9 | Ge 62%, Ba 21%, Ti 17% |
| 9 | 73.3 | 2.20 | A′ | Raman and infrared | 14.6 | Ge 64%, Ba 25% |
| 10 | 74.0 | 2.22 | A″ | Raman and infrared | 5.7 | Ba 57%, Ge 35% |
| 11 | 76.0 | 2.28 | A′ | Raman and infrared | 13.2 | Ge 70%, Ba 19% |
| 12 | 76.9 | 2.31 | A′ | Raman and infrared | 11.4 | Ge 62%, Ba 32% |
| 13 | 80.2 | 2.41 | A′ | Raman and infrared | 7.7 | Ge 60%, Ba 32% |
| 14 | 81.8 | 2.45 | A′ | Raman and infrared | 17.3 | Ge 81% |
| 15 | 83.2 | 2.49 | A′ | Raman and infrared | 5.5 | Ba 61%, Ge 32% |
| 16 | 83.6 | 2.51 | A″ | Raman and infrared | 9.3 | Ge 48%, Ba 40% |
| 17 | 85.9 | 2.57 | A′ | Raman and infrared | 18.6 | Ge 74% |
| 18 | 96.1 | 2.88 | A″ | Raman and infrared | 10.1 | Ge 90% |
| 19 | 97.1 | 2.91 | A′ | Raman and infrared | 16.2 | Ge 73%, Ti 19% |
| 20 | 98.1 | 2.94 | A′ | Raman and infrared | 20.0 | Ge 71%, Ti 16% |
| 21 | 102.3 | 3.07 | A′ | Raman and infrared | 13.1 | Ge 84% |
| 22 | 107.5 | 3.22 | A′ | Raman and infrared | 14.4 | Ge 58%, Ba 26%, Ti 16% |
| 23 | 107.6 | 3.23 | A″ | Raman and infrared | 12.1 | Ge 89% |
| 24 | 109.3 | 3.28 | A″ | Raman and infrared | 10.7 | Ge 84% |
| 25 | 110.5 | 3.31 | A″ | Raman and infrared | 11.1 | Ge 80% |
| 26 | 111.9 | 3.36 | A′ | Raman and infrared | 25.3 | Ge 75%, Ti 23% |
| 27 | 112.3 | 3.37 | A″ | Raman and infrared | 5.7 | Ge 86% |
| 28 | 113.9 | 3.41 | A′ | Raman and infrared | 19.1 | Ge 82% |
| 29 | 116.0 | 3.48 | A′ | Raman and infrared | 16.9 | Ge 76% |
| 30 | 119.0 | 3.57 | A′ | Raman and infrared | 24.5 | Ge 77%, Ti 19% |
| 31 | 121.3 | 3.64 | A′ | Raman and infrared | 9.6 | Ge 68%, Ba 25% |
| 32 | 124.9 | 3.75 | A″ | Raman and infrared | 13.5 | Ge 78%, Ti 22% |
| 33 | 125.8 | 3.77 | A′ | Raman and infrared | 9.9 | Ge 75%, Ba 19% |
| 34 | 127.6 | 3.82 | A″ | Raman and infrared | 11.0 | Ge 77%, Ti 23% |
| 35 | 134.2 | 4.02 | A′ | Raman and infrared | 15.9 | Ge 67%, Ba 17%, Ti 16% |
| 36 | 137.7 | 4.13 | A′ | Raman and infrared | 13.8 | Ge 70%, Ti 16% |
| 37 | 139.2 | 4.17 | A′ | Raman and infrared | 13.1 | Ge 69%, Ba 16%, Ti 15% |
| 38 | 141.3 | 4.24 | A″ | Raman and infrared | 10.5 | Ge 82%, Ti 18% |
| 39 | 143.1 | 4.29 | A″ | Raman and infrared | 12.0 | Ge 52%, Ti 48% |
| 40 | 143.5 | 4.30 | A′ | Raman and infrared | 15.1 | Ge 71%, Ba 18% |
| 41 | 145.5 | 4.36 | A″ | Raman and infrared | 8.4 | Ge 89% |
| 42 | 145.9 | 4.37 | A′ | Raman and infrared | 15.1 | Ge 82%, Ti 16% |
| 43 | 147.4 | 4.42 | A′ | Raman and infrared | 12.3 | Ge 80% |
| 44 | 150.2 | 4.50 | A′ | Raman and infrared | 4.8 | Ge 96% |
| 45 | 150.4 | 4.51 | A′ | Raman and infrared | 5.5 | Ge 94% |
| 46 | 154.8 | 4.64 | A′ | Raman and infrared | 12.7 | Ge 84% |
| 47 | 157.7 | 4.73 | A′ | Raman and infrared | 9.4 | Ge 84%, Ti 15% |
| 48 | 160.0 | 4.80 | A′ | Raman and infrared | 13.5 | Ge 83% |
| 49 | 162.4 | 4.87 | A′ | Raman and infrared | 13.6 | Ge 89% |
| 50 | 163.0 | 4.89 | A′ | Raman and infrared | 6.9 | Ge 84%, Ti 15% |
| 51 | 168.2 | 5.04 | A′ | Raman and infrared | 18.2 | Ge 87% |
| 52 | 170.2 | 5.10 | A′ | Raman and infrared | 9.8 | Ge 82% |
| 53 | 171.9 | 5.15 | A′ | Raman and infrared | 9.4 | Ge 94% |
| 54 | 175.4 | 5.26 | A″ | Raman and infrared | 4.9 | Ge 57%, Ti 43%; stretches Ge–Ge |
| 55 | 176.0 | 5.28 | A′ | Raman and infrared | 11.8 | Ge 86% |
| 56 | 177.0 | 5.31 | A′ | Raman and infrared | 15.8 | Ge 72%, Ti 28% |
| 57 | 177.9 | 5.33 | A′ | Raman and infrared | 15.7 | Ge 87% |
| 58 | 182.0 | 5.46 | A″ | Raman and infrared | 4.5 | Ge 56%, Ti 44%; stretches Ge–Ge and Ti–Ge |
| 59 | 182.6 | 5.48 | A′ | Raman and infrared | 16.1 | Ge 75%, Ti 25% |
| 60 | 185.4 | 5.56 | A″ | Raman and infrared | 7.3 | Ti 58%, Ge 42% |
| 61 | 187.7 | 5.63 | A′ | Raman and infrared | 13.4 | Ge 74%, Ti 25% |
| 62 | 190.0 | 5.70 | A″ | Raman and infrared | 11.8 | Ge 52%, Ti 48%; stretches Ge–Ge and Ti–Ge |
| 63 | 191.7 | 5.75 | A″ | Raman and infrared | 10.2 | Ge 54%, Ti 45% |
| 64 | 194.6 | 5.83 | A″ | Raman and infrared | 12.5 | Ge 55%, Ti 45% |
| 65 | 195.4 | 5.86 | A′ | Raman and infrared | 9.3 | Ge 71%, Ti 28% |
| 66 | 198.2 | 5.94 | A″ | Raman and infrared | 7.4 | Ge 82%, Ti 18%; stretches Ge–Ge |
| 67 | 199.3 | 5.98 | A′ | Raman and infrared | 3.3 | Ge 91%; stretches Ge–Ge |
| 68 | 205.5 | 6.16 | A′ | Raman and infrared | 3.4 | Ge 86%; stretches Ge–Ge |
| 69 | 206.4 | 6.19 | A″ | Raman and infrared | 4.6 | Ti 64%, Ge 36% |
| 70 | 209.7 | 6.29 | A′ | Raman and infrared | 8.8 | Ge 76%, Ti 24% |
| 71 | 209.7 | 6.29 | A″ | Raman and infrared | 4.1 | Ge 84%, Ti 16%; stretches Ge–Ge |
| 72 | 212.9 | 6.38 | A′ | Raman and infrared | 6.2 | Ge 95%; stretches Ge–Ge |
| 73 | 213.3 | 6.40 | A″ | Raman and infrared | 5.0 | Ge 93%; stretches Ge–Ge |
| 74 | 213.4 | 6.40 | A′ | Raman and infrared | 9.6 | Ge 64%, Ti 36% |
| 75 | 218.1 | 6.54 | A′ | Raman and infrared | 10.9 | Ge 79%, Ti 21%; stretches Ge–Ge |
| 76 | 219.2 | 6.57 | A′ | Raman and infrared | 13.2 | Ge 70%, Ti 29%; stretches Ge–Ge and Ti–Ge |
| 77 | 220.8 | 6.62 | A″ | Raman and infrared | 8.1 | Ge 67%, Ti 33% |
| 78 | 224.4 | 6.73 | A′ | Raman and infrared | 7.8 | Ge 51%, Ti 48%; stretches Ti–Ge |
| 79 | 226.3 | 6.79 | A′ | Raman and infrared | 8.2 | Ti 69%, Ge 31%; stretches Ti–Ge |
| 80 | 231.3 | 6.93 | A′ | Raman and infrared | 10.9 | Ge 60%, Ti 40%; stretches Ti–Ge |
| 81 | 232.4 | 6.97 | A″ | Raman and infrared | 7.9 | Ti 68%, Ge 32%; stretches Ti–Ge |
| 82 | 234.1 | 7.02 | A′ | Raman and infrared | 14.7 | Ti 57%, Ge 43%; stretches Ti–Ge |
| 83 | 234.5 | 7.03 | A″ | Raman and infrared | 7.1 | Ti 68%, Ge 32%; stretches Ti–Ge |
| 84 | 237.6 | 7.12 | A′ | Raman and infrared | 8.5 | Ti 55%, Ge 45%; stretches Ti–Ge |
| 85 | 237.9 | 7.13 | A″ | Raman and infrared | 6.0 | Ge 64%, Ti 36%; stretches Ti–Ge |
| 86 | 240.0 | 7.19 | A′ | Raman and infrared | 14.3 | Ti 65%, Ge 35%; stretches Ti–Ge |
| 87 | 240.5 | 7.21 | A′ | Raman and infrared | 8.7 | Ti 68%, Ge 32%; stretches Ti–Ge |
| 88 | 242.2 | 7.26 | A′ | Raman and infrared | 11.6 | Ti 65%, Ge 35%; stretches Ti–Ge |
| 89 | 242.8 | 7.28 | A″ | Raman and infrared | 4.4 | Ge 64%, Ti 36%; stretches Ti–Ge |
| 90 | 247.7 | 7.43 | A′ | Raman and infrared | 11.5 | Ti 61%, Ge 39%; stretches Ti–Ge |
| 91 | 248.7 | 7.46 | A′ | Raman and infrared | 9.4 | Ti 68%, Ge 32%; stretches Ti–Ge |
| 92 | 249.9 | 7.49 | A′ | Raman and infrared | 9.4 | Ti 73%, Ge 27%; stretches Ti–Ge |
| 93 | 250.0 | 7.50 | A′ | Raman and infrared | 14.1 | Ti 72%, Ge 28%; stretches Ti–Ge |
| 94 | 252.5 | 7.57 | A″ | Raman and infrared | 7.7 | Ge 55%, Ti 45%; stretches Ti–Ge |
| 95 | 253.3 | 7.59 | A′ | Raman and infrared | 10.9 | Ti 70%, Ge 30%; stretches Ti–Ge |
| 96 | 254.4 | 7.63 | A′ | Raman and infrared | 10.3 | Ti 65%, Ge 35%; stretches Ti–Ge |
| 97 | 254.4 | 7.63 | A″ | Raman and infrared | 4.8 | Ge 71%, Ti 29%; stretches Ti–Ge |
| 98 | 256.9 | 7.70 | A″ | Raman and infrared | 6.8 | Ge 55%, Ti 45%; stretches Ti–Ge |
| 99 | 257.7 | 7.72 | A′ | Raman and infrared | 8.1 | Ti 70%, Ge 30%; stretches Ti–Ge |
| 100 | 258.6 | 7.75 | A″ | Raman and infrared | 3.0 | Ti 55%, Ge 45%; stretches Ti–Ge |
| 101 | 261.9 | 7.85 | A′ | Raman and infrared | 11.1 | Ti 71%, Ge 29%; stretches Ti–Ge |
| 102 | 262.9 | 7.88 | A′ | Raman and infrared | 7.4 | Ti 62%, Ge 38%; stretches Ti–Ge |
| 103 | 263.2 | 7.89 | A″ | Raman and infrared | 6.3 | Ti 55%, Ge 45%; stretches Ti–Ge |
| 104 | 265.3 | 7.95 | A′ | Raman and infrared | 9.7 | Ti 68%, Ge 32%; stretches Ti–Ge |
| 105 | 266.6 | 7.99 | A′ | Raman and infrared | 10.7 | Ti 69%, Ge 31%; stretches Ti–Ge |
| 106 | 269.7 | 8.09 | A″ | Raman and infrared | 9.3 | Ge 61%, Ti 39%; stretches Ti–Ge |
| 107 | 271.1 | 8.13 | A′ | Raman and infrared | 2.9 | Ti 71%, Ge 29%; stretches Ti–Ge |
| 108 | 273.1 | 8.19 | A′ | Raman and infrared | 7.4 | Ti 61%, Ge 39%; stretches Ti–Ge |
| 109 | 275.8 | 8.27 | A″ | Raman and infrared | 2.4 | Ge 87%; stretches Ti–Ge and Ge–Ge |
| 110 | 277.7 | 8.32 | A′ | Raman and infrared | 12.9 | Ti 66%, Ge 34%; stretches Ti–Ge |
| 111 | 281.6 | 8.44 | A″ | Raman and infrared | 11.0 | Ge 54%, Ti 46%; stretches Ti–Ge |
| 112 | 285.7 | 8.57 | A′ | Raman and infrared | 4.2 | Ti 54%, Ge 46%; stretches Ti–Ge |
| 113 | 288.7 | 8.66 | A′ | Raman and infrared | 1.7 | Ti 82%, Ge 18%; stretches Ti–Ge |
| 114 | 314.1 | 9.42 | A′ | Raman and infrared | 1.9 | Ti 69%, Ge 31%; stretches Ti–Ge |

The eigenvectors of the lowest and highest modes follow, weighted by mass and of unit length, with one partner of any degenerate set:

| Atom | 24 cm⁻¹ (A′) | 41 cm⁻¹ (A′) | 44 cm⁻¹ (A″) | 289 cm⁻¹ (A′) | 314 cm⁻¹ (A′) |
| --- | --- | --- | --- | --- | --- |
| Ti1 | -0.005 0.000 -0.022 | -0.002 0.000 0.134 | 0.000 0.108 0.000 | 0.055 0.000 -0.009 | -0.014 0.000 0.000 |
| Ti2 | -0.028 0.000 0.002 | 0.003 0.000 0.040 | 0.000 0.024 0.000 | -0.013 0.000 0.013 | -0.031 0.000 0.002 |
| Ti3 | -0.008 0.000 0.021 | 0.005 0.000 -0.179 | 0.000 -0.198 0.000 | 0.019 0.000 0.015 | 0.824 0.000 -0.067 |
| Ti4 | -0.027 0.000 -0.002 | 0.000 0.000 0.132 | 0.000 0.096 0.000 | -0.034 0.000 0.023 | 0.027 0.000 -0.004 |
| Ti5 | -0.039 0.000 -0.015 | -0.016 0.000 0.124 | 0.000 0.109 0.000 | 0.102 0.000 0.003 | -0.001 0.000 0.000 |
| Ti6 | -0.002 0.000 -0.016 | 0.000 0.000 0.052 | 0.000 0.026 0.000 | 0.052 0.000 0.030 | 0.031 0.000 -0.006 |
| Ti7 | -0.071 0.000 0.006 | 0.006 0.000 -0.183 | 0.000 -0.197 0.000 | -0.087 0.000 -0.043 | 0.014 0.000 0.013 |
| Ti8 | -0.030 0.000 -0.001 | 0.002 0.000 0.125 | 0.000 0.094 0.000 | -0.093 0.000 0.071 | 0.017 0.000 0.000 |
| Ti9 | -0.015 0.000 0.027 | 0.006 0.000 0.118 | 0.000 0.102 0.000 | 0.850 0.000 -0.228 | -0.006 0.000 -0.002 |
| Ti10 | -0.010 0.000 -0.001 | -0.001 0.000 0.042 | 0.000 0.020 0.000 | 0.010 0.000 -0.027 | -0.044 0.000 0.000 |
| Ti11 | -0.002 0.000 -0.013 | 0.003 0.000 -0.200 | 0.000 -0.193 0.000 | -0.029 0.000 0.003 | 0.012 0.000 -0.003 |
| Ti12 | -0.005 0.000 -0.007 | -0.008 0.000 0.131 | 0.000 0.093 0.000 | -0.058 0.000 -0.028 | 0.037 0.000 0.007 |
| Ge1 | 0.045 0.000 -0.031 | 0.005 0.000 0.163 | 0.000 0.119 0.000 | 0.018 0.000 -0.006 | 0.002 0.000 0.000 |
| Ge2 | -0.010 0.000 -0.004 | -0.002 0.000 0.044 | 0.000 0.045 0.000 | 0.006 0.000 0.010 | -0.479 0.000 -0.014 |
| Ge3 | 0.001 0.000 0.159 | 0.002 0.000 -0.205 | 0.000 -0.261 0.000 | -0.007 0.000 -0.001 | -0.102 0.000 -0.063 |
| Ge4 | 0.044 0.000 -0.248 | -0.005 0.000 -0.069 | 0.000 0.103 0.000 | -0.041 0.000 -0.006 | -0.001 0.000 -0.001 |
| Ge5 | -0.033 0.000 0.023 | 0.003 0.000 -0.228 | 0.000 -0.252 0.000 | 0.009 0.000 -0.001 | 0.005 0.000 -0.053 |
| Ge6 | -0.013 0.000 -0.004 | -0.004 0.000 0.153 | 0.000 0.092 0.000 | 0.009 0.000 0.017 | 0.113 0.000 0.000 |
| Ge7 | -0.003 0.000 -0.011 | -0.008 0.000 0.173 | 0.000 0.151 0.000 | -0.014 0.000 0.027 | -0.001 0.000 0.001 |
| Ge8 | -0.020 0.000 -0.005 | -0.003 0.000 0.174 | 0.000 0.153 0.000 | -0.007 0.000 -0.008 | -0.005 0.000 0.001 |
| Ge9 | -0.028 0.000 0.022 | 0.048 0.000 0.136 | 0.000 0.117 0.000 | -0.003 0.000 0.002 | 0.000 0.000 0.001 |
| Ge10 | -0.070 0.000 -0.003 | 0.009 0.000 0.041 | 0.000 0.041 0.000 | 0.070 0.000 -0.022 | -0.032 0.000 0.010 |
| Ge11 | 0.026 0.000 -0.245 | 0.008 0.000 -0.198 | 0.000 -0.258 0.000 | 0.060 0.000 0.007 | 0.005 0.000 -0.002 |
| Ge12 | 0.018 0.000 0.178 | 0.016 0.000 -0.033 | 0.000 0.090 0.000 | -0.109 0.000 -0.041 | 0.001 0.000 0.001 |
| Ge13 | 0.022 0.000 -0.005 | 0.007 0.000 -0.245 | 0.000 -0.246 0.000 | -0.050 0.000 0.021 | -0.013 0.000 -0.005 |
| Ge14 | -0.053 0.000 0.001 | 0.010 0.000 0.146 | 0.000 0.094 0.000 | -0.006 0.000 -0.050 | -0.005 0.000 0.006 |
| Ge15 | -0.039 0.000 0.001 | -0.001 0.000 0.172 | 0.000 0.150 0.000 | -0.023 0.000 -0.032 | -0.003 0.000 0.000 |
| Ge16 | -0.040 0.000 0.000 | 0.004 0.000 0.171 | 0.000 0.154 0.000 | -0.139 0.000 0.106 | -0.005 0.000 0.001 |
| Ge17 | -0.028 0.000 0.011 | -0.048 0.000 0.132 | 0.000 0.116 0.000 | 0.028 0.000 0.119 | 0.001 0.000 0.001 |
| Ge18 | 0.003 0.000 -0.010 | -0.006 0.000 0.037 | 0.000 0.036 0.000 | 0.038 0.000 0.002 | -0.027 0.000 -0.005 |
| Ge19 | -0.052 0.000 0.021 | -0.006 0.000 -0.239 | 0.000 -0.258 0.000 | 0.005 0.000 0.000 | -0.173 0.000 0.085 |
| Ge20 | -0.059 0.000 0.072 | -0.013 0.000 -0.025 | 0.000 0.090 0.000 | -0.242 0.000 0.066 | 0.002 0.000 -0.001 |
| Ge21 | -0.027 0.000 0.001 | 0.001 0.000 -0.239 | 0.000 -0.252 0.000 | -0.003 0.000 -0.005 | 0.022 0.000 0.093 |
| Ge22 | -0.003 0.000 -0.011 | -0.008 0.000 0.149 | 0.000 0.092 0.000 | 0.018 0.000 -0.005 | -0.004 0.000 -0.004 |
| Ge23 | -0.020 0.000 0.000 | 0.000 0.000 0.180 | 0.000 0.147 0.000 | -0.151 0.000 0.005 | -0.003 0.000 -0.001 |
| Ge24 | -0.004 0.000 -0.005 | -0.014 0.000 0.178 | 0.000 0.154 0.000 | -0.081 0.000 -0.061 | -0.006 0.000 -0.003 |
| Ba1 | -0.214 0.000 -0.052 | -0.070 0.000 -0.098 | 0.000 0.166 0.000 | -0.003 0.000 -0.002 | 0.001 0.000 0.001 |
| Ba2 | 0.798 0.000 0.212 | 0.013 0.000 -0.217 | 0.000 -0.127 0.000 | -0.005 0.000 0.004 | 0.002 0.000 0.005 |
| Ba3 | -0.193 0.000 -0.080 | 0.060 0.000 -0.296 | 0.000 -0.391 0.000 | -0.001 0.000 -0.002 | 0.000 0.000 -0.006 |

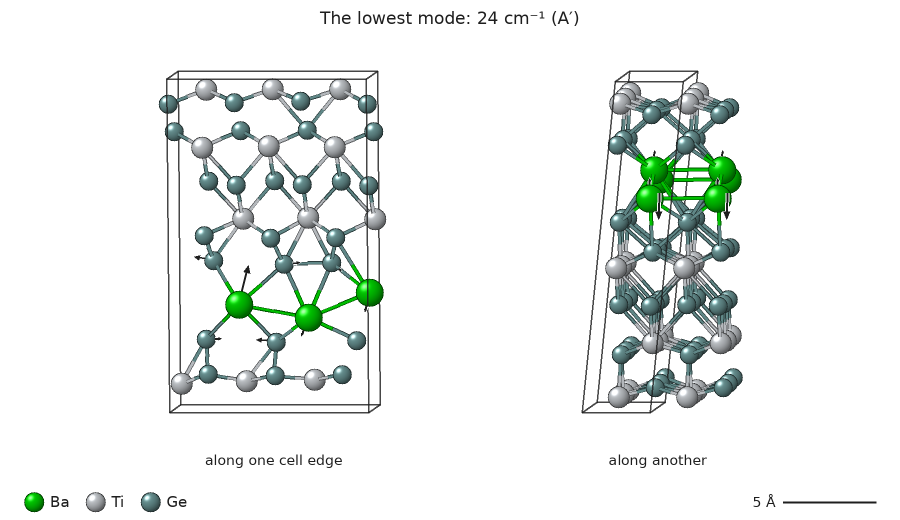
The lowest mode of polymorph S2 of BaTi4Ge8, at 24 cm⁻¹ (A′). Its kinetic energy and motion: Ba 77%, Ge 21%. The arrows give the atoms' displacements, much enlarged and seen along two edges of the cell. Those under 15% of the largest are left out.

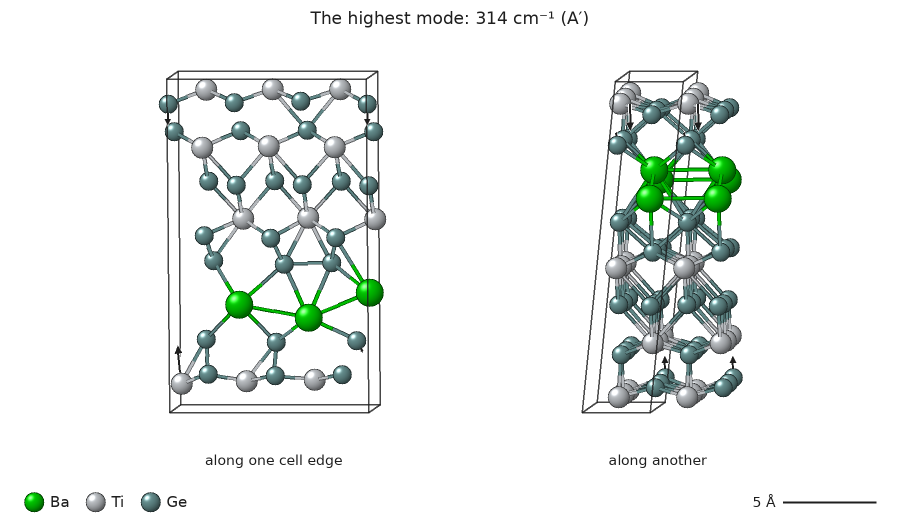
The highest mode of polymorph S2 of BaTi4Ge8, at 314 cm⁻¹ (A′). Its kinetic energy and motion: Ti 69%, Ge 31%; stretches Ti–Ge. The arrows give the atoms' displacements, much enlarged and seen along two edges of the cell. Those under 15% of the largest are left out.

### Convergence and error bars

To test the settings, a mode was frozen in, by 0.03 Å for the atom that moves most, in both senses. The table has its normal coordinate Q in Å √amu, and the returned forces projected on it, in eV/(Å √amu). The frequency is 521.47 times the root of (F₋ − F₊)/2Q.

| Mode | k-mesh | Cutoff (eV) | Q | F₊ | F₋ | cm⁻¹ |
| --- | --- | --- | --- | --- | --- | --- |
| 24 cm⁻¹ (A′) | 10×4×2 | 500 | 0.42565 | -0.000901 | 0.000922 | 24.13 |
| 24 cm⁻¹ (A′) | 14×5×3 | 500 | 0.42565 | -0.002099 | -0.000340 | 23.70 |
| 24 cm⁻¹ (A′) | 10×4×2 | 650 | 0.42565 | -0.000906 | 0.000918 | 24.14 |
| 314 cm⁻¹ (A′) | 10×4×2 | 500 | 0.25094 | -0.088260 | 0.094188 | 314.41 |
| 314 cm⁻¹ (A′) | 14×5×3 | 500 | 0.25094 | -0.085643 | 0.096016 | 313.73 |
| 314 cm⁻¹ (A′) | 10×4×2 | 650 | 0.25094 | -0.088133 | 0.094318 | 314.41 |

So the mode at 24 cm⁻¹ (A′) moves by 0.43 for the finer mesh, 0.01 for the higher cutoff, 0.05 for freezing the mode in place of single atoms and 0.13 for the noise in the force constants, which add in quadrature to ±0.5 cm⁻¹.

So the mode at 314 cm⁻¹ (A′) moves by 0.68 for the finer mesh, 0.00 for the higher cutoff, 0.31 for freezing the mode in place of single atoms and 0.02 for the noise in the force constants, which add in quadrature to ±0.8 cm⁻¹.

The error bars are numerical, and rounded up. They leave out the functional's own error, which is usually the larger, and all effects of temperature.

### Against the learned potential

The search for structures calculated the same modes in its learned interatomic potential, which is neither PET-MAD nor PET-OMat, and returned the frequencies in the last column.

| Place | DFT (cm⁻¹) | Potential (cm⁻¹) |
| --- | --- | --- |
| 1 | 24 | 26 |
| 2 | 41 | 41 |
| 3 | 44 | 45 |
| 4 | 47 | 47 |
| 5 | 53 | 55 |
| 6 | 62 | 60 |
| 7 | 62 | 65 |
| 8 | 67 | 69 |
| 9 | 73 | 73 |
| 10 | 74 | 73 |
| 11 | 76 | 75 |
| 12 | 77 | 77 |
| 13 | 80 | 79 |
| 14 | 82 | 81 |
| 15 | 83 | 82 |
| 16 | 84 | 85 |
| 17 | 86 | 85 |
| 18 | 96 | 96 |
| 19 | 97 | 97 |
| 20 | 98 | 98 |
| 21 | 102 | 102 |
| 22 | 108 | 107 |
| 23 | 108 | 107 |
| 24 | 109 | 110 |
| 25 | 110 | 110 |
| 26 | 112 | 110 |
| 27 | 112 | 114 |
| 28 | 114 | 114 |
| 29 | 116 | 116 |
| 30 | 119 | 117 |
| 31 | 121 | 121 |
| 32 | 125 | 124 |
| 33 | 126 | 125 |
| 34 | 128 | 127 |
| 35 | 134 | 133 |
| 36 | 138 | 137 |
| 37 | 139 | 139 |
| 38 | 141 | 140 |
| 39 | 143 | 142 |
| 40 | 144 | 144 |
| 41 | 145 | 144 |
| 42 | 146 | 144 |
| 43 | 147 | 145 |
| 44 | 150 | 146 |
| 45 | 150 | 148 |
| 46 | 155 | 150 |
| 47 | 158 | 153 |
| 48 | 160 | 155 |
| 49 | 162 | 159 |
| 50 | 163 | 160 |
| 51 | 168 | 162 |
| 52 | 170 | 167 |
| 53 | 172 | 168 |
| 54 | 175 | 175 |
| 55 | 176 | 176 |
| 56 | 177 | 176 |
| 57 | 178 | 177 |
| 58 | 182 | 181 |
| 59 | 183 | 181 |
| 60 | 185 | 182 |
| 61 | 188 | 186 |
| 62 | 190 | 187 |
| 63 | 192 | 187 |
| 64 | 195 | 191 |
| 65 | 195 | 194 |
| 66 | 198 | 195 |
| 67 | 199 | 195 |
| 68 | 205 | 201 |
| 69 | 206 | 204 |
| 70 | 210 | 206 |
| 71 | 210 | 207 |
| 72 | 213 | 208 |
| 73 | 213 | 211 |
| 74 | 213 | 211 |
| 75 | 218 | 214 |
| 76 | 219 | 216 |
| 77 | 221 | 219 |
| 78 | 224 | 222 |
| 79 | 226 | 226 |
| 80 | 231 | 229 |
| 81 | 232 | 230 |
| 82 | 234 | 231 |
| 83 | 234 | 233 |
| 84 | 238 | 237 |
| 85 | 238 | 237 |
| 86 | 240 | 239 |
| 87 | 241 | 241 |
| 88 | 242 | 242 |
| 89 | 243 | 243 |
| 90 | 248 | 246 |
| 91 | 249 | 248 |
| 92 | 250 | 249 |
| 93 | 250 | 251 |
| 94 | 253 | 252 |
| 95 | 253 | 253 |
| 96 | 254 | 254 |
| 97 | 254 | 256 |
| 98 | 257 | 257 |
| 99 | 258 | 258 |
| 100 | 259 | 260 |
| 101 | 262 | 262 |
| 102 | 263 | 263 |
| 103 | 263 | 263 |
| 104 | 265 | 265 |
| 105 | 267 | 268 |
| 106 | 270 | 269 |
| 107 | 271 | 270 |
| 108 | 273 | 271 |
| 109 | 276 | 272 |
| 110 | 278 | 280 |
| 111 | 282 | 282 |
| 112 | 286 | 285 |
| 113 | 289 | 292 |
| 114 | 314 | 313 |

Paired in order of frequency, the learned potential's 114 optical modes differ from DFT's by 2 cm⁻¹ in root mean square, and by 6 at most. Above 100 cm⁻¹ the potential is 0.5% lower at the median. Its lowest is 26 cm⁻¹ and its highest 313. Each method is on its own relaxed cell.

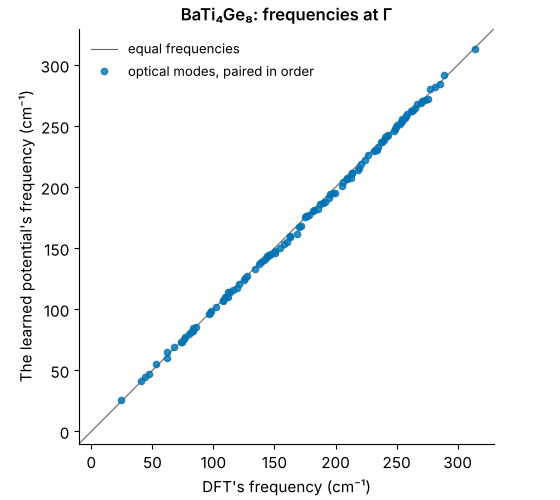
The optical frequencies at Γ of polymorph S2 of BaTi4Ge8, in the learned potential against DFT, paired in order of frequency and not by symmetry. An imaginary frequency is drawn as negative.

```
Our DFT code, r²SCAN+rVV10, a relaxation of the cell and the atoms: 39 atoms (Cm at rest), 10×4×2 k-points, 500 eV, 17 s on one NVIDIA H100 GPU
Our DFT code, r²SCAN+rVV10, the forces and stress at rest: 39 atoms (Cm at rest), 10×4×2 k-points, 500 eV, 6 s on one NVIDIA H100 GPU
Our DFT code, r²SCAN+rVV10, the forces of a displaced cell: 39 atoms (Cm at rest), 10×4×2 k-points, 500 eV, 6 s (median of 156 runs) on one NVIDIA H100 GPU
Our DFT code, r²SCAN+rVV10, the forces of a frozen mode: 39 atoms (Cm at rest), 10×4×2 k-points, 500 eV, 6 s (median of 4 runs) on one NVIDIA H100 GPU
Our DFT code, r²SCAN+rVV10, the forces of a frozen mode: 39 atoms (Cm at rest), 14×5×3 k-points, 500 eV, 11 s (median of 4 runs) on one NVIDIA H100 GPU
Our DFT code, r²SCAN+rVV10, the forces of a frozen mode: 39 atoms (Cm at rest), 10×4×2 k-points, 650 eV, 7 s (median of 4 runs) on one NVIDIA H100 GPU
```

### Limits

Only Γ was calculated, so these modes say nothing of distortions that enlarge the cell. They are harmonic, at 0 K.

## The vibrations under pressure: polymorph S2 of BaTi4Ge8

The modes are from r²SCAN+rVV10, in our DFT code. The log of the vibrations tells of the occupations.

Pressure shortens bonds and usually raises their frequencies, and a mode that falls instead may point to a coming distortion. The elastic constants and the atoms' shifts under strain, from strained cells, gave the cell and the atoms for a small pressure of each sign. Each of those cells then had its force constants calculated as the relaxed one had, by displacements of 0.015 Å in r²SCAN+rVV10, in our DFT code.

The relaxed cell was strained in each of the six ways, in both senses, with the atoms held at their fractional places. The stress in GPa, positive in tension, and the forces in eV/Å are from r²SCAN+rVV10 on a mesh of 11×4×3 k-points. Shears are engineering strains, and tensors are listed as xx, yy, zz, yz, xz and xy. Our DFT code returned:

```
strain xx +1%
stress 1.8655 0.5856 0.4891 0.0000 0.0009 -0.0002
Ti1 0.06595 -0.00001 -0.00711
Ti2 0.03983 0.00013 0.00495
Ti3 -0.04685 -0.00006 -0.01735
Ti4 -0.07424 -0.00011 0.00026
Ti5 0.07189 -0.00004 -0.00989
Ti6 0.06239 0.00009 0.00876
Ti7 -0.07695 -0.00001 0.01698
Ti8 -0.08441 -0.00018 -0.00209
Ti9 0.02339 -0.00011 0.00775
Ti10 0.03934 0.00014 0.00276
Ti11 -0.07150 0.00001 -0.00758
Ti12 -0.07668 -0.00007 0.00173
Ge1 -0.04529 -0.00007 0.01363
Ge2 0.07329 -0.00006 -0.00021
Ge3 -0.07617 0.00008 -0.02153
Ge4 0.08133 0.00008 -0.00028
Ge5 -0.05598 -0.00005 -0.01543
Ge6 0.05099 0.00005 -0.00379
Ge7 0.00717 0.00004 0.00383
Ge8 0.01090 0.00004 0.00201
Ge9 -0.02102 0.00002 0.01024
Ge10 0.05920 -0.00006 -0.00177
Ge11 -0.10272 0.00003 -0.01425
Ge12 0.07366 0.00004 -0.00143
Ge13 -0.03958 -0.00001 -0.01135
Ge14 0.05026 0.00007 0.00464
Ge15 0.00215 0.00007 -0.00185
Ge16 0.00840 -0.00002 0.00541
Ge17 -0.02950 0.00002 -0.01083
Ge18 0.04903 -0.00004 -0.00119
Ge19 -0.07898 -0.00001 0.02995
Ge20 0.07401 0.00005 -0.00349
Ge21 -0.04708 -0.00001 0.02342
Ge22 0.05149 0.00007 -0.00013
Ge23 -0.00474 0.00006 0.00179
Ge24 0.01489 -0.00004 -0.00766
Ba1 0.04746 -0.00011 -0.00619
Ba2 0.01416 -0.00004 0.00444
Ba3 -0.03952 0.00001 0.00286

strain xx -1%
stress -2.0803 -0.6130 -0.4855 0.0000 -0.0052 -0.0002
Ti1 -0.10909 0.00001 -0.01039
Ti2 -0.05826 0.00011 -0.00376
Ti3 0.05683 -0.00003 0.01862
Ti4 0.08549 -0.00007 0.00516
Ti5 -0.08815 0.00000 0.02219
Ti6 -0.08271 0.00010 -0.00984
Ti7 0.09956 0.00000 -0.02545
Ti8 0.08333 -0.00016 -0.00430
Ti9 -0.00867 -0.00010 -0.00657
Ti10 -0.06256 0.00013 0.00903
Ti11 0.09958 -0.00003 0.00227
Ti12 0.08040 -0.00005 0.00410
Ge1 0.05529 -0.00011 0.00533
Ge2 -0.07598 -0.00005 -0.00307
Ge3 0.08978 -0.00005 0.02368
Ge4 -0.09150 0.00010 -0.02089
Ge5 0.06126 -0.00002 0.01554
Ge6 -0.04605 0.00003 -0.00095
Ge7 -0.00349 0.00007 -0.00115
Ge8 0.00671 -0.00002 0.00254
Ge9 0.01136 0.00000 -0.01446
Ge10 -0.06490 -0.00006 0.00137
Ge11 0.10451 0.00004 0.01996
Ge12 -0.08879 0.00005 -0.00332
Ge13 0.05118 -0.00001 0.01040
Ge14 -0.04913 0.00007 -0.00294
Ge15 -0.00735 0.00009 0.00427
Ge16 0.00362 -0.00004 -0.00141
Ge17 0.03277 0.00002 0.00668
Ge18 -0.05723 -0.00005 -0.00172
Ge19 0.08523 0.00000 -0.03296
Ge20 -0.08766 0.00002 0.01027
Ge21 0.05907 0.00001 -0.01686
Ge22 -0.05080 0.00009 0.00231
Ge23 -0.00942 0.00008 -0.00170
Ge24 -0.00384 -0.00007 -0.00266
Ba1 -0.04708 -0.00002 0.00790
Ba2 -0.01364 -0.00007 0.00200
Ba3 0.04034 0.00001 -0.00923

strain yy +1%
stress 0.5429 1.9693 0.6706 0.0000 -0.0026 -0.0002
Ti1 -0.00577 0.00002 -0.00655
Ti2 -0.02994 0.00011 -0.00016
Ti3 0.02949 -0.00004 0.00545
Ti4 0.02402 -0.00008 0.00178
Ti5 0.00083 0.00002 0.00886
Ti6 -0.02895 0.00010 -0.00460
Ti7 0.02755 -0.00001 -0.01595
Ti8 0.02104 -0.00014 -0.00740
Ti9 0.01941 -0.00008 0.00152
Ti10 -0.03161 0.00013 0.01207
Ti11 0.02822 -0.00004 0.00007
Ti12 0.02211 -0.00006 0.00951
Ge1 -0.03783 -0.00008 0.01879
Ge2 -0.02283 -0.00005 -0.00370
Ge3 -0.04817 -0.00002 0.01337
Ge4 0.05202 0.00008 -0.02859
Ge5 0.01305 -0.00002 0.00058
Ge6 0.02181 0.00004 -0.00248
Ge7 -0.00729 0.00005 0.00180
Ge8 0.00501 -0.00001 0.00166
Ge9 -0.02621 0.00000 0.00298
Ge10 -0.01912 -0.00005 0.00223
Ge11 -0.05701 0.00004 0.02534
Ge12 0.04204 0.00004 -0.01891
Ge13 0.04426 -0.00001 -0.00288
Ge14 0.01441 0.00006 0.00444
Ge15 -0.01172 0.00007 0.00184
Ge16 0.00037 -0.00003 -0.00062
Ge17 -0.02077 0.00001 -0.01727
Ge18 -0.01824 -0.00004 -0.00270
Ge19 -0.04393 0.00001 -0.02916
Ge20 0.03565 0.00002 0.02927
Ge21 0.01875 0.00001 0.00312
Ge22 0.01148 0.00008 -0.00072
Ge23 -0.02121 0.00006 -0.00136
Ge24 -0.00184 -0.00005 -0.00282
Ba1 0.01468 -0.00004 0.00873
Ba2 0.00140 -0.00005 0.00115
Ba3 -0.01518 0.00000 -0.00869

strain yy -1%
stress -0.6580 -2.0855 -0.6755 0.0000 -0.0015 -0.0002
Ti1 -0.03105 0.00001 -0.00976
Ti2 0.02224 0.00013 0.00155
Ti3 -0.03196 -0.00004 -0.00681
Ti4 -0.02146 -0.00009 0.00299
Ti5 -0.01099 -0.00004 0.00136
Ti6 0.02228 0.00010 0.00394
Ti7 -0.01953 -0.00002 0.01085
Ti8 -0.03059 -0.00018 0.00083
Ti9 -0.00743 -0.00014 0.00013
Ti10 0.01939 0.00016 0.00030
Ti11 -0.01337 0.00000 -0.00731
Ti12 -0.02698 -0.00005 -0.00276
Ge1 0.05327 -0.00009 -0.00094
Ge2 0.03372 -0.00006 0.00093
Ge3 0.06148 0.00006 -0.01338
Ge4 -0.06390 0.00010 0.01026
Ge5 -0.01825 -0.00005 -0.00127
Ge6 -0.01445 0.00005 -0.00224
Ge7 0.01337 0.00004 0.00094
Ge8 0.01116 0.00004 0.00293
Ge9 0.02027 0.00002 -0.00850
Ge10 0.02549 -0.00007 -0.00287
Ge11 0.05949 0.00003 -0.02225
Ge12 -0.05720 0.00005 0.01843
Ge13 -0.04756 -0.00001 0.00178
Ge14 -0.01022 0.00008 -0.00290
Ge15 0.00888 0.00008 0.00032
Ge16 0.01091 -0.00002 0.00460
Ge17 0.02705 0.00002 0.01593
Ge18 0.02101 -0.00005 -0.00009
Ge19 0.04873 -0.00001 0.03069
Ge20 -0.04842 0.00005 -0.02933
Ge21 -0.01744 -0.00001 0.00372
Ge22 -0.00740 0.00008 0.00286
Ge23 0.00990 0.00008 0.00180
Ge24 0.01246 -0.00005 -0.00749
Ba1 -0.01333 -0.00011 -0.00702
Ba2 -0.00241 -0.00005 0.00472
Ba3 0.01282 0.00002 0.00306

strain zz +1%
stress 0.4439 0.6555 1.6723 0.0000 0.0028 -0.0001
Ti1 -0.00434 0.00000 0.01775
Ti2 -0.02893 0.00010 -0.00749
Ti3 0.06235 -0.00003 0.00689
Ti4 -0.00554 -0.00005 0.00199
Ti5 -0.01359 -0.00002 -0.01602
Ti6 -0.04029 0.00009 -0.01041
Ti7 0.05099 0.00000 0.01948
Ti8 -0.00323 -0.00015 -0.00147
Ti9 -0.00737 -0.00010 -0.00100
Ti10 -0.03013 0.00013 0.01014
Ti11 0.01879 -0.00002 -0.01632
Ti12 -0.00547 -0.00003 0.00147
Ge1 0.04075 -0.00011 0.00617
Ge2 0.02428 -0.00004 -0.00059
Ge3 -0.02248 -0.00001 -0.04033
Ge4 -0.02699 0.00010 -0.02141
Ge5 -0.02081 -0.00002 -0.00213
Ge6 -0.01609 0.00002 -0.00131
Ge7 0.00785 0.00006 -0.00126
Ge8 0.00389 -0.00001 0.00267
Ge9 0.00831 0.00001 0.00932
Ge10 0.02590 -0.00006 0.00383
Ge11 -0.00051 0.00003 0.01219
Ge12 0.00437 0.00004 0.06693
Ge13 -0.03488 0.00000 0.00742
Ge14 -0.01260 0.00006 -0.00284
Ge15 0.00723 0.00009 0.00341
Ge16 -0.00245 -0.00005 0.00370
Ge17 0.01139 0.00002 -0.01674
Ge18 0.02762 -0.00004 -0.00047
Ge19 -0.02024 -0.00002 0.02471
Ge20 -0.00296 0.00003 -0.04918
Ge21 -0.01200 0.00001 -0.00341
Ge22 -0.01118 0.00007 0.00212
Ge23 0.01106 0.00008 0.00005
Ge24 -0.00096 -0.00008 -0.00816
Ba1 0.02593 -0.00005 0.00635
Ba2 0.00671 -0.00007 0.00416
Ba3 -0.01440 0.00001 -0.01023

strain zz -1%
stress -0.5320 -0.6902 -1.7537 0.0000 -0.0077 -0.0002
Ti1 -0.03110 0.00001 -0.03534
Ti2 0.02281 0.00014 0.00902
Ti3 -0.06618 -0.00006 -0.00755
Ti4 0.00845 -0.00013 0.00342
Ti5 0.00570 -0.00001 0.02781
Ti6 0.03414 0.00010 0.00959
Ti7 -0.04645 0.00000 -0.02797
Ti8 -0.00584 -0.00019 -0.00517
Ti9 0.01988 -0.00010 0.00231
Ti10 0.01854 0.00014 0.00278
Ti11 -0.00652 0.00000 0.01120
Ti12 0.00058 -0.00008 0.00461
Ge1 -0.03474 -0.00007 0.01308
Ge2 -0.01393 -0.00006 -0.00248
Ge3 0.03075 0.00004 0.04847
Ge4 0.02295 0.00008 0.00174
Ge5 0.01753 -0.00005 0.00178
Ge6 0.02790 0.00005 -0.00358
Ge7 -0.00562 0.00003 0.00405
Ge8 0.01568 0.00004 0.00177
Ge9 -0.01980 0.00001 -0.01409
Ge10 -0.02013 -0.00006 -0.00444
Ge11 -0.00313 0.00003 -0.00791
Ge12 -0.01292 0.00004 -0.07997
Ge13 0.03661 -0.00002 -0.00932
Ge14 0.01969 0.00008 0.00493
Ge15 -0.01420 0.00006 -0.00118
Ge16 0.01695 -0.00001 0.00006
Ge17 -0.01096 0.00001 0.01360
Ge18 -0.02533 -0.00004 -0.00244
Ge19 0.01973 0.00000 -0.03178
Ge20 -0.00288 0.00004 0.06210
Ge21 0.01514 -0.00001 0.01060
Ge22 0.01746 0.00008 -0.00023
Ge23 -0.02606 0.00005 0.00023
Ge24 0.01482 -0.00003 -0.00166
Ba1 -0.02565 -0.00010 -0.00358
Ba2 -0.00730 -0.00004 0.00132
Ba3 0.01341 0.00001 0.00423

strain yz +2%
stress -0.0546 -0.0908 -0.0657 1.8306 -0.0025 -0.0004
Ti1 -0.01315 0.04251 -0.00860
Ti2 0.00071 0.00416 0.00045
Ti3 -0.00604 0.01152 -0.00062
Ti4 -0.00275 -0.00523 0.00275
Ti5 0.00172 -0.03432 0.00534
Ti6 0.00070 -0.00768 -0.00010
Ti7 -0.00053 -0.00282 -0.00289
Ti8 -0.00791 -0.00394 -0.00300
Ti9 0.01175 -0.00468 0.00094
Ti10 -0.00183 -0.00254 0.00691
Ti11 0.00233 -0.00185 -0.00358
Ti12 -0.00619 0.00852 0.00269
Ge1 0.00046 0.02793 0.00985
Ge2 -0.00255 -0.00177 -0.00166
Ge3 0.00419 0.00579 -0.00238
Ge4 0.00047 -0.04204 -0.00817
Ge5 0.00393 -0.02558 -0.00097
Ge6 0.00789 -0.00037 -0.00217
Ge7 0.00153 -0.00830 0.00176
Ge8 0.00993 0.00043 0.00252
Ge9 -0.00881 0.04892 -0.00215
Ge10 -0.00369 0.00516 -0.00046
Ge11 -0.00554 0.04701 -0.00010
Ge12 -0.00412 -0.01673 0.00042
Ge13 0.00566 -0.01634 -0.00077
Ge14 0.00584 0.00191 0.00082
Ge15 -0.00314 0.01650 0.00076
Ge16 0.00568 0.00207 0.00188
Ge17 -0.00139 -0.07746 -0.00149
Ge18 -0.00515 -0.00099 -0.00139
Ge19 -0.00020 -0.03923 0.00503
Ge20 -0.00338 0.04529 -0.00277
Ge21 0.00668 0.03155 0.00399
Ge22 0.00578 0.00033 0.00089
Ge23 -0.00710 -0.00707 0.00036
Ge24 0.00606 -0.00307 -0.00531
Ba1 -0.00277 0.00528 0.00138
Ba2 0.00055 0.00006 0.00267
Ba3 0.00439 -0.00292 -0.00280

strain yz -2%
stress -0.0547 -0.0908 -0.0656 -1.8307 -0.0024 0.0000
Ti1 -0.01311 -0.04250 -0.00868
Ti2 0.00069 -0.00393 0.00047
Ti3 -0.00605 -0.01160 -0.00064
Ti4 -0.00273 0.00506 0.00277
Ti5 0.00169 0.03428 0.00526
Ti6 0.00069 0.00787 -0.00012
Ti7 -0.00051 0.00285 -0.00283
Ti8 -0.00784 0.00358 -0.00293
Ti9 0.01178 0.00448 0.00093
Ti10 -0.00182 0.00281 0.00689
Ti11 0.00230 0.00186 -0.00356
Ti12 -0.00621 -0.00864 0.00271
Ge1 0.00046 -0.02811 0.00987
Ge2 -0.00256 0.00169 -0.00167
Ge3 0.00418 -0.00578 -0.00237
Ge4 0.00047 0.04222 -0.00815
Ge5 0.00395 0.02550 -0.00101
Ge6 0.00789 0.00043 -0.00220
Ge7 0.00148 0.00840 0.00172
Ge8 0.00994 -0.00040 0.00257
Ge9 -0.00883 -0.04889 -0.00212
Ge10 -0.00372 -0.00525 -0.00046
Ge11 -0.00557 -0.04696 -0.00012
Ge12 -0.00413 0.01681 0.00042
Ge13 0.00568 0.01629 -0.00077
Ge14 0.00585 -0.00178 0.00080
Ge15 -0.00313 -0.01636 0.00070
Ge16 0.00569 -0.00211 0.00192
Ge17 -0.00143 0.07749 -0.00148
Ge18 -0.00514 0.00092 -0.00138
Ge19 -0.00020 0.03920 0.00504
Ge20 -0.00343 -0.04521 -0.00274
Ge21 0.00669 -0.03157 0.00398
Ge22 0.00580 -0.00018 0.00087
Ge23 -0.00712 0.00720 0.00032
Ge24 0.00610 0.00297 -0.00526
Ba1 -0.00276 -0.00543 0.00139
Ba2 0.00055 -0.00016 0.00268
Ba3 0.00439 0.00296 -0.00283

strain xz +2%
stress -0.0896 -0.0134 -0.0219 0.0000 1.2617 -0.0002
Ti1 -0.00646 0.00002 0.06266
Ti2 0.00426 0.00011 -0.11327
Ti3 -0.03609 -0.00004 0.10923
Ti4 0.00745 -0.00008 -0.03190
Ti5 -0.04975 -0.00001 0.05829
Ti6 -0.00208 0.00008 -0.12651
Ti7 0.05219 0.00003 0.06937
Ti8 -0.00034 -0.00016 -0.02984
Ti9 0.02246 -0.00007 0.04543
Ti10 0.00128 0.00012 -0.11436
Ti11 -0.02119 -0.00001 0.04722
Ti12 -0.00323 -0.00008 -0.02843
Ge1 0.01022 -0.00008 0.09058
Ge2 0.00478 -0.00005 0.08186
Ge3 0.00672 0.00004 -0.00906
Ge4 -0.00638 0.00009 -0.05008
Ge5 -0.03644 -0.00006 -0.06656
Ge6 0.00951 0.00004 -0.05503
Ge7 0.00090 0.00004 0.00311
Ge8 0.01019 0.00002 -0.00069
Ge9 0.03672 0.00001 0.05148
Ge10 0.01323 -0.00004 0.08535
Ge11 -0.00416 0.00002 0.02491
Ge12 -0.00833 0.00002 0.01026
Ge13 -0.00812 -0.00001 -0.07624
Ge14 -0.00283 0.00005 -0.04145
Ge15 -0.00870 0.00004 0.01113
Ge16 0.01199 -0.00001 -0.03658
Ge17 -0.03312 0.00000 0.03391
Ge18 0.00037 -0.00004 0.08395
Ge19 0.00579 0.00001 0.02109
Ge20 -0.00240 0.00005 -0.00944
Ge21 0.02856 -0.00001 -0.05658
Ge22 0.00573 0.00008 -0.03659
Ge23 -0.00658 0.00005 0.01576
Ge24 0.00468 -0.00003 -0.02188
Ba1 -0.02203 -0.00007 0.09367
Ba2 -0.00367 -0.00006 0.00531
Ba3 0.02485 0.00001 -0.10007

strain xz -2%
stress -0.1010 -0.0108 -0.0431 0.0000 -1.2668 -0.0001
Ti1 -0.04330 -0.00001 -0.08273
Ti2 -0.00567 0.00011 0.11607
Ti3 0.02584 -0.00004 -0.11154
Ti4 0.00367 -0.00009 0.03688
Ti5 0.02976 -0.00001 -0.04402
Ti6 0.00106 0.00009 0.12769
Ti7 -0.05071 -0.00002 -0.08328
Ti8 -0.00002 -0.00016 0.02237
Ti9 -0.01423 -0.00012 -0.04367
Ti10 -0.00700 0.00014 0.12894
Ti11 0.03289 0.00000 -0.05295
Ti12 0.00637 -0.00004 0.03558
Ge1 -0.00256 -0.00009 -0.07089
Ge2 0.00717 -0.00006 -0.08506
Ge3 0.00143 0.00000 0.00918
Ge4 0.00062 0.00009 0.03085
Ge5 0.03673 -0.00001 0.06785
Ge6 -0.00124 0.00004 0.04983
Ge7 -0.00047 0.00004 -0.00124
Ge8 0.01143 0.00002 0.00568
Ge9 -0.05038 0.00001 -0.05546
Ge10 -0.00630 -0.00007 -0.08552
Ge11 0.00222 0.00005 -0.01881
Ge12 -0.00252 0.00006 -0.01252
Ge13 0.01054 -0.00001 0.07490
Ge14 0.00565 0.00009 0.04368
Ge15 -0.00080 0.00008 -0.00783
Ge16 0.00862 -0.00002 0.04049
Ge17 0.03592 0.00003 -0.03787
Ge18 0.00327 -0.00004 -0.08795
Ge19 -0.00178 -0.00001 -0.01859
Ge20 -0.00980 0.00002 0.01051
Ge21 -0.02524 0.00000 0.06182
Ge22 -0.00406 0.00007 0.03908
Ge23 -0.01245 0.00007 -0.01600
Ge24 0.01356 -0.00006 0.01189
Ba1 0.01590 -0.00007 -0.09300
Ba2 0.00375 -0.00005 0.00143
Ba3 -0.01789 0.00001 0.09422

strain xy +2%
stress -0.0991 -0.0762 0.0053 -0.0003 -0.0014 1.4708
Ti1 -0.02465 0.03798 -0.00924
Ti2 -0.00548 -0.09850 0.00068
Ti3 0.00129 0.12804 -0.00119
Ti4 0.01090 -0.05796 0.00096
Ti5 -0.01179 0.02353 0.00654
Ti6 -0.00352 -0.09189 0.00099
Ti7 0.00546 0.09408 -0.00236
Ti8 0.00369 -0.05040 -0.00298
Ti9 0.00090 0.00329 0.00040
Ti10 -0.00759 -0.09363 0.00560
Ti11 0.00600 0.08557 -0.00355
Ti12 0.00711 -0.04824 0.00461
Ge1 0.01298 -0.15750 0.00762
Ge2 0.01006 -0.02807 -0.00111
Ge3 0.00991 -0.11683 -0.00189
Ge4 -0.01035 0.18343 -0.00843
Ge5 -0.00719 0.01879 0.00181
Ge6 -0.00256 0.05933 -0.00248
Ge7 0.00250 0.01761 0.00141
Ge8 0.00694 -0.00727 0.00220
Ge9 0.00160 -0.06702 -0.00486
Ge10 0.00730 -0.01411 -0.00018
Ge11 0.00508 -0.13443 -0.00069
Ge12 -0.01201 0.14640 0.00073
Ge13 -0.00777 0.09903 0.00151
Ge14 -0.00327 0.04305 0.00083
Ge15 -0.00150 0.01286 0.00127
Ge16 0.00379 -0.00295 0.00196
Ge17 0.00753 -0.08304 0.00222
Ge18 0.00584 -0.01327 -0.00168
Ge19 0.00606 -0.09568 0.00394
Ge20 -0.00976 0.13430 -0.00137
Ge21 -0.00431 0.03541 -0.00001
Ge22 -0.00299 0.03400 0.00093
Ge23 -0.00484 -0.00369 -0.00010
Ge24 0.00373 -0.00216 -0.00483
Ba1 0.00017 0.08353 0.00023
Ba2 0.00118 0.01389 0.00355
Ba3 -0.00045 -0.08751 -0.00306

strain xy -2%
stress -0.0990 -0.0764 0.0051 0.0003 -0.0014 -1.4710
Ti1 -0.02470 -0.03798 -0.00924
Ti2 -0.00556 0.09868 0.00066
Ti3 0.00136 -0.12813 -0.00118
Ti4 0.01098 0.05785 0.00095
Ti5 -0.01182 -0.02355 0.00656
Ti6 -0.00363 0.09206 0.00102
Ti7 0.00551 -0.09411 -0.00234
Ti8 0.00380 0.05012 -0.00298
Ti9 0.00087 -0.00347 0.00038
Ti10 -0.00772 0.09386 0.00557
Ti11 0.00602 -0.08563 -0.00357
Ti12 0.00710 0.04816 0.00454
Ge1 0.01304 0.15734 0.00757
Ge2 0.01008 0.02797 -0.00110
Ge3 0.00994 0.11686 -0.00190
Ge4 -0.01030 -0.18327 -0.00834
Ge5 -0.00722 -0.01884 0.00180
Ge6 -0.00256 -0.05927 -0.00245
Ge7 0.00255 -0.01751 0.00139
Ge8 0.00689 0.00729 0.00221
Ge9 0.00169 0.06704 -0.00489
Ge10 0.00731 0.01401 -0.00021
Ge11 0.00502 0.13449 -0.00071
Ge12 -0.01202 -0.14634 0.00082
Ge13 -0.00777 -0.09903 0.00151
Ge14 -0.00330 -0.04293 0.00085
Ge15 -0.00150 -0.01272 0.00127
Ge16 0.00374 0.00286 0.00194
Ge17 0.00762 0.08308 0.00224
Ge18 0.00585 0.01319 -0.00168
Ge19 0.00602 0.09569 0.00394
Ge20 -0.00978 -0.13425 -0.00144
Ge21 -0.00431 -0.03540 0.00003
Ge22 -0.00296 -0.03387 0.00095
Ge23 -0.00481 0.00384 -0.00007
Ge24 0.00374 0.00203 -0.00480
Ba1 0.00014 -0.08366 0.00021
Ba2 0.00115 -0.01401 0.00353
Ba3 -0.00046 0.08751 -0.00304
```

### The squeezed cell

Its vectors, as rows in Å, are:

```
 0.0000   3.6726   0.0000
-0.0543   0.0000  10.8700
17.8263  -1.8363  -0.0053
```

It returned this stress in GPa, positive in tension:

```
-1.1116  -0.0013   0.0002
-0.0013  -1.1148   0.0011
 0.0002   0.0011  -1.1067
```

So its pressure is +1.1116 GPa from the relaxed cell's -0.0005, at a volume -1.20% from it. The largest force left on an atom is 3.1 meV/Å. Its displaced cells returned these forces in eV/Å, with the shifts in Å:

```
at rest
Ti1 0.00082 -0.00064 0.00050
Ti2 0.00057 0.00057 -0.00068
Ti3 -0.00057 0.00004 0.00022
Ti4 0.00032 -0.00098 -0.00015
Ti5 0.00049 -0.00120 -0.00113
Ti6 0.00050 0.00038 0.00008
Ti7 -0.00034 0.00101 0.00028
Ti8 -0.00032 -0.00087 0.00029
Ti9 -0.00016 -0.00005 -0.00027
Ti10 0.00053 0.00006 0.00035
Ti11 -0.00108 0.00096 0.00063
Ti12 -0.00052 -0.00044 0.00031
Ge1 0.00008 0.00015 -0.00001
Ge2 0.00026 0.00027 0.00038
Ge3 -0.00274 -0.00062 -0.00028
Ge4 -0.00025 0.00001 0.00034
Ge5 0.00010 -0.00048 -0.00013
Ge6 -0.00046 0.00012 -0.00009
Ge7 -0.00034 -0.00002 -0.00010
Ge8 0.00010 -0.00098 0.00039
Ge9 0.00033 0.00016 0.00096
Ge10 0.00033 0.00026 0.00004
Ge11 -0.00124 -0.00044 0.00083
Ge12 0.00162 -0.00005 -0.00130
Ge13 -0.00047 -0.00069 -0.00061
Ge14 -0.00039 0.00030 0.00003
Ge15 -0.00019 0.00101 0.00014
Ge16 -0.00002 0.00091 -0.00062
Ge17 0.00026 0.00019 -0.00086
Ge18 0.00009 0.00004 -0.00006
Ge19 -0.00194 -0.00029 -0.00065
Ge20 0.00127 -0.00021 0.00136
Ge21 0.00011 0.00013 -0.00038
Ge22 -0.00013 0.00010 -0.00004
Ge23 0.00013 -0.00076 -0.00009
Ge24 0.00034 0.00163 0.00029
Ba1 0.00306 -0.00039 -0.00016
Ba2 0.00254 0.00017 0.00069
Ba3 -0.00276 0.00067 -0.00051

Ti1 moved by 0.01492 -0.00154 0.00000
Ti1 -0.12673 0.00995 0.01070
Ti2 0.00101 0.00060 -0.00002
Ti3 -0.00017 0.00003 0.00027
Ti4 0.01353 -0.00120 0.00510
Ti5 -0.00093 -0.00148 0.00209
Ti6 0.00124 0.00036 -0.00013
Ti7 -0.00045 0.00099 0.00029
Ti8 0.00131 -0.00088 -0.00090
Ti9 -0.00184 -0.00061 -0.00102
Ti10 0.00092 0.00009 -0.00001
Ti11 -0.00106 0.00094 0.00049
Ti12 0.01071 -0.00050 -0.00371
Ge1 0.00229 -0.00373 -0.01271
Ge2 -0.00285 0.00024 0.00024
Ge3 -0.00284 -0.00065 -0.00037
Ge4 0.01467 -0.00012 0.00032
Ge5 -0.00030 -0.00045 -0.00031
Ge6 -0.00309 0.00009 -0.00010
Ge7 0.03825 -0.00252 -0.00147
Ge8 0.02068 -0.00162 0.00893
Ge9 0.00111 0.00041 0.00109
Ge10 -0.00064 0.00025 -0.00024
Ge11 -0.00073 -0.00046 0.00065
Ge12 0.00066 -0.00010 -0.00184
Ge13 -0.00085 -0.00069 -0.00061
Ge14 -0.00049 0.00025 -0.00064
Ge15 -0.00073 0.00145 -0.00071
Ge16 -0.00169 0.00075 -0.00025
Ge17 0.00450 -0.00224 0.00584
Ge18 -0.00108 0.00004 0.00012
Ge19 -0.00192 -0.00032 -0.00050
Ge20 0.01070 -0.00016 -0.00167
Ge21 -0.00017 0.00016 -0.00040
Ge22 -0.00036 0.00002 0.00082
Ge23 0.00034 -0.00039 0.00010
Ge24 0.02001 0.00107 -0.00834
Ba1 0.00508 -0.00038 -0.00071
Ba2 0.00381 0.00019 -0.00002
Ba3 -0.00193 0.00069 -0.00037

Ti1 moved by -0.01492 0.00154 0.00000
Ti1 0.12477 -0.01115 -0.01009
Ti2 0.00015 0.00055 -0.00133
Ti3 -0.00098 0.00005 0.00017
Ti4 -0.01270 -0.00077 -0.00525
Ti5 0.00188 -0.00095 -0.00437
Ti6 -0.00024 0.00039 0.00029
Ti7 -0.00022 0.00102 0.00029
Ti8 -0.00189 -0.00087 0.00148
Ti9 0.00150 0.00049 0.00048
Ti10 0.00015 0.00004 0.00069
Ti11 -0.00109 0.00098 0.00076
Ti12 -0.01148 -0.00039 0.00417
Ge1 -0.00197 0.00417 0.01281
Ge2 0.00334 0.00029 0.00053
Ge3 -0.00264 -0.00058 -0.00018
Ge4 -0.01565 0.00017 0.00070
Ge5 0.00050 -0.00050 0.00004
Ge6 0.00212 0.00014 -0.00009
Ge7 -0.03688 0.00219 0.00125
Ge8 -0.01952 -0.00034 -0.00731
Ge9 -0.00050 -0.00007 0.00084
Ge10 0.00130 0.00027 0.00032
Ge11 -0.00176 -0.00042 0.00100
Ge12 0.00256 0.00000 -0.00076
Ge13 -0.00010 -0.00068 -0.00061
Ge14 -0.00029 0.00034 0.00069
Ge15 0.00039 0.00057 0.00099
Ge16 0.00169 0.00107 -0.00099
Ge17 -0.00393 0.00277 -0.00765
Ge18 0.00125 0.00004 -0.00024
Ge19 -0.00196 -0.00026 -0.00079
Ge20 -0.00833 -0.00028 0.00438
Ge21 0.00037 0.00011 -0.00034
Ge22 0.00010 0.00018 -0.00090
Ge23 -0.00005 -0.00113 -0.00023
Ge24 -0.01834 0.00220 0.00810
Ba1 0.00082 -0.00038 0.00038
Ba2 0.00122 0.00015 0.00146
Ba3 -0.00362 0.00066 -0.00066

Ti1 moved by -0.00007 0.00000 0.01500
Ti1 0.01179 -0.00066 -0.12847
Ti2 0.00146 0.00059 -0.00024
Ti3 -0.00049 0.00004 0.00010
Ti4 0.00576 -0.00099 0.00385
Ti5 -0.00003 -0.00121 0.00320
Ti6 0.00061 0.00038 0.00033
Ti7 -0.00068 0.00099 0.00033
Ti8 -0.00041 -0.00088 0.00192
Ti9 -0.00298 -0.00005 0.00071
Ti10 0.00016 0.00006 0.00033
Ti11 -0.00070 0.00098 0.00054
Ti12 -0.00522 -0.00044 0.00433
Ge1 -0.00482 0.00016 0.04495
Ge2 0.00014 0.00026 0.00069
Ge3 -0.00300 -0.00060 -0.00014
Ge4 -0.01011 0.00002 0.00404
Ge5 -0.00005 -0.00047 -0.00017
Ge6 -0.00048 0.00011 0.00053
Ge7 -0.00057 -0.00002 0.01201
Ge8 0.01359 -0.00100 0.01035
Ge9 0.00163 0.00015 0.00286
Ge10 -0.00007 0.00026 -0.00026
Ge11 -0.00159 -0.00044 0.00108
Ge12 -0.00154 -0.00006 0.00162
Ge13 -0.00030 -0.00069 -0.00067
Ge14 -0.00054 0.00031 -0.00006
Ge15 0.00066 0.00101 0.00111
Ge16 -0.00089 0.00092 -0.00398
Ge17 0.00229 0.00021 0.03581
Ge18 0.00035 0.00004 -0.00016
Ge19 -0.00208 -0.00029 -0.00058
Ge20 0.00569 -0.00022 -0.00621
Ge21 0.00035 0.00013 -0.00038
Ge22 0.00029 0.00010 0.00006
Ge23 -0.00183 -0.00078 0.00119
Ge24 -0.01288 0.00165 0.01078
Ba1 0.00424 -0.00040 -0.00114
Ba2 0.00334 0.00018 0.00057
Ba3 -0.00110 0.00069 -0.00085

Ti1 moved by 0.00007 0.00000 -0.01500
Ti1 -0.01033 -0.00064 0.12855
Ti2 -0.00032 0.00056 -0.00114
Ti3 -0.00064 0.00005 0.00034
Ti4 -0.00502 -0.00096 -0.00416
Ti5 0.00111 -0.00120 -0.00498
Ti6 0.00039 0.00038 -0.00016
Ti7 0.00001 0.00102 0.00023
Ti8 -0.00016 -0.00086 -0.00134
Ti9 0.00277 -0.00005 -0.00168
Ti10 0.00090 0.00006 0.00037
Ti11 -0.00144 0.00095 0.00072
Ti12 0.00426 -0.00044 -0.00372
Ge1 0.00437 0.00014 -0.04324
Ge2 0.00043 0.00027 0.00008
Ge3 -0.00248 -0.00063 -0.00042
Ge4 0.00937 0.00001 -0.00310
Ge5 0.00025 -0.00048 -0.00009
Ge6 -0.00042 0.00012 -0.00071
Ge7 -0.00028 -0.00003 -0.01217
Ge8 -0.01272 -0.00096 -0.00887
Ge9 -0.00105 0.00018 -0.00094
Ge10 0.00074 0.00027 0.00035
Ge11 -0.00089 -0.00044 0.00058
Ge12 0.00476 -0.00004 -0.00422
Ge13 -0.00065 -0.00068 -0.00056
Ge14 -0.00026 0.00029 0.00015
Ge15 -0.00102 0.00101 -0.00071
Ge16 0.00092 0.00089 0.00274
Ge17 -0.00229 0.00017 -0.03882
Ge18 -0.00015 0.00003 0.00003
Ge19 -0.00179 -0.00029 -0.00072
Ge20 -0.00324 -0.00021 0.00887
Ge21 -0.00016 0.00014 -0.00037
Ge22 -0.00055 0.00010 -0.00018
Ge23 0.00210 -0.00075 -0.00143
Ge24 0.01416 0.00161 -0.01080
Ba1 0.00200 -0.00038 0.00078
Ba2 0.00170 0.00016 0.00090
Ba3 -0.00442 0.00066 -0.00018

Ti2 moved by 0.01492 -0.00154 0.00000
Ti1 0.00125 -0.00062 0.00138
Ti2 -0.11995 0.01301 -0.00146
Ti3 0.00680 0.00003 -0.00122
Ti4 0.01071 -0.00112 0.00024
Ti5 0.00074 -0.00116 -0.00217
Ti6 0.00539 0.00061 0.00175
Ti7 0.00168 0.00089 0.00245
Ti8 0.00301 -0.00053 -0.00035
Ti9 0.00032 -0.00004 -0.00019
Ti10 0.00446 0.00023 -0.00151
Ti11 -0.00317 0.00098 -0.00083
Ti12 0.00160 -0.00007 0.00035
Ge1 -0.00026 0.00016 0.00002
Ge2 0.00503 -0.00524 0.01540
Ge3 -0.00429 -0.00034 0.00178
Ge4 -0.00023 0.00002 0.00025
Ge5 0.05981 -0.00109 0.00012
Ge6 0.00764 -0.00041 0.00795
Ge7 0.00114 -0.00012 0.00050
Ge8 -0.00265 -0.00107 0.00057
Ge9 0.00002 0.00012 0.00110
Ge10 0.00388 -0.00531 -0.01335
Ge11 0.00099 -0.00036 0.00251
Ge12 0.00214 -0.00006 -0.00135
Ge13 0.00029 -0.00096 0.00166
Ge14 0.00876 -0.00031 -0.00900
Ge15 0.00093 0.00093 -0.00057
Ge16 0.00031 0.00087 -0.00036
Ge17 -0.00015 0.00016 -0.00107
Ge18 -0.00023 0.00017 0.00005
Ge19 -0.00153 -0.00026 -0.00120
Ge20 0.00179 -0.00022 0.00156
Ge21 0.00090 -0.00011 -0.00510
Ge22 0.00030 -0.00003 -0.00009
Ge23 -0.00019 -0.00081 -0.00001
Ge24 0.00089 0.00158 0.00024
Ba1 0.00230 -0.00032 0.00026
Ba2 0.00201 0.00014 0.00038
Ba3 -0.00249 0.00067 -0.00064

Ti2 moved by -0.01492 0.00154 0.00000
Ti1 0.00038 -0.00066 -0.00038
Ti2 0.11834 -0.01222 0.00007
Ti3 -0.00770 0.00005 0.00167
Ti4 -0.01054 -0.00079 -0.00053
Ti5 0.00022 -0.00124 -0.00008
Ti6 -0.00436 0.00013 -0.00175
Ti7 -0.00212 0.00113 -0.00184
Ti8 -0.00372 -0.00122 0.00097
Ti9 -0.00065 -0.00006 -0.00035
Ti10 -0.00343 -0.00013 0.00241
Ti11 0.00107 0.00095 0.00206
Ti12 -0.00271 -0.00081 0.00023
Ge1 0.00042 0.00014 -0.00003
Ge2 -0.00435 0.00596 -0.01468
Ge3 -0.00088 -0.00089 -0.00237
Ge4 -0.00024 0.00001 0.00044
Ge5 -0.05616 0.00015 -0.00038
Ge6 -0.00908 0.00065 -0.00872
Ge7 -0.00183 0.00008 -0.00080
Ge8 0.00285 -0.00089 0.00022
Ge9 0.00064 0.00020 0.00083
Ge10 -0.00303 0.00599 0.01336
Ge11 -0.00345 -0.00051 -0.00081
Ge12 0.00111 -0.00005 -0.00124
Ge13 -0.00122 -0.00043 -0.00282
Ge14 -0.01016 0.00091 0.00972
Ge15 -0.00131 0.00108 0.00094
Ge16 -0.00039 0.00095 -0.00085
Ge17 0.00069 0.00022 -0.00064
Ge18 0.00038 -0.00009 -0.00018
Ge19 -0.00228 -0.00032 -0.00008
Ge20 0.00077 -0.00021 0.00116
Ge21 -0.00070 0.00037 0.00429
Ge22 -0.00056 0.00023 0.00001
Ge23 0.00048 -0.00072 -0.00017
Ge24 -0.00027 0.00168 0.00032
Ba1 0.00377 -0.00046 -0.00057
Ba2 0.00303 0.00020 0.00097
Ba3 -0.00307 0.00067 -0.00038

Ti2 moved by -0.00007 0.00000 0.01500
Ti1 0.00151 -0.00063 0.00096
Ti2 0.00153 0.00057 -0.14706
Ti3 0.00207 0.00004 0.00358
Ti4 -0.00068 -0.00098 0.00030
Ti5 -0.00075 -0.00122 -0.00063
Ti6 -0.00124 0.00040 0.00254
Ti7 -0.00221 0.00099 0.00217
Ti8 -0.00376 -0.00089 0.00316
Ti9 -0.00016 -0.00009 0.00020
Ti10 0.00225 0.00008 0.00481
Ti11 -0.00043 0.00095 -0.00289
Ti12 0.00289 -0.00044 0.00313
Ge1 0.00017 0.00016 -0.00030
Ge2 0.00943 0.00027 0.05092
Ge3 -0.00229 -0.00062 0.00176
Ge4 -0.00027 0.00002 0.00040
Ge5 0.00006 -0.00047 -0.00544
Ge6 0.00393 0.00010 0.00813
Ge7 0.00031 -0.00002 -0.00043
Ge8 0.00024 -0.00097 0.00154
Ge9 0.00061 0.00018 0.00079
Ge10 -0.00717 0.00026 0.05318
Ge11 -0.00021 -0.00043 0.00227
Ge12 0.00167 -0.00004 -0.00139
Ge13 0.00194 -0.00068 0.00260
Ge14 -0.00675 0.00030 0.01037
Ge15 -0.00056 0.00102 -0.00050
Ge16 0.00055 0.00090 -0.00076
Ge17 0.00014 0.00019 -0.00093
Ge18 -0.00067 0.00004 -0.00094
Ge19 -0.00405 -0.00029 0.00070
Ge20 0.00130 -0.00021 0.00125
Ge21 -0.00184 0.00014 0.00381
Ge22 -0.00047 0.00011 0.00261
Ge23 0.00020 -0.00073 -0.00018
Ge24 -0.00003 0.00162 0.00020
Ba1 0.00332 -0.00040 -0.00010
Ba2 0.00211 0.00017 0.00082
Ba3 -0.00275 0.00066 -0.00068

Ti2 moved by 0.00007 0.00000 -0.01500
Ti1 0.00020 -0.00066 0.00006
Ti2 0.00198 0.00055 0.14568
Ti3 -0.00327 0.00005 -0.00361
Ti4 0.00178 -0.00098 -0.00063
Ti5 0.00180 -0.00118 -0.00167
Ti6 0.00208 0.00036 -0.00185
Ti7 0.00154 0.00102 -0.00141
Ti8 0.00310 -0.00085 -0.00250
Ti9 -0.00017 -0.00001 -0.00074
Ti10 -0.00133 0.00004 -0.00439
Ti11 -0.00161 0.00098 0.00401
Ti12 -0.00397 -0.00044 -0.00260
Ge1 -0.00003 0.00015 0.00029
Ge2 -0.00975 0.00026 -0.05238
Ge3 -0.00321 -0.00061 -0.00229
Ge4 -0.00024 0.00001 0.00029
Ge5 -0.00026 -0.00048 0.00519
Ge6 -0.00502 0.00013 -0.00867
Ge7 -0.00101 -0.00002 0.00020
Ge8 -0.00012 -0.00098 -0.00074
Ge9 0.00004 0.00015 0.00113
Ge10 0.00707 0.00027 -0.05083
Ge11 -0.00229 -0.00044 -0.00055
Ge12 0.00158 -0.00006 -0.00121
Ge13 -0.00292 -0.00069 -0.00382
Ge14 0.00577 0.00029 -0.00990
Ge15 0.00015 0.00100 0.00079
Ge16 -0.00059 0.00092 -0.00047
Ge17 0.00037 0.00019 -0.00078
Ge18 0.00077 0.00004 0.00076
Ge19 0.00015 -0.00029 -0.00200
Ge20 0.00124 -0.00021 0.00149
Ge21 0.00201 0.00013 -0.00451
Ge22 0.00033 0.00009 -0.00270
Ge23 0.00010 -0.00080 0.00001
Ge24 0.00068 0.00164 0.00037
Ba1 0.00281 -0.00037 -0.00022
Ba2 0.00298 0.00017 0.00055
Ba3 -0.00279 0.00069 -0.00034

Ti3 moved by 0.01492 -0.00154 0.00000
Ti1 0.00122 -0.00065 0.00058
Ti2 0.00770 0.00060 0.00197
Ti3 -0.20411 0.01271 0.00722
Ti4 0.00133 -0.00102 -0.00165
Ti5 -0.00003 -0.00122 -0.00082
Ti6 -0.00344 0.00050 0.00017
Ti7 0.00138 0.00089 0.00275
Ti8 -0.00123 -0.00093 0.00015
Ti9 -0.00056 -0.00008 -0.00022
Ti10 0.00809 0.00001 -0.00213
Ti11 0.00079 0.00107 -0.00065
Ti12 0.00019 -0.00052 0.00194
Ge1 0.00009 0.00016 0.00003
Ge2 0.09182 0.00005 0.00250
Ge3 0.02583 -0.00144 0.01781
Ge4 0.00088 0.00000 0.00079
Ge5 0.00697 -0.00583 0.01582
Ge6 -0.00293 0.00011 -0.00026
Ge7 -0.00150 -0.00002 -0.00020
Ge8 0.00068 -0.00096 0.00033
Ge9 0.00053 0.00015 0.00091
Ge10 0.00362 0.00000 -0.00210
Ge11 -0.00279 -0.00037 0.00062
Ge12 0.00192 -0.00005 -0.00120
Ge13 0.00011 -0.00054 -0.00072
Ge14 0.00202 0.00036 -0.00197
Ge15 0.00034 0.00096 0.00001
Ge16 0.00084 0.00097 -0.00064
Ge17 0.00026 0.00020 -0.00099
Ge18 0.00322 -0.00019 0.00192
Ge19 0.03748 -0.00118 -0.02396
Ge20 0.00163 -0.00021 0.00106
Ge21 0.00615 -0.00472 -0.01838
Ge22 0.00189 0.00013 0.00164
Ge23 0.00061 -0.00076 -0.00009
Ge24 0.00084 0.00163 0.00052
Ba1 0.00483 -0.00041 -0.00037
Ba2 0.00284 0.00010 0.00029
Ba3 0.00047 0.00055 -0.00263

Ti3 moved by -0.01492 0.00154 0.00000
Ti1 0.00042 -0.00063 0.00042
Ti2 -0.00681 0.00060 -0.00341
Ti3 0.20695 -0.01231 -0.00621
Ti4 -0.00075 -0.00095 0.00137
Ti5 0.00099 -0.00119 -0.00144
Ti6 0.00443 0.00027 0.00004
Ti7 -0.00192 0.00112 -0.00221
Ti8 0.00063 -0.00081 0.00043
Ti9 0.00023 -0.00003 -0.00030
Ti10 -0.00734 0.00015 0.00285
Ti11 -0.00286 0.00086 0.00182
Ti12 -0.00128 -0.00037 -0.00132
Ge1 0.00009 0.00014 -0.00005
Ge2 -0.09685 0.00040 -0.00189
Ge3 -0.03026 0.00020 -0.01721
Ge4 -0.00137 0.00003 -0.00012
Ge5 -0.00693 0.00469 -0.01564
Ge6 0.00179 0.00015 0.00008
Ge7 0.00083 -0.00002 -0.00001
Ge8 -0.00050 -0.00100 0.00047
Ge9 0.00014 0.00018 0.00102
Ge10 -0.00295 0.00052 0.00229
Ge11 0.00022 -0.00050 0.00105
Ge12 0.00133 -0.00006 -0.00140
Ge13 -0.00104 -0.00083 -0.00049
Ge14 -0.00286 0.00024 0.00204
Ge15 -0.00072 0.00105 0.00026
Ge16 -0.00086 0.00084 -0.00060
Ge17 0.00028 0.00018 -0.00073
Ge18 -0.00307 0.00027 -0.00214
Ge19 -0.03964 0.00061 0.02113
Ge20 0.00092 -0.00021 0.00169
Ge21 -0.00613 0.00482 0.01722
Ge22 -0.00215 0.00008 -0.00173
Ge23 -0.00033 -0.00077 -0.00007
Ge24 -0.00018 0.00164 0.00006
Ba1 0.00124 -0.00035 0.00005
Ba2 0.00225 0.00024 0.00111
Ba3 -0.00595 0.00079 0.00160

Ti3 moved by -0.00007 0.00000 0.01500
Ti1 0.00086 -0.00066 0.00037
Ti2 -0.00106 0.00057 0.00313
Ti3 0.00560 0.00007 -0.14287
Ti4 0.00003 -0.00098 -0.00010
Ti5 0.00072 -0.00120 -0.00126
Ti6 0.00046 0.00038 -0.00400
Ti7 -0.00021 0.00100 0.01331
Ti8 -0.00063 -0.00086 -0.00104
Ti9 -0.00039 -0.00005 -0.00012
Ti10 0.00181 0.00005 0.00118
Ti11 -0.00282 0.00097 0.00868
Ti12 -0.00008 -0.00044 0.00060
Ge1 0.00003 0.00016 0.00013
Ge2 0.00226 0.00027 -0.00212
Ge3 0.01481 -0.00060 0.00450
Ge4 0.00000 -0.00001 0.00020
Ge5 0.00869 -0.00048 0.05135
Ge6 -0.00015 0.00011 0.00218
Ge7 -0.00039 -0.00002 0.00010
Ge8 0.00013 -0.00098 0.00041
Ge9 0.00020 0.00016 0.00111
Ge10 -0.00202 0.00026 0.00315
Ge11 -0.00153 -0.00043 0.00144
Ge12 0.00170 -0.00006 -0.00116
Ge13 -0.00056 -0.00068 -0.00358
Ge14 -0.00171 0.00031 0.00096
Ge15 -0.00051 0.00100 0.00064
Ge16 -0.00001 0.00092 -0.00048
Ge17 0.00023 0.00020 -0.00085
Ge18 0.00236 0.00004 0.00343
Ge19 -0.02457 -0.00028 0.00734
Ge20 0.00126 -0.00020 0.00125
Ge21 -0.00794 0.00013 0.04858
Ge22 0.00171 0.00010 0.00054
Ge23 0.00031 -0.00078 0.00017
Ge24 0.00031 0.00165 0.00027
Ba1 0.00319 -0.00040 -0.00051
Ba2 0.00262 0.00018 0.00088
Ba3 -0.00478 0.00065 0.00219

Ti3 moved by 0.00007 0.00000 -0.01500
Ti1 0.00076 -0.00063 0.00062
Ti2 0.00192 0.00058 -0.00402
Ti3 -0.00986 0.00002 0.14340
Ti4 0.00056 -0.00098 -0.00020
Ti5 0.00023 -0.00121 -0.00099
Ti6 0.00043 0.00039 0.00424
Ti7 -0.00036 0.00102 -0.01259
Ti8 0.00002 -0.00088 0.00160
Ti9 0.00006 -0.00006 -0.00041
Ti10 -0.00108 0.00007 -0.00100
Ti11 0.00079 0.00095 -0.00778
Ti12 -0.00097 -0.00044 -0.00001
Ge1 0.00014 0.00014 -0.00016
Ge2 -0.00075 0.00027 0.00290
Ge3 -0.01999 -0.00063 -0.00489
Ge4 -0.00049 0.00003 0.00049
Ge5 -0.00763 -0.00048 -0.04993
Ge6 -0.00073 0.00012 -0.00237
Ge7 -0.00030 -0.00002 -0.00029
Ge8 0.00007 -0.00097 0.00039
Ge9 0.00046 0.00017 0.00082
Ge10 0.00276 0.00027 -0.00314
Ge11 -0.00102 -0.00044 0.00024
Ge12 0.00153 -0.00005 -0.00142
Ge13 -0.00024 -0.00070 0.00238
Ge14 0.00091 0.00029 -0.00083
Ge15 0.00015 0.00101 -0.00038
Ge16 -0.00001 0.00089 -0.00075
Ge17 0.00030 0.00018 -0.00087
Ge18 -0.00213 0.00004 -0.00348
Ge19 0.02116 -0.00030 -0.00876
Ge20 0.00128 -0.00023 0.00148
Ge21 0.00896 0.00014 -0.05105
Ge22 -0.00196 0.00011 -0.00069
Ge23 -0.00004 -0.00075 -0.00035
Ge24 0.00036 0.00162 0.00032
Ba1 0.00290 -0.00037 0.00018
Ba2 0.00248 0.00016 0.00053
Ba3 -0.00071 0.00069 -0.00323

Ti4 moved by 0.01492 -0.00154 0.00000
Ti1 0.01383 -0.00085 0.00588
Ti2 0.01124 0.00042 -0.00189
Ti3 0.00049 0.00000 -0.00010
Ti4 -0.13616 0.01207 0.00512
Ti5 0.01405 -0.00142 -0.00823
Ti6 0.00312 0.00072 0.00290
Ti7 -0.00012 0.00103 -0.00111
Ti8 0.00030 -0.00132 -0.00426
Ti9 0.00153 -0.00009 -0.00048
Ti10 0.00275 0.00044 -0.00254
Ti11 -0.00032 0.00092 0.00034
Ti12 0.00071 -0.00071 0.00445
Ge1 -0.00361 0.00005 0.00019
Ge2 0.01121 0.00027 -0.00263
Ge3 -0.00357 -0.00052 0.00011
Ge4 -0.00349 0.00001 0.00047
Ge5 0.00116 -0.00047 0.00032
Ge6 0.00343 -0.00492 -0.01285
Ge7 0.01568 -0.00057 0.00503
Ge8 0.03714 -0.00321 0.00077
Ge9 -0.00079 0.00013 0.00091
Ge10 0.00774 0.00029 0.00165
Ge11 -0.00145 -0.00046 0.00182
Ge12 0.00183 -0.00007 -0.00192
Ge13 -0.00077 -0.00067 -0.00074
Ge14 0.00432 -0.00430 0.01339
Ge15 0.01838 0.00046 -0.00716
Ge16 -0.00024 0.00126 0.00040
Ge17 -0.00076 0.00014 -0.00079
Ge18 0.00182 0.00004 0.00012
Ge19 -0.00264 -0.00031 -0.00041
Ge20 0.00095 -0.00022 0.00228
Ge21 0.00011 0.00018 -0.00065
Ge22 0.00028 0.00017 -0.00017
Ge23 -0.00022 -0.00085 -0.00032
Ge24 -0.00014 0.00196 0.00017
Ba1 0.00300 -0.00039 0.00039
Ba2 0.00234 0.00019 -0.00001
Ba3 -0.00320 0.00066 -0.00042

Ti4 moved by -0.01492 0.00154 0.00000
Ti1 -0.01241 -0.00042 -0.00498
Ti2 -0.01000 0.00072 0.00045
Ti3 -0.00159 0.00008 0.00042
Ti4 0.13992 -0.01408 -0.00531
Ti5 -0.01335 -0.00096 0.00608
Ti6 -0.00202 0.00003 -0.00258
Ti7 -0.00050 0.00099 0.00179
Ti8 -0.00089 -0.00041 0.00478
Ti9 -0.00188 0.00000 -0.00006
Ti10 -0.00161 -0.00032 0.00311
Ti11 -0.00183 0.00101 0.00090
Ti12 -0.00170 -0.00015 -0.00376
Ge1 0.00383 0.00025 -0.00022
Ge2 -0.01009 0.00027 0.00293
Ge3 -0.00187 -0.00071 -0.00065
Ge4 0.00302 0.00002 0.00023
Ge5 -0.00097 -0.00048 -0.00060
Ge6 -0.00446 0.00498 0.01259
Ge7 -0.01724 0.00055 -0.00602
Ge8 -0.03905 0.00154 -0.00001
Ge9 0.00144 0.00020 0.00104
Ge10 -0.00661 0.00024 -0.00122
Ge11 -0.00102 -0.00041 -0.00019
Ge12 0.00140 -0.00004 -0.00071
Ge13 -0.00019 -0.00070 -0.00047
Ge14 -0.00521 0.00472 -0.01323
Ge15 -0.01969 0.00156 0.00829
Ge16 0.00020 0.00055 -0.00156
Ge17 0.00128 0.00024 -0.00092
Ge18 -0.00163 0.00003 -0.00025
Ge19 -0.00124 -0.00027 -0.00086
Ge20 0.00159 -0.00020 0.00048
Ge21 0.00008 0.00009 -0.00011
Ge22 -0.00054 0.00003 0.00008
Ge23 0.00049 -0.00067 0.00014
Ge24 0.00077 0.00129 0.00033
Ba1 0.00311 -0.00038 -0.00076
Ba2 0.00272 0.00016 0.00143
Ba3 -0.00235 0.00069 -0.00059

Ti4 moved by -0.00007 0.00000 0.01500
Ti1 0.00595 -0.00068 0.00452
Ti2 0.00073 0.00056 -0.00021
Ti3 -0.00209 0.00006 0.00025
Ti4 0.00590 -0.00099 -0.14736
Ti5 -0.00456 -0.00119 0.00332
Ti6 -0.00009 0.00038 0.00230
Ti7 0.00025 0.00100 -0.00021
Ti8 0.00425 -0.00088 -0.00030
Ti9 0.00003 -0.00005 0.00177
Ti10 0.00110 0.00005 0.00249
Ti11 -0.00071 0.00098 -0.00196
Ti12 -0.00454 -0.00042 -0.00046
Ge1 0.00003 0.00015 -0.00027
Ge2 -0.00523 0.00028 0.00259
Ge3 -0.00300 -0.00063 0.00050
Ge4 -0.00012 0.00000 0.00091
Ge5 0.00025 -0.00046 -0.00059
Ge6 -0.00501 0.00012 0.04888
Ge7 0.00994 0.00001 0.00880
Ge8 0.00005 -0.00099 0.00911
Ge9 0.00102 0.00014 0.00107
Ge10 0.00307 0.00026 0.00162
Ge11 -0.00115 -0.00043 0.00131
Ge12 0.00184 -0.00005 -0.00115
Ge13 -0.00042 -0.00070 -0.00064
Ge14 0.00502 0.00031 0.04870
Ge15 -0.01346 0.00100 0.01138
Ge16 -0.00261 0.00092 0.00143
Ge17 -0.00026 0.00021 -0.00094
Ge18 -0.00002 0.00005 0.00161
Ge19 -0.00184 -0.00029 -0.00134
Ge20 0.00107 -0.00022 0.00166
Ge21 0.00023 0.00013 -0.00046
Ge22 -0.00018 0.00009 0.00273
Ge23 -0.00034 -0.00077 -0.00264
Ge24 0.00194 0.00164 0.00187
Ba1 0.00316 -0.00037 -0.00049
Ba2 0.00260 0.00019 0.00081
Ba3 -0.00285 0.00066 -0.00057

Ti4 moved by 0.00007 0.00000 -0.01500
Ti1 -0.00431 -0.00061 -0.00348
Ti2 0.00006 0.00058 -0.00116
Ti3 0.00095 0.00003 0.00016
Ti4 -0.00589 -0.00097 0.14723
Ti5 0.00552 -0.00122 -0.00564
Ti6 0.00119 0.00038 -0.00199
Ti7 -0.00092 0.00101 0.00081
Ti8 -0.00480 -0.00086 0.00130
Ti9 -0.00037 -0.00005 -0.00230
Ti10 0.00007 0.00007 -0.00194
Ti11 -0.00149 0.00095 0.00323
Ti12 0.00361 -0.00046 0.00068
Ge1 0.00012 0.00015 0.00026
Ge2 0.00606 0.00025 -0.00215
Ge3 -0.00244 -0.00060 -0.00109
Ge4 -0.00037 0.00003 -0.00022
Ge5 -0.00008 -0.00049 0.00031
Ge6 0.00486 0.00012 -0.05091
Ge7 -0.01117 -0.00005 -0.00948
Ge8 0.00015 -0.00096 -0.00834
Ge9 -0.00035 0.00019 0.00088
Ge10 -0.00220 0.00027 -0.00128
Ge11 -0.00131 -0.00045 0.00032
Ge12 0.00141 -0.00006 -0.00147
Ge13 -0.00055 -0.00067 -0.00058
Ge14 -0.00503 0.00029 -0.04690
Ge15 0.01246 0.00101 -0.01057
Ge16 0.00254 0.00090 -0.00247
Ge17 0.00081 0.00017 -0.00079
Ge18 0.00018 0.00003 -0.00174
Ge19 -0.00201 -0.00029 0.00008
Ge20 0.00148 -0.00021 0.00109
Ge21 -0.00005 0.00014 -0.00027
Ge22 -0.00003 0.00012 -0.00282
Ge23 0.00048 -0.00075 0.00246
Ge24 -0.00133 0.00163 -0.00149
Ba1 0.00295 -0.00040 0.00016
Ba2 0.00246 0.00016 0.00058
Ba3 -0.00270 0.00069 -0.00045

Ti5 moved by 0.01492 -0.00154 0.00000
Ti1 -0.00060 -0.00090 -0.00009
Ti2 0.00085 0.00063 -0.00196
Ti3 -0.00109 0.00003 0.00046
Ti4 0.01414 -0.00122 -0.00516
Ti5 -0.13854 0.01112 -0.02348
Ti6 0.00067 0.00042 0.00093
Ti7 0.00051 0.00096 0.00047
Ti8 0.01111 -0.00095 0.00516
Ti9 -0.00420 -0.00080 -0.00209
Ti10 0.00117 0.00007 0.00070
Ti11 -0.00131 0.00096 0.00048
Ti12 0.00154 -0.00047 0.00119
Ge1 0.00271 -0.00393 0.01634
Ge2 -0.00036 0.00024 0.00055
Ge3 -0.00251 -0.00060 -0.00036
Ge4 0.02460 -0.00050 0.01041
Ge5 -0.00016 -0.00047 -0.00005
Ge6 -0.00094 0.00008 0.00083
Ge7 -0.00086 0.00038 0.00138
Ge8 0.02052 -0.00157 -0.00908
Ge9 0.00604 -0.00331 -0.00899
Ge10 -0.00264 0.00022 0.00012
Ge11 -0.00168 -0.00046 0.00048
Ge12 0.01296 0.00007 -0.00240
Ge13 -0.00070 -0.00065 -0.00048
Ge14 -0.00326 0.00027 -0.00007
Ge15 0.03606 -0.00159 0.00149
Ge16 0.02255 0.00034 0.01065
Ge17 0.00049 0.00048 -0.00106
Ge18 -0.00103 0.00004 -0.00010
Ge19 -0.00148 -0.00032 -0.00070
Ge20 0.00145 -0.00030 0.00299
Ge21 -0.00009 0.00011 -0.00025
Ge22 -0.00026 0.00003 -0.00110
Ge23 0.00125 -0.00043 -0.00071
Ge24 -0.00115 0.00151 0.00013
Ba1 0.00587 -0.00056 0.00335
Ba2 0.00061 0.00043 0.00044
Ba3 -0.00227 0.00067 -0.00040

Ti5 moved by -0.01492 0.00154 0.00000
Ti1 0.00221 -0.00041 0.00106
Ti2 0.00033 0.00051 0.00057
Ti3 -0.00007 0.00006 -0.00003
Ti4 -0.01326 -0.00075 0.00474
Ti5 0.13637 -0.01359 0.02173
Ti6 0.00036 0.00034 -0.00074
Ti7 -0.00117 0.00105 0.00010
Ti8 -0.01145 -0.00080 -0.00444
Ti9 0.00396 0.00068 0.00160
Ti10 -0.00011 0.00005 0.00001
Ti11 -0.00083 0.00096 0.00077
Ti12 -0.00249 -0.00041 -0.00055
Ge1 -0.00232 0.00438 -0.01639
Ge2 0.00088 0.00029 0.00022
Ge3 -0.00298 -0.00063 -0.00021
Ge4 -0.02619 0.00055 -0.01057
Ge5 0.00037 -0.00048 -0.00020
Ge6 -0.00002 0.00015 -0.00101
Ge7 0.00018 -0.00041 -0.00158
Ge8 -0.01943 -0.00039 0.00908
Ge9 -0.00546 0.00385 0.01109
Ge10 0.00326 0.00030 -0.00003
Ge11 -0.00082 -0.00041 0.00118
Ge12 -0.01003 -0.00019 -0.00011
Ge13 -0.00026 -0.00072 -0.00076
Ge14 0.00243 0.00032 0.00014
Ge15 -0.03445 0.00331 -0.00116
Ge16 -0.02146 0.00148 -0.01100
Ge17 0.00001 -0.00009 -0.00067
Ge18 0.00120 0.00004 -0.00003
Ge19 -0.00241 -0.00026 -0.00058
Ge20 0.00103 -0.00011 -0.00031
Ge21 0.00029 0.00016 -0.00051
Ge22 0.00000 0.00017 0.00098
Ge23 -0.00100 -0.00109 0.00050
Ge24 0.00181 0.00175 0.00041
Ba1 0.00022 -0.00021 -0.00373
Ba2 0.00450 -0.00009 0.00099
Ba3 -0.00322 0.00068 -0.00058

Ti5 moved by -0.00007 0.00000 0.01500
Ti1 0.00410 -0.00064 0.00437
Ti2 -0.00048 0.00056 -0.00016
Ti3 -0.00025 0.00006 0.00009
Ti4 -0.00689 -0.00098 0.00431
Ti5 -0.02151 -0.00119 -0.15180
Ti6 0.00101 0.00036 -0.00006
Ti7 -0.00002 0.00101 -0.00001
Ti8 0.00520 -0.00087 0.00468
Ti9 0.00509 -0.00003 0.00719
Ti10 0.00028 0.00006 0.00062
Ti11 -0.00101 0.00099 0.00073
Ti12 -0.00018 -0.00043 0.00160
Ge1 0.00580 0.00015 0.04361
Ge2 0.00071 0.00028 -0.00006
Ge3 -0.00224 -0.00064 -0.00024
Ge4 0.01689 0.00000 0.01268
Ge5 0.00014 -0.00047 -0.00015
Ge6 -0.00019 0.00010 -0.00025
Ge7 -0.00066 -0.00002 0.00024
Ge8 -0.01322 -0.00096 0.00885
Ge9 -0.00451 0.00015 0.04330
Ge10 0.00075 0.00027 0.00037
Ge11 -0.00138 -0.00042 0.00116
Ge12 -0.00631 -0.00006 -0.00633
Ge13 -0.00083 -0.00071 -0.00055
Ge14 -0.00008 0.00030 0.00078
Ge15 -0.00070 0.00100 0.01296
Ge16 0.01573 0.00090 0.01390
Ge17 -0.00143 0.00019 0.00125
Ge18 -0.00010 0.00005 -0.00023
Ge19 -0.00167 -0.00031 -0.00061
Ge20 0.00393 -0.00022 0.00079
Ge21 -0.00003 0.00013 -0.00027
Ge22 -0.00067 0.00009 0.00002
Ge23 0.00145 -0.00077 0.00154
Ge24 0.00118 0.00161 -0.00304
Ba1 0.00307 -0.00036 -0.00033
Ba2 0.00287 0.00017 -0.00030
Ba3 -0.00393 0.00068 -0.00064

Ti5 moved by 0.00007 0.00000 -0.01500
Ti1 -0.00242 -0.00065 -0.00384
Ti2 0.00162 0.00058 -0.00120
Ti3 -0.00088 0.00003 0.00035
Ti4 0.00763 -0.00097 -0.00462
Ti5 0.02266 -0.00121 0.15044
Ti6 -0.00004 0.00040 0.00021
Ti7 -0.00064 0.00100 0.00058
Ti8 -0.00574 -0.00087 -0.00412
Ti9 -0.00526 -0.00008 -0.00720
Ti10 0.00076 0.00006 0.00007
Ti11 -0.00113 0.00094 0.00054
Ti12 -0.00082 -0.00045 -0.00097
Ge1 -0.00630 0.00016 -0.04551
Ge2 -0.00017 0.00025 0.00082
Ge3 -0.00325 -0.00059 -0.00032
Ge4 -0.01772 0.00002 -0.01220
Ge5 0.00007 -0.00048 -0.00010
Ge6 -0.00076 0.00013 0.00004
Ge7 0.00001 -0.00002 -0.00055
Ge8 0.01415 -0.00099 -0.00883
Ge9 0.00445 0.00017 -0.04001
Ge10 -0.00004 0.00025 -0.00029
Ge11 -0.00108 -0.00045 0.00050
Ge12 0.00944 -0.00004 0.00382
Ge13 -0.00013 -0.00067 -0.00069
Ge14 -0.00069 0.00030 -0.00073
Ge15 0.00008 0.00101 -0.01273
Ge16 -0.01494 0.00092 -0.01445
Ge17 0.00188 0.00019 -0.00296
Ge18 0.00031 0.00003 0.00011
Ge19 -0.00221 -0.00027 -0.00069
Ge20 -0.00141 -0.00021 0.00196
Ge21 0.00022 0.00014 -0.00048
Ge22 0.00041 0.00011 -0.00009
Ge23 -0.00119 -0.00076 -0.00166
Ge24 -0.00044 0.00165 0.00362
Ba1 0.00294 -0.00041 -0.00018
Ba2 0.00216 0.00017 0.00173
Ba3 -0.00158 0.00066 -0.00035

Ti6 moved by 0.01492 -0.00154 0.00000
Ti1 0.00157 -0.00066 0.00062
Ti2 0.00546 0.00078 -0.00221
Ti3 -0.00450 0.00017 0.00020
Ti4 0.00285 -0.00062 -0.00078
Ti5 0.00064 -0.00116 -0.00061
Ti6 -0.14312 0.01299 -0.00229
Ti7 0.00196 0.00095 -0.00073
Ti8 0.01104 -0.00108 0.00029
Ti9 -0.00001 -0.00004 -0.00120
Ti10 0.00495 0.00037 0.00164
Ti11 0.00143 0.00087 0.00153
Ti12 0.00199 -0.00008 0.00037
Ge1 -0.00042 0.00012 -0.00038
Ge2 -0.00014 0.00035 0.00029
Ge3 -0.00100 -0.00063 -0.00184
Ge4 0.00022 -0.00001 0.00063
Ge5 0.00085 -0.00057 -0.00213
Ge6 -0.00016 0.00000 -0.00015
Ge7 -0.00042 -0.00003 -0.00008
Ge8 0.00070 -0.00104 0.00007
Ge9 0.00012 0.00016 0.00098
Ge10 0.00543 -0.00553 0.01378
Ge11 0.00100 -0.00011 0.00085
Ge12 0.00197 -0.00005 -0.00115
Ge13 0.07615 -0.00132 0.00185
Ge14 0.01026 -0.00029 0.01058
Ge15 0.00142 0.00093 0.00128
Ge16 -0.00285 0.00079 -0.00035
Ge17 -0.00014 0.00017 -0.00062
Ge18 0.00424 -0.00549 -0.01233
Ge19 0.00000 -0.00028 0.00101
Ge20 0.00158 -0.00023 0.00137
Ge21 0.00028 0.00007 0.00086
Ge22 0.01065 -0.00051 -0.01037
Ge23 0.00164 -0.00085 -0.00127
Ge24 0.00085 0.00158 0.00089
Ba1 0.00296 -0.00035 -0.00020
Ba2 0.00272 0.00015 0.00090
Ba3 -0.00221 0.00051 -0.00129

Ti6 moved by -0.01492 0.00154 0.00000
Ti1 0.00008 -0.00062 0.00039
Ti2 -0.00428 0.00035 0.00105
Ti3 0.00337 -0.00009 0.00022
Ti4 -0.00229 -0.00134 0.00047
Ti5 0.00033 -0.00124 -0.00165
Ti6 0.14031 -0.01255 0.00240
Ti7 -0.00245 0.00105 0.00126
Ti8 -0.01207 -0.00063 0.00029
Ti9 -0.00030 -0.00006 0.00069
Ti10 -0.00387 -0.00027 -0.00110
Ti11 -0.00338 0.00106 -0.00020
Ti12 -0.00308 -0.00079 0.00026
Ge1 0.00060 0.00018 0.00035
Ge2 0.00064 0.00019 0.00046
Ge3 -0.00447 -0.00060 0.00122
Ge4 -0.00072 0.00003 0.00006
Ge5 -0.00067 -0.00038 0.00182
Ge6 -0.00076 0.00023 -0.00003
Ge7 -0.00026 -0.00002 -0.00012
Ge8 -0.00053 -0.00092 0.00070
Ge9 0.00051 0.00016 0.00096
Ge10 -0.00461 0.00622 -0.01371
Ge11 -0.00308 -0.00076 0.00081
Ge12 0.00128 -0.00005 -0.00146
Ge13 -0.07261 -0.00001 -0.00302
Ge14 -0.01163 0.00089 -0.01121
Ge15 -0.00180 0.00108 -0.00112
Ge16 0.00282 0.00103 -0.00089
Ge17 0.00067 0.00021 -0.00110
Ge18 -0.00389 0.00571 0.01216
Ge19 -0.00386 -0.00030 -0.00224
Ge20 0.00096 -0.00020 0.00135
Ge21 -0.00009 0.00020 -0.00159
Ge22 -0.01152 0.00071 0.01098
Ge23 -0.00138 -0.00068 0.00120
Ge24 -0.00020 0.00168 -0.00028
Ba1 0.00317 -0.00042 -0.00012
Ba2 0.00236 0.00019 0.00053
Ba3 -0.00329 0.00083 0.00022

Ti6 moved by -0.00007 0.00000 0.01500
Ti1 0.00060 -0.00063 0.00075
Ti2 0.00229 0.00056 0.00141
Ti3 -0.00042 0.00005 -0.00395
Ti4 0.00305 -0.00099 0.00196
Ti5 0.00135 -0.00120 -0.00126
Ti6 0.00000 0.00041 -0.13975
Ti7 0.00256 0.00100 -0.00054
Ti8 -0.00043 -0.00087 -0.00033
Ti9 -0.00138 -0.00007 -0.00042
Ti10 -0.00123 0.00007 0.00114
Ti11 -0.00268 0.00096 -0.00134
Ti12 -0.00402 -0.00042 0.00233
Ge1 -0.00018 0.00014 0.00019
Ge2 -0.00003 0.00027 -0.00025
Ge3 -0.00291 -0.00062 0.00092
Ge4 -0.00039 0.00000 0.00018
Ge5 -0.00213 -0.00047 0.00375
Ge6 -0.00053 0.00011 0.00318
Ge7 -0.00025 -0.00003 -0.00025
Ge8 -0.00010 -0.00098 0.00047
Ge9 0.00031 0.00017 0.00089
Ge10 0.00660 0.00026 0.05275
Ge11 -0.00173 -0.00044 0.00461
Ge12 0.00165 -0.00006 -0.00150
Ge13 0.00063 -0.00068 -0.00447
Ge14 0.00694 0.00029 0.01036
Ge15 0.00043 0.00101 -0.00005
Ge16 -0.00011 0.00091 0.00073
Ge17 0.00054 0.00019 -0.00076
Ge18 -0.00575 0.00004 0.05240
Ge19 -0.00222 -0.00028 -0.00008
Ge20 0.00160 -0.00021 0.00156
Ge21 0.00202 0.00013 0.00313
Ge22 -0.00914 0.00010 0.01186
Ge23 -0.00040 -0.00076 -0.00048
Ge24 0.00076 0.00165 0.00057
Ba1 0.00327 -0.00039 -0.00014
Ba2 0.00292 0.00017 0.00056
Ba3 -0.00155 0.00067 -0.00012

Ti6 moved by 0.00007 0.00000 -0.01500
Ti1 0.00103 -0.00066 0.00026
Ti2 -0.00118 0.00059 -0.00301
Ti3 -0.00059 0.00004 0.00430
Ti4 -0.00243 -0.00097 -0.00237
Ti5 -0.00032 -0.00120 -0.00100
Ti6 0.00339 0.00038 0.14011
Ti7 -0.00328 0.00101 0.00065
Ti8 0.00012 -0.00087 0.00087
Ti9 0.00113 -0.00004 -0.00013
Ti10 0.00221 0.00005 0.00004
Ti11 0.00049 0.00097 0.00272
Ti12 0.00293 -0.00045 -0.00160
Ge1 0.00034 0.00016 -0.00021
Ge2 0.00051 0.00026 0.00094
Ge3 -0.00263 -0.00062 -0.00148
Ge4 -0.00012 0.00003 0.00049
Ge5 0.00228 -0.00048 -0.00397
Ge6 -0.00033 0.00012 -0.00334
Ge7 -0.00040 -0.00002 0.00005
Ge8 0.00027 -0.00097 0.00033
Ge9 0.00032 0.00015 0.00104
Ge10 -0.00670 0.00026 -0.05496
Ge11 -0.00077 -0.00044 -0.00289
Ge12 0.00158 -0.00005 -0.00110
Ge13 -0.00205 -0.00069 0.00322
Ge14 -0.00793 0.00030 -0.01065
Ge15 -0.00082 0.00101 0.00030
Ge16 0.00006 0.00091 -0.00196
Ge17 -0.00003 0.00020 -0.00095
Ge18 0.00522 0.00004 -0.05032
Ge19 -0.00171 -0.00030 -0.00121
Ge20 0.00093 -0.00022 0.00117
Ge21 -0.00185 0.00014 -0.00387
Ge22 0.00871 0.00010 -0.01156
Ge23 0.00065 -0.00077 0.00032
Ge24 -0.00011 0.00161 0.00002
Ba1 0.00284 -0.00038 -0.00018
Ba2 0.00216 0.00017 0.00084
Ba3 -0.00394 0.00068 -0.00089

Ti7 moved by 0.01492 -0.00154 0.00000
Ti1 0.00071 -0.00063 0.00016
Ti2 0.00236 0.00050 -0.00253
Ti3 0.00108 -0.00005 0.00029
Ti4 0.00048 -0.00096 0.00044
Ti5 0.00132 -0.00126 -0.00082
Ti6 0.00257 0.00034 0.00299
Ti7 -0.13861 0.01297 -0.01785
Ti8 0.00000 -0.00097 -0.00129
Ti9 -0.00037 -0.00005 -0.00016
Ti10 -0.00179 0.00011 -0.00019
Ti11 -0.00058 0.00130 -0.00138
Ti12 -0.00046 -0.00045 0.00020
Ge1 -0.00005 0.00017 0.00015
Ge2 0.00319 0.00007 0.00171
Ge3 0.00787 -0.00075 -0.00331
Ge4 -0.00012 -0.00001 0.00055
Ge5 0.00500 -0.00600 -0.01272
Ge6 0.00110 0.00016 0.00203
Ge7 0.00001 -0.00005 0.00030
Ge8 0.00042 -0.00097 0.00058
Ge9 0.00055 0.00017 0.00102
Ge10 0.07918 -0.00010 0.00066
Ge11 0.03142 -0.00148 0.01891
Ge12 0.00166 -0.00007 -0.00153
Ge13 -0.00100 -0.00541 0.01434
Ge14 -0.00351 0.00041 -0.00023
Ge15 -0.00153 0.00100 0.00022
Ge16 0.00046 0.00093 -0.00095
Ge17 0.00018 0.00015 -0.00081
Ge18 0.00252 -0.00020 -0.00251
Ge19 -0.00298 -0.00027 -0.00108
Ge20 0.00130 -0.00021 0.00130
Ge21 0.00127 0.00018 0.00140
Ge22 0.00232 0.00014 -0.00153
Ge23 0.00063 -0.00077 -0.00028
Ge24 0.00079 0.00171 0.00004
Ba1 0.00255 -0.00042 -0.00029
Ba2 0.00029 0.00029 -0.00015
Ba3 -0.00027 0.00052 0.00231

Ti7 moved by -0.01492 0.00154 0.00000
Ti1 0.00093 -0.00065 0.00084
Ti2 -0.00144 0.00068 0.00119
Ti3 -0.00222 0.00015 0.00013
Ti4 0.00010 -0.00101 -0.00073
Ti5 -0.00036 -0.00115 -0.00144
Ti6 -0.00185 0.00044 -0.00284
Ti7 0.14275 -0.01071 0.01752
Ti8 -0.00067 -0.00077 0.00187
Ti9 0.00006 -0.00005 -0.00038
Ti10 0.00287 0.00002 0.00090
Ti11 -0.00151 0.00063 0.00259
Ti12 -0.00054 -0.00043 0.00041
Ge1 0.00022 0.00014 -0.00017
Ge2 -0.00268 0.00046 -0.00104
Ge3 -0.01332 -0.00047 0.00270
Ge4 -0.00039 0.00003 0.00016
Ge5 -0.00504 0.00487 0.01226
Ge6 -0.00205 0.00007 -0.00223
Ge7 -0.00070 0.00001 -0.00049
Ge8 -0.00023 -0.00099 0.00021
Ge9 0.00011 0.00015 0.00090
Ge10 -0.08341 0.00057 -0.00062
Ge11 -0.03263 0.00060 -0.01603
Ge12 0.00156 -0.00003 -0.00108
Ge13 -0.00030 0.00392 -0.01562
Ge14 0.00253 0.00020 0.00028
Ge15 0.00116 0.00102 0.00007
Ge16 -0.00052 0.00089 -0.00029
Ge17 0.00035 0.00023 -0.00090
Ge18 -0.00234 0.00028 0.00247
Ge19 -0.00091 -0.00030 -0.00026
Ge20 0.00123 -0.00022 0.00144
Ge21 -0.00103 0.00009 -0.00210
Ge22 -0.00260 0.00006 0.00147
Ge23 -0.00037 -0.00075 0.00009
Ge24 -0.00011 0.00156 0.00055
Ba1 0.00360 -0.00035 -0.00007
Ba2 0.00491 0.00005 0.00152
Ba3 -0.00520 0.00082 -0.00325

Ti7 moved by -0.00007 0.00000 0.01500
Ti1 0.00081 -0.00065 0.00054
Ti2 0.00266 0.00057 0.00105
Ti3 0.00191 0.00006 0.01290
Ti4 -0.00113 -0.00098 -0.00069
Ti5 0.00066 -0.00116 -0.00142
Ti6 -0.00063 0.00035 -0.00022
Ti7 -0.01868 0.00100 -0.13541
Ti8 -0.00086 -0.00083 0.00052
Ti9 -0.00010 -0.00001 -0.00015
Ti10 0.00183 0.00004 -0.00240
Ti11 0.00160 0.00096 0.00664
Ti12 0.00016 -0.00042 -0.00190
Ge1 0.00018 0.00015 0.00038
Ge2 0.00196 0.00027 0.00329
Ge3 -0.01657 -0.00062 0.00034
Ge4 -0.00056 0.00002 0.00040
Ge5 -0.00469 -0.00047 0.04700
Ge6 -0.00004 0.00011 0.00069
Ge7 -0.00001 -0.00002 0.00073
Ge8 0.00024 -0.00098 0.00034
Ge9 0.00027 0.00015 0.00099
Ge10 0.00141 0.00026 -0.00043
Ge11 0.02152 -0.00044 0.01426
Ge12 0.00151 -0.00007 -0.00115
Ge13 0.00275 -0.00069 0.05341
Ge14 -0.00089 0.00030 0.00180
Ge15 -0.00013 0.00099 0.00029
Ge16 0.00007 0.00091 -0.00094
Ge17 0.00016 0.00018 -0.00072
Ge18 -0.00078 0.00005 0.00285
Ge19 -0.00013 -0.00030 -0.00562
Ge20 0.00145 -0.00022 0.00113
Ge21 -0.00043 0.00014 -0.00206
Ge22 -0.00158 0.00009 0.00093
Ge23 -0.00005 -0.00079 0.00026
Ge24 0.00035 0.00163 0.00026
Ba1 0.00277 -0.00036 -0.00045
Ba2 0.00483 0.00016 0.00045
Ba3 -0.00188 0.00068 0.00211

Ti7 moved by 0.00007 0.00000 -0.01500
Ti1 0.00081 -0.00063 0.00045
Ti2 -0.00164 0.00058 -0.00257
Ti3 -0.00308 0.00003 -0.01303
Ti4 0.00179 -0.00098 0.00035
Ti5 0.00030 -0.00124 -0.00084
Ti6 0.00140 0.00041 0.00102
Ti7 0.01555 0.00101 0.13502
Ti8 0.00017 -0.00091 0.00010
Ti9 -0.00024 -0.00009 -0.00038
Ti10 -0.00095 0.00008 0.00317
Ti11 -0.00369 0.00096 -0.00517
Ti12 -0.00113 -0.00046 0.00254
Ge1 0.00000 0.00015 -0.00040
Ge2 -0.00134 0.00026 -0.00254
Ge3 0.01118 -0.00061 -0.00113
Ge4 0.00006 0.00001 0.00030
Ge5 0.00556 -0.00048 -0.04899
Ge6 -0.00090 0.00013 -0.00093
Ge7 -0.00067 -0.00002 -0.00093
Ge8 -0.00006 -0.00097 0.00047
Ge9 0.00037 0.00018 0.00093
Ge10 0.00003 0.00027 0.00053
Ge11 -0.02342 -0.00043 -0.01207
Ge12 0.00173 -0.00004 -0.00144
Ge13 -0.00310 -0.00069 -0.05262
Ge14 0.00010 0.00030 -0.00174
Ge15 -0.00025 0.00103 -0.00001
Ge16 -0.00010 0.00091 -0.00030
Ge17 0.00038 0.00020 -0.00099
Ge18 0.00103 0.00003 -0.00307
Ge19 -0.00375 -0.00028 0.00446
Ge20 0.00109 -0.00021 0.00160
Ge21 0.00073 0.00013 0.00134
Ge22 0.00133 0.00012 -0.00097
Ge23 0.00034 -0.00074 -0.00045
Ge24 0.00032 0.00163 0.00032
Ba1 0.00332 -0.00042 0.00011
Ba2 0.00026 0.00018 0.00094
Ba3 -0.00356 0.00067 -0.00308

Ti8 moved by 0.01492 -0.00154 0.00000
Ti1 0.00237 -0.00070 0.00039
Ti2 0.00396 0.00089 -0.00415
Ti3 -0.00150 0.00003 -0.00011
Ti4 0.00093 -0.00142 0.00436
Ti5 0.01162 -0.00126 0.00432
Ti6 0.01206 0.00013 -0.00015
Ti7 0.00005 0.00091 -0.00030
Ti8 -0.13305 0.01198 0.00403
Ti9 0.01165 -0.00022 -0.00690
Ti10 0.00390 0.00035 0.00408
Ti11 -0.00103 0.00094 -0.00042
Ti12 0.00000 -0.00090 -0.00417
Ge1 0.00053 0.00013 -0.00045
Ge2 0.00253 0.00039 0.00063
Ge3 -0.00293 -0.00060 0.00021
Ge4 -0.00105 -0.00003 0.00062
Ge5 0.00011 -0.00049 -0.00027
Ge6 -0.00037 0.00012 -0.00010
Ge7 -0.00149 -0.00012 -0.00029
Ge8 -0.00087 -0.00063 -0.00019
Ge9 -0.00211 0.00000 0.00103
Ge10 0.01037 0.00031 -0.00177
Ge11 -0.00177 -0.00023 0.00168
Ge12 0.00050 -0.00004 -0.00126
Ge13 0.00031 -0.00073 -0.00060
Ge14 0.00359 -0.00453 -0.01244
Ge15 0.01633 0.00037 0.00620
Ge16 0.03440 -0.00104 -0.00107
Ge17 0.00029 0.00012 -0.00051
Ge18 0.00793 0.00011 0.00068
Ge19 -0.00236 -0.00030 -0.00074
Ge20 0.00059 -0.00022 0.00199
Ge21 0.00017 0.00009 -0.00045
Ge22 0.00417 -0.00445 0.01192
Ge23 0.01823 -0.00141 -0.00717
Ge24 -0.00030 0.00198 0.00167
Ba1 0.00310 -0.00033 -0.00015
Ba2 0.00216 0.00017 0.00080
Ba3 -0.00309 0.00065 -0.00094

Ti8 moved by -0.01492 0.00154 0.00000
Ti1 -0.00081 -0.00058 0.00062
Ti2 -0.00277 0.00024 0.00264
Ti3 0.00035 0.00007 0.00055
Ti4 -0.00027 -0.00053 -0.00464
Ti5 -0.01095 -0.00113 -0.00668
Ti6 -0.01105 0.00063 0.00028
Ti7 -0.00063 0.00110 0.00073
Ti8 0.13557 -0.01375 -0.00337
Ti9 -0.01219 0.00014 0.00652
Ti10 -0.00279 -0.00024 -0.00323
Ti11 -0.00103 0.00099 0.00179
Ti12 -0.00100 0.00004 0.00475
Ge1 -0.00032 0.00018 0.00041
Ge2 -0.00197 0.00015 0.00012
Ge3 -0.00256 -0.00063 -0.00075
Ge4 0.00058 0.00006 0.00008
Ge5 0.00009 -0.00046 0.00001
Ge6 -0.00054 0.00011 -0.00007
Ge7 0.00081 0.00008 0.00010
Ge8 0.00104 -0.00134 0.00095
Ge9 0.00285 0.00033 0.00092
Ge10 -0.00915 0.00021 0.00144
Ge11 -0.00072 -0.00064 -0.00003
Ge12 0.00273 -0.00007 -0.00138
Ge13 -0.00122 -0.00065 -0.00063
Ge14 -0.00451 0.00495 0.01243
Ge15 -0.01755 0.00167 -0.00670
Ge16 -0.03650 0.00313 -0.00017
Ge17 0.00025 0.00027 -0.00121
Ge18 -0.00729 -0.00003 -0.00048
Ge19 -0.00153 -0.00028 -0.00057
Ge20 0.00195 -0.00021 0.00073
Ge21 0.00004 0.00017 -0.00030
Ge22 -0.00456 0.00449 -0.01192
Ge23 -0.01889 -0.00011 0.00784
Ge24 0.00096 0.00127 -0.00108
Ba1 0.00302 -0.00044 -0.00020
Ba2 0.00292 0.00017 0.00058
Ba3 -0.00243 0.00070 -0.00006

Ti8 moved by -0.00007 0.00000 0.01500
Ti1 -0.00038 -0.00062 0.00212
Ti2 -0.00005 0.00054 0.00209
Ti3 -0.00073 0.00006 -0.00109
Ti4 -0.00420 -0.00096 -0.00122
Ti5 0.00527 -0.00121 0.00329
Ti6 0.00024 0.00038 -0.00052
Ti7 -0.00191 0.00101 0.00047
Ti8 0.00373 -0.00088 -0.14073
Ti9 -0.00561 -0.00003 0.00429
Ti10 0.00108 0.00006 0.00315
Ti11 -0.00058 0.00096 0.00007
Ti12 0.00405 -0.00046 0.00013
Ge1 0.00007 0.00016 -0.00001
Ge2 0.00062 0.00027 0.00123
Ge3 -0.00269 -0.00063 -0.00082
Ge4 -0.00015 0.00001 -0.00018
Ge5 -0.00009 -0.00048 0.00065
Ge6 -0.00064 0.00011 0.00242
Ge7 -0.00024 -0.00003 -0.00126
Ge8 0.00190 -0.00098 0.00132
Ge9 0.00034 0.00017 0.00047
Ge10 -0.00331 0.00027 0.00122
Ge11 -0.00082 -0.00044 0.00109
Ge12 0.00186 -0.00006 -0.00123
Ge13 -0.00062 -0.00069 -0.00072
Ge14 -0.00495 0.00031 0.04863
Ge15 0.00945 0.00102 0.00842
Ge16 -0.00023 0.00090 0.00686
Ge17 0.00121 0.00016 -0.00074
Ge18 0.00341 0.00004 0.00065
Ge19 -0.00146 -0.00027 -0.00147
Ge20 0.00194 -0.00021 0.00126
Ge21 0.00017 0.00013 0.00032
Ge22 0.00425 0.00011 0.04883
Ge23 -0.01210 -0.00077 0.00923
Ge24 -0.00164 0.00163 0.00121
Ba1 0.00298 -0.00037 0.00008
Ba2 0.00253 0.00016 0.00076
Ba3 -0.00278 0.00067 -0.00022

Ti8 moved by 0.00007 0.00000 -0.01500
Ti1 0.00203 -0.00067 -0.00113
Ti2 0.00132 0.00060 -0.00360
Ti3 -0.00045 0.00003 0.00154
Ti4 0.00490 -0.00100 0.00048
Ti5 -0.00426 -0.00119 -0.00550
Ti6 0.00036 0.00038 0.00068
Ti7 0.00127 0.00100 0.00006
Ti8 -0.00497 -0.00089 0.14149
Ti9 0.00533 -0.00008 -0.00487
Ti10 0.00009 0.00006 -0.00231
Ti11 -0.00158 0.00097 0.00121
Ti12 -0.00503 -0.00042 0.00088
Ge1 0.00011 0.00014 -0.00005
Ge2 -0.00015 0.00026 -0.00047
Ge3 -0.00279 -0.00060 0.00028
Ge4 -0.00035 0.00002 0.00088
Ge5 0.00027 -0.00047 -0.00090
Ge6 -0.00025 0.00012 -0.00259
Ge7 -0.00054 -0.00002 0.00106
Ge8 -0.00177 -0.00097 -0.00072
Ge9 0.00028 0.00015 0.00146
Ge10 0.00425 0.00026 -0.00141
Ge11 -0.00164 -0.00044 0.00056
Ge12 0.00138 -0.00005 -0.00137
Ge13 -0.00032 -0.00069 -0.00051
Ge14 0.00490 0.00029 -0.05039
Ge15 -0.01035 0.00100 -0.00860
Ge16 0.00019 0.00092 -0.00812
Ge17 -0.00067 0.00022 -0.00096
Ge18 -0.00300 0.00004 -0.00052
Ge19 -0.00240 -0.00031 0.00018
Ge20 0.00060 -0.00021 0.00147
Ge21 0.00002 0.00014 -0.00108
Ge22 -0.00379 0.00010 -0.04718
Ge23 0.01178 -0.00076 -0.00892
Ge24 0.00223 0.00163 -0.00044
Ba1 0.00315 -0.00041 -0.00041
Ba2 0.00254 0.00018 0.00064
Ba3 -0.00276 0.00068 -0.00078

Ti9 moved by 0.01492 -0.00154 0.00000
Ti1 -0.00082 -0.00123 -0.00234
Ti2 0.00107 0.00059 -0.00067
Ti3 -0.00097 0.00003 -0.00001
Ti4 0.00207 -0.00106 0.00006
Ti5 -0.00350 -0.00193 0.00397
Ti6 0.00066 0.00037 -0.00117
Ti7 -0.00056 0.00098 0.00034
Ti8 0.01178 -0.00105 -0.00518
Ti9 -0.19519 0.01462 0.00818
Ti10 0.00053 0.00010 0.00190
Ti11 -0.00068 0.00095 0.00033
Ti12 0.01115 -0.00064 0.00528
Ge1 -0.00009 0.00044 -0.00042
Ge2 -0.00047 0.00027 0.00028
Ge3 -0.00201 -0.00062 -0.00034
Ge4 -0.00003 -0.00010 -0.00043
Ge5 -0.00018 -0.00049 -0.00003
Ge6 -0.00077 0.00006 -0.00108
Ge7 0.00121 0.00032 -0.00112
Ge8 -0.00001 -0.00104 0.00024
Ge9 0.00948 -0.00397 0.01106
Ge10 -0.00046 0.00027 -0.00004
Ge11 -0.00057 -0.00045 0.00192
Ge12 0.02737 -0.00041 0.00595
Ge13 -0.00109 -0.00066 -0.00033
Ge14 -0.00067 0.00024 0.00105
Ge15 0.00189 0.00128 0.00070
Ge16 0.02721 0.00027 -0.01591
Ge17 0.00697 -0.00357 -0.01156
Ge18 -0.00309 0.00003 -0.00010
Ge19 -0.00185 -0.00030 -0.00111
Ge20 0.03721 -0.00063 -0.01013
Ge21 -0.00022 0.00015 -0.00052
Ge22 -0.00309 0.00001 -0.00016
Ge23 0.04031 -0.00397 0.00070
Ge24 0.02409 0.00097 0.01409
Ba1 0.00809 -0.00053 -0.00371
Ba2 0.00479 0.00013 0.00062
Ba3 0.00042 0.00061 -0.00033

Ti9 moved by -0.01492 0.00154 0.00000
Ti1 0.00252 -0.00008 0.00340
Ti2 0.00010 0.00056 -0.00070
Ti3 -0.00019 0.00005 0.00044
Ti4 -0.00134 -0.00091 -0.00035
Ti5 0.00464 -0.00051 -0.00627
Ti6 0.00038 0.00040 0.00132
Ti7 -0.00012 0.00103 0.00022
Ti8 -0.01205 -0.00071 0.00560
Ti9 0.19387 -0.01479 -0.00897
Ti10 0.00056 0.00002 -0.00117
Ti11 -0.00146 0.00097 0.00092
Ti12 -0.01185 -0.00025 -0.00455
Ge1 0.00027 -0.00013 0.00041
Ge2 0.00099 0.00026 0.00047
Ge3 -0.00349 -0.00061 -0.00024
Ge4 -0.00053 0.00013 0.00114
Ge5 0.00038 -0.00046 -0.00022
Ge6 -0.00019 0.00017 0.00087
Ge7 -0.00189 -0.00035 0.00090
Ge8 0.00014 -0.00091 0.00057
Ge9 -0.00912 0.00451 -0.00941
Ge10 0.00111 0.00025 0.00014
Ge11 -0.00200 -0.00042 -0.00027
Ge12 -0.02549 0.00032 -0.00946
Ge13 0.00013 -0.00071 -0.00089
Ge14 -0.00016 0.00035 -0.00096
Ge15 -0.00227 0.00074 -0.00040
Ge16 -0.02609 0.00155 0.01364
Ge17 -0.00660 0.00414 0.01009
Ge18 0.00321 0.00005 -0.00002
Ge19 -0.00207 -0.00028 -0.00016
Ge20 -0.03668 0.00021 0.01410
Ge21 0.00042 0.00012 -0.00024
Ge22 0.00281 0.00018 0.00007
Ge23 -0.03801 0.00211 -0.00083
Ge24 -0.02249 0.00230 -0.01261
Ba1 -0.00197 -0.00024 0.00334
Ba2 0.00033 0.00022 0.00081
Ba3 -0.00581 0.00073 -0.00070

Ti9 moved by -0.00007 0.00000 0.01500
Ti1 0.00007 -0.00066 0.00192
Ti2 0.00064 0.00057 -0.00021
Ti3 -0.00052 0.00005 0.00036
Ti4 0.00010 -0.00097 0.00187
Ti5 -0.00127 -0.00120 0.00576
Ti6 -0.00047 0.00038 -0.00005
Ti7 -0.00021 0.00100 0.00041
Ti8 -0.00707 -0.00087 0.00487
Ti9 0.00947 -0.00005 -0.16089
Ti10 0.00157 0.00007 0.00038
Ti11 -0.00124 0.00096 0.00052
Ti12 0.00677 -0.00046 0.00505
Ge1 0.00042 0.00015 0.00094
Ge2 -0.00037 0.00026 0.00006
Ge3 -0.00267 -0.00062 0.00001
Ge4 -0.00039 0.00001 -0.00128
Ge5 -0.00001 -0.00048 0.00017
Ge6 -0.00104 0.00013 0.00000
Ge7 0.00147 -0.00001 0.00106
Ge8 -0.00002 -0.00098 -0.00350
Ge9 0.00672 0.00016 0.04157
Ge10 0.00074 0.00026 -0.00020
Ge11 -0.00089 -0.00045 0.00082
Ge12 0.01843 -0.00004 0.00319
Ge13 -0.00013 -0.00069 -0.00068
Ge14 0.00021 0.00029 -0.00006
Ge15 -0.00194 0.00101 0.00171
Ge16 -0.01820 0.00092 0.01582
Ge17 -0.00807 0.00020 0.04121
Ge18 -0.00007 0.00004 0.00052
Ge19 -0.00227 -0.00029 -0.00085
Ge20 -0.01985 -0.00022 0.00879
Ge21 -0.00013 0.00013 -0.00049
Ge22 -0.00031 0.00011 0.00049
Ge23 0.00108 -0.00075 0.01326
Ge24 0.01798 0.00162 0.01578
Ba1 0.00152 -0.00039 0.00140
Ba2 0.00239 0.00018 0.00026
Ba3 -0.00247 0.00068 0.00003

Ti9 moved by 0.00007 0.00000 -0.01500
Ti1 0.00157 -0.00063 -0.00050
Ti2 0.00049 0.00058 -0.00115
Ti3 -0.00061 0.00004 0.00007
Ti4 0.00054 -0.00099 -0.00220
Ti5 0.00239 -0.00120 -0.00856
Ti6 0.00144 0.00038 0.00023
Ti7 -0.00044 0.00101 0.00018
Ti8 0.00652 -0.00087 -0.00427
Ti9 -0.00962 -0.00006 0.16046
Ti10 -0.00053 0.00005 0.00032
Ti11 -0.00089 0.00097 0.00073
Ti12 -0.00770 -0.00042 -0.00446
Ge1 -0.00029 0.00016 -0.00094
Ge2 0.00092 0.00027 0.00071
Ge3 -0.00281 -0.00061 -0.00057
Ge4 -0.00013 0.00001 0.00193
Ge5 0.00021 -0.00048 -0.00043
Ge6 0.00010 0.00011 -0.00017
Ge7 -0.00211 -0.00004 -0.00117
Ge8 0.00031 -0.00097 0.00430
Ge9 -0.00689 0.00017 -0.04118
Ge10 -0.00004 0.00026 0.00028
Ge11 -0.00157 -0.00043 0.00085
Ge12 -0.01544 -0.00006 -0.00590
Ge13 -0.00082 -0.00069 -0.00054
Ge14 -0.00100 0.00030 0.00011
Ge15 0.00156 0.00100 -0.00150
Ge16 0.01922 0.00090 -0.01792
Ge17 0.00786 0.00018 -0.04135
Ge18 0.00031 0.00004 -0.00065
Ge19 -0.00162 -0.00029 -0.00046
Ge20 0.02204 -0.00021 -0.00596
Ge21 0.00032 0.00014 -0.00026
Ge22 0.00007 0.00009 -0.00058
Ge23 -0.00111 -0.00078 -0.01344
Ge24 -0.01637 0.00165 -0.01435
Ba1 0.00451 -0.00039 -0.00164
Ba2 0.00263 0.00016 0.00107
Ba3 -0.00307 0.00067 -0.00105

Ti10 moved by 0.01492 -0.00154 0.00000
Ti1 0.00120 -0.00059 0.00013
Ti2 0.00452 0.00076 0.00101
Ti3 0.00729 -0.00005 0.00171
Ti4 0.00246 -0.00060 0.00039
Ti5 0.00113 -0.00121 -0.00136
Ti6 0.00493 0.00072 -0.00153
Ti7 -0.00266 0.00104 0.00166
Ti8 0.00301 -0.00055 0.00078
Ti9 -0.00018 -0.00002 0.00077
Ti10 -0.12736 0.01252 0.00204
Ti11 0.00104 0.00081 -0.00096
Ti12 0.01013 -0.00060 0.00038
Ge1 -0.00037 0.00013 0.00023
Ge2 0.00595 -0.00532 -0.01607
Ge3 -0.00230 -0.00062 0.00078
Ge4 0.00007 0.00000 -0.00009
Ge5 0.00081 -0.00068 0.00382
Ge6 0.00793 -0.00040 -0.00831
Ge7 0.00114 -0.00012 -0.00076
Ge8 0.00072 -0.00103 0.00032
Ge9 -0.00003 0.00015 0.00065
Ge10 0.00021 0.00038 0.00010
Ge11 0.00033 -0.00036 -0.00067
Ge12 0.00213 -0.00006 -0.00137
Ge13 0.00035 -0.00092 -0.00261
Ge14 -0.00006 0.00018 -0.00008
Ge15 -0.00043 0.00100 0.00009
Ge16 0.00034 0.00084 -0.00116
Ge17 0.00001 0.00016 -0.00080
Ge18 0.00285 -0.00547 0.01174
Ge19 -0.00326 0.00005 -0.00207
Ge20 0.00138 -0.00021 0.00145
Ge21 0.06555 -0.00043 -0.00128
Ge22 0.00983 -0.00054 0.00956
Ge23 0.00143 -0.00083 0.00099
Ge24 -0.00233 0.00153 -0.00025
Ba1 0.00252 -0.00032 -0.00014
Ba2 0.00237 0.00018 0.00078
Ba3 -0.00268 0.00050 0.00015

Ti10 moved by -0.01492 0.00154 0.00000
Ti1 0.00042 -0.00069 0.00086
Ti2 -0.00337 0.00037 -0.00258
Ti3 -0.00814 0.00013 -0.00125
Ti4 -0.00191 -0.00136 -0.00065
Ti5 -0.00014 -0.00119 -0.00089
Ti6 -0.00390 0.00003 0.00186
Ti7 0.00200 0.00097 -0.00109
Ti8 -0.00368 -0.00119 -0.00023
Ti9 -0.00015 -0.00008 -0.00132
Ti10 0.12531 -0.01275 -0.00145
Ti11 -0.00292 0.00112 0.00213
Ti12 -0.01157 -0.00023 0.00019
Ge1 0.00055 0.00017 -0.00025
Ge2 -0.00528 0.00604 0.01690
Ge3 -0.00315 -0.00061 -0.00135
Ge4 -0.00055 0.00002 0.00079
Ge5 -0.00063 -0.00028 -0.00402
Ge6 -0.00939 0.00064 0.00873
Ge7 -0.00184 0.00007 0.00068
Ge8 -0.00056 -0.00093 0.00048
Ge9 0.00069 0.00018 0.00127
Ge10 0.00044 0.00016 -0.00001
Ge11 -0.00281 -0.00051 0.00229
Ge12 0.00112 -0.00004 -0.00122
Ge13 -0.00128 -0.00047 0.00134
Ge14 -0.00074 0.00042 0.00013
Ge15 0.00006 0.00101 0.00018
Ge16 -0.00040 0.00098 -0.00011
Ge17 0.00051 0.00021 -0.00091
Ge18 -0.00251 0.00568 -0.01176
Ge19 -0.00031 -0.00063 0.00080
Ge20 0.00117 -0.00022 0.00129
Ge21 -0.06159 0.00072 0.00062
Ge22 -0.01072 0.00075 -0.01032
Ge23 -0.00117 -0.00070 -0.00127
Ge24 0.00301 0.00173 0.00084
Ba1 0.00356 -0.00045 -0.00021
Ba2 0.00270 0.00016 0.00062
Ba3 -0.00283 0.00084 -0.00112

Ti10 moved by -0.00007 0.00000 0.01500
Ti1 0.00049 -0.00065 0.00047
Ti2 -0.00145 0.00058 0.00410
Ti3 -0.00315 0.00004 0.00149
Ti4 -0.00256 -0.00097 0.00209
Ti5 0.00083 -0.00119 -0.00085
Ti6 0.00181 0.00035 0.00049
Ti7 -0.00082 0.00102 -0.00253
Ti8 0.00332 -0.00085 0.00297
Ti9 0.00143 0.00000 -0.00022
Ti10 0.00406 0.00005 -0.14214
Ti11 0.00128 0.00098 0.00043
Ti12 0.00149 -0.00043 0.00054
Ge1 0.00014 0.00015 -0.00001
Ge2 -0.01098 0.00027 0.05332
Ge3 -0.00115 -0.00062 0.00091
Ge4 -0.00024 0.00002 0.00030
Ge5 0.00193 -0.00048 0.00447
Ge6 -0.00579 0.00012 0.00843
Ge7 -0.00114 -0.00002 -0.00032
Ge8 0.00024 -0.00099 0.00045
Ge9 0.00004 0.00015 0.00111
Ge10 0.00068 0.00026 -0.00068
Ge11 -0.00151 -0.00044 0.00091
Ge12 0.00127 -0.00006 -0.00100
Ge13 -0.00302 -0.00069 0.00291
Ge14 0.00004 0.00030 0.00273
Ge15 -0.00036 0.00099 -0.00010
Ge16 -0.00054 0.00092 -0.00057
Ge17 0.00014 0.00019 -0.00099
Ge18 0.00412 0.00005 0.05023
Ge19 -0.00165 -0.00029 0.00100
Ge20 0.00108 -0.00022 0.00113
Ge21 0.00005 0.00014 -0.00392
Ge22 0.00765 0.00009 0.01120
Ge23 0.00031 -0.00080 -0.00057
Ge24 0.00009 0.00164 0.00151
Ba1 0.00263 -0.00037 0.00002
Ba2 0.00279 0.00017 0.00071
Ba3 -0.00357 0.00069 0.00003

Ti10 moved by 0.00007 0.00000 -0.01500
Ti1 0.00121 -0.00063 0.00052
Ti2 0.00253 0.00057 -0.00507
Ti3 0.00193 0.00005 -0.00066
Ti4 0.00314 -0.00099 -0.00230
Ti5 0.00014 -0.00121 -0.00141
Ti6 -0.00089 0.00041 -0.00064
Ti7 0.00024 0.00099 0.00305
Ti8 -0.00400 -0.00089 -0.00252
Ti9 -0.00167 -0.00010 -0.00029
Ti10 -0.00063 0.00007 0.14303
Ti11 -0.00341 0.00094 0.00048
Ti12 -0.00210 -0.00044 0.00010
Ge1 0.00002 0.00015 -0.00001
Ge2 0.01063 0.00026 -0.05044
Ge3 -0.00438 -0.00061 -0.00146
Ge4 -0.00026 0.00001 0.00039
Ge5 -0.00176 -0.00048 -0.00473
Ge6 0.00471 0.00011 -0.00827
Ge7 0.00044 -0.00002 0.00017
Ge8 -0.00007 -0.00097 0.00035
Ge9 0.00060 0.00018 0.00082
Ge10 -0.00008 0.00026 0.00079
Ge11 -0.00101 -0.00043 0.00071
Ge12 0.00197 -0.00004 -0.00159
Ge13 0.00203 -0.00068 -0.00409
Ge14 -0.00077 0.00030 -0.00266
Ge15 0.00002 0.00102 0.00038
Ge16 0.00050 0.00090 -0.00067
Ge17 0.00036 0.00019 -0.00073
Ge18 -0.00465 0.00003 -0.05270
Ge19 -0.00223 -0.00029 -0.00236
Ge20 0.00144 -0.00021 0.00161
Ge21 -0.00026 0.00013 0.00320
Ge22 -0.00811 0.00011 -0.01167
Ge23 -0.00008 -0.00073 0.00037
Ge24 0.00054 0.00162 -0.00094
Ba1 0.00349 -0.00041 -0.00036
Ba2 0.00228 0.00017 0.00069
Ba3 -0.00191 0.00066 -0.00105

Ti11 moved by 0.01492 -0.00154 0.00000
Ti1 0.00085 -0.00066 0.00086
Ti2 -0.00152 0.00060 -0.00011
Ti3 0.00125 0.00016 -0.00154
Ti4 0.00108 -0.00101 0.00025
Ti5 0.00025 -0.00121 -0.00107
Ti6 0.00281 0.00031 -0.00150
Ti7 0.00016 0.00135 0.00291
Ti8 -0.00032 -0.00092 0.00079
Ti9 0.00024 -0.00005 -0.00044
Ti10 0.00239 -0.00007 0.00270
Ti11 -0.12369 0.01260 0.00602
Ti12 -0.00089 -0.00050 0.00023
Ge1 -0.00015 0.00013 -0.00016
Ge2 0.00284 0.00009 -0.00126
Ge3 -0.00351 -0.00062 -0.00008
Ge4 0.00094 0.00002 0.00038
Ge5 0.00168 -0.00049 -0.00068
Ge6 0.00100 0.00017 -0.00187
Ge7 -0.00018 -0.00003 -0.00068
Ge8 0.00021 -0.00093 0.00047
Ge9 0.00038 0.00016 0.00085
Ge10 0.00186 0.00007 0.00183
Ge11 0.01655 -0.00120 -0.00362
Ge12 0.00234 -0.00006 -0.00133
Ge13 0.00076 -0.00564 -0.01150
Ge14 0.00133 0.00034 0.00148
Ge15 0.00015 0.00099 0.00043
Ge16 0.00048 0.00094 -0.00049
Ge17 0.00006 0.00019 -0.00064
Ge18 0.07439 -0.00039 0.00044
Ge19 0.00928 -0.00057 -0.00316
Ge20 0.00226 -0.00023 0.00122
Ge21 0.00271 -0.00481 0.00925
Ge22 -0.00259 0.00024 0.00033
Ge23 -0.00111 -0.00081 -0.00006
Ge24 0.00091 0.00166 0.00014
Ba1 0.00259 -0.00041 -0.00046
Ba2 0.00194 0.00013 0.00001
Ba3 0.00026 0.00051 0.00008

Ti11 moved by -0.01492 0.00154 0.00000
Ti1 0.00081 -0.00062 0.00013
Ti2 0.00272 0.00055 -0.00127
Ti3 -0.00240 -0.00006 0.00204
Ti4 -0.00043 -0.00094 -0.00054
Ti5 0.00074 -0.00119 -0.00118
Ti6 -0.00201 0.00047 0.00163
Ti7 -0.00078 0.00066 -0.00236
Ti8 -0.00032 -0.00083 -0.00021
Ti9 -0.00055 -0.00005 -0.00009
Ti10 -0.00157 0.00021 -0.00198
Ti11 0.12655 -0.01041 -0.00432
Ti12 -0.00018 -0.00038 0.00036
Ge1 0.00032 0.00017 0.00014
Ge2 -0.00235 0.00045 0.00209
Ge3 -0.00197 -0.00062 -0.00048
Ge4 -0.00145 0.00000 0.00031
Ge5 -0.00148 -0.00046 0.00039
Ge6 -0.00194 0.00006 0.00170
Ge7 -0.00051 -0.00001 0.00049
Ge8 -0.00003 -0.00103 0.00031
Ge9 0.00027 0.00016 0.00108
Ge10 -0.00122 0.00045 -0.00181
Ge11 -0.01857 0.00032 0.00472
Ge12 0.00089 -0.00004 -0.00127
Ge13 -0.00194 0.00415 0.01037
Ge14 -0.00214 0.00026 -0.00144
Ge15 -0.00054 0.00102 -0.00016
Ge16 -0.00053 0.00088 -0.00074
Ge17 0.00046 0.00019 -0.00107
Ge18 -0.07899 0.00041 -0.00062
Ge19 -0.01307 0.00000 0.00192
Ge20 0.00026 -0.00019 0.00152
Ge21 -0.00274 0.00494 -0.00999
Ge22 0.00215 -0.00002 -0.00040
Ge23 0.00139 -0.00071 -0.00012
Ge24 -0.00025 0.00160 0.00043
Ba1 0.00357 -0.00036 0.00016
Ba2 0.00319 0.00021 0.00134
Ba3 -0.00541 0.00081 -0.00106

Ti11 moved by -0.00007 0.00000 0.01500
Ti1 0.00068 -0.00060 0.00041
Ti2 -0.00094 0.00057 -0.00410
Ti3 -0.00186 0.00005 0.00868
Ti4 0.00006 -0.00099 -0.00276
Ti5 0.00033 -0.00121 -0.00104
Ti6 0.00133 0.00041 -0.00203
Ti7 -0.00233 0.00100 0.00590
Ti8 -0.00147 -0.00090 -0.00032
Ti9 -0.00047 -0.00010 -0.00037
Ti10 -0.00108 0.00006 0.00046
Ti11 0.00388 0.00095 -0.11855
Ti12 0.00124 -0.00045 0.00003
Ge1 0.00027 0.00014 0.00013
Ge2 -0.00030 0.00026 0.00333
Ge3 -0.00492 -0.00062 -0.00286
Ge4 -0.00057 0.00001 0.00080
Ge5 0.00075 -0.00048 -0.00141
Ge6 -0.00108 0.00013 0.00083
Ge7 -0.00068 -0.00003 0.00083
Ge8 0.00015 -0.00097 0.00041
Ge9 0.00033 0.00019 0.00093
Ge10 0.00176 0.00026 0.00275
Ge11 -0.01630 -0.00044 0.00528
Ge12 0.00172 -0.00004 -0.00163
Ge13 -0.00232 -0.00069 0.05133
Ge14 0.00033 0.00030 0.00091
Ge15 0.00036 0.00103 0.00075
Ge16 0.00018 0.00089 -0.00090
Ge17 0.00046 0.00018 -0.00051
Ge18 0.00256 0.00002 0.00095
Ge19 0.01153 -0.00028 -0.00288
Ge20 0.00153 -0.00020 0.00163
Ge21 0.00165 0.00013 0.05011
Ge22 -0.00003 0.00012 0.00154
Ge23 0.00026 -0.00073 0.00005
Ge24 0.00010 0.00163 -0.00010
Ba1 0.00326 -0.00039 -0.00087
Ba2 0.00368 0.00016 0.00115
Ba3 -0.00408 0.00067 0.00115

Ti11 moved by 0.00007 0.00000 -0.01500
Ti1 0.00095 -0.00068 0.00060
Ti2 0.00194 0.00058 0.00282
Ti3 0.00063 0.00004 -0.00780
Ti4 0.00063 -0.00097 0.00244
Ti5 0.00062 -0.00119 -0.00123
Ti6 -0.00039 0.00035 0.00201
Ti7 0.00166 0.00102 -0.00587
Ti8 0.00076 -0.00084 0.00083
Ti9 0.00014 0.00000 -0.00016
Ti10 0.00204 0.00006 0.00056
Ti11 -0.00772 0.00097 0.12006
Ti12 -0.00225 -0.00043 0.00061
Ge1 -0.00009 0.00016 -0.00015
Ge2 0.00095 0.00027 -0.00259
Ge3 -0.00050 -0.00061 0.00223
Ge4 0.00009 0.00001 -0.00012
Ge5 -0.00050 -0.00048 0.00116
Ge6 0.00015 0.00011 -0.00097
Ge7 -0.00001 -0.00001 -0.00102
Ge8 0.00004 -0.00098 0.00038
Ge9 0.00031 0.00013 0.00099
Ge10 -0.00099 0.00027 -0.00266
Ge11 0.01406 -0.00043 -0.00398
Ge12 0.00151 -0.00006 -0.00095
Ge13 0.00188 -0.00068 -0.05455
Ge14 -0.00114 0.00030 -0.00087
Ge15 -0.00072 0.00098 -0.00046
Ge16 -0.00021 0.00093 -0.00033
Ge17 0.00007 0.00020 -0.00120
Ge18 -0.00178 0.00006 -0.00112
Ge19 -0.01533 -0.00030 0.00180
Ge20 0.00099 -0.00022 0.00109
Ge21 -0.00092 0.00014 -0.04896
Ge22 -0.00023 0.00008 -0.00161
Ge23 0.00002 -0.00079 -0.00024
Ge24 0.00056 0.00163 0.00067
Ba1 0.00283 -0.00038 0.00056
Ba2 0.00138 0.00018 0.00020
Ba3 -0.00146 0.00068 -0.00218

Ti12 moved by 0.01492 -0.00154 0.00000
Ti1 0.01176 -0.00071 -0.00412
Ti2 0.00276 0.00092 0.00281
Ti3 0.00019 -0.00004 0.00073
Ti4 0.00154 -0.00127 -0.00422
Ti5 0.00248 -0.00124 -0.00080
Ti6 0.00307 0.00072 -0.00345
Ti7 -0.00031 0.00098 0.00092
Ti8 0.00020 -0.00137 0.00481
Ti9 0.01123 -0.00025 0.00692
Ti10 0.01141 -0.00010 0.00223
Ti11 -0.00140 0.00091 0.00231
Ti12 -0.13520 0.01248 -0.00812
Ge1 0.00038 0.00013 0.00000
Ge2 0.01274 0.00025 0.00406
Ge3 -0.00305 -0.00061 -0.00093
Ge4 -0.00075 -0.00002 -0.00007
Ge5 0.00005 -0.00046 0.00026
Ge6 0.00246 -0.00498 0.01121
Ge7 0.01574 -0.00062 -0.00508
Ge8 -0.00093 -0.00067 0.00025
Ge9 0.00005 0.00013 0.00050
Ge10 0.00230 0.00030 -0.00052
Ge11 -0.00122 -0.00045 -0.00021
Ge12 0.00143 -0.00006 -0.00150
Ge13 -0.00060 -0.00070 -0.00025
Ge14 -0.00002 0.00033 0.00010
Ge15 -0.00131 0.00093 0.00049
Ge16 -0.00021 0.00120 -0.00238
Ge17 -0.00232 0.00005 -0.00094
Ge18 0.00746 0.00007 -0.00069
Ge19 -0.00211 -0.00019 -0.00139
Ge20 -0.00037 -0.00019 0.00128
Ge21 0.00070 0.00015 -0.00085
Ge22 0.00412 -0.00432 -0.01314
Ge23 0.01970 -0.00132 0.00863
Ge24 0.03544 -0.00043 0.00101
Ba1 0.00320 -0.00038 -0.00034
Ba2 0.00199 0.00016 0.00048
Ba3 -0.00267 0.00068 0.00000

Ti12 moved by -0.01492 0.00154 0.00000
Ti1 -0.01042 -0.00056 0.00520
Ti2 -0.00155 0.00022 -0.00404
Ti3 -0.00129 0.00012 -0.00016
Ti4 -0.00085 -0.00068 0.00388
Ti5 -0.00154 -0.00116 -0.00146
Ti6 -0.00199 0.00003 0.00345
Ti7 -0.00039 0.00103 -0.00036
Ti8 -0.00079 -0.00036 -0.00423
Ti9 -0.01177 0.00017 -0.00759
Ti10 -0.01030 0.00022 -0.00145
Ti11 -0.00069 0.00102 -0.00117
Ti12 0.13724 -0.01338 0.00864
Ge1 -0.00017 0.00018 0.00000
Ge2 -0.01159 0.00029 -0.00278
Ge3 -0.00243 -0.00062 0.00036
Ge4 0.00029 0.00004 0.00073
Ge5 0.00015 -0.00050 -0.00053
Ge6 -0.00350 0.00505 -0.01138
Ge7 -0.01728 0.00060 0.00564
Ge8 0.00110 -0.00129 0.00061
Ge9 0.00060 0.00020 0.00144
Ge10 -0.00162 0.00022 0.00062
Ge11 -0.00125 -0.00042 0.00190
Ge12 0.00181 -0.00004 -0.00109
Ge13 -0.00035 -0.00068 -0.00098
Ge14 -0.00075 0.00026 -0.00005
Ge15 0.00092 0.00108 -0.00021
Ge16 0.00018 0.00060 0.00110
Ge17 0.00294 0.00034 -0.00081
Ge18 -0.00685 0.00001 0.00028
Ge19 -0.00173 -0.00039 0.00011
Ge20 0.00291 -0.00024 0.00148
Ge21 -0.00049 0.00013 0.00012
Ge22 -0.00449 0.00434 0.01294
Ge23 -0.02038 -0.00020 -0.00969
Ge24 -0.03682 0.00397 -0.00045
Ba1 0.00291 -0.00039 0.00002
Ba2 0.00306 0.00018 0.00093
Ba3 -0.00286 0.00066 -0.00104

Ti12 moved by -0.00007 0.00000 0.01500
Ti1 -0.00319 -0.00064 0.00451
Ti2 0.00069 0.00058 0.00223
Ti3 0.00107 0.00004 0.00056
Ti4 0.00448 -0.00100 -0.00047
Ti5 0.00135 -0.00120 0.00016
Ti6 0.00059 0.00038 0.00200
Ti7 -0.00046 0.00101 -0.00194
Ti8 -0.00477 -0.00084 -0.00034
Ti9 0.00473 -0.00006 0.00452
Ti10 0.00039 0.00009 0.00056
Ti11 -0.00114 0.00096 0.00031
Ti12 -0.00860 -0.00044 -0.14473
Ge1 -0.00003 0.00016 0.00004
Ge2 0.00644 0.00024 0.00312
Ge3 -0.00350 -0.00060 -0.00123
Ge4 -0.00046 0.00002 0.00019
Ge5 0.00008 -0.00047 -0.00009
Ge6 0.00437 0.00013 0.05137
Ge7 -0.01066 -0.00004 0.00843
Ge8 -0.00138 -0.00096 0.00179
Ge9 -0.00032 0.00018 0.00102
Ge10 -0.00013 0.00026 0.00134
Ge11 -0.00155 -0.00046 0.00063
Ge12 0.00127 -0.00005 -0.00111
Ge13 -0.00053 -0.00068 -0.00002
Ge14 -0.00022 0.00029 0.00285
Ge15 0.00004 0.00100 -0.00156
Ge16 0.00240 0.00091 0.00053
Ge17 0.00012 0.00019 -0.00104
Ge18 -0.00224 0.00004 0.00064
Ge19 -0.00183 -0.00028 -0.00026
Ge20 0.00096 -0.00021 0.00151
Ge21 0.00017 0.00013 -0.00060
Ge22 -0.00468 0.00009 0.04595
Ge23 0.01361 -0.00075 0.01030
Ge24 0.00038 0.00162 0.00853
Ba1 0.00290 -0.00041 -0.00031
Ba2 0.00253 0.00017 0.00061
Ba3 -0.00294 0.00069 0.00004

Ti12 moved by 0.00007 0.00000 -0.01500
Ti1 0.00484 -0.00065 -0.00355
Ti2 0.00059 0.00057 -0.00347
Ti3 -0.00220 0.00005 -0.00007
Ti4 -0.00376 -0.00095 0.00059
Ti5 -0.00038 -0.00120 -0.00241
Ti6 0.00051 0.00038 -0.00196
Ti7 -0.00026 0.00100 0.00250
Ti8 0.00420 -0.00090 0.00051
Ti9 -0.00503 -0.00004 -0.00498
Ti10 0.00030 0.00004 0.00014
Ti11 -0.00102 0.00097 0.00091
Ti12 0.00700 -0.00044 0.14500
Ge1 0.00021 0.00015 -0.00003
Ge2 -0.00559 0.00029 -0.00201
Ge3 -0.00197 -0.00063 0.00064
Ge4 -0.00003 0.00000 0.00047
Ge5 0.00010 -0.00048 -0.00018
Ge6 -0.00456 0.00010 -0.04968
Ge7 0.00947 0.00000 -0.00818
Ge8 0.00151 -0.00099 -0.00080
Ge9 0.00099 0.00015 0.00089
Ge10 0.00076 0.00027 -0.00124
Ge11 -0.00091 -0.00041 0.00105
Ge12 0.00198 -0.00005 -0.00147
Ge13 -0.00043 -0.00070 -0.00120
Ge14 -0.00053 0.00031 -0.00279
Ge15 -0.00052 0.00101 0.00185
Ge16 -0.00249 0.00091 -0.00197
Ge17 0.00039 0.00019 -0.00069
Ge18 0.00261 0.00004 -0.00100
Ge19 -0.00202 -0.00030 -0.00100
Ge20 0.00156 -0.00022 0.00122
Ge21 0.00000 0.00014 -0.00014
Ge22 0.00520 0.00011 -0.04771
Ge23 -0.01399 -0.00078 -0.01102
Ge24 0.00028 0.00165 -0.00792
Ba1 0.00322 -0.00036 -0.00002
Ba2 0.00253 0.00018 0.00078
Ba3 -0.00259 0.00066 -0.00106

Ge1 moved by 0.01492 -0.00154 0.00000
Ti1 0.00280 -0.00468 -0.00403
Ti2 0.00022 0.00058 -0.00059
Ti3 -0.00058 0.00004 0.00016
Ti4 -0.00341 -0.00108 -0.00022
Ti5 0.00286 -0.00544 0.00486
Ti6 -0.00002 0.00037 -0.00018
Ti7 -0.00047 0.00102 0.00037
Ti8 0.00011 -0.00093 0.00028
Ti9 -0.00033 0.00022 0.00009
Ti10 0.00005 0.00006 0.00041
Ti11 -0.00132 0.00095 0.00081
Ti12 -0.00024 -0.00050 0.00017
Ge1 -0.11611 0.02047 0.00553
Ge2 0.00088 0.00028 0.00050
Ge3 -0.00297 -0.00063 -0.00025
Ge4 0.08085 -0.01096 -0.00965
Ge5 0.00053 -0.00047 -0.00007
Ge6 0.00029 0.00010 0.00003
Ge7 0.00762 -0.00009 -0.00594
Ge8 0.01363 -0.00134 0.00012
Ge9 -0.00098 -0.00009 0.00219
Ge10 0.00095 0.00028 0.00004
Ge11 -0.00150 -0.00048 0.00081
Ge12 0.00144 -0.00013 0.00028
Ge13 -0.00037 -0.00069 -0.00063
Ge14 0.00019 0.00027 -0.00017
Ge15 0.00805 0.00094 0.00599
Ge16 0.00021 0.00109 0.00116
Ge17 -0.00102 -0.00008 -0.00171
Ge18 0.00021 0.00003 -0.00010
Ge19 -0.00209 -0.00032 -0.00077
Ge20 0.00182 -0.00024 -0.00121
Ge21 0.00014 0.00014 -0.00039
Ge22 -0.00040 0.00013 0.00005
Ge23 0.00003 -0.00088 -0.00003
Ge24 0.00038 0.00179 -0.00149
Ba1 0.00822 -0.00051 0.00224
Ba2 0.00303 0.00015 0.00187
Ba3 -0.00278 0.00068 -0.00053

Ge1 moved by -0.01492 0.00154 0.00000
Ti1 -0.00147 0.00324 0.00511
Ti2 0.00091 0.00057 -0.00078
Ti3 -0.00058 0.00005 0.00028
Ti4 0.00403 -0.00089 -0.00009
Ti5 -0.00217 0.00286 -0.00716
Ti6 0.00100 0.00039 0.00033
Ti7 -0.00020 0.00099 0.00019
Ti8 -0.00074 -0.00081 0.00033
Ti9 0.00004 -0.00032 -0.00062
Ti10 0.00098 0.00006 0.00030
Ti11 -0.00085 0.00098 0.00045
Ti12 -0.00078 -0.00037 0.00040
Ge1 0.11945 -0.02093 -0.00593
Ge2 -0.00034 0.00025 0.00027
Ge3 -0.00253 -0.00060 -0.00031
Ge4 -0.08401 0.01208 0.01082
Ge5 -0.00032 -0.00048 -0.00019
Ge6 -0.00118 0.00013 -0.00021
Ge7 -0.00817 0.00006 0.00562
Ge8 -0.01312 -0.00063 0.00067
Ge9 0.00161 0.00042 -0.00025
Ge10 -0.00026 0.00024 0.00004
Ge11 -0.00101 -0.00040 0.00085
Ge12 0.00178 0.00002 -0.00287
Ge13 -0.00057 -0.00068 -0.00059
Ge14 -0.00095 0.00033 0.00023
Ge15 -0.00830 0.00108 -0.00556
Ge16 -0.00027 0.00073 -0.00236
Ge17 0.00155 0.00046 0.00001
Ge18 -0.00001 0.00005 -0.00003
Ge19 -0.00181 -0.00026 -0.00052
Ge20 0.00071 -0.00019 0.00394
Ge21 0.00007 0.00013 -0.00037
Ge22 0.00015 0.00007 -0.00014
Ge23 0.00021 -0.00065 -0.00015
Ge24 0.00026 0.00147 0.00203
Ba1 -0.00241 -0.00026 -0.00276
Ba2 0.00200 0.00020 -0.00047
Ba3 -0.00275 0.00067 -0.00048

Ge1 moved by -0.00007 0.00000 0.01500
Ti1 -0.01168 -0.00062 0.04376
Ti2 0.00059 0.00059 -0.00098
Ti3 -0.00052 0.00004 0.00036
Ti4 0.00053 -0.00100 -0.00042
Ti5 0.01735 -0.00120 0.04429
Ti6 0.00013 0.00040 0.00027
Ti7 -0.00017 0.00101 0.00067
Ti8 -0.00076 -0.00087 0.00031
Ti9 -0.00054 -0.00006 0.00065
Ti10 0.00076 0.00008 0.00035
Ti11 -0.00122 0.00096 0.00076
Ti12 -0.00054 -0.00047 0.00034
Ge1 0.00524 0.00014 -0.10744
Ge2 0.00035 0.00026 0.00053
Ge3 -0.00265 -0.00061 -0.00048
Ge4 -0.01240 0.00001 -0.00882
Ge5 0.00023 -0.00049 -0.00018
Ge6 -0.00038 0.00013 0.00011
Ge7 -0.00856 -0.00003 0.00217
Ge8 -0.00074 -0.00097 -0.00292
Ge9 -0.00199 0.00017 0.00943
Ge10 0.00022 0.00025 0.00013
Ge11 -0.00176 -0.00044 0.00080
Ge12 0.00155 -0.00005 -0.00225
Ge13 -0.00046 -0.00069 -0.00040
Ge14 -0.00045 0.00030 0.00008
Ge15 0.00723 0.00100 0.00283
Ge16 0.00212 0.00091 0.00025
Ge17 0.00239 0.00018 0.00704
Ge18 0.00013 0.00003 -0.00012
Ge19 -0.00119 -0.00028 -0.00060
Ge20 0.00151 -0.00020 0.00041
Ge21 0.00006 0.00013 -0.00031
Ge22 0.00008 0.00011 -0.00013
Ge23 0.00052 -0.00078 0.00024
Ge24 -0.00194 0.00166 0.00192
Ba1 0.00940 -0.00039 0.00611
Ba2 0.00050 0.00017 0.00213
Ba3 -0.00301 0.00068 -0.00089

Ge1 moved by 0.00007 0.00000 -0.01500
Ti1 0.01399 -0.00067 -0.04435
Ti2 0.00053 0.00055 -0.00039
Ti3 -0.00060 0.00005 0.00008
Ti4 0.00009 -0.00096 0.00011
Ti5 -0.01556 -0.00120 -0.04492
Ti6 0.00085 0.00036 -0.00012
Ti7 -0.00049 0.00100 -0.00011
Ti8 0.00010 -0.00087 0.00028
Ti9 0.00029 -0.00004 -0.00122
Ti10 0.00028 0.00004 0.00035
Ti11 -0.00092 0.00097 0.00049
Ti12 -0.00052 -0.00041 0.00027
Ge1 -0.00740 0.00016 0.10775
Ge2 0.00019 0.00027 0.00023
Ge3 -0.00283 -0.00062 -0.00007
Ge4 0.01295 0.00002 0.00919
Ge5 -0.00003 -0.00046 -0.00008
Ge6 -0.00054 0.00011 -0.00030
Ge7 0.00800 -0.00002 -0.00232
Ge8 0.00088 -0.00099 0.00371
Ge9 0.00258 0.00015 -0.00735
Ge10 0.00046 0.00027 -0.00004
Ge11 -0.00070 -0.00043 0.00086
Ge12 0.00161 -0.00005 -0.00028
Ge13 -0.00049 -0.00069 -0.00084
Ge14 -0.00031 0.00029 -0.00002
Ge15 -0.00750 0.00102 -0.00262
Ge16 -0.00210 0.00090 -0.00143
Ge17 -0.00186 0.00020 -0.00887
Ge18 0.00006 0.00004 -0.00001
Ge19 -0.00269 -0.00030 -0.00069
Ge20 0.00098 -0.00022 0.00228
Ge21 0.00015 0.00014 -0.00044
Ge22 -0.00033 0.00010 0.00003
Ge23 -0.00027 -0.00075 -0.00040
Ge24 0.00264 0.00161 -0.00138
Ba1 -0.00347 -0.00038 -0.00658
Ba2 0.00446 0.00018 -0.00065
Ba3 -0.00253 0.00067 -0.00013

Ge2 moved by 0.01492 -0.00154 0.00000
Ti1 -0.00228 -0.00067 0.00034
Ti2 0.00512 -0.00509 0.00883
Ti3 0.09635 -0.00011 0.00226
Ti4 0.01067 -0.00098 -0.00551
Ti5 -0.00015 -0.00122 -0.00069
Ti6 0.00011 0.00046 -0.00020
Ti7 0.00260 0.00081 0.00192
Ti8 0.00191 -0.00080 0.00068
Ti9 -0.00091 -0.00007 -0.00091
Ti10 0.00601 -0.00569 -0.01037
Ti11 0.00153 0.00079 0.00005
Ti12 0.01137 -0.00047 0.00613
Ge1 0.00070 0.00018 0.00007
Ge2 -0.19069 0.01762 -0.00121
Ge3 -0.00155 -0.00061 0.00036
Ge4 -0.00026 0.00003 0.00025
Ge5 -0.00044 -0.00041 -0.00074
Ge6 0.06162 -0.00556 0.00026
Ge7 0.00081 0.00004 0.00018
Ge8 0.00205 -0.00091 -0.00086
Ge9 0.00031 0.00016 0.00103
Ge10 -0.00443 0.00008 0.00134
Ge11 -0.00175 -0.00047 0.00062
Ge12 0.00121 -0.00005 -0.00106
Ge13 0.00045 -0.00055 -0.00040
Ge14 -0.00232 0.00033 0.00019
Ge15 0.00051 0.00096 -0.00040
Ge16 -0.00059 0.00091 -0.00056
Ge17 0.00080 0.00022 -0.00065
Ge18 -0.00433 -0.00011 -0.00176
Ge19 0.00038 -0.00029 -0.00211
Ge20 0.00117 -0.00020 0.00118
Ge21 -0.00042 0.00020 0.00022
Ge22 -0.00207 0.00014 -0.00029
Ge23 0.00085 -0.00079 0.00032
Ge24 0.00215 0.00168 0.00139
Ba1 0.00293 -0.00037 -0.00019
Ba2 0.00298 0.00018 0.00084
Ba3 -0.00244 0.00068 -0.00054

Ge2 moved by -0.01492 0.00154 0.00000
Ti1 0.00391 -0.00062 0.00066
Ti2 -0.00426 0.00607 -0.01025
Ti3 -0.09231 0.00026 -0.00168
Ti4 -0.01063 -0.00100 0.00562
Ti5 0.00109 -0.00118 -0.00156
Ti6 0.00089 0.00030 0.00034
Ti7 -0.00326 0.00120 -0.00138
Ti8 -0.00258 -0.00095 -0.00011
Ti9 0.00056 -0.00003 0.00038
Ti10 -0.00523 0.00564 0.01108
Ti11 -0.00367 0.00114 0.00125
Ti12 -0.01297 -0.00043 -0.00595
Ge1 -0.00053 0.00012 -0.00009
Ge2 0.18948 -0.01757 0.00192
Ge3 -0.00391 -0.00062 -0.00090
Ge4 -0.00024 0.00000 0.00044
Ge5 0.00061 -0.00053 0.00049
Ge6 -0.06418 0.00654 -0.00046
Ge7 -0.00157 -0.00007 -0.00037
Ge8 -0.00185 -0.00104 0.00162
Ge9 0.00034 0.00017 0.00090
Ge10 0.00509 0.00044 -0.00131
Ge11 -0.00075 -0.00040 0.00104
Ge12 0.00204 -0.00005 -0.00154
Ge13 -0.00141 -0.00082 -0.00082
Ge14 0.00156 0.00026 -0.00012
Ge15 -0.00087 0.00106 0.00067
Ge16 0.00060 0.00090 -0.00068
Ge17 -0.00027 0.00016 -0.00107
Ge18 0.00451 0.00019 0.00171
Ge19 -0.00421 -0.00029 0.00079
Ge20 0.00137 -0.00022 0.00156
Ge21 0.00060 0.00008 -0.00098
Ge22 0.00185 0.00006 0.00019
Ge23 -0.00057 -0.00074 -0.00051
Ge24 -0.00149 0.00158 -0.00078
Ba1 0.00318 -0.00040 -0.00014
Ba2 0.00210 0.00016 0.00055
Ba3 -0.00308 0.00067 -0.00047

Ge2 moved by -0.00007 0.00000 0.01500
Ti1 0.00069 -0.00064 0.00081
Ti2 0.01605 0.00057 0.05192
Ti3 0.00080 0.00004 -0.00231
Ti4 -0.00271 -0.00098 0.00234
Ti5 0.00066 -0.00121 -0.00157
Ti6 0.00041 0.00038 -0.00052
Ti7 0.00106 0.00100 0.00322
Ti8 -0.00006 -0.00088 0.00113
Ti9 -0.00025 -0.00005 -0.00059
Ti10 -0.01568 0.00007 0.05129
Ti11 -0.00273 0.00096 0.00356
Ti12 0.00266 -0.00043 0.00274
Ge1 0.00019 0.00016 0.00014
Ge2 -0.00066 0.00026 -0.12530
Ge3 -0.00296 -0.00061 -0.00069
Ge4 -0.00023 0.00001 0.00040
Ge5 0.00137 -0.00047 -0.00001
Ge6 -0.00009 0.00012 -0.00844
Ge7 -0.00032 -0.00003 0.00012
Ge8 -0.00177 -0.00097 0.00053
Ge9 0.00024 0.00016 0.00085
Ge10 -0.00043 0.00026 0.01257
Ge11 -0.00143 -0.00043 0.00069
Ge12 0.00161 -0.00005 -0.00149
Ge13 -0.00040 -0.00069 -0.00177
Ge14 0.00026 0.00030 -0.00134
Ge15 -0.00080 0.00100 0.00071
Ge16 -0.00003 0.00092 -0.00018
Ge17 0.00013 0.00018 -0.00080
Ge18 0.00100 0.00004 0.01213
Ge19 -0.00183 -0.00029 -0.00097
Ge20 0.00125 -0.00021 0.00156
Ge21 -0.00097 0.00013 -0.00016
Ge22 -0.00114 0.00010 -0.00136
Ge23 0.00076 -0.00077 0.00050
Ge24 0.00239 0.00163 0.00038
Ba1 0.00300 -0.00038 -0.00027
Ba2 0.00264 0.00017 0.00078
Ba3 -0.00271 0.00067 -0.00056

Ge2 moved by 0.00007 0.00000 -0.01500
Ti1 0.00095 -0.00064 0.00020
Ti2 -0.01418 0.00058 -0.05144
Ti3 -0.00266 0.00005 0.00271
Ti4 0.00298 -0.00098 -0.00243
Ti5 0.00032 -0.00120 -0.00069
Ti6 0.00058 0.00038 0.00069
Ti7 -0.00167 0.00102 -0.00261
Ti8 -0.00055 -0.00086 -0.00056
Ti9 -0.00007 -0.00005 0.00006
Ti10 0.01749 0.00005 -0.05241
Ti11 0.00066 0.00097 -0.00236
Ti12 -0.00409 -0.00044 -0.00237
Ge1 -0.00003 0.00015 -0.00016
Ge2 0.00065 0.00027 0.12611
Ge3 -0.00255 -0.00063 0.00013
Ge4 -0.00027 0.00002 0.00029
Ge5 -0.00111 -0.00048 -0.00026
Ge6 -0.00036 0.00012 0.00826
Ge7 -0.00036 -0.00001 -0.00031
Ge8 0.00197 -0.00099 0.00025
Ge9 0.00042 0.00017 0.00108
Ge10 0.00102 0.00026 -0.01230
Ge11 -0.00106 -0.00044 0.00097
Ge12 0.00163 -0.00005 -0.00111
Ge13 -0.00052 -0.00069 0.00054
Ge14 -0.00104 0.00029 0.00140
Ge15 0.00043 0.00101 -0.00046
Ge16 0.00001 0.00089 -0.00106
Ge17 0.00039 0.00020 -0.00092
Ge18 -0.00090 0.00004 -0.01243
Ge19 -0.00209 -0.00029 -0.00032
Ge20 0.00129 -0.00021 0.00118
Ge21 0.00124 0.00013 -0.00057
Ge22 0.00089 0.00010 0.00128
Ge23 -0.00048 -0.00076 -0.00065
Ge24 -0.00171 0.00163 0.00022
Ba1 0.00313 -0.00039 -0.00006
Ba2 0.00244 0.00017 0.00061
Ba3 -0.00282 0.00067 -0.00046

Ge3 moved by 0.01492 -0.00154 0.00000
Ti1 0.00072 -0.00069 0.00024
Ti2 -0.00131 0.00086 -0.00023
Ti3 0.02686 -0.00078 0.01741
Ti4 -0.00052 -0.00090 -0.00043
Ti5 0.00072 -0.00120 -0.00062
Ti6 0.00223 0.00039 -0.00002
Ti7 0.01027 0.00087 -0.01350
Ti8 -0.00049 -0.00085 0.00034
Ti9 0.00058 -0.00010 -0.00019
Ti10 0.00096 0.00005 0.00195
Ti11 -0.00184 0.00097 -0.00159
Ti12 -0.00082 -0.00046 -0.00045
Ge1 -0.00014 0.00014 0.00007
Ge2 0.00143 0.00028 0.00018
Ge3 -0.12750 0.00691 -0.00827
Ge4 0.00288 0.00000 0.00038
Ge5 0.05609 -0.00609 -0.01190
Ge6 0.00052 0.00012 -0.00017
Ge7 -0.00005 0.00000 -0.00004
Ge8 0.00017 -0.00102 0.00053
Ge9 0.00016 0.00015 0.00094
Ge10 -0.00011 0.00030 0.00020
Ge11 0.00013 -0.00039 0.00244
Ge12 0.00263 -0.00007 -0.00057
Ge13 -0.00035 -0.00080 -0.00112
Ge14 -0.00007 0.00023 0.00039
Ge15 -0.00005 0.00102 0.00021
Ge16 -0.00009 0.00090 -0.00066
Ge17 0.00057 0.00020 -0.00094
Ge18 -0.00045 0.00004 0.00041
Ge19 0.00475 -0.00030 0.00804
Ge20 0.00181 -0.00024 0.00023
Ge21 -0.00005 -0.00002 0.00378
Ge22 -0.00066 0.00012 -0.00022
Ge23 0.00004 -0.00074 0.00004
Ge24 0.00028 0.00162 0.00028
Ba1 0.01211 -0.00075 -0.00530
Ba2 0.01081 -0.00039 0.01000
Ba3 -0.00227 0.00064 -0.00182

Ge3 moved by -0.01492 0.00154 0.00000
Ti1 0.00092 -0.00060 0.00076
Ti2 0.00211 0.00029 -0.00113
Ti3 -0.02924 0.00087 -0.01749
Ti4 0.00120 -0.00106 0.00012
Ti5 0.00026 -0.00121 -0.00163
Ti6 -0.00124 0.00038 0.00024
Ti7 -0.01092 0.00113 0.01399
Ti8 -0.00012 -0.00089 0.00023
Ti9 -0.00089 -0.00001 -0.00034
Ti10 0.00011 0.00007 -0.00127
Ti11 -0.00030 0.00096 0.00282
Ti12 -0.00020 -0.00042 0.00107
Ge1 0.00030 0.00016 -0.00010
Ge2 -0.00094 0.00025 0.00058
Ge3 0.12556 -0.00874 0.00727
Ge4 -0.00334 0.00002 0.00031
Ge5 -0.05842 0.00581 0.01235
Ge6 -0.00145 0.00011 -0.00001
Ge7 -0.00065 -0.00004 -0.00016
Ge8 0.00002 -0.00093 0.00025
Ge9 0.00049 0.00018 0.00099
Ge10 0.00075 0.00022 -0.00011
Ge11 -0.00272 -0.00049 -0.00067
Ge12 0.00063 -0.00003 -0.00202
Ge13 -0.00052 -0.00058 -0.00006
Ge14 -0.00072 0.00036 -0.00034
Ge15 -0.00033 0.00100 0.00007
Ge16 0.00004 0.00091 -0.00059
Ge17 -0.00004 0.00018 -0.00078
Ge18 0.00063 0.00003 -0.00053
Ge19 -0.00851 -0.00029 -0.00908
Ge20 0.00075 -0.00018 0.00248
Ge21 0.00037 0.00030 -0.00455
Ge22 0.00042 0.00008 0.00013
Ge23 0.00024 -0.00079 -0.00023
Ge24 0.00038 0.00164 0.00030
Ba1 -0.00572 -0.00006 0.00473
Ba2 -0.00571 0.00069 -0.00839
Ba3 -0.00325 0.00070 0.00080

Ge3 moved by -0.00007 0.00000 0.01500
Ti1 0.00072 -0.00065 0.00064
Ti2 0.00266 0.00057 0.00136
Ti3 0.01675 0.00005 0.00484
Ti4 0.00071 -0.00098 0.00064
Ti5 0.00042 -0.00118 -0.00110
Ti6 -0.00103 0.00037 0.00128
Ti7 -0.00346 0.00101 0.00105
Ti8 0.00017 -0.00088 -0.00026
Ti9 -0.00021 -0.00002 0.00002
Ti10 0.00159 0.00007 0.00154
Ti11 -0.00081 0.00097 -0.00183
Ti12 -0.00115 -0.00044 -0.00063
Ge1 0.00011 0.00014 -0.00021
Ge2 0.00090 0.00027 -0.00003
Ge3 -0.00989 -0.00063 -0.05123
Ge4 0.00015 0.00001 -0.00024
Ge5 -0.01055 -0.00048 0.00205
Ge6 -0.00020 0.00012 -0.00015
Ge7 -0.00034 -0.00002 -0.00019
Ge8 0.00014 -0.00098 0.00046
Ge9 0.00014 0.00014 0.00130
Ge10 0.00020 0.00026 0.00062
Ge11 0.00010 -0.00042 0.00349
Ge12 0.00261 -0.00005 -0.00063
Ge13 -0.00012 -0.00069 -0.00185
Ge14 -0.00068 0.00030 -0.00038
Ge15 -0.00033 0.00099 -0.00001
Ge16 -0.00018 0.00093 -0.00055
Ge17 0.00025 0.00019 -0.00068
Ge18 0.00011 0.00004 -0.00012
Ge19 -0.01129 -0.00030 0.02547
Ge20 0.00184 -0.00022 0.00166
Ge21 0.00673 0.00012 0.00287
Ge22 0.00018 0.00010 0.00009
Ge23 0.00045 -0.00079 0.00020
Ge24 0.00027 0.00163 0.00032
Ba1 -0.00454 -0.00036 0.00166
Ba2 0.01034 0.00017 0.01063
Ba3 -0.00285 0.00068 -0.00208

Ge3 moved by 0.00007 0.00000 -0.01500
Ti1 0.00092 -0.00064 0.00036
Ti2 -0.00153 0.00058 -0.00271
Ti3 -0.01815 0.00004 -0.00455
Ti4 -0.00007 -0.00098 -0.00096
Ti5 0.00056 -0.00122 -0.00117
Ti6 0.00206 0.00040 -0.00111
Ti7 0.00269 0.00100 -0.00052
Ti8 -0.00080 -0.00086 0.00083
Ti9 -0.00011 -0.00009 -0.00056
Ti10 -0.00055 0.00005 -0.00082
Ti11 -0.00122 0.00096 0.00324
Ti12 0.00015 -0.00044 0.00124
Ge1 0.00006 0.00016 0.00020
Ge2 -0.00035 0.00026 0.00078
Ge3 0.00451 -0.00060 0.05339
Ge4 -0.00066 0.00002 0.00093
Ge5 0.01104 -0.00047 -0.00262
Ge6 -0.00072 0.00012 -0.00003
Ge7 -0.00036 -0.00003 0.00000
Ge8 0.00005 -0.00098 0.00033
Ge9 0.00051 0.00018 0.00062
Ge10 0.00043 0.00026 -0.00057
Ge11 -0.00257 -0.00045 -0.00177
Ge12 0.00063 -0.00005 -0.00198
Ge13 -0.00085 -0.00068 0.00067
Ge14 -0.00012 0.00030 0.00047
Ge15 -0.00005 0.00102 0.00030
Ge16 0.00014 0.00088 -0.00069
Ge17 0.00027 0.00020 -0.00104
Ge18 0.00007 0.00004 0.00000
Ge19 0.00724 -0.00028 -0.02922
Ge20 0.00071 -0.00021 0.00107
Ge21 -0.00672 0.00015 -0.00382
Ge22 -0.00046 0.00010 -0.00018
Ge23 -0.00019 -0.00073 -0.00037
Ge24 0.00039 0.00163 0.00026
Ba1 0.01064 -0.00041 -0.00193
Ba2 -0.00493 0.00017 -0.00908
Ba3 -0.00268 0.00067 0.00101

Ge4 moved by 0.01492 -0.00154 0.00000
Ti1 0.01620 -0.00077 -0.00927
Ti2 0.00057 0.00058 -0.00070
Ti3 0.00055 0.00003 0.00047
Ti4 -0.00295 -0.00096 -0.00004
Ti5 0.02642 -0.00170 0.01661
Ti6 0.00096 0.00036 -0.00005
Ti7 -0.00020 0.00099 -0.00002
Ti8 -0.00113 -0.00093 0.00040
Ti9 0.00012 -0.00016 -0.00040
Ti10 0.00083 0.00006 0.00037
Ti11 0.00011 0.00096 0.00031
Ti12 -0.00103 -0.00049 0.00007
Ge1 0.08380 -0.01193 -0.01246
Ge2 0.00026 0.00028 0.00040
Ge3 0.00036 -0.00062 0.00014
Ge4 -0.16624 0.01659 -0.00468
Ge5 0.00036 -0.00049 0.00005
Ge6 -0.00022 0.00010 -0.00038
Ge7 0.00162 0.00001 -0.00183
Ge8 0.00286 -0.00118 0.00002
Ge9 0.00051 0.00005 0.00097
Ge10 0.00042 0.00026 0.00000
Ge11 0.00208 -0.00047 0.00034
Ge12 0.00108 0.00001 -0.00029
Ge13 -0.00057 -0.00071 -0.00104
Ge14 -0.00025 0.00030 0.00035
Ge15 0.00213 0.00102 0.00125
Ge16 0.00080 0.00094 -0.00057
Ge17 0.00155 0.00017 -0.00070
Ge18 -0.00001 0.00005 -0.00004
Ge19 -0.00018 -0.00033 -0.00059
Ge20 -0.00246 -0.00016 0.00168
Ge21 0.00004 0.00013 0.00004
Ge22 0.00005 0.00013 -0.00001
Ge23 -0.00013 -0.00079 -0.00034
Ge24 0.00020 0.00162 0.00145
Ba1 0.01901 -0.00229 0.02310
Ba2 0.01671 -0.00127 -0.01366
Ba3 -0.00430 0.00067 -0.00092

Ge4 moved by -0.01492 0.00154 0.00000
Ti1 -0.01411 -0.00049 0.00996
Ti2 0.00056 0.00057 -0.00067
Ti3 -0.00170 0.00006 -0.00003
Ti4 0.00356 -0.00100 -0.00026
Ti5 -0.02438 -0.00069 -0.01808
Ti6 0.00002 0.00040 0.00021
Ti7 -0.00046 0.00103 0.00059
Ti8 0.00051 -0.00081 0.00020
Ti9 -0.00038 0.00006 -0.00014
Ti10 0.00021 0.00006 0.00034
Ti11 -0.00227 0.00096 0.00096
Ti12 0.00002 -0.00039 0.00051
Ge1 -0.08104 0.01113 0.01194
Ge2 0.00028 0.00025 0.00036
Ge3 -0.00587 -0.00061 -0.00070
Ge4 0.16222 -0.01568 0.00528
Ge5 -0.00016 -0.00047 -0.00031
Ge6 -0.00071 0.00013 0.00020
Ge7 -0.00228 -0.00005 0.00166
Ge8 -0.00255 -0.00078 0.00076
Ge9 0.00007 0.00027 0.00100
Ge10 0.00026 0.00026 0.00008
Ge11 -0.00459 -0.00041 0.00132
Ge12 0.00213 -0.00011 -0.00231
Ge13 -0.00038 -0.00066 -0.00018
Ge14 -0.00053 0.00030 -0.00030
Ge15 -0.00248 0.00099 -0.00100
Ge16 -0.00081 0.00088 -0.00064
Ge17 -0.00105 0.00021 -0.00101
Ge18 0.00018 0.00003 -0.00009
Ge19 -0.00369 -0.00025 -0.00069
Ge20 0.00499 -0.00027 0.00106
Ge21 0.00017 0.00014 -0.00079
Ge22 -0.00030 0.00008 -0.00008
Ge23 0.00037 -0.00074 0.00016
Ge24 0.00048 0.00165 -0.00088
Ba1 -0.01303 0.00162 -0.02399
Ba2 -0.01207 0.00171 0.01568
Ba3 -0.00122 0.00068 -0.00010

Ge4 moved by -0.00007 0.00000 0.01500
Ti1 0.00071 -0.00066 0.00394
Ti2 0.00048 0.00056 -0.00063
Ti3 -0.00012 0.00005 0.00007
Ti4 0.00048 -0.00096 0.00042
Ti5 0.01126 -0.00120 0.01137
Ti6 0.00079 0.00037 -0.00008
Ti7 -0.00015 0.00100 0.00035
Ti8 -0.00004 -0.00088 -0.00025
Ti9 -0.00095 -0.00005 -0.00188
Ti10 0.00008 0.00005 0.00031
Ti11 -0.00105 0.00096 0.00109
Ti12 -0.00091 -0.00039 0.00018
Ge1 -0.01105 0.00016 -0.00881
Ge2 0.00017 0.00028 0.00043
Ge3 -0.00273 -0.00062 -0.00087
Ge4 -0.00406 0.00001 -0.05049
Ge5 0.00016 -0.00047 -0.00034
Ge6 -0.00028 0.00011 -0.00015
Ge7 -0.00108 -0.00001 -0.00045
Ge8 0.00018 -0.00099 0.00073
Ge9 0.00197 0.00016 0.00432
Ge10 0.00041 0.00027 -0.00002
Ge11 -0.00200 -0.00043 0.00101
Ge12 0.00210 -0.00005 -0.00135
Ge13 -0.00061 -0.00069 -0.00040
Ge14 -0.00043 0.00030 0.00010
Ge15 0.00108 0.00101 -0.00118
Ge16 0.00025 0.00092 0.00071
Ge17 0.00064 0.00019 0.00076
Ge18 -0.00002 0.00005 -0.00021
Ge19 -0.00086 -0.00030 -0.00002
Ge20 0.00062 -0.00022 0.00663
Ge21 -0.00006 0.00015 -0.00070
Ge22 -0.00025 0.00009 0.00017
Ge23 0.00002 -0.00075 0.00001
Ge24 0.00080 0.00161 0.00085
Ba1 0.02056 -0.00039 0.02537
Ba2 -0.01321 0.00018 0.01030
Ba3 -0.00295 0.00066 -0.00133

Ge4 moved by 0.00007 0.00000 -0.01500
Ti1 0.00124 -0.00062 -0.00329
Ti2 0.00068 0.00059 -0.00074
Ti3 -0.00102 0.00004 0.00036
Ti4 0.00020 -0.00100 -0.00072
Ti5 -0.00957 -0.00120 -0.01343
Ti6 0.00023 0.00039 0.00023
Ti7 -0.00055 0.00101 0.00024
Ti8 -0.00059 -0.00086 0.00081
Ti9 0.00062 -0.00005 0.00134
Ti10 0.00098 0.00008 0.00041
Ti11 -0.00111 0.00097 0.00017
Ti12 -0.00012 -0.00048 0.00047
Ge1 0.01035 0.00014 0.00917
Ge2 0.00036 0.00025 0.00033
Ge3 -0.00276 -0.00061 0.00031
Ge4 0.00434 0.00001 0.05134
Ge5 0.00007 -0.00049 0.00009
Ge6 -0.00064 0.00013 -0.00005
Ge7 0.00043 -0.00003 0.00029
Ge8 0.00002 -0.00096 0.00006
Ge9 -0.00132 0.00017 -0.00232
Ge10 0.00026 0.00026 0.00010
Ge11 -0.00050 -0.00045 0.00064
Ge12 0.00108 -0.00006 -0.00131
Ge13 -0.00033 -0.00068 -0.00082
Ge14 -0.00035 0.00030 -0.00003
Ge15 -0.00144 0.00100 0.00144
Ge16 -0.00025 0.00090 -0.00194
Ge17 -0.00011 0.00019 -0.00255
Ge18 0.00020 0.00003 0.00009
Ge19 -0.00302 -0.00027 -0.00127
Ge20 0.00191 -0.00021 -0.00384
Ge21 0.00026 0.00012 -0.00005
Ge22 -0.00001 0.00012 -0.00027
Ge23 0.00024 -0.00077 -0.00019
Ge24 -0.00012 0.00166 -0.00029
Ba1 -0.01504 -0.00038 -0.02613
Ba2 0.01793 0.00016 -0.00893
Ba3 -0.00256 0.00069 0.00031

Ge5 moved by 0.01492 -0.00154 0.00000
Ti1 0.00043 -0.00060 0.00035
Ti2 0.05688 -0.00008 -0.00025
Ti3 0.00646 -0.00511 0.00830
Ti4 0.00138 -0.00100 0.00002
Ti5 0.00022 -0.00118 -0.00109
Ti6 0.00127 0.00030 -0.00209
Ti7 0.00482 -0.00435 -0.00490
Ti8 -0.00030 -0.00088 0.00010
Ti9 -0.00044 -0.00006 -0.00038
Ti10 0.00126 -0.00013 0.00220
Ti11 0.00049 0.00094 0.00126
Ti12 -0.00056 -0.00040 0.00030
Ge1 0.00051 0.00014 0.00012
Ge2 -0.00024 0.00032 0.00158
Ge3 0.05560 -0.00694 -0.01110
Ge4 0.00003 0.00001 0.00039
Ge5 -0.12574 0.01807 0.01168
Ge6 -0.00002 0.00009 0.00001
Ge7 -0.00039 -0.00003 -0.00017
Ge8 -0.00010 -0.00095 0.00033
Ge9 0.00047 0.00016 0.00095
Ge10 -0.00004 0.00031 -0.00138
Ge11 -0.00249 -0.00057 0.00164
Ge12 0.00150 -0.00005 -0.00138
Ge13 -0.00190 -0.00094 -0.00128
Ge14 0.00034 0.00030 -0.00051
Ge15 -0.00010 0.00100 0.00018
Ge16 0.00018 0.00091 -0.00059
Ge17 0.00032 0.00017 -0.00079
Ge18 0.00035 0.00011 -0.00014
Ge19 -0.00260 -0.00052 -0.00822
Ge20 0.00141 -0.00021 0.00167
Ge21 -0.00125 -0.00021 0.00258
Ge22 -0.00002 0.00010 0.00024
Ge23 0.00020 -0.00078 -0.00008
Ge24 0.00056 0.00163 0.00037
Ba1 0.00207 -0.00023 0.00074
Ba2 0.00251 0.00010 -0.00003
Ba3 -0.00310 0.00060 -0.00062

Ge5 moved by -0.01492 0.00154 0.00000
Ti1 0.00122 -0.00068 0.00065
Ti2 -0.05908 0.00120 -0.00115
Ti3 -0.00744 0.00540 -0.00797
Ti4 -0.00074 -0.00095 -0.00031
Ti5 0.00075 -0.00122 -0.00116
Ti6 -0.00025 0.00047 0.00229
Ti7 -0.00522 0.00655 0.00526
Ti8 -0.00032 -0.00086 0.00046
Ti9 0.00012 -0.00005 -0.00016
Ti10 -0.00018 0.00026 -0.00148
Ti11 -0.00268 0.00098 0.00000
Ti12 -0.00047 -0.00048 0.00032
Ge1 -0.00035 0.00016 -0.00014
Ge2 0.00081 0.00021 -0.00087
Ge3 -0.05892 0.00496 0.00982
Ge4 -0.00050 0.00002 0.00030
Ge5 0.12664 -0.01861 -0.01093
Ge6 -0.00092 0.00014 -0.00022
Ge7 -0.00030 -0.00001 -0.00003
Ge8 0.00030 -0.00101 0.00046
Ge9 0.00019 0.00017 0.00098
Ge10 0.00074 0.00022 0.00151
Ge11 0.00001 -0.00031 0.00004
Ge12 0.00176 -0.00005 -0.00121
Ge13 0.00095 -0.00044 0.00000
Ge14 -0.00116 0.00029 0.00060
Ge15 -0.00028 0.00102 0.00010
Ge16 -0.00022 0.00091 -0.00066
Ge17 0.00021 0.00021 -0.00093
Ge18 -0.00017 -0.00003 0.00001
Ge19 -0.00126 -0.00007 0.00692
Ge20 0.00114 -0.00022 0.00105
Ge21 0.00145 0.00047 -0.00330
Ge22 -0.00022 0.00010 -0.00032
Ge23 0.00006 -0.00075 -0.00010
Ge24 0.00011 0.00163 0.00022
Ba1 0.00400 -0.00054 -0.00104
Ba2 0.00261 0.00023 0.00141
Ba3 -0.00242 0.00074 -0.00040

Ge5 moved by -0.00007 0.00000 0.01500
Ti1 0.00065 -0.00064 0.00046
Ti2 0.00070 0.00058 -0.00593
Ti3 0.01486 0.00004 0.05013
Ti4 0.00079 -0.00098 -0.00060
Ti5 0.00057 -0.00120 -0.00116
Ti6 -0.00152 0.00039 0.00398
Ti7 -0.01327 0.00100 0.04901
Ti8 -0.00046 -0.00088 0.00106
Ti9 -0.00006 -0.00006 0.00003
Ti10 0.00446 0.00006 0.00496
Ti11 -0.00162 0.00096 -0.00067
Ti12 -0.00012 -0.00044 0.00035
Ge1 0.00014 0.00014 -0.00006
Ge2 -0.00038 0.00027 0.00051
Ge3 -0.01531 -0.00061 0.00225
Ge4 -0.00007 0.00002 0.00013
Ge5 0.01273 -0.00048 -0.12398
Ge6 -0.00074 0.00011 -0.00006
Ge7 -0.00029 -0.00002 -0.00013
Ge8 -0.00015 -0.00097 0.00042
Ge9 0.00041 0.00017 0.00094
Ge10 -0.00093 0.00026 0.00040
Ge11 0.00006 -0.00044 0.00390
Ge12 0.00167 -0.00005 -0.00122
Ge13 0.00199 -0.00069 0.00788
Ge14 -0.00050 0.00030 0.00014
Ge15 -0.00015 0.00100 0.00041
Ge16 -0.00022 0.00091 -0.00070
Ge17 0.00020 0.00018 -0.00094
Ge18 0.00026 0.00004 -0.00164
Ge19 -0.00602 -0.00030 0.00404
Ge20 0.00110 -0.00021 0.00159
Ge21 -0.00321 0.00013 0.00480
Ge22 -0.00047 0.00010 -0.00025
Ge23 0.00028 -0.00076 -0.00032
Ge24 0.00042 0.00163 0.00026
Ba1 0.00340 -0.00039 0.00101
Ba2 0.00342 0.00017 0.00083
Ba3 -0.00266 0.00068 -0.00181

Ge5 moved by 0.00007 0.00000 -0.01500
Ti1 0.00100 -0.00065 0.00054
Ti2 0.00079 0.00057 0.00470
Ti3 -0.01673 0.00005 -0.05121
Ti4 -0.00012 -0.00097 0.00030
Ti5 0.00042 -0.00120 -0.00111
Ti6 0.00245 0.00037 -0.00375
Ti7 0.01188 0.00101 -0.04690
Ti8 -0.00017 -0.00086 -0.00049
Ti9 -0.00026 -0.00005 -0.00057
Ti10 -0.00342 0.00006 -0.00426
Ti11 -0.00053 0.00096 0.00192
Ti12 -0.00091 -0.00044 0.00025
Ge1 0.00003 0.00016 0.00004
Ge2 0.00085 0.00026 0.00028
Ge3 0.00963 -0.00063 -0.00241
Ge4 -0.00043 0.00001 0.00056
Ge5 -0.01118 -0.00047 0.12329
Ge6 -0.00018 0.00012 -0.00014
Ge7 -0.00040 -0.00002 -0.00007
Ge8 0.00033 -0.00099 0.00037
Ge9 0.00024 0.00016 0.00098
Ge10 0.00153 0.00027 -0.00036
Ge11 -0.00256 -0.00044 -0.00224
Ge12 0.00157 -0.00005 -0.00139
Ge13 -0.00285 -0.00069 -0.00893
Ge14 -0.00028 0.00029 -0.00009
Ge15 -0.00024 0.00102 -0.00013
Ge16 0.00020 0.00090 -0.00054
Ge17 0.00032 0.00020 -0.00077
Ge18 -0.00007 0.00004 0.00151
Ge19 0.00217 -0.00028 -0.00551
Ge20 0.00144 -0.00022 0.00115
Ge21 0.00343 0.00014 -0.00569
Ge22 0.00024 0.00010 0.00017
Ge23 0.00000 -0.00077 0.00014
Ge24 0.00026 0.00164 0.00032
Ba1 0.00272 -0.00039 -0.00133
Ba2 0.00171 0.00017 0.00056
Ba3 -0.00289 0.00067 0.00080

Ge6 moved by 0.01492 -0.00154 0.00000
Ti1 -0.00180 -0.00067 0.00046
Ti2 0.00923 0.00004 0.00400
Ti3 -0.00284 0.00001 0.00050
Ti4 0.00438 -0.00583 -0.00510
Ti5 0.00003 -0.00124 -0.00084
Ti6 0.00081 0.00026 -0.00002
Ti7 0.00122 0.00105 0.00071
Ti8 -0.00025 -0.00087 0.00009
Ti9 -0.00044 -0.00010 -0.00083
Ti10 0.00950 -0.00047 -0.00503
Ti11 0.00038 0.00103 0.00002
Ti12 0.00261 -0.00537 0.00482
Ge1 0.00080 0.00012 0.00007
Ge2 0.06405 -0.00613 0.00083
Ge3 -0.00176 -0.00062 -0.00002
Ge4 0.00000 0.00001 0.00052
Ge5 0.00057 -0.00050 -0.00041
Ge6 -0.11081 0.01812 0.00069
Ge7 0.01441 -0.00069 -0.00009
Ge8 0.00747 -0.00093 -0.00551
Ge9 0.00029 0.00017 0.00115
Ge10 -0.00178 0.00032 -0.00034
Ge11 -0.00181 -0.00039 0.00093
Ge12 0.00163 -0.00004 -0.00146
Ge13 -0.00037 -0.00072 -0.00077
Ge14 -0.00353 0.00018 -0.00106
Ge15 -0.00040 0.00114 -0.00180
Ge16 0.00082 0.00081 -0.00047
Ge17 0.00111 0.00017 -0.00106
Ge18 -0.00184 0.00010 0.00056
Ge19 -0.00101 -0.00028 -0.00099
Ge20 0.00158 -0.00022 0.00103
Ge21 0.00072 0.00009 0.00020
Ge22 -0.00316 -0.00002 0.00081
Ge23 -0.00035 -0.00065 0.00189
Ge24 0.00765 0.00170 0.00642
Ba1 0.00307 -0.00039 -0.00011
Ba2 0.00262 0.00016 0.00059
Ba3 -0.00284 0.00067 -0.00036

Ge6 moved by -0.01492 0.00154 0.00000
Ti1 0.00341 -0.00060 0.00054
Ti2 -0.00748 0.00109 -0.00498
Ti3 0.00189 0.00007 -0.00006
Ti4 -0.00352 0.00406 0.00469
Ti5 0.00094 -0.00116 -0.00141
Ti6 0.00020 0.00050 0.00018
Ti7 -0.00192 0.00096 -0.00016
Ti8 -0.00042 -0.00089 0.00048
Ti9 0.00013 -0.00001 0.00031
Ti10 -0.00782 0.00058 0.00534
Ti11 -0.00256 0.00090 0.00124
Ti12 -0.00335 0.00466 -0.00405
Ge1 -0.00066 0.00018 -0.00010
Ge2 -0.06174 0.00599 -0.00007
Ge3 -0.00373 -0.00062 -0.00055
Ge4 -0.00050 0.00002 0.00016
Ge5 -0.00034 -0.00045 0.00015
Ge6 0.10677 -0.01754 -0.00093
Ge7 -0.01542 0.00067 -0.00011
Ge8 -0.00742 -0.00104 0.00647
Ge9 0.00037 0.00015 0.00078
Ge10 0.00244 0.00021 0.00048
Ge11 -0.00067 -0.00048 0.00073
Ge12 0.00162 -0.00006 -0.00113
Ge13 -0.00057 -0.00066 -0.00045
Ge14 0.00279 0.00041 0.00107
Ge15 0.00006 0.00088 0.00208
Ge16 -0.00084 0.00101 -0.00077
Ge17 -0.00061 0.00021 -0.00065
Ge18 0.00202 -0.00002 -0.00073
Ge19 -0.00288 -0.00030 -0.00030
Ge20 0.00095 -0.00020 0.00171
Ge21 -0.00050 0.00017 -0.00094
Ge22 0.00294 0.00023 -0.00084
Ge23 0.00065 -0.00087 -0.00208
Ge24 -0.00711 0.00155 -0.00600
Ba1 0.00305 -0.00038 -0.00022
Ba2 0.00245 0.00018 0.00080
Ba3 -0.00268 0.00067 -0.00066

Ge6 moved by -0.00007 0.00000 0.01500
Ti1 0.00084 -0.00064 0.00113
Ti2 0.00910 0.00056 0.00791
Ti3 -0.00077 0.00004 0.00249
Ti4 -0.01283 -0.00096 0.05057
Ti5 0.00142 -0.00121 -0.00127
Ti6 0.00046 0.00038 0.00333
Ti7 0.00181 0.00102 0.00111
Ti8 -0.00034 -0.00088 0.00279
Ti9 -0.00113 -0.00005 -0.00018
Ti10 -0.00788 0.00007 0.00852
Ti11 -0.00287 0.00096 0.00151
Ti12 0.01051 -0.00046 0.04998
Ge1 0.00019 0.00015 0.00020
Ge2 -0.00004 0.00027 -0.00798
Ge3 -0.00283 -0.00061 -0.00034
Ge4 -0.00055 0.00001 0.00029
Ge5 0.00022 -0.00048 -0.00010
Ge6 0.00155 0.00012 -0.13516
Ge7 -0.00017 -0.00002 -0.00231
Ge8 -0.00794 -0.00098 0.00193
Ge9 0.00038 0.00017 0.00096
Ge10 0.00006 0.00026 -0.00151
Ge11 -0.00135 -0.00044 0.00052
Ge12 0.00173 -0.00005 -0.00124
Ge13 -0.00038 -0.00069 -0.00099
Ge14 0.00083 0.00029 0.00848
Ge15 -0.00224 0.00102 0.00178
Ge16 0.00000 0.00090 -0.00175
Ge17 0.00030 0.00019 -0.00085
Ge18 0.00043 0.00004 -0.00174
Ge19 -0.00201 -0.00029 -0.00112
Ge20 0.00145 -0.00021 0.00140
Ge21 -0.00018 0.00013 -0.00033
Ge22 -0.00159 0.00011 0.00807
Ge23 0.00222 -0.00076 0.00177
Ge24 0.00852 0.00163 0.00208
Ba1 0.00304 -0.00039 -0.00001
Ba2 0.00257 0.00017 0.00062
Ba3 -0.00259 0.00068 -0.00053

Ge6 moved by 0.00007 0.00000 -0.01500
Ti1 0.00082 -0.00065 -0.00011
Ti2 -0.00756 0.00059 -0.00892
Ti3 -0.00045 0.00005 -0.00205
Ti4 0.01276 -0.00100 -0.04914
Ti5 -0.00043 -0.00120 -0.00100
Ti6 0.00058 0.00038 -0.00318
Ti7 -0.00247 0.00099 -0.00052
Ti8 -0.00030 -0.00087 -0.00222
Ti9 0.00082 -0.00005 -0.00034
Ti10 0.00932 0.00005 -0.00815
Ti11 0.00074 0.00097 -0.00028
Ti12 -0.01220 -0.00041 -0.05113
Ge1 -0.00004 0.00015 -0.00021
Ge2 -0.00013 0.00026 0.00873
Ge3 -0.00267 -0.00062 -0.00022
Ge4 0.00004 0.00001 0.00039
Ge5 -0.00001 -0.00047 -0.00018
Ge6 -0.00109 0.00012 0.13500
Ge7 -0.00042 -0.00002 0.00211
Ge8 0.00801 -0.00097 -0.00119
Ge9 0.00026 0.00016 0.00096
Ge10 0.00061 0.00026 0.00162
Ge11 -0.00112 -0.00044 0.00113
Ge12 0.00151 -0.00005 -0.00134
Ge13 -0.00055 -0.00069 -0.00024
Ge14 -0.00157 0.00030 -0.00825
Ge15 0.00186 0.00100 -0.00150
Ge16 -0.00003 0.00092 0.00052
Ge17 0.00022 0.00019 -0.00088
Ge18 -0.00025 0.00004 0.00160
Ge19 -0.00188 -0.00029 -0.00017
Ge20 0.00107 -0.00021 0.00133
Ge21 0.00040 0.00013 -0.00040
Ge22 0.00139 0.00009 -0.00831
Ge23 -0.00196 -0.00077 -0.00195
Ge24 -0.00797 0.00164 -0.00146
Ba1 0.00308 -0.00038 -0.00031
Ba2 0.00251 0.00017 0.00077
Ba3 -0.00295 0.00067 -0.00048

Ge7 moved by 0.01492 -0.00154 0.00000
Ti1 0.03733 -0.00284 0.00054
Ti2 0.00205 0.00048 -0.00003
Ti3 -0.00173 0.00004 0.00017
Ti4 0.01724 -0.00154 0.01095
Ti5 -0.00009 -0.00078 -0.00144
Ti6 0.00041 0.00036 0.00016
Ti7 0.00002 0.00099 0.00061
Ti8 -0.00148 -0.00098 0.00043
Ti9 0.00135 0.00029 0.00150
Ti10 0.00201 -0.00003 -0.00042
Ti11 -0.00091 0.00096 0.00030
Ti12 0.01648 -0.00102 -0.01015
Ge1 0.00795 0.00007 -0.00813
Ge2 0.00151 0.00033 0.00041
Ge3 -0.00244 -0.00061 -0.00027
Ge4 0.00173 0.00003 -0.00041
Ge5 0.00005 -0.00049 -0.00007
Ge6 0.01455 -0.00058 0.00011
Ge7 -0.10182 0.01301 0.00041
Ge8 -0.00474 -0.00483 -0.00016
Ge9 0.00026 -0.00002 0.00083
Ge10 0.00105 0.00023 0.00065
Ge11 -0.00091 -0.00041 0.00080
Ge12 0.00126 -0.00008 -0.00089
Ge13 -0.00059 -0.00069 -0.00054
Ge14 -0.00053 0.00042 0.00192
Ge15 0.00223 0.00022 -0.00043
Ge16 0.00139 0.00127 -0.00065
Ge17 0.00556 -0.00005 0.00568
Ge18 0.00092 0.00001 -0.00070
Ge19 -0.00161 -0.00029 -0.00057
Ge20 0.00230 -0.00015 0.00207
Ge21 -0.00004 0.00012 -0.00035
Ge22 -0.00004 0.00022 -0.00195
Ge23 0.00255 -0.00152 -0.00007
Ge24 -0.00501 -0.00258 -0.00028
Ba1 0.00263 -0.00036 -0.00046
Ba2 0.00206 0.00017 0.00110
Ba3 -0.00298 0.00069 -0.00064

Ge7 moved by -0.01492 0.00154 0.00000
Ti1 -0.03778 0.00187 0.00047
Ti2 -0.00092 0.00067 -0.00136
Ti3 0.00060 0.00005 0.00027
Ti4 -0.01568 -0.00041 -0.01021
Ti5 0.00095 -0.00162 -0.00078
Ti6 0.00058 0.00040 0.00001
Ti7 -0.00069 0.00102 -0.00004
Ti8 0.00082 -0.00076 0.00014
Ti9 -0.00175 -0.00039 -0.00207
Ti10 -0.00098 0.00015 0.00114
Ti11 -0.00124 0.00097 0.00096
Ti12 -0.01654 0.00016 0.00971
Ge1 -0.00785 0.00024 0.00827
Ge2 -0.00088 0.00020 0.00035
Ge3 -0.00304 -0.00062 -0.00029
Ge4 -0.00217 -0.00001 0.00107
Ge5 0.00014 -0.00047 -0.00018
Ge6 -0.01528 0.00079 -0.00028
Ge7 0.10117 -0.01328 -0.00067
Ge8 0.00497 0.00283 0.00049
Ge9 0.00040 0.00035 0.00109
Ge10 -0.00039 0.00030 -0.00055
Ge11 -0.00155 -0.00046 0.00086
Ge12 0.00196 -0.00003 -0.00170
Ge13 -0.00035 -0.00068 -0.00069
Ge14 -0.00022 0.00018 -0.00181
Ge15 -0.00252 0.00180 0.00060
Ge16 -0.00140 0.00054 -0.00058
Ge17 -0.00510 0.00044 -0.00754
Ge18 -0.00075 0.00007 0.00056
Ge19 -0.00226 -0.00029 -0.00071
Ge20 0.00023 -0.00029 0.00069
Ge21 0.00024 0.00015 -0.00041
Ge22 -0.00018 -0.00002 0.00182
Ge23 -0.00221 0.00000 0.00001
Ge24 0.00572 0.00580 0.00131
Ba1 0.00345 -0.00041 0.00011
Ba2 0.00298 0.00017 0.00030
Ba3 -0.00256 0.00066 -0.00037

Ge7 moved by -0.00007 0.00000 0.01500
Ti1 -0.00044 -0.00064 0.01259
Ti2 0.00120 0.00058 -0.00099
Ti3 -0.00066 0.00004 0.00042
Ti4 0.00616 -0.00097 0.00924
Ti5 0.00199 -0.00122 -0.00068
Ti6 0.00051 0.00038 -0.00007
Ti7 0.00006 0.00102 0.00111
Ti8 -0.00050 -0.00088 -0.00089
Ti9 -0.00119 -0.00005 0.00079
Ti10 -0.00022 0.00007 0.00011
Ti11 -0.00166 0.00096 0.00156
Ti12 -0.00564 -0.00047 0.00838
Ge1 -0.00581 0.00015 0.00228
Ge2 0.00054 0.00027 0.00060
Ge3 -0.00269 -0.00062 -0.00038
Ge4 -0.00202 0.00003 -0.00004
Ge5 0.00002 -0.00049 -0.00017
Ge6 -0.00058 0.00011 -0.00230
Ge7 0.00002 -0.00001 -0.14586
Ge8 -0.00230 -0.00098 0.04048
Ge9 0.00009 0.00017 0.00069
Ge10 0.00102 0.00026 0.00042
Ge11 -0.00109 -0.00044 0.00063
Ge12 0.00193 -0.00004 -0.00152
Ge13 -0.00054 -0.00068 -0.00081
Ge14 0.00136 0.00029 0.00137
Ge15 0.00013 0.00101 0.01598
Ge16 0.00000 0.00090 -0.00265
Ge17 0.00541 0.00018 0.00036
Ge18 -0.00027 0.00003 0.00026
Ge19 -0.00172 -0.00029 -0.00062
Ge20 0.00346 -0.00021 0.00193
Ge21 0.00012 0.00014 -0.00049
Ge22 -0.00190 0.00012 0.00123
Ge23 -0.00014 -0.00076 0.01638
Ge24 0.00267 0.00164 0.03954
Ba1 0.00299 -0.00038 0.00111
Ba2 0.00261 0.00016 0.00067
Ba3 -0.00297 0.00067 -0.00064

Ge7 moved by 0.00007 0.00000 -0.01500
Ti1 0.00267 -0.00065 -0.01158
Ti2 -0.00009 0.00057 -0.00037
Ti3 -0.00048 0.00005 0.00002
Ti4 -0.00479 -0.00099 -0.00899
Ti5 -0.00099 -0.00119 -0.00148
Ti6 0.00047 0.00038 0.00023
Ti7 -0.00073 0.00099 -0.00054
Ti8 -0.00012 -0.00086 0.00144
Ti9 0.00085 -0.00005 -0.00141
Ti10 0.00123 0.00005 0.00059
Ti11 -0.00047 0.00097 -0.00030
Ti12 0.00530 -0.00041 -0.00827
Ge1 0.00589 0.00015 -0.00223
Ge2 -0.00001 0.00026 0.00016
Ge3 -0.00280 -0.00061 -0.00018
Ge4 0.00150 0.00000 0.00071
Ge5 0.00017 -0.00046 -0.00010
Ge6 -0.00045 0.00012 0.00212
Ge7 -0.00199 -0.00003 0.14566
Ge8 0.00239 -0.00097 -0.03789
Ge9 0.00055 0.00016 0.00123
Ge10 -0.00034 0.00026 -0.00034
Ge11 -0.00138 -0.00044 0.00103
Ge12 0.00132 -0.00006 -0.00110
Ge13 -0.00040 -0.00069 -0.00042
Ge14 -0.00213 0.00030 -0.00129
Ge15 -0.00059 0.00100 -0.01545
Ge16 -0.00005 0.00091 0.00141
Ge17 -0.00499 0.00021 -0.00211
Ge18 0.00047 0.00005 -0.00039
Ge19 -0.00217 -0.00029 -0.00067
Ge20 -0.00094 -0.00022 0.00082
Ge21 0.00008 0.00013 -0.00025
Ge22 0.00166 0.00008 -0.00133
Ge23 0.00034 -0.00077 -0.01680
Ge24 -0.00202 0.00162 -0.04083
Ba1 0.00313 -0.00039 -0.00145
Ba2 0.00245 0.00018 0.00072
Ba3 -0.00257 0.00067 -0.00037

Ge8 moved by 0.01492 -0.00154 0.00000
Ti1 0.02037 -0.00126 0.01311
Ti2 -0.00217 0.00045 -0.00052
Ti3 0.00001 0.00006 0.00025
Ti4 0.03947 -0.00349 0.00000
Ti5 0.01991 -0.00180 -0.01407
Ti6 0.00113 0.00033 -0.00009
Ti7 0.00000 0.00104 0.00044
Ti8 -0.00123 -0.00050 0.00212
Ti9 -0.00024 -0.00013 -0.00043
Ti10 0.00118 0.00001 0.00049
Ti11 -0.00096 0.00101 0.00069
Ti12 -0.00150 -0.00013 -0.00116
Ge1 0.01339 -0.00019 -0.00075
Ge2 0.00221 0.00032 -0.00146
Ge3 -0.00267 -0.00066 -0.00023
Ge4 0.00242 -0.00018 0.00046
Ge5 -0.00009 -0.00045 -0.00037
Ge6 0.00703 0.00018 -0.00806
Ge7 -0.00520 -0.00386 -0.00220
Ge8 -0.10889 0.01152 0.00125
Ge9 0.00070 0.00033 -0.00049
Ge10 0.00238 0.00031 0.00181
Ge11 -0.00119 -0.00047 0.00074
Ge12 0.00129 -0.00009 -0.00165
Ge13 -0.00025 -0.00069 -0.00058
Ge14 0.00646 0.00030 0.00697
Ge15 -0.00471 -0.00286 0.00263
Ge16 0.00299 0.00012 -0.00083
Ge17 0.00062 0.00037 0.00047
Ge18 -0.00032 0.00006 0.00002
Ge19 -0.00203 -0.00030 -0.00062
Ge20 0.00096 -0.00023 0.00189
Ge21 0.00032 0.00014 -0.00048
Ge22 0.00047 -0.00002 0.00000
Ge23 0.00170 -0.00043 0.00002
Ge24 0.00330 0.00083 0.00052
Ba1 0.00358 -0.00041 -0.00046
Ba2 0.00253 0.00015 0.00104
Ba3 -0.00302 0.00067 -0.00045

Ge8 moved by -0.01492 0.00154 0.00000
Ti1 -0.01982 -0.00003 -0.01326
Ti2 0.00334 0.00069 -0.00085
Ti3 -0.00116 0.00003 0.00018
Ti4 -0.03672 0.00123 -0.00028
Ti5 -0.02003 -0.00062 0.01296
Ti6 -0.00011 0.00043 0.00027
Ti7 -0.00066 0.00097 0.00013
Ti8 0.00068 -0.00125 -0.00151
Ti9 -0.00009 0.00002 -0.00010
Ti10 -0.00010 0.00011 0.00018
Ti11 -0.00120 0.00092 0.00057
Ti12 0.00054 -0.00075 0.00173
Ge1 -0.01337 0.00050 0.00072
Ge2 -0.00168 0.00021 0.00224
Ge3 -0.00282 -0.00057 -0.00033
Ge4 -0.00300 0.00022 0.00026
Ge5 0.00030 -0.00050 0.00011
Ge6 -0.00786 0.00005 0.00773
Ge7 0.00451 0.00385 0.00253
Ge8 0.10913 -0.01321 -0.00048
Ge9 -0.00004 0.00000 0.00242
Ge10 -0.00170 0.00022 -0.00174
Ge11 -0.00129 -0.00040 0.00092
Ge12 0.00196 -0.00001 -0.00097
Ge13 -0.00069 -0.00069 -0.00065
Ge14 -0.00716 0.00029 -0.00679
Ge15 0.00431 0.00491 -0.00288
Ge16 -0.00304 0.00169 -0.00048
Ge17 -0.00009 0.00001 -0.00219
Ge18 0.00052 0.00001 -0.00014
Ge19 -0.00186 -0.00028 -0.00068
Ge20 0.00159 -0.00020 0.00086
Ge21 -0.00012 0.00013 -0.00026
Ge22 -0.00073 0.00023 -0.00008
Ge23 -0.00147 -0.00109 -0.00021
Ge24 -0.00265 0.00242 0.00013
Ba1 0.00253 -0.00036 0.00011
Ba2 0.00251 0.00019 0.00037
Ba3 -0.00252 0.00068 -0.00055

Ge8 moved by -0.00007 0.00000 0.01500
Ti1 0.00851 -0.00066 0.00982
Ti2 0.00075 0.00058 0.00046
Ti3 -0.00065 0.00004 0.00023
Ti4 0.00027 -0.00099 0.00858
Ti5 -0.00910 -0.00119 0.00801
Ti6 0.00019 0.00037 0.00015
Ti7 -0.00016 0.00100 0.00022
Ti8 -0.00088 -0.00086 0.00138
Ti9 -0.00033 -0.00005 -0.00417
Ti10 0.00046 0.00007 0.00040
Ti11 -0.00100 0.00097 0.00064
Ti12 -0.00070 -0.00045 0.00153
Ge1 -0.00020 0.00015 -0.00332
Ge2 -0.00098 0.00026 0.00052
Ge3 -0.00260 -0.00062 -0.00021
Ge4 -0.00062 0.00001 0.00067
Ge5 0.00004 -0.00047 -0.00011
Ge6 -0.00648 0.00013 0.00147
Ge7 -0.00057 -0.00001 0.03823
Ge8 0.00207 -0.00098 -0.14433
Ge9 -0.00202 0.00016 0.00290
Ge10 0.00156 0.00026 0.00017
Ge11 -0.00121 -0.00045 0.00062
Ge12 0.00294 -0.00006 -0.00035
Ge13 -0.00028 -0.00069 -0.00047
Ge14 0.00492 0.00030 0.00118
Ge15 0.00090 0.00100 0.03982
Ge16 0.00104 0.00090 0.01803
Ge17 0.00266 0.00019 0.00061
Ge18 0.00021 0.00004 0.00029
Ge19 -0.00189 -0.00027 -0.00067
Ge20 0.00026 -0.00021 0.00245
Ge21 0.00001 0.00013 -0.00036
Ge22 -0.00007 0.00010 -0.00115
Ge23 0.00039 -0.00077 -0.00126
Ge24 -0.00058 0.00164 0.01793
Ba1 0.00359 -0.00039 -0.00003
Ba2 0.00241 0.00018 0.00067
Ba3 -0.00293 0.00068 -0.00055

Ge8 moved by 0.00007 0.00000 -0.01500
Ti1 -0.00760 -0.00063 -0.00935
Ti2 0.00037 0.00057 -0.00183
Ti3 -0.00050 0.00005 0.00021
Ti4 -0.00014 -0.00097 -0.00887
Ti5 0.00934 -0.00121 -0.00971
Ti6 0.00084 0.00039 0.00001
Ti7 -0.00053 0.00101 0.00035
Ti8 0.00026 -0.00088 -0.00063
Ti9 0.00000 -0.00006 0.00363
Ti10 0.00063 0.00005 0.00030
Ti11 -0.00115 0.00096 0.00061
Ti12 -0.00034 -0.00043 -0.00108
Ge1 0.00049 0.00016 0.00330
Ge2 0.00153 0.00028 0.00024
Ge3 -0.00289 -0.00061 -0.00034
Ge4 0.00015 0.00002 0.00000
Ge5 0.00016 -0.00048 -0.00015
Ge6 0.00564 0.00010 -0.00167
Ge7 0.00000 -0.00003 -0.04016
Ge8 -0.00068 -0.00098 0.14508
Ge9 0.00267 0.00017 -0.00094
Ge10 -0.00087 0.00026 -0.00008
Ge11 -0.00126 -0.00043 0.00104
Ge12 0.00029 -0.00005 -0.00225
Ge13 -0.00065 -0.00068 -0.00076
Ge14 -0.00563 0.00030 -0.00112
Ge15 -0.00114 0.00102 -0.03780
Ge16 -0.00100 0.00091 -0.01902
Ge17 -0.00213 0.00019 -0.00234
Ge18 -0.00006 0.00004 -0.00041
Ge19 -0.00200 -0.00030 -0.00063
Ge20 0.00227 -0.00021 0.00028
Ge21 0.00020 0.00014 -0.00040
Ge22 -0.00018 0.00011 0.00106
Ge23 -0.00004 -0.00076 0.00109
Ge24 0.00133 0.00163 -0.01762
Ba1 0.00252 -0.00039 -0.00031
Ba2 0.00265 0.00016 0.00074
Ba3 -0.00261 0.00067 -0.00047

Ge9 moved by 0.01492 -0.00154 0.00000
Ti1 0.00165 -0.00040 0.00184
Ti2 0.00026 0.00053 -0.00040
Ti3 -0.00038 0.00002 0.00009
Ti4 -0.00081 -0.00101 0.00053
Ti5 0.00617 -0.00491 -0.00555
Ti6 0.00030 0.00038 0.00007
Ti7 -0.00012 0.00102 0.00024
Ti8 -0.00281 -0.00102 0.00030
Ti9 0.00914 -0.00437 0.00660
Ti10 0.00016 0.00004 0.00007
Ti11 -0.00102 0.00097 0.00064
Ti12 -0.00079 -0.00051 -0.00034
Ge1 -0.00123 -0.00009 -0.00230
Ge2 0.00025 0.00027 0.00029
Ge3 -0.00292 -0.00064 -0.00047
Ge4 -0.00002 -0.00010 0.00196
Ge5 0.00024 -0.00048 -0.00004
Ge6 -0.00049 0.00014 -0.00004
Ge7 -0.00042 -0.00020 -0.00032
Ge8 0.00045 -0.00082 -0.00195
Ge9 -0.08675 0.01684 0.01679
Ge10 0.00081 0.00028 0.00020
Ge11 -0.00115 -0.00043 0.00080
Ge12 0.05336 -0.00729 -0.01209
Ge13 -0.00031 -0.00069 -0.00049
Ge14 0.00039 0.00028 0.00013
Ge15 0.00567 0.00083 -0.00472
Ge16 0.01096 0.00073 -0.00037
Ge17 -0.00016 -0.00009 0.00147
Ge18 0.00068 0.00006 -0.00015
Ge19 -0.00188 -0.00029 -0.00023
Ge20 0.00150 -0.00063 -0.00920
Ge21 0.00023 0.00013 -0.00048
Ge22 0.00035 0.00010 -0.00014
Ge23 0.00575 -0.00091 0.00437
Ge24 0.00088 0.00188 0.00253
Ba1 0.00265 -0.00044 -0.00026
Ba2 0.00275 0.00004 0.00101
Ba3 -0.00340 0.00087 -0.00037

Ge9 moved by -0.01492 0.00154 0.00000
Ti1 0.00004 -0.00088 -0.00084
Ti2 0.00088 0.00061 -0.00096
Ti3 -0.00077 0.00007 0.00034
Ti4 0.00142 -0.00095 -0.00083
Ti5 -0.00533 0.00229 0.00332
Ti6 0.00070 0.00039 0.00009
Ti7 -0.00056 0.00100 0.00033
Ti8 0.00214 -0.00073 0.00027
Ti9 -0.00947 0.00406 -0.00699
Ti10 0.00088 0.00008 0.00063
Ti11 -0.00113 0.00096 0.00062
Ti12 -0.00024 -0.00037 0.00097
Ge1 0.00136 0.00039 0.00226
Ge2 0.00028 0.00027 0.00047
Ge3 -0.00258 -0.00059 -0.00011
Ge4 -0.00046 0.00013 -0.00130
Ge5 -0.00004 -0.00047 -0.00021
Ge6 -0.00041 0.00010 -0.00016
Ge7 -0.00028 0.00016 0.00013
Ge8 -0.00029 -0.00114 0.00272
Ge9 0.08978 -0.01688 -0.01589
Ge10 -0.00013 0.00024 -0.00011
Ge11 -0.00137 -0.00045 0.00085
Ge12 -0.05258 0.00797 0.01034
Ge13 -0.00063 -0.00068 -0.00074
Ge14 -0.00116 0.00031 -0.00006
Ge15 -0.00593 0.00120 0.00487
Ge16 -0.01077 0.00107 -0.00085
Ge17 0.00057 0.00047 -0.00316
Ge18 -0.00047 0.00002 0.00002
Ge19 -0.00202 -0.00029 -0.00103
Ge20 0.00103 0.00021 0.01197
Ge21 -0.00002 0.00014 -0.00027
Ge22 -0.00059 0.00010 0.00006
Ge23 -0.00539 -0.00062 -0.00441
Ge24 -0.00024 0.00138 -0.00196
Ba1 0.00350 -0.00033 -0.00007
Ba2 0.00227 0.00030 0.00041
Ba3 -0.00203 0.00048 -0.00070

Ge9 moved by -0.00007 0.00000 0.01500
Ti1 0.00098 -0.00063 0.00241
Ti2 0.00071 0.00058 -0.00085
Ti3 -0.00062 0.00004 0.00037
Ti4 0.00025 -0.00098 -0.00006
Ti5 -0.00926 -0.00120 0.03987
Ti6 0.00051 0.00038 0.00000
Ti7 -0.00028 0.00101 0.00031
Ti8 -0.00025 -0.00088 -0.00021
Ti9 0.01052 -0.00005 0.04178
Ti10 0.00022 0.00007 0.00049
Ti11 -0.00118 0.00096 0.00060
Ti12 -0.00100 -0.00043 0.00037
Ge1 0.00131 0.00014 0.00832
Ge2 0.00032 0.00026 0.00027
Ge3 -0.00277 -0.00062 0.00007
Ge4 -0.00027 0.00002 0.00364
Ge5 0.00008 -0.00048 -0.00015
Ge6 -0.00027 0.00011 -0.00010
Ge7 -0.00047 -0.00003 -0.00037
Ge8 -0.00137 -0.00097 0.00231
Ge9 0.01618 0.00016 -0.11838
Ge10 0.00021 0.00026 0.00007
Ge11 -0.00101 -0.00044 0.00084
Ge12 -0.01320 -0.00005 0.00557
Ge13 -0.00045 -0.00069 -0.00057
Ge14 -0.00026 0.00030 0.00000
Ge15 -0.00687 0.00100 0.00073
Ge16 -0.00062 0.00092 -0.00430
Ge17 -0.00230 0.00018 0.00716
Ge18 0.00027 0.00004 -0.00004
Ge19 -0.00202 -0.00028 -0.00072
Ge20 -0.00270 -0.00022 0.00769
Ge21 0.00010 0.00014 -0.00031
Ge22 -0.00028 0.00010 0.00013
Ge23 0.00674 -0.00078 0.00098
Ge24 0.00263 0.00164 0.00196
Ba1 0.00334 -0.00038 -0.00133
Ba2 0.00468 0.00017 0.00093
Ba3 -0.00164 0.00067 0.00056

Ge9 moved by 0.00007 0.00000 -0.01500
Ti1 0.00072 -0.00065 -0.00138
Ti2 0.00044 0.00057 -0.00051
Ti3 -0.00051 0.00005 0.00008
Ti4 0.00037 -0.00098 -0.00024
Ti5 0.01097 -0.00120 -0.04338
Ti6 0.00048 0.00039 0.00016
Ti7 -0.00039 0.00100 0.00025
Ti8 -0.00038 -0.00087 0.00078
Ti9 -0.01000 -0.00005 -0.04100
Ti10 0.00083 0.00006 0.00020
Ti11 -0.00095 0.00097 0.00066
Ti12 -0.00005 -0.00045 0.00023
Ge1 -0.00115 0.00016 -0.00850
Ge2 0.00019 0.00027 0.00050
Ge3 -0.00272 -0.00062 -0.00061
Ge4 -0.00024 0.00001 -0.00299
Ge5 0.00012 -0.00047 -0.00011
Ge6 -0.00064 0.00012 -0.00009
Ge7 -0.00021 -0.00001 0.00018
Ge8 0.00156 -0.00099 -0.00153
Ge9 -0.01747 0.00016 0.12052
Ge10 0.00047 0.00026 0.00002
Ge11 -0.00144 -0.00044 0.00082
Ge12 0.01687 -0.00005 -0.00865
Ge13 -0.00048 -0.00069 -0.00066
Ge14 -0.00053 0.00030 0.00007
Ge15 0.00656 0.00101 -0.00043
Ge16 0.00052 0.00090 0.00305
Ge17 0.00276 0.00020 -0.00863
Ge18 -0.00007 0.00004 -0.00008
Ge19 -0.00185 -0.00029 -0.00059
Ge20 0.00523 -0.00021 -0.00476
Ge21 0.00011 0.00013 -0.00045
Ge22 0.00003 0.00010 -0.00022
Ge23 -0.00638 -0.00075 -0.00118
Ge24 -0.00195 0.00162 -0.00135
Ba1 0.00280 -0.00039 0.00102
Ba2 0.00031 0.00017 0.00036
Ba3 -0.00397 0.00067 -0.00154

Ge10 moved by 0.01492 -0.00154 0.00000
Ti1 -0.00016 -0.00065 0.00009
Ti2 0.00392 -0.00514 -0.00769
Ti3 0.00272 -0.00020 -0.00215
Ti4 0.00725 -0.00096 0.00236
Ti5 -0.00246 -0.00124 -0.00075
Ti6 0.00541 -0.00558 0.00668
Ti7 0.08327 0.00071 0.00136
Ti8 0.00919 -0.00085 -0.00324
Ti9 -0.00095 -0.00004 0.00011
Ti10 0.00041 0.00018 0.00076
Ti11 0.00046 0.00079 0.00197
Ti12 0.00141 -0.00042 -0.00013
Ge1 0.00069 0.00018 -0.00012
Ge2 -0.00450 0.00010 -0.00034
Ge3 -0.00319 -0.00059 -0.00040
Ge4 -0.00017 0.00002 0.00042
Ge5 -0.00030 -0.00043 -0.00137
Ge6 -0.00255 0.00017 -0.00038
Ge7 0.00038 -0.00006 0.00058
Ge8 0.00214 -0.00092 0.00162
Ge9 0.00080 0.00018 0.00084
Ge10 -0.16485 0.01730 0.00020
Ge11 0.00065 -0.00045 0.00272
Ge12 0.00151 -0.00004 -0.00109
Ge13 -0.00072 -0.00062 -0.00053
Ge14 0.05819 -0.00468 0.00041
Ge15 0.00078 0.00109 -0.00026
Ge16 0.00180 0.00095 -0.00168
Ge17 0.00033 0.00018 -0.00078
Ge18 -0.00361 -0.00007 0.00128
Ge19 -0.00222 -0.00031 -0.00076
Ge20 0.00096 -0.00022 0.00100
Ge21 0.00070 0.00022 -0.00066
Ge22 -0.00219 0.00015 0.00026
Ge23 0.00080 -0.00080 -0.00038
Ge24 0.00001 0.00164 0.00016
Ba1 0.00336 -0.00039 -0.00029
Ba2 0.00307 0.00018 0.00109
Ba3 -0.00239 0.00066 -0.00087

Ge10 moved by -0.01492 0.00154 0.00000
Ti1 0.00178 -0.00064 0.00090
Ti2 -0.00299 0.00615 0.00646
Ti3 -0.00385 0.00029 0.00257
Ti4 -0.00710 -0.00102 -0.00295
Ti5 0.00344 -0.00117 -0.00150
Ti6 -0.00463 0.00620 -0.00655
Ti7 -0.07931 0.00135 -0.00083
Ti8 -0.01033 -0.00090 0.00418
Ti9 0.00061 -0.00005 -0.00065
Ti10 0.00064 -0.00006 0.00000
Ti11 -0.00262 0.00114 -0.00078
Ti12 -0.00250 -0.00046 0.00073
Ge1 -0.00053 0.00013 0.00010
Ge2 0.00502 0.00044 0.00115
Ge3 -0.00231 -0.00064 -0.00017
Ge4 -0.00033 0.00000 0.00027
Ge5 0.00048 -0.00052 0.00108
Ge6 0.00167 0.00006 0.00019
Ge7 -0.00105 0.00003 -0.00078
Ge8 -0.00195 -0.00103 -0.00081
Ge9 -0.00014 0.00015 0.00109
Ge10 0.16400 -0.01722 -0.00019
Ge11 -0.00308 -0.00043 -0.00099
Ge12 0.00174 -0.00006 -0.00151
Ge13 -0.00025 -0.00075 -0.00067
Ge14 -0.06057 0.00594 -0.00037
Ge15 -0.00122 0.00093 0.00052
Ge16 -0.00184 0.00087 0.00042
Ge17 0.00019 0.00020 -0.00094
Ge18 0.00380 0.00015 -0.00150
Ge19 -0.00169 -0.00028 -0.00054
Ge20 0.00158 -0.00021 0.00174
Ge21 -0.00051 0.00005 -0.00008
Ge22 0.00199 0.00006 -0.00033
Ge23 -0.00052 -0.00073 0.00019
Ge24 0.00071 0.00162 0.00043
Ba1 0.00276 -0.00038 -0.00004
Ba2 0.00202 0.00017 0.00031
Ba3 -0.00313 0.00068 -0.00015

Ge10 moved by -0.00007 0.00000 0.01500
Ti1 0.00054 -0.00066 0.00020
Ti2 -0.01253 0.00057 0.05031
Ti3 -0.00278 0.00004 0.00336
Ti4 0.00160 -0.00098 0.00123
Ti5 0.00058 -0.00120 -0.00080
Ti6 0.01463 0.00036 0.05496
Ti7 -0.00040 0.00101 -0.00020
Ti8 -0.00215 -0.00083 0.00171
Ti9 -0.00025 -0.00003 -0.00051
Ti10 0.00058 0.00005 -0.00038
Ti11 0.00079 0.00097 0.00336
Ti12 -0.00109 -0.00043 0.00161
Ge1 0.00008 0.00015 0.00008
Ge2 0.00158 0.00027 0.01273
Ge3 -0.00260 -0.00062 0.00033
Ge4 -0.00029 0.00001 0.00028
Ge5 -0.00131 -0.00048 0.00025
Ge6 -0.00086 0.00012 -0.00165
Ge7 0.00026 -0.00001 0.00029
Ge8 0.00187 -0.00098 0.00053
Ge9 0.00048 0.00016 0.00099
Ge10 0.00103 0.00026 -0.12961
Ge11 -0.00159 -0.00044 0.00022
Ge12 0.00165 -0.00006 -0.00121
Ge13 0.00087 -0.00069 -0.00032
Ge14 -0.00056 0.00029 -0.00729
Ge15 -0.00024 0.00100 0.00032
Ge16 -0.00186 0.00092 -0.00058
Ge17 0.00039 0.00020 -0.00094
Ge18 -0.00101 0.00004 0.01228
Ge19 -0.00234 -0.00029 -0.00050
Ge20 0.00133 -0.00022 0.00129
Ge21 0.00019 0.00014 -0.00177
Ge22 0.00098 0.00009 -0.00169
Ge23 -0.00046 -0.00078 0.00042
Ge24 0.00034 0.00163 0.00068
Ba1 0.00300 -0.00037 0.00004
Ba2 0.00233 0.00017 0.00052
Ba3 -0.00281 0.00067 -0.00048

Ge10 moved by 0.00007 0.00000 -0.01500
Ti1 0.00110 -0.00063 0.00081
Ti2 0.01433 0.00058 -0.05363
Ti3 0.00167 0.00005 -0.00294
Ti4 -0.00121 -0.00098 -0.00165
Ti5 0.00040 -0.00121 -0.00146
Ti6 -0.01299 0.00040 -0.05281
Ti7 -0.00087 0.00100 0.00077
Ti8 0.00117 -0.00091 -0.00095
Ti9 -0.00008 -0.00007 -0.00003
Ti10 0.00047 0.00007 0.00110
Ti11 -0.00285 0.00096 -0.00206
Ti12 0.00007 -0.00045 -0.00098
Ge1 0.00008 0.00015 -0.00009
Ge2 -0.00114 0.00026 -0.01216
Ge3 -0.00291 -0.00061 -0.00086
Ge4 -0.00021 0.00001 0.00040
Ge5 0.00159 -0.00047 -0.00050
Ge6 -0.00005 0.00012 0.00147
Ge7 -0.00094 -0.00003 -0.00047
Ge8 -0.00167 -0.00097 0.00028
Ge9 0.00017 0.00016 0.00094
Ge10 -0.00093 0.00026 0.12963
Ge11 -0.00092 -0.00043 0.00143
Ge12 0.00159 -0.00004 -0.00139
Ge13 -0.00174 -0.00069 -0.00093
Ge14 0.00020 0.00031 0.00733
Ge15 -0.00013 0.00101 -0.00004
Ge16 0.00184 0.00090 -0.00068
Ge17 0.00014 0.00018 -0.00077
Ge18 0.00110 0.00004 -0.01224
Ge19 -0.00156 -0.00029 -0.00082
Ge20 0.00122 -0.00021 0.00144
Ge21 0.00004 0.00013 0.00104
Ge22 -0.00122 0.00011 0.00159
Ge23 0.00075 -0.00075 -0.00062
Ge24 0.00034 0.00164 -0.00009
Ba1 0.00312 -0.00040 -0.00036
Ba2 0.00274 0.00017 0.00087
Ba3 -0.00272 0.00068 -0.00052

Ge11 moved by 0.01492 -0.00154 0.00000
Ti1 0.00134 -0.00068 0.00015
Ti2 0.00278 0.00065 0.00037
Ti3 -0.00208 0.00009 -0.00003
Ti4 0.00011 -0.00102 -0.00007
Ti5 0.00006 -0.00120 -0.00128
Ti6 0.00237 0.00068 -0.00038
Ti7 0.03106 -0.00002 0.02227
Ti8 -0.00082 -0.00067 0.00068
Ti9 0.00058 -0.00004 0.00008
Ti10 0.00209 0.00015 0.00010
Ti11 0.01629 0.00021 -0.01425
Ti12 -0.00050 -0.00045 0.00000
Ge1 -0.00017 0.00010 -0.00054
Ge2 -0.00023 0.00024 0.00019
Ge3 -0.00131 -0.00056 0.00102
Ge4 0.00309 -0.00002 -0.00039
Ge5 -0.00112 -0.00062 0.00113
Ge6 -0.00103 0.00016 -0.00021
Ge7 -0.00002 -0.00001 0.00005
Ge8 0.00015 -0.00099 0.00042
Ge9 0.00043 0.00015 0.00118
Ge10 0.00218 0.00025 -0.00028
Ge11 -0.17351 0.01281 -0.00748
Ge12 0.00492 -0.00006 -0.00054
Ge13 0.08217 -0.00921 -0.01081
Ge14 -0.00019 0.00026 0.00015
Ge15 0.00022 0.00099 -0.00014
Ge16 -0.00013 0.00088 -0.00033
Ge17 0.00050 0.00019 -0.00081
Ge18 0.00116 0.00006 0.00007
Ge19 -0.00488 -0.00033 0.00073
Ge20 0.00320 -0.00024 0.00111
Ge21 -0.00019 0.00009 -0.00073
Ge22 -0.00022 0.00002 -0.00001
Ge23 0.00042 -0.00078 -0.00007
Ge24 0.00000 0.00161 0.00025
Ba1 0.00162 -0.00041 -0.00044
Ba2 0.01680 -0.00110 -0.01497
Ba3 0.01282 -0.00114 0.02382

Ge11 moved by -0.01492 0.00154 0.00000
Ti1 0.00031 -0.00060 0.00084
Ti2 -0.00166 0.00050 -0.00172
Ti3 0.00093 0.00000 0.00050
Ti4 0.00054 -0.00094 -0.00022
Ti5 0.00092 -0.00120 -0.00098
Ti6 -0.00170 0.00009 0.00056
Ti7 -0.03300 0.00202 -0.02276
Ti8 0.00024 -0.00107 -0.00013
Ti9 -0.00087 -0.00007 -0.00060
Ti10 -0.00106 -0.00003 0.00059
Ti11 -0.01882 0.00171 0.01577
Ti12 -0.00054 -0.00042 0.00063
Ge1 0.00033 0.00020 0.00052
Ge2 0.00077 0.00029 0.00057
Ge3 -0.00417 -0.00068 -0.00165
Ge4 -0.00357 0.00005 0.00108
Ge5 0.00139 -0.00034 -0.00146
Ge6 0.00011 0.00008 0.00002
Ge7 -0.00066 -0.00004 -0.00025
Ge8 0.00004 -0.00096 0.00037
Ge9 0.00022 0.00018 0.00075
Ge10 -0.00155 0.00027 0.00038
Ge11 0.17498 -0.01446 0.00953
Ge12 -0.00167 -0.00004 -0.00205
Ge13 -0.08568 0.00879 0.01006
Ge14 -0.00058 0.00033 -0.00010
Ge15 -0.00062 0.00102 0.00042
Ge16 0.00010 0.00094 -0.00091
Ge17 0.00002 0.00019 -0.00090
Ge18 -0.00103 0.00002 -0.00022
Ge19 0.00096 -0.00024 -0.00198
Ge20 -0.00068 -0.00018 0.00161
Ge21 0.00046 0.00018 0.00006
Ge22 -0.00003 0.00018 -0.00006
Ge23 -0.00015 -0.00075 -0.00011
Ge24 0.00067 0.00165 0.00033
Ba1 0.00449 -0.00036 0.00011
Ba2 -0.01129 0.00136 0.01575
Ba3 -0.01820 0.00240 -0.02432

Ge11 moved by -0.00007 0.00000 0.01500
Ti1 0.00063 -0.00066 0.00075
Ti2 0.00225 0.00058 0.00073
Ti3 -0.00077 0.00003 0.00085
Ti4 0.00134 -0.00096 0.00035
Ti5 0.00013 -0.00121 -0.00081
Ti6 0.00052 0.00039 0.00385
Ti7 0.01657 0.00100 0.01320
Ti8 0.00055 -0.00087 0.00055
Ti9 0.00094 -0.00006 -0.00028
Ti10 -0.00096 0.00006 0.00044
Ti11 -0.00560 0.00097 0.00553
Ti12 -0.00158 -0.00047 0.00010
Ge1 0.00006 0.00016 -0.00004
Ge2 0.00006 0.00027 0.00024
Ge3 -0.00114 -0.00062 0.00237
Ge4 -0.00077 0.00001 0.00054
Ge5 0.00088 -0.00048 0.00288
Ge6 -0.00036 0.00012 -0.00040
Ge7 -0.00038 0.00000 -0.00030
Ge8 0.00001 -0.00099 0.00018
Ge9 0.00029 0.00016 0.00097
Ge10 0.00219 0.00027 -0.00054
Ge11 -0.00914 -0.00044 -0.06108
Ge12 0.00195 -0.00005 -0.00151
Ge13 -0.00918 -0.00069 -0.01126
Ge14 0.00007 0.00028 -0.00023
Ge15 -0.00025 0.00102 0.00018
Ge16 -0.00016 0.00091 -0.00024
Ge17 -0.00008 0.00021 -0.00141
Ge18 -0.00259 0.00004 -0.00018
Ge19 -0.00418 -0.00028 0.00527
Ge20 0.00273 -0.00022 0.00175
Ge21 0.00132 0.00014 -0.00040
Ge22 -0.00009 0.00011 0.00005
Ge23 0.00004 -0.00077 -0.00009
Ge24 0.00035 0.00162 0.00023
Ba1 0.00308 -0.00040 -0.00049
Ba2 -0.01509 0.00019 0.01062
Ba3 0.01631 0.00067 0.02765

Ge11 moved by 0.00007 0.00000 -0.01500
Ti1 0.00099 -0.00062 0.00025
Ti2 -0.00107 0.00057 -0.00209
Ti3 -0.00035 0.00006 -0.00035
Ti4 -0.00069 -0.00100 -0.00065
Ti5 0.00084 -0.00119 -0.00147
Ti6 0.00049 0.00038 -0.00366
Ti7 -0.01822 0.00101 -0.01307
Ti8 -0.00118 -0.00087 0.00002
Ti9 -0.00126 -0.00005 -0.00025
Ti10 0.00202 0.00006 0.00025
Ti11 0.00296 0.00096 -0.00384
Ti12 0.00055 -0.00041 0.00052
Ge1 0.00011 0.00015 0.00002
Ge2 0.00047 0.00026 0.00052
Ge3 -0.00426 -0.00061 -0.00289
Ge4 0.00025 0.00001 0.00016
Ge5 -0.00074 -0.00047 -0.00326
Ge6 -0.00057 0.00012 0.00021
Ge7 -0.00031 -0.00005 0.00010
Ge8 0.00020 -0.00097 0.00061
Ge9 0.00035 0.00016 0.00096
Ge10 -0.00152 0.00025 0.00064
Ge11 0.00625 -0.00044 0.06246
Ge12 0.00127 -0.00005 -0.00109
Ge13 0.00899 -0.00069 0.00973
Ge14 -0.00087 0.00031 0.00029
Ge15 -0.00013 0.00099 0.00010
Ge16 0.00013 0.00091 -0.00099
Ge17 0.00062 0.00017 -0.00031
Ge18 0.00274 0.00004 0.00003
Ge19 0.00028 -0.00030 -0.00655
Ge20 -0.00022 -0.00021 0.00098
Ge21 -0.00110 0.00013 -0.00029
Ge22 -0.00017 0.00009 -0.00013
Ge23 0.00023 -0.00076 -0.00008
Ge24 0.00034 0.00164 0.00034
Ba1 0.00304 -0.00037 0.00017
Ba2 0.02064 0.00016 -0.00923
Ba3 -0.02112 0.00068 -0.02816

Ge12 moved by 0.01492 -0.00154 0.00000
Ti1 -0.00011 -0.00072 -0.00260
Ti2 0.00109 0.00056 -0.00064
Ti3 -0.00027 0.00006 0.00031
Ti4 0.00055 -0.00098 0.00006
Ti5 0.01204 -0.00107 -0.00891
Ti6 0.00085 0.00039 0.00013
Ti7 -0.00028 0.00100 0.00017
Ti8 -0.00142 -0.00084 0.00052
Ti9 0.02689 -0.00041 0.01707
Ti10 0.00103 0.00006 0.00000
Ti11 -0.00035 0.00095 0.00073
Ti12 -0.00070 -0.00045 -0.00005
Ge1 -0.00009 0.00008 -0.00004
Ge2 -0.00015 0.00028 0.00037
Ge3 -0.00175 -0.00064 0.00071
Ge4 -0.00077 0.00008 0.00080
Ge5 -0.00003 -0.00049 -0.00008
Ge6 -0.00046 0.00013 0.00002
Ge7 -0.00070 -0.00004 0.00020
Ge8 -0.00025 -0.00102 0.00171
Ge9 0.05440 -0.00785 -0.01414
Ge10 0.00022 0.00027 0.00007
Ge11 0.00203 -0.00045 0.00118
Ge12 -0.12201 0.01004 -0.00657
Ge13 0.00007 -0.00069 -0.00068
Ge14 -0.00029 0.00027 -0.00019
Ge15 0.00072 0.00111 -0.00174
Ge16 0.00055 0.00067 0.00000
Ge17 0.00175 -0.00010 0.00278
Ge18 0.00023 0.00004 -0.00003
Ge19 -0.00120 -0.00030 -0.00196
Ge20 0.00768 -0.00034 0.00607
Ge21 0.00025 0.00012 -0.00042
Ge22 0.00007 0.00010 0.00016
Ge23 0.00205 -0.00068 0.00051
Ge24 -0.00031 0.00163 0.00004
Ba1 0.00292 -0.00044 0.00005
Ba2 0.01081 -0.00049 0.01029
Ba3 0.00489 0.00021 -0.00590

Ge12 moved by -0.01492 0.00154 0.00000
Ti1 0.00180 -0.00057 0.00367
Ti2 0.00006 0.00059 -0.00073
Ti3 -0.00087 0.00003 0.00013
Ti4 0.00010 -0.00098 -0.00037
Ti5 -0.01094 -0.00131 0.00663
Ti6 0.00015 0.00038 0.00005
Ti7 -0.00038 0.00101 0.00039
Ti8 0.00080 -0.00091 0.00005
Ti9 -0.02598 0.00030 -0.01689
Ti10 0.00002 0.00006 0.00069
Ti11 -0.00179 0.00098 0.00051
Ti12 -0.00032 -0.00042 0.00065
Ge1 0.00025 0.00023 0.00002
Ge2 0.00068 0.00025 0.00039
Ge3 -0.00375 -0.00059 -0.00128
Ge4 0.00028 -0.00006 -0.00021
Ge5 0.00023 -0.00047 -0.00018
Ge6 -0.00046 0.00011 -0.00020
Ge7 -0.00001 0.00000 -0.00040
Ge8 0.00042 -0.00094 -0.00092
Ge9 -0.05153 0.00741 0.01527
Ge10 0.00045 0.00025 0.00002
Ge11 -0.00456 -0.00042 0.00047
Ge12 0.12228 -0.00949 0.00452
Ge13 -0.00101 -0.00068 -0.00054
Ge14 -0.00050 0.00032 0.00025
Ge15 -0.00110 0.00090 0.00203
Ge16 -0.00053 0.00115 -0.00126
Ge17 -0.00132 0.00048 -0.00454
Ge18 -0.00005 0.00004 -0.00010
Ge19 -0.00269 -0.00028 0.00070
Ge20 -0.00527 -0.00008 -0.00368
Ge21 -0.00005 0.00015 -0.00034
Ge22 -0.00031 0.00011 -0.00025
Ge23 -0.00177 -0.00085 -0.00071
Ge24 0.00099 0.00164 0.00055
Ba1 0.00319 -0.00033 -0.00036
Ba2 -0.00580 0.00088 -0.00920
Ba3 -0.01073 0.00119 0.00518

Ge12 moved by -0.00007 0.00000 0.01500
Ti1 0.00027 -0.00065 0.00339
Ti2 0.00052 0.00057 -0.00078
Ti3 -0.00048 0.00005 0.00036
Ti4 -0.00027 -0.00097 0.00001
Ti5 -0.00068 -0.00120 -0.00623
Ti6 0.00066 0.00038 -0.00011
Ti7 -0.00057 0.00100 0.00043
Ti8 -0.00023 -0.00088 0.00034
Ti9 0.00750 -0.00004 0.00429
Ti10 0.00045 0.00005 0.00065
Ti11 -0.00110 0.00096 0.00029
Ti12 -0.00071 -0.00043 0.00049
Ge1 0.00171 0.00015 -0.00101
Ge2 0.00051 0.00027 0.00019
Ge3 -0.00202 -0.00063 0.00039
Ge4 0.00074 0.00002 0.00040
Ge5 0.00002 -0.00047 -0.00005
Ge6 -0.00063 0.00012 -0.00005
Ge7 0.00006 -0.00001 -0.00032
Ge8 -0.00026 -0.00099 0.00134
Ge9 -0.01137 0.00017 0.00827
Ge10 0.00055 0.00026 0.00014
Ge11 -0.00050 -0.00042 0.00063
Ge12 -0.00329 -0.00006 -0.06695
Ge13 -0.00036 -0.00068 -0.00077
Ge14 -0.00013 0.00030 0.00016
Ge15 -0.00066 0.00100 0.00053
Ge16 0.00027 0.00092 0.00010
Ge17 0.00915 0.00019 0.00363
Ge18 0.00032 0.00004 -0.00010
Ge19 -0.00184 -0.00029 -0.00045
Ge20 -0.00330 -0.00022 0.03902
Ge21 0.00010 0.00014 -0.00009
Ge22 -0.00031 0.00010 -0.00009
Ge23 0.00121 -0.00078 -0.00111
Ge24 0.00009 0.00164 0.00104
Ba1 0.00271 -0.00037 -0.00004
Ba2 0.01149 0.00016 0.01132
Ba3 -0.00968 0.00068 0.00075

Ge12 moved by 0.00007 0.00000 -0.01500
Ti1 0.00134 -0.00064 -0.00247
Ti2 0.00064 0.00058 -0.00060
Ti3 -0.00068 0.00004 0.00009
Ti4 0.00095 -0.00099 -0.00030
Ti5 0.00174 -0.00120 0.00387
Ti6 0.00035 0.00038 0.00028
Ti7 -0.00011 0.00101 0.00014
Ti8 -0.00036 -0.00086 0.00021
Ti9 -0.00772 -0.00006 -0.00471
Ti10 0.00060 0.00007 0.00006
Ti11 -0.00104 0.00097 0.00097
Ti12 -0.00031 -0.00045 0.00013
Ge1 -0.00146 0.00016 0.00094
Ge2 0.00002 0.00027 0.00057
Ge3 -0.00347 -0.00061 -0.00096
Ge4 -0.00129 0.00001 0.00043
Ge5 0.00018 -0.00048 -0.00021
Ge6 -0.00030 0.00012 -0.00015
Ge7 -0.00075 -0.00003 0.00011
Ge8 0.00042 -0.00097 -0.00055
Ge9 0.01168 0.00016 -0.00598
Ge10 0.00012 0.00027 -0.00005
Ge11 -0.00198 -0.00045 0.00104
Ge12 0.00669 -0.00004 0.06074
Ge13 -0.00058 -0.00069 -0.00045
Ge14 -0.00066 0.00030 -0.00009
Ge15 0.00026 0.00102 -0.00022
Ge16 -0.00031 0.00090 -0.00134
Ge17 -0.00846 0.00019 -0.00518
Ge18 -0.00014 0.00004 -0.00002
Ge19 -0.00206 -0.00029 -0.00084
Ge20 0.00601 -0.00020 -0.03304
Ge21 0.00011 0.00013 -0.00067
Ge22 0.00006 0.00010 0.00000
Ge23 -0.00094 -0.00075 0.00091
Ge24 0.00058 0.00163 -0.00046
Ba1 0.00341 -0.00040 -0.00026
Ba2 -0.00673 0.00018 -0.01012
Ba3 0.00415 0.00067 -0.00181

Ge13 moved by 0.01492 -0.00154 0.00000
Ti1 0.00045 -0.00065 0.00067
Ti2 0.00134 0.00029 0.00172
Ti3 -0.00002 0.00019 0.00007
Ti4 0.00004 -0.00097 -0.00008
Ti5 0.00027 -0.00117 -0.00147
Ti6 0.07278 -0.00030 0.00175
Ti7 -0.00055 -0.00359 0.00321
Ti8 0.00044 -0.00092 0.00014
Ti9 -0.00077 -0.00004 0.00007
Ti10 0.00135 -0.00017 -0.00214
Ti11 0.00040 -0.00384 -0.00158
Ti12 -0.00063 -0.00044 0.00025
Ge1 0.00018 0.00015 0.00000
Ge2 0.00119 0.00040 0.00045
Ge3 -0.00265 -0.00072 0.00009
Ge4 -0.00033 -0.00001 0.00020
Ge5 -0.00135 -0.00073 0.00229
Ge6 -0.00035 0.00009 -0.00001
Ge7 -0.00047 -0.00003 -0.00017
Ge8 0.00032 -0.00098 0.00058
Ge9 0.00048 0.00015 0.00098
Ge10 0.00011 0.00033 0.00132
Ge11 0.08385 -0.00995 -0.00805
Ge12 0.00216 -0.00006 -0.00118
Ge13 -0.16534 0.01986 0.00288
Ge14 0.00076 0.00029 0.00052
Ge15 -0.00032 0.00101 -0.00003
Ge16 -0.00015 0.00094 -0.00068
Ge17 0.00064 0.00018 -0.00087
Ge18 -0.00013 0.00009 -0.00157
Ge19 -0.00148 -0.00028 -0.00176
Ge20 0.00148 -0.00022 0.00129
Ge21 -0.00100 -0.00020 -0.00143
Ge22 0.00096 0.00011 -0.00074
Ge23 0.00021 -0.00077 0.00014
Ge24 0.00044 0.00164 0.00011
Ba1 0.00309 -0.00037 0.00004
Ba2 0.00154 0.00026 0.00283
Ba3 0.00100 0.00049 0.00016

Ge13 moved by -0.01492 0.00154 0.00000
Ti1 0.00121 -0.00064 0.00033
Ti2 -0.00017 0.00086 -0.00312
Ti3 -0.00117 -0.00010 0.00039
Ti4 0.00062 -0.00099 -0.00021
Ti5 0.00071 -0.00123 -0.00078
Ti6 -0.07599 0.00100 -0.00167
Ti7 0.00016 0.00575 -0.00257
Ti8 -0.00109 -0.00082 0.00043
Ti9 0.00046 -0.00006 -0.00060
Ti10 -0.00028 0.00030 0.00287
Ti11 -0.00231 0.00590 0.00261
Ti12 -0.00039 -0.00044 0.00036
Ge1 -0.00002 0.00015 -0.00003
Ge2 -0.00067 0.00013 0.00031
Ge3 -0.00282 -0.00051 -0.00065
Ge4 -0.00014 0.00003 0.00048
Ge5 0.00150 -0.00022 -0.00250
Ge6 -0.00055 0.00014 -0.00018
Ge7 -0.00023 -0.00002 -0.00003
Ge8 -0.00012 -0.00098 0.00020
Ge9 0.00016 0.00017 0.00095
Ge10 0.00058 0.00019 -0.00128
Ge11 -0.08400 0.00804 0.00919
Ge12 0.00108 -0.00005 -0.00141
Ge13 0.16553 -0.02039 -0.00355
Ge14 -0.00159 0.00031 -0.00049
Ge15 -0.00006 0.00101 0.00031
Ge16 0.00011 0.00088 -0.00055
Ge17 -0.00012 0.00020 -0.00085
Ge18 0.00034 -0.00002 0.00149
Ge19 -0.00240 -0.00029 0.00046
Ge20 0.00107 -0.00021 0.00144
Ge21 0.00117 0.00047 0.00063
Ge22 -0.00125 0.00009 0.00070
Ge23 0.00007 -0.00076 -0.00033
Ge24 0.00023 0.00163 0.00048
Ba1 0.00303 -0.00040 -0.00037
Ba2 0.00356 0.00007 -0.00145
Ba3 -0.00626 0.00085 -0.00099

Ge13 moved by -0.00007 0.00000 0.01500
Ti1 0.00082 -0.00064 0.00045
Ti2 0.00283 0.00057 0.00251
Ti3 -0.00068 0.00004 -0.00276
Ti4 0.00019 -0.00098 -0.00019
Ti5 0.00063 -0.00120 -0.00106
Ti6 0.00273 0.00038 -0.00369
Ti7 0.01445 0.00101 0.05249
Ti8 -0.00030 -0.00088 0.00019
Ti9 0.00012 -0.00005 -0.00034
Ti10 -0.00147 0.00006 0.00387
Ti11 -0.01236 0.00096 0.05440
Ti12 -0.00015 -0.00045 0.00091
Ge1 0.00006 0.00015 0.00021
Ge2 0.00047 0.00026 -0.00077
Ge3 -0.00329 -0.00061 -0.00154
Ge4 -0.00069 0.00001 0.00055
Ge5 -0.00054 -0.00047 0.00819
Ge6 -0.00063 0.00012 -0.00047
Ge7 -0.00027 -0.00003 -0.00029
Ge8 0.00013 -0.00097 0.00054
Ge9 0.00045 0.00016 0.00101
Ge10 0.00037 0.00026 0.00036
Ge11 -0.01243 -0.00044 -0.00952
Ge12 0.00155 -0.00005 -0.00146
Ge13 0.00425 -0.00069 -0.11540
Ge14 -0.00038 0.00030 0.00011
Ge15 -0.00013 0.00100 0.00009
Ge16 -0.00011 0.00090 -0.00063
Ge17 0.00021 0.00019 -0.00092
Ge18 -0.00116 0.00004 0.00005
Ge19 -0.00223 -0.00030 -0.00160
Ge20 0.00139 -0.00021 0.00144
Ge21 0.00074 0.00014 0.00976
Ge22 -0.00048 0.00011 -0.00020
Ge23 0.00012 -0.00076 -0.00008
Ge24 0.00024 0.00164 0.00033
Ba1 0.00310 -0.00039 -0.00037
Ba2 0.00173 0.00018 0.00179
Ba3 0.00065 0.00068 0.00207

Ge13 moved by 0.00007 0.00000 -0.01500
Ti1 0.00082 -0.00064 0.00056
Ti2 -0.00167 0.00058 -0.00391
Ti3 -0.00044 0.00005 0.00320
Ti4 0.00046 -0.00098 -0.00013
Ti5 0.00035 -0.00120 -0.00120
Ti6 -0.00141 0.00038 0.00398
Ti7 -0.01571 0.00100 -0.05366
Ti8 -0.00032 -0.00086 0.00039
Ti9 -0.00045 -0.00006 -0.00019
Ti10 0.00250 0.00006 -0.00314
Ti11 0.00963 0.00097 -0.05138
Ti12 -0.00088 -0.00043 -0.00028
Ge1 0.00010 0.00015 -0.00023
Ge2 0.00006 0.00027 0.00153
Ge3 -0.00222 -0.00063 0.00099
Ge4 0.00019 0.00001 0.00013
Ge5 0.00073 -0.00048 -0.00858
Ge6 -0.00030 0.00011 0.00029
Ge7 -0.00041 -0.00001 0.00010
Ge8 0.00007 -0.00099 0.00025
Ge9 0.00020 0.00016 0.00092
Ge10 0.00023 0.00027 -0.00023
Ge11 0.00939 -0.00044 0.01149
Ge12 0.00169 -0.00005 -0.00114
Ge13 -0.00379 -0.00069 0.11368
Ge14 -0.00039 0.00029 -0.00004
Ge15 -0.00026 0.00101 0.00018
Ge16 0.00007 0.00092 -0.00061
Ge17 0.00031 0.00019 -0.00079
Ge18 0.00127 0.00004 -0.00023
Ge19 -0.00169 -0.00028 0.00028
Ge20 0.00114 -0.00022 0.00130
Ge21 -0.00052 0.00013 -0.01034
Ge22 0.00025 0.00010 0.00010
Ge23 0.00015 -0.00077 -0.00009
Ge24 0.00044 0.00163 0.00025
Ba1 0.00304 -0.00039 0.00004
Ba2 0.00338 0.00017 -0.00038
Ba3 -0.00603 0.00067 -0.00306

Ge14 moved by 0.01492 -0.00154 0.00000
Ti1 0.00071 -0.00068 0.00035
Ti2 0.01037 -0.00004 -0.00710
Ti3 0.00185 0.00008 -0.00107
Ti4 0.00518 -0.00541 0.00489
Ti5 -0.00237 -0.00123 -0.00084
Ti6 0.01178 -0.00021 0.00779
Ti7 -0.00327 0.00110 -0.00024
Ti8 0.00389 -0.00549 -0.00467
Ti9 -0.00041 -0.00011 0.00033
Ti10 0.00086 -0.00005 0.00076
Ti11 0.00065 0.00100 0.00135
Ti12 -0.00018 -0.00043 0.00046
Ge1 0.00064 0.00013 -0.00008
Ge2 -0.00168 0.00030 0.00098
Ge3 -0.00241 -0.00067 -0.00055
Ge4 -0.00011 0.00002 0.00030
Ge5 0.00085 -0.00048 -0.00022
Ge6 -0.00358 0.00000 0.00111
Ge7 -0.00047 0.00010 0.00164
Ge8 0.00684 -0.00096 0.00560
Ge9 0.00110 0.00015 0.00110
Ge10 0.06058 -0.00535 -0.00002
Ge11 -0.00104 -0.00048 0.00130
Ge12 0.00172 -0.00006 -0.00104
Ge13 0.00071 -0.00069 -0.00060
Ge14 -0.11099 0.01695 -0.00127
Ge15 0.01444 0.00036 0.00034
Ge16 0.00716 0.00094 -0.00643
Ge17 0.00009 0.00022 -0.00100
Ge18 -0.00191 0.00009 -0.00096
Ge19 -0.00274 -0.00026 -0.00087
Ge20 0.00129 -0.00021 0.00136
Ge21 0.00031 0.00013 0.00008
Ge22 -0.00338 -0.00003 -0.00101
Ge23 -0.00023 -0.00063 -0.00187
Ge24 0.00095 0.00150 0.00014
Ba1 0.00294 -0.00040 -0.00018
Ba2 0.00253 0.00017 0.00063
Ba3 -0.00272 0.00069 -0.00049

Ge14 moved by -0.01492 0.00154 0.00000
Ti1 0.00091 -0.00060 0.00063
Ti2 -0.00855 0.00118 0.00528
Ti3 -0.00302 0.00001 0.00152
Ti4 -0.00435 0.00364 -0.00511
Ti5 0.00333 -0.00116 -0.00142
Ti6 -0.01011 0.00096 -0.00711
Ti7 0.00278 0.00090 0.00078
Ti8 -0.00423 0.00393 0.00511
Ti9 0.00010 0.00001 -0.00087
Ti10 0.00018 0.00017 -0.00005
Ti11 -0.00282 0.00093 -0.00013
Ti12 -0.00090 -0.00046 0.00016
Ge1 -0.00050 0.00017 0.00006
Ge2 0.00220 0.00023 -0.00029
Ge3 -0.00307 -0.00056 0.00000
Ge4 -0.00039 0.00000 0.00039
Ge5 -0.00064 -0.00047 -0.00001
Ge6 0.00273 0.00023 -0.00125
Ge7 -0.00017 -0.00015 -0.00184
Ge8 -0.00678 -0.00100 -0.00497
Ge9 -0.00046 0.00017 0.00083
Ge10 -0.05818 0.00527 0.00014
Ge11 -0.00143 -0.00040 0.00036
Ge12 0.00152 -0.00005 -0.00157
Ge13 -0.00164 -0.00068 -0.00062
Ge14 0.10701 -0.01610 0.00134
Ge15 -0.01514 0.00168 -0.00007
Ge16 -0.00732 0.00087 0.00535
Ge17 0.00044 0.00016 -0.00072
Ge18 0.00209 0.00000 0.00088
Ge19 -0.00114 -0.00032 -0.00043
Ge20 0.00125 -0.00022 0.00138
Ge21 -0.00010 0.00013 -0.00082
Ge22 0.00318 0.00023 0.00088
Ge23 0.00054 -0.00090 0.00171
Ge24 -0.00026 0.00176 0.00044
Ba1 0.00318 -0.00037 -0.00015
Ba2 0.00254 0.00017 0.00076
Ba3 -0.00281 0.00066 -0.00052

Ge14 moved by -0.00007 0.00000 0.01500
Ti1 0.00016 -0.00064 0.00040
Ti2 -0.00866 0.00060 0.00924
Ti3 -0.00260 0.00004 0.00110
Ti4 0.01333 -0.00099 0.04687
Ti5 0.00041 -0.00120 -0.00038
Ti6 0.01162 0.00036 0.01080
Ti7 -0.00059 0.00100 0.00206
Ti8 -0.01317 -0.00084 0.05061
Ti9 0.00085 -0.00005 -0.00036
Ti10 0.00043 0.00006 0.00305
Ti11 0.00039 0.00097 0.00153
Ti12 -0.00044 -0.00045 0.00312
Ge1 -0.00013 0.00014 0.00004
Ge2 0.00043 0.00027 -0.00101
Ge3 -0.00239 -0.00061 -0.00069
Ge4 0.00007 0.00002 0.00042
Ge5 -0.00045 -0.00049 -0.00002
Ge6 -0.00149 0.00012 0.00818
Ge7 0.00153 -0.00003 0.00123
Ge8 0.00693 -0.00097 0.00158
Ge9 0.00042 0.00016 0.00093
Ge10 0.00012 0.00026 -0.00726
Ge11 -0.00112 -0.00045 0.00056
Ge12 0.00139 -0.00005 -0.00118
Ge13 0.00004 -0.00067 -0.00054
Ge14 -0.00061 0.00028 -0.13603
Ge15 -0.00028 0.00101 -0.00160
Ge16 -0.00767 0.00092 0.00090
Ge17 0.00000 0.00019 -0.00077
Ge18 -0.00021 0.00003 -0.00158
Ge19 -0.00149 -0.00030 -0.00032
Ge20 0.00112 -0.00022 0.00151
Ge21 -0.00023 0.00013 -0.00053
Ge22 0.00120 0.00010 0.00782
Ge23 -0.00188 -0.00078 0.00148
Ge24 0.00020 0.00164 -0.00082
Ba1 0.00297 -0.00039 -0.00033
Ba2 0.00257 0.00017 0.00053
Ba3 -0.00284 0.00069 -0.00053

Ge14 moved by 0.00007 0.00000 -0.01500
Ti1 0.00149 -0.00064 0.00061
Ti2 0.01024 0.00055 -0.01100
Ti3 0.00146 0.00005 -0.00068
Ti4 -0.01342 -0.00097 -0.04881
Ti5 0.00058 -0.00120 -0.00189
Ti6 -0.01016 0.00040 -0.01024
Ti7 -0.00011 0.00101 -0.00149
Ti8 0.01185 -0.00090 -0.04833
Ti9 -0.00116 -0.00005 -0.00019
Ti10 0.00064 0.00006 -0.00233
Ti11 -0.00252 0.00096 -0.00026
Ti12 -0.00059 -0.00043 -0.00252
Ge1 0.00028 0.00016 -0.00006
Ge2 0.00010 0.00026 0.00173
Ge3 -0.00312 -0.00062 0.00015
Ge4 -0.00058 0.00001 0.00028
Ge5 0.00068 -0.00047 -0.00024
Ge6 0.00061 0.00011 -0.00853
Ge7 -0.00221 -0.00002 -0.00142
Ge8 -0.00684 -0.00098 -0.00073
Ge9 0.00024 0.00016 0.00100
Ge10 -0.00007 0.00026 0.00736
Ge11 -0.00136 -0.00043 0.00109
Ge12 0.00184 -0.00006 -0.00142
Ge13 -0.00096 -0.00070 -0.00069
Ge14 0.00101 0.00031 0.13602
Ge15 -0.00001 0.00100 0.00188
Ge16 0.00752 0.00090 -0.00219
Ge17 0.00052 0.00019 -0.00094
Ge18 0.00039 0.00005 0.00147
Ge19 -0.00240 -0.00028 -0.00098
Ge20 0.00142 -0.00021 0.00122
Ge21 0.00046 0.00014 -0.00023
Ge22 -0.00141 0.00011 -0.00775
Ge23 0.00213 -0.00075 -0.00166
Ge24 0.00046 0.00163 0.00140
Ba1 0.00315 -0.00038 0.00001
Ba2 0.00251 0.00017 0.00086
Ba3 -0.00269 0.00066 -0.00049

Ge15 moved by 0.01492 -0.00154 0.00000
Ti1 0.00019 -0.00022 0.00131
Ti2 0.00168 0.00049 -0.00102
Ti3 -0.00003 0.00001 -0.00010
Ti4 0.01986 -0.00150 -0.01352
Ti5 0.03474 -0.00349 -0.00134
Ti6 0.00209 0.00031 0.00071
Ti7 -0.00168 0.00098 0.00034
Ti8 0.01713 -0.00150 0.01076
Ti9 0.00188 0.00023 -0.00198
Ti10 0.00026 0.00004 0.00016
Ti11 -0.00073 0.00094 0.00116
Ti12 -0.00165 -0.00054 0.00058
Ge1 0.00823 0.00007 0.00727
Ge2 0.00095 0.00021 -0.00023
Ge3 -0.00260 -0.00061 -0.00042
Ge4 0.00207 0.00005 0.00160
Ge5 0.00019 -0.00048 -0.00008
Ge6 -0.00068 0.00025 -0.00216
Ge7 0.00208 -0.00078 0.00032
Ge8 -0.00439 -0.00488 0.00161
Ge9 0.00608 -0.00003 -0.00561
Ge10 0.00139 0.00034 -0.00001
Ge11 -0.00081 -0.00043 0.00077
Ge12 0.00252 0.00005 -0.00176
Ge13 -0.00060 -0.00069 -0.00055
Ge14 0.01449 -0.00038 -0.00004
Ge15 -0.10352 0.01430 0.00101
Ge16 -0.00537 -0.00349 0.00003
Ge17 0.00008 0.00005 -0.00090
Ge18 0.00096 -0.00001 0.00055
Ge19 -0.00166 -0.00026 -0.00070
Ge20 0.00094 -0.00026 0.00100
Ge21 -0.00011 0.00014 -0.00061
Ge22 -0.00035 0.00023 0.00205
Ge23 0.00213 -0.00146 0.00006
Ge24 0.00176 0.00194 0.00007
Ba1 0.00289 -0.00035 -0.00089
Ba2 0.00258 0.00013 0.00099
Ba3 -0.00304 0.00067 -0.00041

Ge15 moved by -0.01492 0.00154 0.00000
Ti1 0.00132 -0.00106 -0.00035
Ti2 -0.00056 0.00065 -0.00033
Ti3 -0.00109 0.00008 0.00055
Ti4 -0.01821 -0.00045 0.01208
Ti5 -0.03576 0.00139 -0.00091
Ti6 -0.00112 0.00045 -0.00056
Ti7 0.00101 0.00103 0.00023
Ti8 -0.01676 -0.00023 -0.00909
Ti9 -0.00227 -0.00034 0.00148
Ti10 0.00076 0.00008 0.00054
Ti11 -0.00141 0.00099 0.00009
Ti12 0.00059 -0.00033 0.00003
Ge1 -0.00812 0.00023 -0.00746
Ge2 -0.00043 0.00032 0.00098
Ge3 -0.00288 -0.00062 -0.00014
Ge4 -0.00254 -0.00002 -0.00092
Ge5 0.00001 -0.00047 -0.00018
Ge6 -0.00022 -0.00001 0.00192
Ge7 -0.00268 0.00075 -0.00041
Ge8 0.00463 0.00289 -0.00035
Ge9 -0.00552 0.00037 0.00770
Ge10 -0.00062 0.00018 0.00009
Ge11 -0.00166 -0.00044 0.00089
Ge12 0.00070 -0.00016 -0.00086
Ge13 -0.00034 -0.00068 -0.00068
Ge14 -0.01509 0.00095 0.00008
Ge15 0.10298 -0.01254 -0.00061
Ge16 0.00540 0.00527 -0.00174
Ge17 0.00045 0.00034 -0.00081
Ge18 -0.00080 0.00009 -0.00066
Ge19 -0.00221 -0.00032 -0.00058
Ge20 0.00158 -0.00017 0.00172
Ge21 0.00031 0.00013 -0.00014
Ge22 0.00013 -0.00002 -0.00209
Ge23 -0.00180 -0.00005 -0.00035
Ge24 -0.00107 0.00132 0.00049
Ba1 0.00322 -0.00042 0.00056
Ba2 0.00248 0.00021 0.00042
Ba3 -0.00249 0.00068 -0.00060

Ge15 moved by -0.00007 0.00000 0.01500
Ti1 -0.00001 -0.00062 0.00135
Ti2 -0.00020 0.00059 -0.00133
Ti3 -0.00070 0.00003 0.00073
Ti4 -0.00712 -0.00098 0.01054
Ti5 0.00194 -0.00121 0.01171
Ti6 0.00167 0.00038 -0.00009
Ti7 -0.00025 0.00101 0.00043
Ti8 0.00642 -0.00088 0.00903
Ti9 0.00038 -0.00009 0.00139
Ti10 0.00048 0.00007 0.00011
Ti11 -0.00077 0.00095 0.00123
Ti12 -0.00015 -0.00044 -0.00140
Ge1 0.00581 0.00015 0.00266
Ge2 -0.00027 0.00026 0.00097
Ge3 -0.00268 -0.00060 -0.00043
Ge4 0.00086 0.00001 -0.00094
Ge5 0.00014 -0.00048 0.00014
Ge6 -0.00240 0.00012 0.00153
Ge7 -0.00092 -0.00003 0.01549
Ge8 0.00283 -0.00097 0.03831
Ge9 -0.00458 0.00019 0.00157
Ge10 -0.00006 0.00025 0.00022
Ge11 -0.00152 -0.00044 0.00087
Ge12 -0.00029 -0.00004 -0.00094
Ge13 -0.00064 -0.00067 -0.00066
Ge14 -0.00031 0.00030 -0.00171
Ge15 0.00044 0.00100 -0.14836
Ge16 -0.00311 0.00091 0.04036
Ge17 0.00018 0.00019 -0.00091
Ge18 0.00038 0.00003 0.00034
Ge19 -0.00213 -0.00029 -0.00045
Ge20 0.00101 -0.00020 0.00128
Ge21 0.00012 0.00014 -0.00052
Ge22 0.00165 0.00011 0.00123
Ge23 -0.00001 -0.00075 0.01715
Ge24 0.00012 0.00164 -0.00141
Ba1 0.00331 -0.00040 0.00009
Ba2 0.00273 0.00017 0.00119
Ba3 -0.00238 0.00067 -0.00076

Ge15 moved by 0.00007 0.00000 -0.01500
Ti1 0.00169 -0.00067 -0.00046
Ti2 0.00133 0.00056 -0.00004
Ti3 -0.00044 0.00006 -0.00029
Ti4 0.00859 -0.00098 -0.01145
Ti5 -0.00037 -0.00119 -0.01400
Ti6 -0.00072 0.00038 0.00026
Ti7 -0.00042 0.00100 0.00013
Ti8 -0.00637 -0.00086 -0.00796
Ti9 -0.00071 -0.00002 -0.00184
Ti10 0.00056 0.00005 0.00059
Ti11 -0.00136 0.00098 0.00002
Ti12 -0.00087 -0.00043 0.00202
Ge1 -0.00572 0.00016 -0.00277
Ge2 0.00081 0.00028 -0.00020
Ge3 -0.00281 -0.00063 -0.00012
Ge4 -0.00138 0.00002 0.00168
Ge5 0.00005 -0.00047 -0.00041
Ge6 0.00149 0.00011 -0.00175
Ge7 0.00014 -0.00002 -0.01593
Ge8 -0.00279 -0.00098 -0.03933
Ge9 0.00512 0.00014 0.00039
Ge10 0.00074 0.00027 -0.00013
Ge11 -0.00095 -0.00043 0.00080
Ge12 0.00351 -0.00006 -0.00167
Ge13 -0.00030 -0.00071 -0.00057
Ge14 -0.00057 0.00029 0.00177
Ge15 -0.00214 0.00101 0.14870
Ge16 0.00305 0.00091 -0.03971
Ge17 0.00033 0.00019 -0.00079
Ge18 -0.00018 0.00005 -0.00046
Ge19 -0.00176 -0.00029 -0.00085
Ge20 0.00153 -0.00022 0.00148
Ge21 0.00008 0.00013 -0.00022
Ge22 -0.00189 0.00009 -0.00131
Ge23 0.00019 -0.00077 -0.01709
Ge24 0.00052 0.00163 0.00200
Ba1 0.00280 -0.00037 -0.00043
Ba2 0.00233 0.00018 0.00020
Ba3 -0.00316 0.00067 -0.00025

Ge16 moved by 0.01492 -0.00154 0.00000
Ti1 -0.00087 -0.00079 -0.00041
Ti2 0.00093 0.00052 -0.00013
Ti3 0.00027 0.00010 0.00023
Ti4 0.00012 -0.00064 -0.00273
Ti5 0.02187 -0.00178 0.01365
Ti6 -0.00232 0.00022 -0.00002
Ti7 0.00015 0.00102 0.00037
Ti8 0.03620 -0.00311 0.00026
Ti9 0.02583 -0.00072 -0.01809
Ti10 0.00090 0.00001 -0.00015
Ti11 -0.00057 0.00099 0.00083
Ti12 -0.00068 -0.00008 0.00275
Ge1 0.00033 0.00033 0.00207
Ge2 -0.00033 0.00028 0.00035
Ge3 -0.00282 -0.00063 -0.00044
Ge4 0.00056 0.00003 0.00062
Ge5 0.00030 -0.00047 -0.00034
Ge6 0.00036 0.00002 -0.00007
Ge7 0.00102 0.00032 -0.00007
Ge8 0.00310 -0.00176 0.00144
Ge9 0.01116 0.00000 0.00044
Ge10 0.00216 0.00029 -0.00178
Ge11 -0.00136 -0.00049 0.00069
Ge12 0.00213 -0.00028 -0.00100
Ge13 -0.00059 -0.00064 -0.00070
Ge14 0.00690 0.00035 -0.00755
Ge15 -0.00558 -0.00336 -0.00267
Ge16 -0.10813 0.01366 0.00406
Ge17 0.00088 0.00043 -0.00289
Ge18 0.00176 0.00007 0.00164
Ge19 -0.00216 -0.00032 -0.00045
Ge20 0.00119 -0.00018 0.00131
Ge21 0.00022 0.00014 -0.00020
Ge22 0.00646 0.00012 0.00691
Ge23 -0.00495 -0.00491 0.00233
Ge24 0.00309 0.00085 -0.00059
Ba1 0.00266 -0.00041 -0.00037
Ba2 0.00283 0.00017 0.00095
Ba3 -0.00311 0.00071 -0.00024

Ge16 moved by -0.01492 0.00154 0.00000
Ti1 0.00251 -0.00051 0.00141
Ti2 0.00023 0.00062 -0.00127
Ti3 -0.00143 -0.00001 0.00021
Ti4 0.00057 -0.00133 0.00239
Ti5 -0.02213 -0.00065 -0.01708
Ti6 0.00335 0.00054 0.00018
Ti7 -0.00083 0.00099 0.00019
Ti8 -0.03469 0.00109 0.00032
Ti9 -0.02746 0.00059 0.01887
Ti10 0.00016 0.00011 0.00088
Ti11 -0.00157 0.00094 0.00043
Ti12 -0.00030 -0.00080 -0.00211
Ge1 -0.00015 -0.00002 -0.00213
Ge2 0.00086 0.00025 0.00041
Ge3 -0.00268 -0.00060 -0.00012
Ge4 -0.00105 0.00000 0.00011
Ge5 -0.00010 -0.00048 0.00008
Ge6 -0.00129 0.00022 -0.00011
Ge7 -0.00176 -0.00036 -0.00014
Ge8 -0.00293 -0.00020 -0.00061
Ge9 -0.01058 0.00033 0.00147
Ge10 -0.00148 0.00024 0.00189
Ge11 -0.00112 -0.00039 0.00098
Ge12 0.00105 0.00018 -0.00158
Ge13 -0.00034 -0.00073 -0.00052
Ge14 -0.00759 0.00024 0.00749
Ge15 0.00518 0.00540 0.00355
Ge16 0.10839 -0.01157 -0.00546
Ge17 -0.00034 -0.00005 0.00118
Ge18 -0.00156 0.00001 -0.00179
Ge19 -0.00172 -0.00026 -0.00085
Ge20 0.00134 -0.00024 0.00143
Ge21 -0.00002 0.00013 -0.00055
Ge22 -0.00664 0.00008 -0.00688
Ge23 0.00521 0.00341 -0.00308
Ge24 -0.00244 0.00240 0.00113
Ba1 0.00347 -0.00036 0.00003
Ba2 0.00224 0.00018 0.00042
Ba3 -0.00243 0.00064 -0.00077

Ge16 moved by -0.00007 0.00000 0.01500
Ti1 0.00119 -0.00066 -0.00284
Ti2 0.00083 0.00058 -0.00083
Ti3 -0.00060 0.00005 0.00036
Ti4 0.00128 -0.00098 0.00173
Ti5 0.01084 -0.00121 0.01276
Ti6 0.00076 0.00037 0.00143
Ti7 -0.00067 0.00100 -0.00004
Ti8 -0.00116 -0.00086 0.00779
Ti9 -0.01561 -0.00004 0.01694
Ti10 0.00000 0.00006 0.00040
Ti11 -0.00095 0.00097 0.00034
Ti12 -0.00228 -0.00044 0.00162
Ge1 0.00186 0.00015 0.00082
Ge2 0.00032 0.00027 0.00082
Ge3 -0.00278 -0.00061 -0.00021
Ge4 -0.00020 0.00001 0.00168
Ge5 0.00014 -0.00048 -0.00021
Ge6 -0.00031 0.00013 -0.00123
Ge7 -0.00035 -0.00002 -0.00213
Ge8 -0.00005 -0.00098 0.01878
Ge9 0.00056 0.00016 -0.00270
Ge10 -0.00072 0.00026 0.00010
Ge11 -0.00094 -0.00044 0.00121
Ge12 0.00225 -0.00005 -0.00059
Ge13 -0.00053 -0.00069 -0.00062
Ge14 -0.00631 0.00030 0.00159
Ge15 0.00079 0.00102 0.03929
Ge16 0.00603 0.00091 -0.15815
Ge17 -0.00221 0.00019 0.00035
Ge18 0.00114 0.00004 0.00000
Ge19 -0.00172 -0.00030 -0.00057
Ge20 0.00067 -0.00023 0.00273
Ge21 0.00011 0.00014 -0.00046
Ge22 0.00572 0.00009 0.00155
Ge23 -0.00067 -0.00078 0.03914
Ge24 0.00074 0.00164 0.01970
Ba1 0.00338 -0.00038 -0.00062
Ba2 0.00246 0.00018 0.00046
Ba3 -0.00308 0.00067 -0.00034

Ge16 moved by 0.00007 0.00000 -0.01500
Ti1 0.00043 -0.00063 0.00386
Ti2 0.00034 0.00057 -0.00054
Ti3 -0.00055 0.00004 0.00008
Ti4 -0.00069 -0.00098 -0.00220
Ti5 -0.01071 -0.00120 -0.01555
Ti6 0.00020 0.00039 -0.00127
Ti7 0.00000 0.00101 0.00061
Ti8 0.00010 -0.00088 -0.00720
Ti9 0.01434 -0.00006 -0.01684
Ti10 0.00107 0.00007 0.00030
Ti11 -0.00120 0.00096 0.00091
Ti12 0.00122 -0.00044 -0.00084
Ge1 -0.00167 0.00015 -0.00086
Ge2 0.00019 0.00027 -0.00006
Ge3 -0.00271 -0.00062 -0.00035
Ge4 -0.00026 0.00001 -0.00097
Ge5 0.00007 -0.00047 -0.00005
Ge6 -0.00061 0.00011 0.00104
Ge7 -0.00026 -0.00002 0.00193
Ge8 0.00032 -0.00097 -0.01825
Ge9 0.00018 0.00017 0.00464
Ge10 0.00142 0.00026 -0.00001
Ge11 -0.00153 -0.00044 0.00045
Ge12 0.00099 -0.00005 -0.00203
Ge13 -0.00040 -0.00069 -0.00061
Ge14 0.00560 0.00030 -0.00152
Ge15 -0.00107 0.00100 -0.04082
Ge16 -0.00454 0.00091 0.15685
Ge17 0.00274 0.00019 -0.00205
Ge18 -0.00092 0.00004 -0.00012
Ge19 -0.00216 -0.00028 -0.00073
Ge20 0.00189 -0.00020 0.00000
Ge21 0.00010 0.00013 -0.00029
Ge22 -0.00590 0.00011 -0.00164
Ge23 0.00104 -0.00075 -0.03756
Ge24 0.00000 0.00163 -0.01884
Ba1 0.00272 -0.00040 0.00028
Ba2 0.00260 0.00016 0.00094
Ba3 -0.00246 0.00068 -0.00068

Ge17 moved by 0.01492 -0.00154 0.00000
Ti1 0.00494 -0.00322 0.00273
Ti2 0.00015 0.00055 -0.00081
Ti3 -0.00059 0.00005 0.00018
Ti4 -0.00071 -0.00103 -0.00068
Ti5 0.00078 -0.00091 -0.00279
Ti6 0.00009 0.00038 0.00037
Ti7 -0.00043 0.00099 0.00017
Ti8 -0.00029 -0.00097 0.00121
Ti9 0.00655 -0.00401 -0.00822
Ti10 0.00027 0.00004 0.00025
Ti11 -0.00128 0.00095 0.00082
Ti12 -0.00316 -0.00058 0.00016
Ge1 -0.00120 -0.00013 0.00212
Ge2 0.00081 0.00028 0.00025
Ge3 -0.00244 -0.00062 -0.00029
Ge4 0.00106 -0.00001 0.00069
Ge5 0.00016 -0.00048 -0.00019
Ge6 0.00041 0.00011 -0.00005
Ge7 0.00505 -0.00025 0.00517
Ge8 0.00044 -0.00079 0.00280
Ge9 -0.00010 -0.00012 -0.00157
Ge10 0.00040 0.00025 0.00017
Ge11 -0.00101 -0.00044 0.00047
Ge12 0.00315 -0.00034 0.00747
Ge13 -0.00009 -0.00071 -0.00066
Ge14 -0.00056 0.00033 -0.00023
Ge15 -0.00039 0.00084 0.00006
Ge16 0.00058 0.00116 -0.00309
Ge17 -0.09542 0.01553 -0.01418
Ge18 0.00073 0.00006 -0.00001
Ge19 -0.00188 -0.00028 -0.00061
Ge20 0.05512 -0.00774 0.01865
Ge21 0.00014 0.00013 -0.00040
Ge22 0.00031 0.00009 0.00014
Ge23 0.00667 -0.00092 -0.00481
Ge24 0.01254 0.00146 0.00048
Ba1 0.01127 -0.00056 -0.00587
Ba2 0.00190 0.00013 0.00063
Ba3 -0.00401 0.00082 -0.00051

Ge17 moved by -0.01492 0.00154 0.00000
Ti1 -0.00349 0.00177 -0.00183
Ti2 0.00098 0.00060 -0.00057
Ti3 -0.00056 0.00004 0.00026
Ti4 0.00134 -0.00092 0.00040
Ti5 0.00031 -0.00149 0.00050
Ti6 0.00090 0.00038 -0.00020
Ti7 -0.00026 0.00102 0.00039
Ti8 -0.00032 -0.00077 -0.00066
Ti9 -0.00703 0.00370 0.00757
Ti10 0.00077 0.00009 0.00046
Ti11 -0.00088 0.00097 0.00044
Ti12 0.00210 -0.00031 0.00045
Ge1 0.00137 0.00044 -0.00209
Ge2 -0.00026 0.00025 0.00051
Ge3 -0.00305 -0.00061 -0.00027
Ge4 -0.00154 0.00003 -0.00006
Ge5 0.00005 -0.00047 -0.00007
Ge6 -0.00131 0.00012 -0.00014
Ge7 -0.00560 0.00022 -0.00523
Ge8 -0.00027 -0.00116 -0.00197
Ge9 0.00064 0.00045 0.00346
Ge10 0.00026 0.00027 -0.00008
Ge11 -0.00149 -0.00044 0.00117
Ge12 0.00007 0.00025 -0.01005
Ge13 -0.00085 -0.00067 -0.00057
Ge14 -0.00021 0.00027 0.00029
Ge15 -0.00001 0.00118 0.00022
Ge16 -0.00064 0.00066 0.00183
Ge17 0.09848 -0.01558 0.01364
Ge18 -0.00052 0.00002 -0.00011
Ge19 -0.00203 -0.00030 -0.00067
Ge20 -0.05472 0.00809 -0.01713
Ge21 0.00007 0.00014 -0.00035
Ge22 -0.00055 0.00011 -0.00022
Ge23 -0.00627 -0.00060 0.00449
Ge24 -0.01162 0.00179 0.00010
Ba1 -0.00561 -0.00021 0.00581
Ba2 0.00318 0.00021 0.00077
Ba3 -0.00147 0.00052 -0.00046

Ge17 moved by -0.00007 0.00000 0.01500
Ti1 0.00788 -0.00063 0.03843
Ti2 0.00036 0.00057 -0.00076
Ti3 -0.00070 0.00003 0.00023
Ti4 0.00039 -0.00098 -0.00022
Ti5 0.00032 -0.00120 0.00098
Ti6 0.00074 0.00038 0.00019
Ti7 -0.00029 0.00101 0.00041
Ti8 0.00003 -0.00086 0.00039
Ti9 -0.01069 -0.00005 0.04035
Ti10 0.00057 0.00004 0.00023
Ti11 -0.00085 0.00097 0.00098
Ti12 -0.00057 -0.00042 0.00014
Ge1 -0.00079 0.00015 0.00800
Ge2 0.00047 0.00026 0.00044
Ge3 -0.00282 -0.00062 -0.00010
Ge4 -0.00011 0.00001 0.00201
Ge5 0.00017 -0.00047 -0.00022
Ge6 -0.00068 0.00012 -0.00008
Ge7 0.00631 -0.00003 0.00112
Ge8 0.00143 -0.00098 0.00187
Ge9 0.00262 0.00016 0.00877
Ge10 0.00041 0.00026 -0.00004
Ge11 -0.00119 -0.00044 0.00029
Ge12 0.00529 -0.00005 0.00296
Ge13 -0.00048 -0.00068 -0.00068
Ge14 -0.00053 0.00031 0.00012
Ge15 -0.00023 0.00102 0.00008
Ge16 -0.00206 0.00088 0.00055
Ge17 -0.01396 0.00019 -0.12037
Ge18 0.00001 0.00003 -0.00017
Ge19 -0.00208 -0.00028 -0.00055
Ge20 0.02327 -0.00022 0.01099
Ge21 -0.00004 0.00015 -0.00033
Ge22 -0.00001 0.00010 0.00009
Ge23 -0.00643 -0.00074 0.00184
Ge24 0.00162 0.00163 -0.00327
Ba1 -0.00521 -0.00039 0.00460
Ba2 0.00155 0.00016 0.00001
Ba3 -0.00373 0.00066 0.00073

Ge17 moved by 0.00007 0.00000 -0.01500
Ti1 -0.00567 -0.00065 -0.03624
Ti2 0.00079 0.00058 -0.00061
Ti3 -0.00043 0.00006 0.00021
Ti4 0.00025 -0.00097 -0.00007
Ti5 0.00071 -0.00121 -0.00324
Ti6 0.00026 0.00038 -0.00001
Ti7 -0.00038 0.00100 0.00015
Ti8 -0.00067 -0.00088 0.00018
Ti9 0.01113 -0.00005 -0.04218
Ti10 0.00047 0.00008 0.00048
Ti11 -0.00128 0.00096 0.00029
Ti12 -0.00047 -0.00046 0.00049
Ge1 0.00091 0.00015 -0.00788
Ge2 0.00006 0.00027 0.00032
Ge3 -0.00266 -0.00062 -0.00046
Ge4 -0.00041 0.00002 -0.00130
Ge5 0.00004 -0.00048 -0.00004
Ge6 -0.00025 0.00011 -0.00011
Ge7 -0.00693 -0.00001 -0.00136
Ge8 -0.00123 -0.00097 -0.00107
Ge9 -0.00204 0.00016 -0.00707
Ge10 0.00025 0.00026 0.00012
Ge11 -0.00127 -0.00044 0.00139
Ge12 -0.00206 -0.00005 -0.00580
Ge13 -0.00045 -0.00069 -0.00055
Ge14 -0.00025 0.00029 -0.00006
Ge15 -0.00015 0.00099 0.00020
Ge16 0.00204 0.00093 -0.00185
Ge17 0.01309 0.00019 0.11841
Ge18 0.00019 0.00005 0.00004
Ge19 -0.00179 -0.00030 -0.00076
Ge20 -0.02044 -0.00021 -0.00769
Ge21 0.00025 0.00012 -0.00043
Ge22 -0.00024 0.00011 -0.00018
Ge23 0.00679 -0.00079 -0.00198
Ge24 -0.00100 0.00163 0.00387
Ba1 0.01114 -0.00038 -0.00477
Ba2 0.00354 0.00018 0.00134
Ba3 -0.00188 0.00069 -0.00177

Ge18 moved by 0.01492 -0.00154 0.00000
Ti1 -0.00036 -0.00064 0.00075
Ti2 0.00026 0.00071 -0.00142
Ti3 0.00258 -0.00019 0.00247
Ti4 0.00202 -0.00099 -0.00024
Ti5 -0.00065 -0.00118 -0.00134
Ti6 0.00448 -0.00529 -0.00534
Ti7 0.00210 0.00079 -0.00059
Ti8 0.00706 -0.00085 0.00337
Ti9 -0.00331 -0.00008 -0.00047
Ti10 0.00311 -0.00557 0.00467
Ti11 0.07785 0.00059 0.00324
Ti12 0.00642 -0.00040 -0.00194
Ge1 0.00019 0.00014 0.00003
Ge2 -0.00415 0.00013 0.00127
Ge3 -0.00329 -0.00062 -0.00025
Ge4 -0.00033 0.00002 0.00023
Ge5 0.00035 -0.00040 0.00003
Ge6 -0.00236 0.00018 0.00024
Ge7 0.00050 -0.00006 -0.00046
Ge8 -0.00031 -0.00095 0.00053
Ge9 0.00090 0.00018 0.00114
Ge10 -0.00337 0.00016 -0.00098
Ge11 -0.00014 -0.00041 -0.00187
Ge12 0.00176 -0.00005 -0.00107
Ge13 -0.00071 -0.00064 -0.00184
Ge14 -0.00237 0.00034 -0.00028
Ge15 0.00069 0.00095 0.00043
Ge16 0.00164 0.00095 0.00042
Ge17 0.00089 0.00021 -0.00094
Ge18 -0.15346 0.01646 -0.00085
Ge19 -0.00188 -0.00025 -0.00040
Ge20 0.00148 -0.00021 0.00103
Ge21 -0.00025 0.00016 0.00110
Ge22 0.05665 -0.00455 0.00006
Ge23 0.00098 -0.00069 -0.00014
Ge24 0.00214 0.00167 -0.00076
Ba1 0.00321 -0.00039 0.00004
Ba2 0.00276 0.00016 0.00102
Ba3 -0.00313 0.00065 -0.00084

Ge18 moved by -0.01492 0.00154 0.00000
Ti1 0.00196 -0.00064 0.00026
Ti2 0.00087 0.00043 0.00001
Ti3 -0.00370 0.00028 -0.00202
Ti4 -0.00143 -0.00096 -0.00005
Ti5 0.00158 -0.00122 -0.00092
Ti6 -0.00366 0.00594 0.00555
Ti7 -0.00276 0.00122 0.00118
Ti8 -0.00815 -0.00091 -0.00308
Ti9 0.00300 -0.00002 -0.00006
Ti10 -0.00226 0.00558 -0.00404
Ti11 -0.07553 0.00138 -0.00185
Ti12 -0.00789 -0.00050 0.00281
Ge1 -0.00003 0.00016 -0.00005
Ge2 0.00468 0.00041 -0.00058
Ge3 -0.00221 -0.00062 -0.00029
Ge4 -0.00014 0.00001 0.00045
Ge5 -0.00018 -0.00055 -0.00030
Ge6 0.00150 0.00006 -0.00041
Ge7 -0.00117 0.00002 0.00026
Ge8 0.00053 -0.00101 0.00027
Ge9 -0.00024 0.00015 0.00079
Ge10 0.00404 0.00037 0.00116
Ge11 -0.00233 -0.00046 0.00342
Ge12 0.00148 -0.00006 -0.00153
Ge13 -0.00025 -0.00073 0.00057
Ge14 0.00163 0.00025 0.00033
Ge15 -0.00105 0.00107 -0.00014
Ge16 -0.00168 0.00086 -0.00164
Ge17 -0.00036 0.00017 -0.00077
Ge18 0.15217 -0.01683 0.00070
Ge19 -0.00204 -0.00032 -0.00085
Ge20 0.00106 -0.00022 0.00170
Ge21 0.00046 0.00011 -0.00181
Ge22 -0.05851 0.00538 -0.00015
Ge23 -0.00078 -0.00083 -0.00004
Ge24 -0.00148 0.00160 0.00132
Ba1 0.00290 -0.00038 -0.00037
Ba2 0.00231 0.00018 0.00038
Ba3 -0.00240 0.00069 -0.00018

Ge18 moved by -0.00007 0.00000 0.01500
Ti1 0.00101 -0.00064 0.00040
Ti2 0.00069 0.00057 -0.00153
Ti3 0.00148 0.00005 0.00369
Ti4 0.00050 -0.00098 0.00153
Ti5 0.00046 -0.00119 -0.00130
Ti6 -0.01153 0.00039 0.05043
Ti7 -0.00282 0.00101 0.00320
Ti8 0.00008 -0.00090 0.00078
Ti9 -0.00018 -0.00006 0.00032
Ti10 0.01262 0.00006 0.05285
Ti11 -0.00119 0.00096 0.00162
Ti12 -0.00115 -0.00045 0.00119
Ge1 0.00005 0.00014 -0.00007
Ge2 -0.00150 0.00026 0.01273
Ge3 -0.00227 -0.00062 -0.00033
Ge4 -0.00022 0.00002 0.00020
Ge5 0.00003 -0.00047 -0.00171
Ge6 0.00021 0.00012 -0.00177
Ge7 -0.00098 -0.00001 0.00022
Ge8 0.00019 -0.00097 0.00074
Ge9 0.00024 0.00016 0.00098
Ge10 0.00170 0.00026 0.01222
Ge11 -0.00112 -0.00044 0.00075
Ge12 0.00165 -0.00004 -0.00134
Ge13 -0.00197 -0.00070 -0.00046
Ge14 -0.00130 0.00030 -0.00149
Ge15 0.00042 0.00101 0.00055
Ge16 0.00170 0.00091 -0.00054
Ge17 0.00030 0.00019 -0.00096
Ge18 -0.00023 0.00004 -0.12747
Ge19 -0.00178 -0.00029 0.00026
Ge20 0.00129 -0.00022 0.00127
Ge21 0.00149 0.00014 -0.00019
Ge22 0.00048 0.00012 -0.00706
Ge23 0.00014 -0.00076 -0.00013
Ge24 -0.00128 0.00162 0.00035
Ba1 0.00311 -0.00039 -0.00001
Ba2 0.00229 0.00018 0.00075
Ba3 -0.00266 0.00067 -0.00067

Ge18 moved by 0.00007 0.00000 -0.01500
Ti1 0.00063 -0.00064 0.00060
Ti2 0.00046 0.00057 0.00018
Ti3 -0.00257 0.00004 -0.00323
Ti4 0.00015 -0.00098 -0.00183
Ti5 0.00052 -0.00121 -0.00096
Ti6 0.01310 0.00037 -0.05222
Ti7 0.00221 0.00100 -0.00271
Ti8 -0.00099 -0.00084 -0.00036
Ti9 -0.00013 -0.00004 -0.00085
Ti10 -0.01101 0.00006 -0.05014
Ti11 -0.00149 0.00097 -0.00043
Ti12 -0.00011 -0.00042 -0.00047
Ge1 0.00012 0.00016 0.00005
Ge2 0.00193 0.00027 -0.01180
Ge3 -0.00323 -0.00061 -0.00021
Ge4 -0.00028 0.00001 0.00049
Ge5 0.00019 -0.00048 0.00145
Ge6 -0.00111 0.00011 0.00157
Ge7 0.00030 -0.00003 -0.00043
Ge8 0.00002 -0.00098 0.00004
Ge9 0.00041 0.00017 0.00095
Ge10 -0.00114 0.00026 -0.01232
Ge11 -0.00140 -0.00044 0.00094
Ge12 0.00158 -0.00006 -0.00126
Ge13 0.00110 -0.00068 -0.00073
Ge14 0.00053 0.00030 0.00157
Ge15 -0.00079 0.00101 -0.00025
Ge16 -0.00173 0.00090 -0.00067
Ge17 0.00022 0.00019 -0.00075
Ge18 -0.00013 0.00004 0.12737
Ge19 -0.00214 -0.00029 -0.00158
Ge20 0.00124 -0.00021 0.00147
Ge21 -0.00121 0.00013 -0.00056
Ge22 -0.00033 0.00008 0.00699
Ge23 0.00014 -0.00077 -0.00005
Ge24 0.00196 0.00164 0.00021
Ba1 0.00301 -0.00038 -0.00032
Ba2 0.00279 0.00016 0.00063
Ba3 -0.00286 0.00067 -0.00035

Ge19 moved by 0.01492 -0.00154 0.00000
Ti1 0.00085 -0.00068 0.00035
Ti2 0.00095 0.00059 -0.00277
Ti3 0.03705 -0.00085 -0.02185
Ti4 -0.00038 -0.00101 -0.00007
Ti5 0.00096 -0.00125 -0.00085
Ti6 0.00243 0.00041 -0.00017
Ti7 -0.00137 0.00104 0.00206
Ti8 -0.00073 -0.00085 0.00075
Ti9 -0.00004 -0.00006 -0.00060
Ti10 -0.00111 0.00039 0.00062
Ti11 0.01008 0.00068 0.01406
Ti12 -0.00068 -0.00037 0.00041
Ge1 -0.00006 0.00012 0.00074
Ge2 0.00254 0.00025 0.00051
Ge3 0.00396 -0.00063 -0.00960
Ge4 0.00151 -0.00003 0.00145
Ge5 -0.00052 -0.00071 -0.00420
Ge6 0.00047 0.00013 -0.00016
Ge7 -0.00003 -0.00002 0.00013
Ge8 0.00001 -0.00099 0.00045
Ge9 0.00039 0.00017 0.00088
Ge10 0.00007 0.00025 -0.00035
Ge11 -0.00421 -0.00049 -0.00138
Ge12 0.00236 -0.00005 -0.00118
Ge13 0.00002 -0.00069 -0.00090
Ge14 -0.00119 0.00033 0.00048
Ge15 0.00009 0.00104 -0.00004
Ge16 -0.00023 0.00088 -0.00040
Ge17 0.00034 0.00021 -0.00100
Ge18 0.00015 0.00007 0.00012
Ge19 -0.14503 0.00872 0.01665
Ge20 0.00394 -0.00026 0.00053
Ge21 0.05731 -0.00570 0.01649
Ge22 -0.00021 0.00004 -0.00036
Ge23 0.00026 -0.00076 -0.00030
Ge24 0.00032 0.00161 0.00003
Ba1 0.01942 -0.00110 0.00457
Ba2 0.00172 0.00018 0.00132
Ba3 0.00853 -0.00056 -0.01638

Ge19 moved by -0.01492 0.00154 0.00000
Ti1 0.00081 -0.00061 0.00064
Ti2 0.00020 0.00055 0.00141
Ti3 -0.04008 0.00093 0.02327
Ti4 0.00102 -0.00095 -0.00024
Ti5 0.00004 -0.00115 -0.00140
Ti6 -0.00143 0.00036 0.00032
Ti7 0.00070 0.00097 -0.00154
Ti8 0.00009 -0.00089 -0.00018
Ti9 -0.00027 -0.00005 0.00005
Ti10 0.00185 -0.00026 0.00006
Ti11 -0.01227 0.00124 -0.01276
Ti12 -0.00030 -0.00051 0.00023
Ge1 0.00022 0.00019 -0.00075
Ge2 -0.00205 0.00028 0.00023
Ge3 -0.00929 -0.00061 0.00878
Ge4 -0.00201 0.00005 -0.00073
Ge5 0.00081 -0.00024 0.00395
Ge6 -0.00139 0.00011 -0.00004
Ge7 -0.00068 -0.00002 -0.00032
Ge8 0.00018 -0.00097 0.00034
Ge9 0.00026 0.00016 0.00105
Ge10 0.00060 0.00027 0.00043
Ge11 0.00164 -0.00038 0.00309
Ge12 0.00086 -0.00005 -0.00141
Ge13 -0.00091 -0.00069 -0.00037
Ge14 0.00041 0.00027 -0.00041
Ge15 -0.00046 0.00097 0.00033
Ge16 0.00020 0.00093 -0.00083
Ge17 0.00019 0.00017 -0.00071
Ge18 -0.00001 0.00001 -0.00023
Ge19 0.14494 -0.00986 -0.01775
Ge20 -0.00138 -0.00017 0.00219
Ge21 -0.05937 0.00667 -0.01826
Ge22 -0.00005 0.00017 0.00028
Ge23 0.00001 -0.00077 0.00010
Ge24 0.00035 0.00165 0.00055
Ba1 -0.01273 0.00027 -0.00460
Ba2 0.00337 0.00016 0.00007
Ba3 -0.01412 0.00185 0.01517

Ge19 moved by -0.00007 0.00000 0.01500
Ti1 0.00096 -0.00064 0.00057
Ti2 0.00001 0.00058 0.00065
Ti3 -0.02359 0.00004 0.00832
Ti4 0.00057 -0.00098 -0.00087
Ti5 0.00041 -0.00121 -0.00109
Ti6 0.00213 0.00040 0.00067
Ti7 -0.00064 0.00100 -0.00484
Ti8 -0.00040 -0.00087 -0.00055
Ti9 -0.00064 -0.00009 -0.00046
Ti10 -0.00093 0.00006 0.00200
Ti11 -0.00366 0.00094 -0.00179
Ti12 -0.00125 -0.00045 0.00067
Ge1 -0.00004 0.00016 0.00003
Ge2 -0.00119 0.00026 0.00006
Ge3 0.00580 -0.00061 0.02838
Ge4 -0.00020 0.00002 0.00096
Ge5 -0.00761 -0.00047 0.00473
Ge6 -0.00081 0.00012 -0.00057
Ge7 -0.00028 -0.00002 -0.00007
Ge8 0.00012 -0.00097 0.00038
Ge9 0.00073 0.00017 0.00090
Ge10 0.00022 0.00027 0.00022
Ge11 0.00008 -0.00044 0.00674
Ge12 0.00028 -0.00005 -0.00111
Ge13 -0.00159 -0.00068 -0.00158
Ge14 -0.00062 0.00030 0.00037
Ge15 -0.00025 0.00101 0.00034
Ge16 0.00018 0.00090 -0.00054
Ge17 0.00030 0.00021 -0.00075
Ge18 0.00029 0.00003 0.00088
Ge19 0.01613 -0.00027 -0.07101
Ge20 -0.00015 -0.00021 0.00119
Ge21 0.01491 0.00013 0.00188
Ge22 0.00024 0.00011 -0.00027
Ge23 -0.00017 -0.00073 -0.00020
Ge24 0.00050 0.00162 0.00051
Ba1 0.01274 -0.00041 0.00069
Ba2 0.00302 0.00017 -0.00004
Ba3 -0.01564 0.00066 0.02464

Ge19 moved by 0.00007 0.00000 -0.01500
Ti1 0.00066 -0.00064 0.00043
Ti2 0.00114 0.00057 -0.00207
Ti3 0.02210 0.00005 -0.00778
Ti4 0.00010 -0.00098 0.00055
Ti5 0.00055 -0.00119 -0.00117
Ti6 -0.00113 0.00037 -0.00048
Ti7 0.00017 0.00101 0.00526
Ti8 -0.00024 -0.00088 0.00111
Ti9 0.00033 -0.00001 -0.00007
Ti10 0.00194 0.00006 -0.00135
Ti11 0.00155 0.00098 0.00306
Ti12 0.00025 -0.00043 -0.00006
Ge1 0.00021 0.00014 -0.00004
Ge2 0.00175 0.00027 0.00072
Ge3 -0.01137 -0.00062 -0.02649
Ge4 -0.00029 0.00001 -0.00027
Ge5 0.00761 -0.00048 -0.00479
Ge6 -0.00011 0.00011 0.00037
Ge7 -0.00042 -0.00002 -0.00012
Ge8 0.00007 -0.00099 0.00042
Ge9 -0.00008 0.00016 0.00103
Ge10 0.00045 0.00026 -0.00011
Ge11 -0.00268 -0.00043 -0.00511
Ge12 0.00295 -0.00006 -0.00149
Ge13 0.00065 -0.00069 0.00031
Ge14 -0.00019 0.00030 -0.00029
Ge15 -0.00013 0.00101 -0.00006
Ge16 -0.00022 0.00091 -0.00069
Ge17 0.00023 0.00018 -0.00097
Ge18 -0.00016 0.00005 -0.00096
Ge19 -0.01987 -0.00030 0.06734
Ge20 0.00269 -0.00022 0.00156
Ge21 -0.01459 0.00014 -0.00219
Ge22 -0.00051 0.00010 0.00015
Ge23 0.00043 -0.00080 0.00001
Ge24 0.00016 0.00164 0.00007
Ba1 -0.00673 -0.00037 -0.00109
Ba2 0.00205 0.00017 0.00143
Ba3 0.01061 0.00069 -0.02616

Ge20 moved by 0.01492 -0.00154 0.00000
Ti1 0.01036 -0.00055 0.00498
Ti2 0.00108 0.00057 -0.00066
Ti3 -0.00023 0.00004 0.00022
Ti4 0.00001 -0.00099 -0.00035
Ti5 0.00074 -0.00129 0.00150
Ti6 0.00081 0.00039 0.00043
Ti7 -0.00031 0.00101 0.00046
Ti8 -0.00100 -0.00089 0.00095
Ti9 0.03769 -0.00048 -0.02144
Ti10 0.00063 0.00006 0.00016
Ti11 -0.00008 0.00094 0.00090
Ti12 -0.00216 -0.00042 0.00000
Ge1 0.00065 0.00012 0.00025
Ge2 0.00017 0.00027 0.00036
Ge3 -0.00221 -0.00064 0.00028
Ge4 -0.00398 0.00006 -0.00030
Ge5 0.00024 -0.00047 -0.00030
Ge6 -0.00015 0.00010 0.00010
Ge7 0.00070 0.00005 0.00209
Ge8 -0.00023 -0.00100 -0.00060
Ge9 0.00050 -0.00026 -0.00296
Ge10 0.00002 0.00026 0.00010
Ge11 0.00070 -0.00046 0.00230
Ge12 0.00803 -0.00018 -0.00577
Ge13 -0.00027 -0.00071 -0.00049
Ge14 -0.00037 0.00031 -0.00011
Ge15 -0.00053 0.00097 -0.00012
Ge16 -0.00008 0.00093 -0.00124
Ge17 0.05615 -0.00811 0.02174
Ge18 0.00030 0.00004 -0.00004
Ge19 0.00071 -0.00032 -0.00203
Ge20 -0.14030 0.01136 0.01176
Ge21 0.00037 0.00015 -0.00063
Ge22 0.00022 0.00011 -0.00024
Ge23 0.00246 -0.00070 -0.00051
Ge24 0.00184 0.00141 0.00016
Ba1 0.01451 -0.00160 -0.01516
Ba2 0.00034 0.00017 0.00010
Ba3 0.01263 -0.00022 0.00414

Ge20 moved by -0.01492 0.00154 0.00000
Ti1 -0.00867 -0.00071 -0.00400
Ti2 0.00006 0.00058 -0.00072
Ti3 -0.00093 0.00005 0.00023
Ti4 0.00064 -0.00097 0.00007
Ti5 0.00032 -0.00111 -0.00382
Ti6 0.00019 0.00037 -0.00025
Ti7 -0.00038 0.00100 0.00010
Ti8 0.00036 -0.00085 -0.00037
Ti9 -0.03619 0.00038 0.01988
Ti10 0.00042 0.00006 0.00053
Ti11 -0.00208 0.00098 0.00036
Ti12 0.00112 -0.00046 0.00061
Ge1 -0.00046 0.00018 -0.00028
Ge2 0.00036 0.00026 0.00040
Ge3 -0.00327 -0.00059 -0.00085
Ge4 0.00348 -0.00004 0.00102
Ge5 -0.00003 -0.00048 0.00004
Ge6 -0.00078 0.00013 -0.00029
Ge7 -0.00137 -0.00009 -0.00230
Ge8 0.00041 -0.00096 0.00140
Ge9 0.00002 0.00059 0.00493
Ge10 0.00064 0.00026 -0.00001
Ge11 -0.00319 -0.00042 -0.00066
Ge12 -0.00491 0.00009 0.00345
Ge13 -0.00067 -0.00067 -0.00074
Ge14 -0.00042 0.00028 0.00018
Ge15 0.00011 0.00104 0.00040
Ge16 0.00008 0.00089 -0.00003
Ge17 -0.05369 0.00771 -0.02230
Ge18 -0.00011 0.00004 -0.00009
Ge19 -0.00462 -0.00025 0.00077
Ge20 0.13971 -0.01117 -0.00935
Ge21 -0.00016 0.00012 -0.00012
Ge22 -0.00046 0.00009 0.00015
Ge23 -0.00215 -0.00083 0.00035
Ge24 -0.00108 0.00185 0.00046
Ba1 -0.00831 0.00089 0.01505
Ba2 0.00474 0.00017 0.00129
Ba3 -0.01877 0.00164 -0.00546

Ge20 moved by -0.00007 0.00000 0.01500
Ti1 -0.00233 -0.00066 -0.00707
Ti2 0.00077 0.00057 -0.00080
Ti3 -0.00089 0.00005 0.00010
Ti4 0.00125 -0.00098 0.00014
Ti5 0.00214 -0.00122 -0.00171
Ti6 0.00051 0.00037 0.00028
Ti7 -0.00042 0.00100 0.00005
Ti8 0.00034 -0.00085 0.00017
Ti9 -0.01236 -0.00006 0.00713
Ti10 0.00061 0.00006 0.00011
Ti11 -0.00123 0.00096 0.00089
Ti12 -0.00059 -0.00042 0.00046
Ge1 -0.00250 0.00017 -0.00093
Ge2 0.00007 0.00028 0.00057
Ge3 -0.00387 -0.00061 0.00001
Ge4 0.00009 0.00002 0.00555
Ge5 0.00042 -0.00048 0.00010
Ge6 -0.00081 0.00011 -0.00006
Ge7 0.00035 -0.00001 0.00043
Ge8 0.00061 -0.00097 0.00149
Ge9 -0.01024 0.00017 0.00710
Ge10 -0.00004 0.00027 -0.00003
Ge11 -0.00151 -0.00044 0.00121
Ge12 0.00648 -0.00006 0.03315
Ge13 -0.00054 -0.00068 -0.00054
Ge14 -0.00041 0.00029 0.00018
Ge15 -0.00056 0.00101 0.00005
Ge16 -0.00008 0.00091 0.00075
Ge17 0.01790 0.00019 0.00820
Ge18 -0.00024 0.00005 -0.00017
Ge19 -0.00280 -0.00031 -0.00084
Ge20 0.01266 -0.00020 -0.08075
Ge21 -0.00010 0.00013 -0.00045
Ge22 0.00004 0.00010 -0.00010
Ge23 -0.00150 -0.00074 -0.00151
Ge24 0.00010 0.00160 0.00099
Ba1 -0.01125 -0.00040 0.02471
Ba2 0.00352 0.00018 0.00076
Ba3 0.00636 0.00067 0.00035

Ge20 moved by 0.00007 0.00000 -0.01500
Ti1 0.00386 -0.00063 0.00808
Ti2 0.00038 0.00058 -0.00057
Ti3 -0.00026 0.00004 0.00034
Ti4 -0.00056 -0.00098 -0.00044
Ti5 -0.00118 -0.00119 -0.00052
Ti6 0.00050 0.00039 -0.00011
Ti7 -0.00027 0.00101 0.00051
Ti8 -0.00094 -0.00089 0.00038
Ti9 0.01234 -0.00004 -0.00770
Ti10 0.00045 0.00006 0.00059
Ti11 -0.00091 0.00097 0.00036
Ti12 -0.00041 -0.00046 0.00017
Ge1 0.00268 0.00014 0.00097
Ge2 0.00045 0.00025 0.00019
Ge3 -0.00161 -0.00063 -0.00056
Ge4 -0.00058 0.00001 -0.00492
Ge5 -0.00021 -0.00047 -0.00035
Ge6 -0.00013 0.00012 -0.00014
Ge7 -0.00104 -0.00003 -0.00066
Ge8 -0.00044 -0.00098 -0.00070
Ge9 0.01104 0.00015 -0.00528
Ge10 0.00070 0.00026 0.00012
Ge11 -0.00099 -0.00043 0.00045
Ge12 -0.00329 -0.00005 -0.03901
Ge13 -0.00040 -0.00070 -0.00068
Ge14 -0.00038 0.00030 -0.00011
Ge15 0.00016 0.00100 0.00025
Ge16 0.00004 0.00091 -0.00199
Ge17 -0.01750 0.00019 -0.01044
Ge18 0.00043 0.00003 0.00004
Ge19 -0.00109 -0.00027 -0.00047
Ge20 -0.00993 -0.00023 0.08677
Ge21 0.00030 0.00014 -0.00031
Ge22 -0.00030 0.00011 0.00002
Ge23 0.00175 -0.00079 0.00133
Ge24 0.00057 0.00167 -0.00042
Ba1 0.01694 -0.00037 -0.02449
Ba2 0.00159 0.00017 0.00060
Ba3 -0.01182 0.00067 -0.00130

Ge21 moved by 0.01492 -0.00154 0.00000
Ti1 0.00055 -0.00060 0.00075
Ti2 0.00139 0.00033 -0.00261
Ti3 0.00567 -0.00462 -0.00810
Ti4 0.00034 -0.00094 -0.00001
Ti5 0.00030 -0.00120 -0.00125
Ti6 0.00070 0.00032 0.00199
Ti7 0.00080 0.00105 -0.00030
Ti8 -0.00025 -0.00090 0.00037
Ti9 -0.00048 -0.00003 -0.00049
Ti10 0.06230 -0.00052 0.00080
Ti11 0.00175 -0.00384 0.00204
Ti12 0.00008 -0.00044 0.00039
Ge1 0.00012 0.00015 -0.00005
Ge2 -0.00023 0.00032 -0.00070
Ge3 -0.00294 -0.00078 0.00640
Ge4 -0.00030 0.00001 0.00019
Ge5 -0.00126 -0.00082 -0.00345
Ge6 0.00014 0.00008 -0.00036
Ge7 -0.00048 -0.00003 -0.00008
Ge8 0.00031 -0.00098 0.00030
Ge9 0.00045 0.00015 0.00096
Ge10 0.00094 0.00035 0.00013
Ge11 -0.00157 -0.00048 0.00204
Ge12 0.00177 -0.00005 -0.00130
Ge13 -0.00157 -0.00101 0.00003
Ge14 -0.00018 0.00029 -0.00032
Ge15 -0.00040 0.00100 0.00016
Ge16 0.00010 0.00090 -0.00061
Ge17 0.00029 0.00017 -0.00100
Ge18 -0.00025 0.00007 0.00126
Ge19 0.05736 -0.00686 0.01481
Ge20 0.00153 -0.00020 0.00117
Ge21 -0.13762 0.01781 -0.00963
Ge22 0.00082 0.00011 0.00072
Ge23 0.00032 -0.00078 -0.00006
Ge24 0.00021 0.00166 0.00035
Ba1 0.00161 -0.00020 -0.00069
Ba2 0.00287 0.00013 0.00070
Ba3 0.00473 0.00044 -0.00454

Ge21 moved by -0.01492 0.00154 0.00000
Ti1 0.00109 -0.00068 0.00025
Ti2 -0.00021 0.00083 0.00122
Ti3 -0.00663 0.00491 0.00867
Ti4 0.00031 -0.00102 -0.00029
Ti5 0.00068 -0.00120 -0.00100
Ti6 0.00033 0.00045 -0.00186
Ti7 -0.00151 0.00095 0.00084
Ti8 -0.00037 -0.00084 0.00022
Ti9 0.00016 -0.00007 -0.00005
Ti10 -0.06485 0.00061 -0.00014
Ti11 -0.00370 0.00592 -0.00051
Ti12 -0.00110 -0.00043 0.00021
Ge1 0.00005 0.00015 0.00003
Ge2 0.00079 0.00020 0.00151
Ge3 -0.00252 -0.00046 -0.00697
Ge4 -0.00018 0.00001 0.00051
Ge5 0.00144 -0.00014 0.00317
Ge6 -0.00108 0.00016 0.00021
Ge7 -0.00020 -0.00001 -0.00012
Ge8 -0.00012 -0.00098 0.00049
Ge9 0.00020 0.00017 0.00097
Ge10 -0.00028 0.00017 -0.00004
Ge11 -0.00092 -0.00040 -0.00037
Ge12 0.00147 -0.00005 -0.00130
Ge13 0.00060 -0.00036 -0.00121
Ge14 -0.00059 0.00031 0.00037
Ge15 0.00002 0.00101 0.00012
Ge16 -0.00014 0.00092 -0.00063
Ge17 0.00022 0.00021 -0.00071
Ge18 0.00046 0.00000 -0.00143
Ge19 -0.05932 0.00553 -0.01513
Ge20 0.00101 -0.00023 0.00156
Ge21 0.13876 -0.01707 0.00781
Ge22 -0.00112 0.00009 -0.00084
Ge23 -0.00005 -0.00075 -0.00012
Ge24 0.00046 0.00161 0.00023
Ba1 0.00447 -0.00057 0.00035
Ba2 0.00221 0.00021 0.00069
Ba3 -0.00988 0.00090 0.00330

Ge21 moved by -0.00007 0.00000 0.01500
Ti1 0.00080 -0.00065 0.00049
Ti2 -0.00415 0.00058 0.00348
Ti3 -0.01881 0.00004 0.05076
Ti4 0.00005 -0.00097 -0.00024
Ti5 0.00062 -0.00121 -0.00102
Ti6 0.00170 0.00037 0.00356
Ti7 0.00142 0.00102 -0.00142
Ti8 -0.00039 -0.00086 0.00098
Ti9 -0.00030 -0.00005 -0.00038
Ti10 -0.00056 0.00006 -0.00329
Ti11 0.00832 0.00096 0.04936
Ti12 -0.00100 -0.00043 0.00006
Ge1 0.00007 0.00016 0.00006
Ge2 0.00084 0.00027 0.00058
Ge3 0.00146 -0.00062 0.00314
Ge4 0.00017 0.00002 0.00002
Ge5 0.00307 -0.00048 0.00522
Ge6 0.00011 0.00011 -0.00005
Ge7 -0.00032 -0.00002 -0.00022
Ge8 -0.00001 -0.00099 0.00042
Ge9 0.00022 0.00016 0.00103
Ge10 0.00004 0.00027 -0.00136
Ge11 -0.00166 -0.00044 0.00078
Ge12 0.00158 -0.00006 -0.00101
Ge13 -0.00146 -0.00069 0.00935
Ge14 0.00007 0.00029 -0.00012
Ge15 -0.00042 0.00102 -0.00001
Ge16 0.00016 0.00089 -0.00070
Ge17 0.00023 0.00019 -0.00081
Ge18 0.00153 0.00005 0.00014
Ge19 0.01517 -0.00030 0.00116
Ge20 0.00101 -0.00022 0.00130
Ge21 -0.00756 0.00015 -0.12469
Ge22 0.00007 0.00010 0.00001
Ge23 0.00018 -0.00076 0.00012
Ge24 0.00052 0.00164 0.00032
Ba1 0.00313 -0.00039 0.00130
Ba2 0.00126 0.00017 -0.00018
Ba3 -0.00721 0.00069 0.00188

Ge21 moved by 0.00007 0.00000 -0.01500
Ti1 0.00085 -0.00064 0.00051
Ti2 0.00529 0.00057 -0.00483
Ti3 0.01701 0.00005 -0.04877
Ti4 0.00059 -0.00098 -0.00004
Ti5 0.00036 -0.00119 -0.00123
Ti6 -0.00076 0.00039 -0.00344
Ti7 -0.00210 0.00099 0.00196
Ti8 -0.00024 -0.00088 -0.00042
Ti9 -0.00002 -0.00006 -0.00016
Ti10 0.00199 0.00006 0.00384
Ti11 -0.01102 0.00097 -0.04979
Ti12 -0.00001 -0.00045 0.00054
Ge1 0.00009 0.00015 -0.00008
Ge2 -0.00038 0.00026 0.00014
Ge3 -0.00692 -0.00061 -0.00352
Ge4 -0.00067 0.00000 0.00067
Ge5 -0.00286 -0.00047 -0.00533
Ge6 -0.00103 0.00012 -0.00013
Ge7 -0.00037 -0.00002 0.00003
Ge8 0.00021 -0.00097 0.00037
Ge9 0.00043 0.00017 0.00089
Ge10 0.00063 0.00026 0.00145
Ge11 -0.00086 -0.00043 0.00091
Ge12 0.00166 -0.00005 -0.00159
Ge13 0.00060 -0.00069 -0.01074
Ge14 -0.00084 0.00031 0.00018
Ge15 0.00005 0.00099 0.00029
Ge16 -0.00018 0.00092 -0.00054
Ge17 0.00029 0.00020 -0.00091
Ge18 -0.00141 0.00003 -0.00023
Ge19 -0.01915 -0.00028 -0.00293
Ge20 0.00152 -0.00021 0.00143
Ge21 0.00863 0.00012 0.12459
Ge22 -0.00031 0.00011 -0.00007
Ge23 0.00009 -0.00077 -0.00030
Ge24 0.00014 0.00163 0.00026
Ba1 0.00297 -0.00038 -0.00164
Ba2 0.00382 0.00017 0.00157
Ba3 0.00186 0.00066 -0.00292

Ge22 moved by 0.01492 -0.00154 0.00000
Ti1 0.00059 -0.00070 0.00092
Ti2 0.00100 0.00044 -0.00108
Ti3 0.00145 0.00008 0.00205
Ti4 0.00071 -0.00092 -0.00023
Ti5 0.00036 -0.00128 -0.00166
Ti6 0.01193 -0.00021 -0.00900
Ti7 0.00212 0.00104 -0.00114
Ti8 0.00417 -0.00519 0.00435
Ti9 -0.00312 -0.00013 -0.00047
Ti10 0.01113 -0.00060 0.00849
Ti11 -0.00336 0.00108 0.00072
Ti12 0.00389 -0.00467 -0.00463
Ge1 -0.00019 0.00017 0.00019
Ge2 -0.00171 0.00029 -0.00061
Ge3 -0.00329 -0.00060 0.00003
Ge4 -0.00008 0.00002 0.00022
Ge5 0.00020 -0.00048 -0.00049
Ge6 -0.00347 -0.00001 -0.00161
Ge7 -0.00025 0.00010 -0.00187
Ge8 0.00070 -0.00111 0.00045
Ge9 0.00079 0.00017 0.00081
Ge10 -0.00176 0.00030 0.00110
Ge11 -0.00134 -0.00052 0.00087
Ge12 0.00181 -0.00006 -0.00148
Ge13 0.00065 -0.00067 -0.00097
Ge14 -0.00364 0.00016 0.00133
Ge15 -0.00041 0.00114 0.00189
Ge16 0.00647 0.00091 0.00511
Ge17 0.00069 0.00018 -0.00074
Ge18 0.05852 -0.00522 0.00063
Ge19 -0.00202 -0.00035 -0.00027
Ge20 0.00161 -0.00021 0.00154
Ge21 0.00108 0.00014 -0.00019
Ge22 -0.10963 0.01598 0.00084
Ge23 0.01456 -0.00138 -0.00013
Ge24 0.00686 0.00163 -0.00490
Ba1 0.00305 -0.00039 -0.00018
Ba2 0.00257 0.00017 0.00067
Ba3 -0.00265 0.00073 -0.00056

Ge22 moved by -0.01492 0.00154 0.00000
Ti1 0.00104 -0.00059 0.00008
Ti2 0.00013 0.00070 -0.00029
Ti3 -0.00259 0.00002 -0.00162
Ti4 -0.00011 -0.00105 -0.00008
Ti5 0.00062 -0.00112 -0.00059
Ti6 -0.01025 0.00096 0.00865
Ti7 -0.00280 0.00098 0.00173
Ti8 -0.00457 0.00363 -0.00366
Ti9 0.00278 0.00003 -0.00006
Ti10 -0.00942 0.00071 -0.00729
Ti11 0.00139 0.00084 0.00055
Ti12 -0.00473 0.00399 0.00518
Ge1 0.00035 0.00013 -0.00021
Ge2 0.00222 0.00024 0.00143
Ge3 -0.00221 -0.00063 -0.00060
Ge4 -0.00041 0.00001 0.00046
Ge5 0.00000 -0.00048 0.00022
Ge6 0.00263 0.00024 0.00139
Ge7 -0.00039 -0.00015 0.00168
Ge8 -0.00049 -0.00085 0.00034
Ge9 -0.00015 0.00016 0.00112
Ge10 0.00242 0.00023 -0.00107
Ge11 -0.00114 -0.00035 0.00079
Ge12 0.00143 -0.00005 -0.00111
Ge13 -0.00157 -0.00071 -0.00025
Ge14 0.00292 0.00044 -0.00123
Ge15 0.00007 0.00088 -0.00162
Ge16 -0.00662 0.00090 -0.00651
Ge17 -0.00017 0.00020 -0.00097
Ge18 -0.05664 0.00473 -0.00075
Ge19 -0.00186 -0.00023 -0.00102
Ge20 0.00092 -0.00022 0.00119
Ge21 -0.00087 0.00013 -0.00058
Ge22 0.10627 -0.01556 -0.00096
Ge23 -0.01461 -0.00013 -0.00006
Ge24 -0.00631 0.00162 0.00564
Ba1 0.00307 -0.00038 -0.00015
Ba2 0.00250 0.00017 0.00072
Ba3 -0.00288 0.00062 -0.00045

Ge22 moved by -0.00007 0.00000 0.01500
Ti1 0.00169 -0.00064 0.00062
Ti2 0.00054 0.00058 0.00196
Ti3 0.00112 0.00004 0.00084
Ti4 0.00019 -0.00098 0.00262
Ti5 -0.00055 -0.00120 -0.00108
Ti6 -0.01004 0.00040 0.01159
Ti7 -0.00185 0.00100 0.00123
Ti8 0.01132 -0.00089 0.04749
Ti9 -0.00025 -0.00005 0.00027
Ti10 0.01069 0.00004 0.01200
Ti11 -0.00071 0.00097 0.00219
Ti12 -0.01400 -0.00041 0.04789
Ge1 0.00018 0.00016 -0.00009
Ge2 0.00003 0.00026 -0.00092
Ge3 -0.00292 -0.00061 -0.00014
Ge4 -0.00021 0.00001 0.00056
Ge5 0.00039 -0.00048 -0.00034
Ge6 0.00041 0.00011 0.00819
Ge7 -0.00224 -0.00002 0.00118
Ge8 0.00013 -0.00097 -0.00071
Ge9 0.00022 0.00015 0.00114
Ge10 0.00064 0.00027 -0.00161
Ge11 -0.00122 -0.00042 0.00092
Ge12 0.00182 -0.00005 -0.00134
Ge13 -0.00119 -0.00070 -0.00076
Ge14 -0.00130 0.00031 0.00773
Ge15 0.00189 0.00101 0.00142
Ge16 0.00683 0.00090 0.00101
Ge17 0.00044 0.00020 -0.00072
Ge18 -0.00039 0.00003 -0.00710
Ge19 -0.00228 -0.00030 -0.00087
Ge20 0.00106 -0.00022 0.00131
Ge21 0.00090 0.00015 -0.00033
Ge22 0.00182 0.00009 -0.13543
Ge23 0.00031 -0.00076 -0.00169
Ge24 -0.00627 0.00163 0.00153
Ba1 0.00327 -0.00038 -0.00022
Ba2 0.00239 0.00016 0.00072
Ba3 -0.00292 0.00067 -0.00104

Ge22 moved by 0.00007 0.00000 -0.01500
Ti1 -0.00005 -0.00064 0.00037
Ti2 0.00063 0.00057 -0.00334
Ti3 -0.00225 0.00005 -0.00038
Ti4 0.00044 -0.00098 -0.00292
Ti5 0.00153 -0.00120 -0.00117
Ti6 0.01152 0.00036 -0.01182
Ti7 0.00119 0.00101 -0.00067
Ti8 -0.01263 -0.00085 -0.04858
Ti9 -0.00004 -0.00005 -0.00080
Ti10 -0.00918 0.00008 -0.01089
Ti11 -0.00147 0.00096 -0.00095
Ti12 0.01224 -0.00047 -0.04568
Ge1 -0.00002 0.00015 0.00007
Ge2 0.00050 0.00027 0.00171
Ge3 -0.00257 -0.00062 -0.00040
Ge4 -0.00028 0.00001 0.00012
Ge5 -0.00017 -0.00048 0.00008
Ge6 -0.00129 0.00013 -0.00822
Ge7 0.00156 -0.00002 -0.00138
Ge8 0.00006 -0.00098 0.00150
Ge9 0.00043 0.00017 0.00079
Ge10 0.00003 0.00025 0.00168
Ge11 -0.00127 -0.00045 0.00075
Ge12 0.00141 -0.00005 -0.00125
Ge13 0.00027 -0.00068 -0.00046
Ge14 0.00055 0.00029 -0.00782
Ge15 -0.00227 0.00101 -0.00113
Ge16 -0.00696 0.00091 -0.00219
Ge17 0.00008 0.00018 -0.00100
Ge18 -0.00001 0.00005 0.00696
Ge19 -0.00163 -0.00028 -0.00044
Ge20 0.00146 -0.00021 0.00142
Ge21 -0.00066 0.00012 -0.00041
Ge22 -0.00099 0.00012 0.13541
Ge23 0.00004 -0.00077 0.00151
Ge24 0.00684 0.00163 -0.00101
Ba1 0.00286 -0.00039 -0.00010
Ba2 0.00270 0.00018 0.00066
Ba3 -0.00260 0.00068 0.00003

Ge23 moved by 0.01492 -0.00154 0.00000
Ti1 0.00098 -0.00030 -0.00143
Ti2 0.00023 0.00055 -0.00063
Ti3 -0.00009 0.00001 0.00039
Ti4 -0.00005 -0.00108 -0.00056
Ti5 0.00158 -0.00089 0.00017
Ti6 0.00200 0.00033 -0.00042
Ti7 0.00016 0.00100 0.00010
Ti8 0.01878 -0.00151 -0.01207
Ti9 0.03802 -0.00290 0.00099
Ti10 0.00181 -0.00003 0.00055
Ti11 -0.00232 0.00094 0.00074
Ti12 0.02005 -0.00102 0.01471
Ge1 -0.00001 0.00005 0.00038
Ge2 0.00096 0.00022 0.00100
Ge3 -0.00284 -0.00061 0.00004
Ge4 -0.00052 -0.00001 0.00023
Ge5 0.00017 -0.00047 0.00001
Ge6 -0.00095 0.00024 0.00201
Ge7 0.00207 -0.00073 -0.00039
Ge8 0.00169 -0.00066 0.00062
Ge9 0.00586 0.00002 0.00745
Ge10 0.00098 0.00022 -0.00055
Ge11 -0.00095 -0.00043 0.00074
Ge12 0.00352 0.00002 -0.00021
Ge13 -0.00040 -0.00071 -0.00063
Ge14 -0.00076 0.00044 -0.00199
Ge15 0.00181 0.00036 0.00011
Ge16 -0.00508 -0.00330 -0.00126
Ge17 0.00669 0.00005 -0.00733
Ge18 0.00103 0.00012 -0.00006
Ge19 -0.00181 -0.00028 -0.00094
Ge20 0.00357 -0.00015 -0.00025
Ge21 0.00029 0.00013 -0.00033
Ge22 0.01454 -0.00053 0.00017
Ge23 -0.10795 0.01290 -0.00058
Ge24 -0.00428 -0.00236 -0.00117
Ba1 0.00263 -0.00038 0.00037
Ba2 0.00190 0.00018 0.00057
Ba3 -0.00333 0.00066 -0.00052

Ge23 moved by -0.01492 0.00154 0.00000
Ti1 0.00059 -0.00098 0.00248
Ti2 0.00089 0.00060 -0.00073
Ti3 -0.00103 0.00008 0.00004
Ti4 0.00066 -0.00087 0.00025
Ti5 -0.00066 -0.00151 -0.00248
Ti6 -0.00103 0.00043 0.00060
Ti7 -0.00083 0.00102 0.00048
Ti8 -0.01833 -0.00022 0.01151
Ti9 -0.04030 0.00314 -0.00157
Ti10 -0.00079 0.00015 0.00014
Ti11 0.00018 0.00098 0.00052
Ti12 -0.02002 0.00016 -0.01294
Ge1 0.00017 0.00025 -0.00041
Ge2 -0.00045 0.00031 -0.00024
Ge3 -0.00264 -0.00062 -0.00060
Ge4 -0.00002 0.00003 0.00046
Ge5 0.00002 -0.00048 -0.00027
Ge6 0.00005 0.00000 -0.00214
Ge7 -0.00269 0.00070 0.00007
Ge8 -0.00147 -0.00130 0.00018
Ge9 -0.00528 0.00031 -0.00566
Ge10 -0.00034 0.00031 0.00064
Ge11 -0.00153 -0.00045 0.00093
Ge12 -0.00029 -0.00012 -0.00237
Ge13 -0.00054 -0.00067 -0.00060
Ge14 0.00001 0.00016 0.00200
Ge15 -0.00213 0.00167 0.00029
Ge16 0.00509 0.00508 0.00051
Ge17 -0.00625 0.00034 0.00577
Ge18 -0.00074 -0.00004 -0.00006
Ge19 -0.00207 -0.00030 -0.00034
Ge20 -0.00104 -0.00028 0.00297
Ge21 -0.00008 0.00014 -0.00042
Ge22 -0.01463 0.00072 -0.00024
Ge23 0.10797 -0.01474 0.00037
Ge24 0.00502 0.00560 0.00127
Ba1 0.00350 -0.00039 -0.00070
Ba2 0.00318 0.00016 0.00081
Ba3 -0.00221 0.00069 -0.00049

Ge23 moved by -0.00007 0.00000 0.01500
Ti1 0.00099 -0.00065 0.00188
Ti2 0.00066 0.00059 -0.00078
Ti3 -0.00058 0.00004 0.00048
Ti4 0.00010 -0.00097 -0.00270
Ti5 -0.00013 -0.00119 0.00041
Ti6 -0.00077 0.00037 -0.00032
Ti7 -0.00052 0.00101 0.00064
Ti8 -0.00758 -0.00088 0.00912
Ti9 0.00072 -0.00005 0.01309
Ti10 0.00164 0.00006 -0.00012
Ti11 -0.00104 0.00097 0.00077
Ti12 0.00900 -0.00043 0.01124
Ge1 0.00015 0.00014 0.00030
Ge2 0.00069 0.00027 0.00096
Ge3 -0.00260 -0.00061 0.00000
Ge4 -0.00050 0.00001 0.00045
Ge5 0.00011 -0.00047 -0.00036
Ge6 0.00154 0.00011 0.00177
Ge7 -0.00045 -0.00002 0.01662
Ge8 0.00017 -0.00098 -0.00079
Ge9 0.00467 0.00014 0.00200
Ge10 0.00006 0.00026 0.00057
Ge11 -0.00122 -0.00042 0.00083
Ge12 0.00222 -0.00005 -0.00231
Ge13 -0.00024 -0.00069 -0.00061
Ge14 -0.00218 0.00031 0.00160
Ge15 -0.00004 0.00100 0.01713
Ge16 0.00270 0.00092 0.03682
Ge17 -0.00448 0.00020 0.00110
Ge18 0.00005 0.00004 -0.00010
Ge19 -0.00215 -0.00031 -0.00075
Ge20 0.00082 -0.00021 -0.00005
Ge21 0.00013 0.00014 -0.00016
Ge22 -0.00028 0.00010 -0.00165
Ge23 -0.00053 -0.00078 -0.14574
Ge24 -0.00375 0.00163 0.03867
Ba1 0.00301 -0.00038 -0.00009
Ba2 0.00261 0.00017 0.00059
Ba3 -0.00304 0.00067 -0.00051

Ge23 moved by 0.00007 0.00000 -0.01500
Ti1 0.00065 -0.00064 -0.00076
Ti2 0.00049 0.00056 -0.00059
Ti3 -0.00056 0.00005 -0.00003
Ti4 0.00056 -0.00098 0.00240
Ti5 0.00110 -0.00122 -0.00276
Ti6 0.00172 0.00039 0.00049
Ti7 -0.00015 0.00100 -0.00008
Ti8 0.00768 -0.00086 -0.00908
Ti9 -0.00043 -0.00005 -0.01361
Ti10 -0.00062 0.00006 0.00081
Ti11 -0.00111 0.00096 0.00048
Ti12 -0.00921 -0.00045 -0.01002
Ge1 0.00003 0.00016 -0.00034
Ge2 -0.00014 0.00026 -0.00020
Ge3 -0.00288 -0.00062 -0.00057
Ge4 0.00000 0.00002 0.00024
Ge5 0.00008 -0.00048 0.00010
Ge6 -0.00246 0.00013 -0.00195
Ge7 -0.00034 -0.00002 -0.01657
Ge8 -0.00004 -0.00098 0.00157
Ge9 -0.00409 0.00018 -0.00013
Ge10 0.00063 0.00026 -0.00048
Ge11 -0.00126 -0.00045 0.00083
Ge12 0.00101 -0.00005 -0.00029
Ge13 -0.00072 -0.00068 -0.00062
Ge14 0.00141 0.00029 -0.00155
Ge15 -0.00044 0.00101 -0.01711
Ge16 -0.00281 0.00090 -0.03992
Ge17 0.00493 0.00018 -0.00273
Ge18 0.00016 0.00004 -0.00002
Ge19 -0.00174 -0.00027 -0.00055
Ge20 0.00171 -0.00022 0.00278
Ge21 0.00006 0.00013 -0.00058
Ge22 -0.00007 0.00010 0.00156
Ge23 -0.00056 -0.00075 0.14549
Ge24 0.00425 0.00163 -0.03625
Ba1 0.00312 -0.00039 -0.00024
Ba2 0.00248 0.00017 0.00079
Ba3 -0.00250 0.00067 -0.00050

Ge24 moved by 0.01492 -0.00154 0.00000
Ti1 0.01943 -0.00120 -0.01231
Ti2 0.00116 0.00052 -0.00102
Ti3 -0.00006 0.00007 0.00020
Ti4 -0.00011 -0.00064 0.00149
Ti5 -0.00099 -0.00134 -0.00034
Ti6 0.00103 0.00034 0.00050
Ti7 0.00011 0.00107 0.00030
Ti8 -0.00091 -0.00050 -0.00166
Ti9 0.02257 -0.00073 0.01632
Ti10 -0.00213 -0.00008 0.00011
Ti11 -0.00049 0.00099 0.00040
Ti12 0.03666 -0.00277 0.00054
Ge1 0.00015 0.00030 -0.00227
Ge2 0.00209 0.00032 0.00242
Ge3 -0.00280 -0.00063 -0.00033
Ge4 -0.00039 0.00002 0.00079
Ge5 0.00032 -0.00047 -0.00005
Ge6 0.00697 0.00018 0.00821
Ge7 -0.00571 -0.00418 0.00191
Ge8 0.00306 -0.00179 -0.00058
Ge9 0.00089 0.00041 0.00324
Ge10 -0.00001 0.00028 0.00004
Ge11 -0.00158 -0.00047 0.00084
Ge12 0.00097 -0.00005 -0.00154
Ge13 -0.00037 -0.00068 -0.00071
Ge14 0.00021 0.00018 -0.00010
Ge15 0.00120 0.00131 -0.00005
Ge16 0.00274 0.00015 -0.00023
Ge17 0.01230 0.00002 0.00052
Ge18 0.00191 0.00007 -0.00166
Ge19 -0.00196 -0.00034 -0.00048
Ge20 0.00269 -0.00044 0.00111
Ge21 -0.00002 0.00017 -0.00019
Ge22 0.00650 0.00010 -0.00658
Ge23 -0.00454 -0.00474 -0.00383
Ge24 -0.10345 0.01414 -0.00452
Ba1 0.00350 -0.00039 -0.00050
Ba2 0.00250 0.00015 0.00092
Ba3 -0.00351 0.00069 -0.00089

Ge24 moved by -0.01492 0.00154 0.00000
Ti1 -0.01892 -0.00010 0.01441
Ti2 0.00000 0.00062 -0.00032
Ti3 -0.00109 0.00002 0.00025
Ti4 0.00081 -0.00132 -0.00175
Ti5 0.00198 -0.00107 -0.00194
Ti6 -0.00002 0.00042 -0.00036
Ti7 -0.00079 0.00095 0.00027
Ti8 0.00035 -0.00125 0.00220
Ti9 -0.02400 0.00061 -0.01808
Ti10 0.00322 0.00020 0.00059
Ti11 -0.00165 0.00094 0.00085
Ti12 -0.03559 0.00161 0.00008
Ge1 0.00003 0.00000 0.00230
Ge2 -0.00155 0.00022 -0.00168
Ge3 -0.00270 -0.00060 -0.00022
Ge4 -0.00010 0.00001 -0.00013
Ge5 -0.00012 -0.00048 -0.00022
Ge6 -0.00779 0.00005 -0.00826
Ge7 0.00502 0.00418 -0.00268
Ge8 -0.00289 -0.00018 0.00131
Ge9 -0.00023 -0.00008 -0.00131
Ge10 0.00069 0.00024 0.00005
Ge11 -0.00090 -0.00041 0.00083
Ge12 0.00227 -0.00005 -0.00104
Ge13 -0.00058 -0.00069 -0.00052
Ge14 -0.00100 0.00042 0.00015
Ge15 -0.00163 0.00071 0.00034
Ge16 -0.00279 0.00166 -0.00097
Ge17 -0.01186 0.00037 -0.00222
Ge18 -0.00171 0.00001 0.00155
Ge19 -0.00193 -0.00024 -0.00082
Ge20 -0.00023 0.00002 0.00156
Ge21 0.00023 0.00010 -0.00056
Ge22 -0.00667 0.00010 0.00639
Ge23 0.00476 0.00323 0.00420
Ge24 0.10417 -0.01060 0.00524
Ba1 0.00263 -0.00038 0.00019
Ba2 0.00257 0.00019 0.00047
Ba3 -0.00203 0.00066 -0.00013

Ge24 moved by -0.00007 0.00000 0.01500
Ti1 -0.00791 -0.00064 0.01157
Ti2 0.00055 0.00056 -0.00077
Ti3 -0.00034 0.00006 0.00020
Ti4 0.00022 -0.00098 0.00160
Ti5 0.00036 -0.00120 -0.00447
Ti6 0.00110 0.00040 0.00036
Ti7 -0.00060 0.00100 0.00025
Ti8 0.00107 -0.00087 0.00104
Ti9 0.01270 -0.00005 0.01444
Ti10 -0.00003 0.00005 0.00158
Ti11 -0.00123 0.00095 0.00024
Ti12 -0.00020 -0.00043 0.00852
Ge1 -0.00167 0.00016 0.00166
Ge2 0.00136 0.00027 0.00046
Ge3 -0.00275 -0.00063 -0.00025
Ge4 0.00094 0.00002 0.00090
Ge5 0.00018 -0.00047 -0.00015
Ge6 0.00578 0.00011 0.00168
Ge7 -0.00106 -0.00003 0.04097
Ge8 0.00032 -0.00097 0.01831
Ge9 0.00257 0.00017 0.00261
Ge10 0.00019 0.00027 0.00043
Ge11 -0.00127 -0.00043 0.00077
Ge12 0.00138 -0.00005 -0.00055
Ge13 -0.00066 -0.00068 -0.00058
Ge14 -0.00054 0.00030 -0.00108
Ge15 -0.00037 0.00101 -0.00157
Ge16 -0.00085 0.00089 0.01851
Ge17 0.00044 0.00019 -0.00443
Ge18 -0.00095 0.00004 0.00001
Ge19 -0.00221 -0.00029 -0.00043
Ge20 0.00112 -0.00021 0.00209
Ge21 0.00017 0.00013 -0.00035
Ge22 -0.00543 0.00010 0.00123
Ge23 -0.00097 -0.00073 0.03651
Ge24 -0.00343 0.00162 -0.15099
Ba1 0.00229 -0.00039 -0.00046
Ba2 0.00210 0.00017 0.00081
Ba3 -0.00243 0.00067 -0.00065

Ge24 moved by 0.00007 0.00000 -0.01500
Ti1 0.00879 -0.00064 -0.01006
Ti2 0.00064 0.00059 -0.00060
Ti3 -0.00080 0.00003 0.00025
Ti4 0.00038 -0.00098 -0.00174
Ti5 0.00062 -0.00121 0.00220
Ti6 -0.00008 0.00036 -0.00019
Ti7 -0.00008 0.00101 0.00032
Ti8 -0.00171 -0.00087 -0.00064
Ti9 -0.01391 -0.00005 -0.01565
Ti10 0.00104 0.00008 -0.00088
Ti11 -0.00092 0.00098 0.00101
Ti12 -0.00131 -0.00044 -0.00794
Ge1 0.00186 0.00014 -0.00165
Ge2 -0.00080 0.00026 0.00031
Ge3 -0.00273 -0.00061 -0.00031
Ge4 -0.00141 0.00001 -0.00024
Ge5 0.00003 -0.00048 -0.00010
Ge6 -0.00662 0.00012 -0.00185
Ge7 0.00047 -0.00001 -0.03936
Ge8 -0.00005 -0.00099 -0.01725
Ge9 -0.00194 0.00015 -0.00070
Ge10 0.00046 0.00026 -0.00034
Ge11 -0.00119 -0.00044 0.00089
Ge12 0.00188 -0.00005 -0.00205
Ge13 -0.00028 -0.00069 -0.00065
Ge14 -0.00024 0.00030 0.00115
Ge15 0.00007 0.00100 0.00184
Ge16 0.00090 0.00093 -0.02002
Ge17 0.00019 0.00019 0.00272
Ge18 0.00116 0.00004 -0.00014
Ge19 -0.00168 -0.00029 -0.00087
Ge20 0.00143 -0.00022 0.00068
Ge21 0.00004 0.00014 -0.00040
Ge22 0.00524 0.00010 -0.00132
Ge23 0.00141 -0.00080 -0.03845
Ge24 0.00543 0.00164 0.15170
Ba1 0.00382 -0.00038 0.00013
Ba2 0.00295 0.00017 0.00059
Ba3 -0.00312 0.00068 -0.00036

Ba1 moved by 0.01492 -0.00154 0.00000
Ti1 0.00307 -0.00066 0.00164
Ti2 -0.00016 0.00064 -0.00043
Ti3 0.00122 0.00003 0.00038
Ti4 0.00027 -0.00095 -0.00004
Ti5 0.00336 -0.00138 -0.00102
Ti6 0.00040 0.00039 0.00030
Ti7 -0.00087 0.00097 0.00001
Ti8 -0.00026 -0.00084 0.00020
Ti9 0.00492 -0.00022 -0.00176
Ti10 0.00002 0.00012 -0.00008
Ti11 -0.00158 0.00094 0.00083
Ti12 -0.00037 -0.00041 0.00015
Ge1 0.00549 0.00003 0.00653
Ge2 0.00014 0.00030 0.00031
Ge3 0.00604 -0.00092 -0.00763
Ge4 0.01587 -0.00200 0.01830
Ge5 -0.00086 -0.00034 0.00022
Ge6 -0.00046 0.00009 -0.00011
Ge7 -0.00076 -0.00001 -0.00016
Ge8 0.00063 -0.00101 0.00094
Ge9 -0.00010 0.00011 0.00123
Ge10 0.00063 0.00026 -0.00002
Ge11 -0.00267 -0.00046 0.00084
Ge12 0.00150 -0.00010 -0.00165
Ge13 -0.00044 -0.00067 -0.00058
Ge14 -0.00051 0.00029 -0.00006
Ge15 -0.00036 0.00104 0.00040
Ge16 -0.00043 0.00089 -0.00030
Ge17 0.00889 0.00002 -0.00911
Ge18 0.00025 0.00004 -0.00001
Ge19 0.01386 -0.00094 0.00893
Ge20 0.01270 -0.00149 -0.01274
Ge21 -0.00130 0.00031 -0.00032
Ge22 -0.00014 0.00010 0.00016
Ge23 -0.00030 -0.00074 -0.00015
Ge24 0.00077 0.00161 -0.00048
Ba1 -0.06808 0.00374 -0.00847
Ba2 0.00028 0.00040 -0.00377
Ba3 -0.00071 0.00089 0.00756

Ba1 moved by -0.01492 0.00154 0.00000
Ti1 -0.00118 -0.00063 -0.00061
Ti2 0.00131 0.00051 -0.00095
Ti3 -0.00237 0.00006 0.00007
Ti4 0.00037 -0.00100 -0.00025
Ti5 -0.00229 -0.00103 -0.00117
Ti6 0.00061 0.00037 -0.00013
Ti7 0.00019 0.00104 0.00056
Ti8 -0.00034 -0.00090 0.00037
Ti9 -0.00514 0.00011 0.00116
Ti10 0.00105 0.00000 0.00079
Ti11 -0.00060 0.00099 0.00040
Ti12 -0.00066 -0.00047 0.00046
Ge1 -0.00514 0.00027 -0.00633
Ge2 0.00038 0.00023 0.00045
Ge3 -0.01179 -0.00027 0.00738
Ge4 -0.01618 0.00192 -0.01726
Ge5 0.00108 -0.00062 -0.00045
Ge6 -0.00047 0.00014 -0.00007
Ge7 0.00006 -0.00003 -0.00002
Ge8 -0.00042 -0.00095 -0.00013
Ge9 0.00075 0.00021 0.00069
Ge10 0.00003 0.00026 0.00011
Ge11 0.00020 -0.00041 0.00081
Ge12 0.00177 -0.00001 -0.00096
Ge13 -0.00050 -0.00071 -0.00065
Ge14 -0.00028 0.00031 0.00012
Ge15 -0.00002 0.00098 -0.00012
Ge16 0.00038 0.00093 -0.00094
Ge17 -0.00799 0.00037 0.00707
Ge18 -0.00007 0.00004 -0.00011
Ge19 -0.01830 0.00043 -0.01062
Ge20 -0.01012 0.00100 0.01520
Ge21 0.00156 -0.00006 -0.00046
Ge22 -0.00012 0.00010 -0.00025
Ge23 0.00057 -0.00079 -0.00003
Ge24 -0.00010 0.00165 0.00103
Ba1 0.07357 -0.00439 0.00830
Ba2 0.00487 -0.00006 0.00512
Ba3 -0.00475 0.00046 -0.00858

Ba1 moved by -0.00007 0.00000 0.01500
Ti1 0.00026 -0.00064 -0.00046
Ti2 0.00100 0.00059 -0.00062
Ti3 -0.00079 0.00003 -0.00013
Ti4 0.00091 -0.00097 -0.00047
Ti5 0.00410 -0.00120 -0.00116
Ti6 0.00047 0.00039 0.00010
Ti7 -0.00045 0.00101 0.00000
Ti8 -0.00027 -0.00088 0.00053
Ti9 -0.00368 -0.00006 0.00121
Ti10 0.00056 0.00006 0.00054
Ti11 -0.00139 0.00096 -0.00008
Ti12 -0.00069 -0.00046 0.00016
Ge1 0.00260 0.00015 0.00637
Ge2 0.00024 0.00026 0.00028
Ge3 -0.00787 -0.00061 0.00154
Ge4 0.02369 0.00002 0.02639
Ge5 0.00101 -0.00047 0.00106
Ge6 -0.00041 0.00011 0.00005
Ge7 -0.00063 -0.00002 0.00118
Ge8 -0.00020 -0.00098 0.00053
Ge9 0.00021 0.00016 -0.00022
Ge10 0.00021 0.00026 0.00024
Ge11 -0.00150 -0.00044 0.00049
Ge12 0.00185 -0.00005 -0.00122
Ge13 -0.00027 -0.00069 -0.00082
Ge14 -0.00041 0.00029 -0.00014
Ge15 -0.00092 0.00100 0.00039
Ge16 -0.00023 0.00091 -0.00107
Ge17 -0.00560 0.00019 0.00379
Ge18 0.00029 0.00003 0.00009
Ge19 0.00261 -0.00028 0.00022
Ge20 -0.01373 -0.00021 0.02562
Ge21 -0.00042 0.00014 0.00108
Ge22 -0.00014 0.00011 -0.00010
Ge23 0.00066 -0.00077 -0.00001
Ge24 -0.00001 0.00165 0.00000
Ba1 -0.00568 -0.00039 -0.09392
Ba2 -0.00156 0.00016 0.01475
Ba3 0.00612 0.00068 0.01383

Ba1 moved by 0.00007 0.00000 -0.01500
Ti1 0.00136 -0.00064 0.00147
Ti2 0.00015 0.00056 -0.00075
Ti3 -0.00034 0.00006 0.00057
Ti4 -0.00025 -0.00099 0.00018
Ti5 -0.00300 -0.00120 -0.00104
Ti6 0.00055 0.00037 0.00006
Ti7 -0.00025 0.00101 0.00057
Ti8 -0.00033 -0.00086 0.00004
Ti9 0.00347 -0.00004 -0.00182
Ti10 0.00049 0.00006 0.00016
Ti11 -0.00077 0.00097 0.00136
Ti12 -0.00032 -0.00042 0.00045
Ge1 -0.00238 0.00015 -0.00628
Ge2 0.00028 0.00027 0.00048
Ge3 0.00230 -0.00062 -0.00207
Ge4 -0.02351 0.00001 -0.02518
Ge5 -0.00079 -0.00048 -0.00129
Ge6 -0.00051 0.00012 -0.00025
Ge7 -0.00006 -0.00002 -0.00138
Ge8 0.00039 -0.00097 0.00026
Ge9 0.00040 0.00016 0.00213
Ge10 0.00046 0.00026 -0.00016
Ge11 -0.00096 -0.00044 0.00116
Ge12 0.00144 -0.00005 -0.00144
Ge13 -0.00068 -0.00069 -0.00041
Ge14 -0.00038 0.00030 0.00020
Ge15 0.00053 0.00101 -0.00012
Ge16 0.00017 0.00091 -0.00016
Ge17 0.00622 0.00019 -0.00560
Ge18 -0.00011 0.00005 -0.00022
Ge19 -0.00645 -0.00030 -0.00150
Ge20 0.01675 -0.00022 -0.02357
Ge21 0.00061 0.00013 -0.00185
Ge22 -0.00012 0.00009 0.00002
Ge23 -0.00041 -0.00076 -0.00017
Ge24 0.00068 0.00162 0.00058
Ba1 0.01053 -0.00038 0.09385
Ba2 0.00661 0.00018 -0.01317
Ba3 -0.01183 0.00067 -0.01509

Ba2 moved by 0.01492 -0.00154 0.00000
Ti1 0.00214 -0.00061 0.00131
Ti2 0.00007 0.00055 -0.00112
Ti3 -0.00030 -0.00003 0.00028
Ti4 0.00013 -0.00097 -0.00008
Ti5 -0.00148 -0.00093 -0.00080
Ti6 0.00068 0.00036 0.00047
Ti7 -0.00263 0.00112 0.00253
Ti8 -0.00068 -0.00086 0.00027
Ti9 0.00211 -0.00011 -0.00036
Ti10 0.00037 0.00008 0.00060
Ti11 -0.00172 0.00092 0.00177
Ti12 -0.00105 -0.00044 0.00030
Ge1 0.00061 0.00011 -0.00201
Ge2 0.00070 0.00027 0.00048
Ge3 0.00544 -0.00114 0.00724
Ge4 0.01438 -0.00154 -0.01530
Ge5 0.00004 -0.00053 0.00071
Ge6 -0.00038 0.00011 -0.00006
Ge7 -0.00080 -0.00003 -0.00002
Ge8 0.00012 -0.00099 0.00028
Ge9 0.00057 0.00003 0.00318
Ge10 0.00086 0.00027 -0.00016
Ge11 0.01257 -0.00162 -0.01664
Ge12 0.01001 -0.00076 0.00792
Ge13 -0.00147 -0.00059 -0.00144
Ge14 -0.00040 0.00029 0.00006
Ge15 -0.00014 0.00096 0.00034
Ge16 0.00028 0.00089 -0.00068
Ge17 -0.00038 0.00014 -0.00185
Ge18 0.00031 0.00003 -0.00031
Ge19 -0.00279 -0.00029 -0.00015
Ge20 -0.00092 -0.00021 0.00231
Ge21 0.00043 0.00010 -0.00165
Ge22 -0.00010 0.00010 -0.00020
Ge23 -0.00051 -0.00075 -0.00003
Ge24 0.00030 0.00163 -0.00014
Ba1 0.00074 -0.00016 -0.00418
Ba2 -0.03228 0.00376 0.02015
Ba3 -0.00489 0.00087 -0.00302

Ba2 moved by -0.01492 0.00154 0.00000
Ti1 -0.00045 -0.00068 -0.00034
Ti2 0.00109 0.00061 -0.00025
Ti3 -0.00089 0.00012 0.00014
Ti4 0.00051 -0.00099 -0.00021
Ti5 0.00241 -0.00146 -0.00148
Ti6 0.00032 0.00041 -0.00029
Ti7 0.00198 0.00089 -0.00199
Ti8 0.00008 -0.00088 0.00029
Ti9 -0.00235 0.00001 -0.00013
Ti10 0.00070 0.00004 0.00010
Ti11 -0.00047 0.00101 -0.00050
Ti12 0.00003 -0.00044 0.00031
Ge1 -0.00043 0.00018 0.00193
Ge2 -0.00017 0.00026 0.00028
Ge3 -0.01108 -0.00005 -0.00803
Ge4 -0.01440 0.00146 0.01554
Ge5 0.00014 -0.00041 -0.00099
Ge6 -0.00055 0.00012 -0.00013
Ge7 0.00012 -0.00001 -0.00017
Ge8 0.00010 -0.00097 0.00051
Ge9 0.00009 0.00028 -0.00118
Ge10 -0.00020 0.00025 0.00025
Ge11 -0.01552 0.00084 0.01877
Ge12 -0.00661 0.00061 -0.01029
Ge13 0.00056 -0.00078 0.00022
Ge14 -0.00039 0.00030 0.00000
Ge15 -0.00024 0.00106 -0.00006
Ge16 -0.00031 0.00092 -0.00055
Ge17 0.00090 0.00023 0.00013
Ge18 -0.00014 0.00004 0.00019
Ge19 -0.00113 -0.00029 -0.00110
Ge20 0.00347 -0.00022 0.00042
Ge21 -0.00023 0.00018 0.00089
Ge22 -0.00016 0.00010 0.00011
Ge23 0.00077 -0.00078 -0.00015
Ge24 0.00036 0.00164 0.00071
Ba1 0.00533 -0.00061 0.00397
Ba2 0.03726 -0.00341 -0.01878
Ba3 -0.00057 0.00048 0.00187

Ba2 moved by -0.00007 0.00000 0.01500
Ti1 0.00008 -0.00063 0.00031
Ti2 0.00027 0.00057 -0.00055
Ti3 -0.00099 0.00005 0.00037
Ti4 -0.00040 -0.00099 -0.00004
Ti5 0.00023 -0.00119 -0.00216
Ti6 0.00068 0.00037 -0.00006
Ti7 -0.00115 0.00102 0.00002
Ti8 -0.00020 -0.00088 0.00035
Ti9 -0.00024 -0.00004 -0.00065
Ti10 0.00061 0.00006 0.00036
Ti11 -0.00175 0.00096 0.00111
Ti12 -0.00073 -0.00043 0.00022
Ge1 0.00125 0.00015 0.00138
Ge2 0.00041 0.00026 0.00046
Ge3 0.00633 -0.00060 0.00944
Ge4 -0.01492 0.00001 0.00993
Ge5 -0.00062 -0.00049 -0.00001
Ge6 -0.00056 0.00013 -0.00017
Ge7 0.00006 -0.00003 -0.00012
Ge8 0.00044 -0.00096 0.00037
Ge9 0.00061 0.00016 0.00125
Ge10 0.00072 0.00026 -0.00013
Ge11 -0.01691 -0.00043 0.01078
Ge12 0.01152 -0.00005 0.00956
Ge13 0.00170 -0.00069 0.00050
Ge14 -0.00045 0.00030 -0.00013
Ge15 0.00009 0.00098 0.00063
Ge16 0.00026 0.00091 -0.00086
Ge17 0.00019 0.00019 -0.00151
Ge18 0.00042 0.00004 0.00000
Ge19 -0.00132 -0.00030 -0.00138
Ge20 0.00069 -0.00022 0.00146
Ge21 0.00011 0.00013 -0.00125
Ge22 -0.00016 0.00010 -0.00001
Ge23 0.00001 -0.00077 -0.00019
Ge24 0.00056 0.00163 0.00040
Ba1 -0.00134 -0.00039 0.01371
Ba2 0.02225 0.00016 -0.06635
Ba3 -0.00777 0.00067 0.01296

Ba2 moved by 0.00007 0.00000 -0.01500
Ti1 0.00158 -0.00065 0.00065
Ti2 0.00087 0.00058 -0.00082
Ti3 -0.00017 0.00004 0.00003
Ti4 0.00104 -0.00097 -0.00026
Ti5 0.00077 -0.00121 -0.00012
Ti6 0.00032 0.00039 0.00022
Ti7 0.00050 0.00099 0.00055
Ti8 -0.00042 -0.00087 0.00022
Ti9 -0.00003 -0.00006 0.00017
Ti10 0.00045 0.00006 0.00034
Ti11 -0.00042 0.00096 0.00017
Ti12 -0.00029 -0.00045 0.00039
Ge1 -0.00110 0.00015 -0.00143
Ge2 0.00012 0.00027 0.00030
Ge3 -0.01209 -0.00063 -0.01028
Ge4 0.01471 0.00001 -0.00930
Ge5 0.00084 -0.00047 -0.00026
Ge6 -0.00036 0.00011 -0.00002
Ge7 -0.00075 -0.00001 -0.00007
Ge8 -0.00024 -0.00100 0.00043
Ge9 0.00001 0.00016 0.00070
Ge10 -0.00005 0.00026 0.00022
Ge11 0.01410 -0.00044 -0.00908
Ge12 -0.00799 -0.00005 -0.01189
Ge13 -0.00262 -0.00069 -0.00171
Ge14 -0.00033 0.00029 0.00020
Ge15 -0.00048 0.00103 -0.00035
Ge16 -0.00028 0.00090 -0.00038
Ge17 0.00033 0.00019 -0.00019
Ge18 -0.00023 0.00004 -0.00013
Ge19 -0.00258 -0.00028 0.00009
Ge20 0.00186 -0.00021 0.00131
Ge21 0.00010 0.00014 0.00049
Ge22 -0.00010 0.00010 -0.00007
Ge23 0.00025 -0.00075 0.00001
Ge24 0.00011 0.00163 0.00018
Ba1 0.00757 -0.00039 -0.01421
Ba2 -0.01719 0.00018 0.06774
Ba3 0.00213 0.00067 -0.01383

Ba3 moved by 0.01492 -0.00154 0.00000
Ti1 0.00168 -0.00062 0.00218
Ti2 0.00086 0.00058 -0.00067
Ti3 0.00260 -0.00008 -0.00175
Ti4 -0.00011 -0.00099 -0.00022
Ti5 0.00098 -0.00122 -0.00231
Ti6 0.00105 0.00022 0.00126
Ti7 0.00209 0.00084 0.00109
Ti8 -0.00064 -0.00088 0.00027
Ti9 0.00299 -0.00011 0.00005
Ti10 0.00060 -0.00011 -0.00046
Ti11 0.00164 0.00080 -0.00067
Ti12 -0.00043 -0.00042 0.00013
Ge1 0.00008 0.00016 -0.00025
Ge2 0.00058 0.00027 0.00043
Ge3 -0.00227 -0.00065 -0.00037
Ge4 -0.00181 0.00000 0.00015
Ge5 -0.00024 -0.00053 -0.00001
Ge6 -0.00054 0.00012 0.00008
Ge7 -0.00056 -0.00001 -0.00030
Ge8 -0.00016 -0.00098 0.00024
Ge9 -0.00039 0.00035 0.00212
Ge10 0.00070 0.00025 0.00000
Ge11 0.01415 -0.00216 0.01932
Ge12 0.00956 -0.00057 -0.00830
Ge13 0.00306 -0.00085 0.00265
Ge14 -0.00034 0.00032 -0.00004
Ge15 -0.00047 0.00102 0.00052
Ge16 -0.00036 0.00094 -0.00093
Ge17 -0.00104 0.00034 -0.00179
Ge18 -0.00028 0.00001 0.00004
Ge19 0.00934 -0.00145 -0.01348
Ge20 0.01724 -0.00118 0.01069
Ge21 0.00722 -0.00009 -0.00474
Ge22 -0.00001 0.00016 -0.00020
Ge23 -0.00042 -0.00078 -0.00036
Ge24 -0.00041 0.00164 0.00063
Ba1 0.00505 -0.00017 0.00877
Ba2 0.00037 0.00037 -0.00422
Ba3 -0.07143 0.00552 -0.00953

Ba3 moved by -0.01492 0.00154 0.00000
Ti1 -0.00001 -0.00066 -0.00113
Ti2 0.00028 0.00057 -0.00071
Ti3 -0.00382 0.00018 0.00226
Ti4 0.00074 -0.00097 -0.00007
Ti5 0.00003 -0.00119 0.00002
Ti6 -0.00004 0.00054 -0.00113
Ti7 -0.00283 0.00118 -0.00060
Ti8 0.00001 -0.00086 0.00029
Ti9 -0.00324 0.00000 -0.00058
Ti10 0.00046 0.00024 0.00119
Ti11 -0.00403 0.00113 0.00191
Ti12 -0.00062 -0.00046 0.00048
Ge1 0.00010 0.00014 0.00023
Ge2 -0.00006 0.00026 0.00033
Ge3 -0.00325 -0.00058 -0.00021
Ge4 0.00127 0.00002 0.00054
Ge5 0.00044 -0.00042 -0.00023
Ge6 -0.00038 0.00012 -0.00027
Ge7 -0.00013 -0.00003 0.00011
Ge8 0.00035 -0.00098 0.00055
Ge9 0.00099 -0.00002 -0.00019
Ge10 -0.00004 0.00028 0.00009
Ge11 -0.01686 0.00139 -0.01804
Ge12 -0.00607 0.00043 0.00538
Ge13 -0.00421 -0.00051 -0.00403
Ge14 -0.00044 0.00028 0.00011
Ge15 0.00008 0.00100 -0.00025
Ge16 0.00032 0.00087 -0.00031
Ge17 0.00150 0.00004 0.00006
Ge18 0.00046 0.00007 -0.00016
Ge19 -0.01331 0.00094 0.01253
Ge20 -0.01415 0.00067 -0.00755
Ge21 -0.00739 0.00037 0.00421
Ge22 -0.00024 0.00004 0.00011
Ge23 0.00070 -0.00075 0.00018
Ge24 0.00108 0.00162 -0.00005
Ba1 0.00101 -0.00060 -0.00910
Ba2 0.00469 -0.00002 0.00566
Ba3 0.06656 -0.00429 0.00837

Ba3 moved by -0.00007 0.00000 0.01500
Ti1 0.00096 -0.00063 0.00014
Ti2 0.00044 0.00057 -0.00086
Ti3 -0.00273 0.00005 0.00296
Ti4 0.00041 -0.00099 -0.00020
Ti5 0.00060 -0.00122 -0.00128
Ti6 -0.00024 0.00040 0.00046
Ti7 0.00240 0.00100 0.00287
Ti8 -0.00075 -0.00086 0.00057
Ti9 0.00004 -0.00006 0.00027
Ti10 0.00118 0.00007 0.00089
Ti11 -0.00047 0.00096 0.00230
Ti12 0.00000 -0.00045 0.00086
Ge1 0.00006 0.00015 -0.00038
Ge2 0.00023 0.00026 0.00033
Ge3 -0.00410 -0.00062 -0.00182
Ge4 -0.00069 0.00001 -0.00047
Ge5 0.00001 -0.00048 -0.00143
Ge6 -0.00031 0.00012 -0.00012
Ge7 -0.00048 -0.00004 -0.00023
Ge8 0.00015 -0.00098 0.00036
Ge9 0.00048 0.00018 0.00200
Ge10 -0.00003 0.00026 0.00006
Ge11 0.02251 -0.00045 0.02849
Ge12 -0.00396 -0.00005 -0.00004
Ge13 0.00006 -0.00069 0.00190
Ge14 -0.00038 0.00030 0.00001
Ge15 -0.00009 0.00103 -0.00012
Ge16 0.00025 0.00089 -0.00045
Ge17 0.00025 0.00018 0.00040
Ge18 -0.00024 0.00004 -0.00022
Ge19 -0.01811 -0.00029 0.02509
Ge20 0.00598 -0.00021 0.00218
Ge21 -0.00392 0.00014 0.00205
Ge22 -0.00018 0.00010 -0.00058
Ge23 0.00012 -0.00076 -0.00010
Ge24 -0.00004 0.00165 0.00014
Ba1 0.01126 -0.00038 0.01440
Ba2 0.00014 0.00017 0.01402
Ba3 -0.01085 0.00067 -0.09445

Ba3 moved by 0.00007 0.00000 -0.01500
Ti1 0.00068 -0.00065 0.00082
Ti2 0.00071 0.00057 -0.00051
Ti3 0.00154 0.00004 -0.00246
Ti4 0.00024 -0.00097 -0.00009
Ti5 0.00043 -0.00118 -0.00100
Ti6 0.00128 0.00037 -0.00029
Ti7 -0.00317 0.00101 -0.00235
Ti8 0.00013 -0.00088 0.00001
Ti9 -0.00031 -0.00004 -0.00081
Ti10 -0.00010 0.00005 -0.00020
Ti11 -0.00159 0.00096 -0.00105
Ti12 -0.00104 -0.00042 -0.00025
Ge1 0.00011 0.00015 0.00038
Ge2 0.00030 0.00027 0.00043
Ge3 -0.00146 -0.00061 0.00127
Ge4 0.00012 0.00001 0.00117
Ge5 0.00023 -0.00047 0.00119
Ge6 -0.00062 0.00011 -0.00007
Ge7 -0.00020 0.00000 0.00004
Ge8 0.00005 -0.00098 0.00044
Ge9 0.00014 0.00015 -0.00009
Ge10 0.00070 0.00026 0.00003
Ge11 -0.02574 -0.00043 -0.02738
Ge12 0.00725 -0.00006 -0.00261
Ge13 -0.00106 -0.00068 -0.00320
Ge14 -0.00041 0.00030 0.00005
Ge15 -0.00029 0.00098 0.00039
Ge16 -0.00029 0.00092 -0.00079
Ge17 0.00028 0.00020 -0.00210
Ge18 0.00041 0.00004 0.00010
Ge19 0.01371 -0.00029 -0.02568
Ge20 -0.00350 -0.00022 0.00057
Ge21 0.00403 0.00013 -0.00276
Ge22 -0.00008 0.00010 0.00049
Ge23 0.00015 -0.00077 -0.00008
Ge24 0.00072 0.00161 0.00043
Ba1 -0.00496 -0.00039 -0.01450
Ba2 0.00503 0.00017 -0.01280
Ba3 0.00651 0.00068 0.09326
```

### The stretched cell

Its vectors, as rows in Å, are:

```
 0.0000   3.6923   0.0000
-0.0569   0.0000  10.9614
18.0104  -1.8462  -0.0088
```

It returned this stress in GPa, positive in tension:

```
 1.0532  -0.0011  -0.0004
-0.0011   1.0511   0.0007
-0.0004   0.0007   1.0488
```

So its pressure is -1.0505 GPa from the relaxed cell's -0.0005, at a volume +1.20% from it. The largest force left on an atom is 2.8 meV/Å. Its displaced cells returned these forces in eV/Å, with the shifts in Å:

```
at rest
Ti1 0.00103 -0.00049 -0.00052
Ti2 -0.00017 0.00049 0.00000
Ti3 0.00060 0.00010 0.00001
Ti4 -0.00012 -0.00096 0.00021
Ti5 0.00053 -0.00104 0.00042
Ti6 -0.00056 0.00032 0.00042
Ti7 0.00061 0.00091 -0.00001
Ti8 -0.00097 -0.00085 0.00006
Ti9 0.00082 -0.00015 -0.00062
Ti10 -0.00036 0.00010 0.00009
Ti11 -0.00050 0.00082 0.00010
Ti12 -0.00085 -0.00040 0.00002
Ge1 -0.00009 0.00012 -0.00014
Ge2 0.00093 0.00023 -0.00004
Ge3 -0.00254 -0.00044 -0.00042
Ge4 -0.00024 0.00001 -0.00005
Ge5 -0.00040 -0.00049 0.00001
Ge6 0.00071 0.00015 -0.00005
Ge7 -0.00003 -0.00011 0.00038
Ge8 -0.00012 -0.00075 0.00021
Ge9 -0.00040 0.00014 0.00048
Ge10 0.00059 0.00021 -0.00006
Ge11 -0.00138 -0.00038 0.00103
Ge12 0.00103 -0.00003 -0.00122
Ge13 -0.00043 -0.00060 -0.00055
Ge14 0.00086 0.00029 0.00001
Ge15 -0.00037 0.00083 0.00001
Ge16 0.00045 0.00080 -0.00051
Ge17 -0.00075 0.00015 -0.00007
Ge18 0.00024 -0.00001 -0.00009
Ge19 -0.00218 -0.00028 -0.00042
Ge20 0.00094 -0.00015 0.00111
Ge21 -0.00015 0.00008 -0.00023
Ge22 0.00107 0.00012 0.00017
Ge23 -0.00049 -0.00060 -0.00001
Ge24 0.00041 0.00147 0.00013
Ba1 0.00274 -0.00036 -0.00020
Ba2 0.00211 0.00013 0.00093
Ba3 -0.00258 0.00059 -0.00063

Ti1 moved by 0.01492 -0.00153 -0.00001
Ti1 -0.11856 0.00900 0.00899
Ti2 0.00031 0.00052 0.00064
Ti3 0.00095 0.00009 0.00007
Ti4 0.01254 -0.00117 0.00530
Ti5 -0.00098 -0.00130 0.00359
Ti6 0.00012 0.00031 0.00023
Ti7 0.00047 0.00090 -0.00001
Ti8 0.00064 -0.00087 -0.00108
Ti9 -0.00091 -0.00067 -0.00143
Ti10 0.00004 0.00013 -0.00026
Ti11 -0.00050 0.00080 -0.00005
Ti12 0.00982 -0.00046 -0.00383
Ge1 0.00190 -0.00339 -0.01164
Ge2 -0.00209 0.00021 -0.00021
Ge3 -0.00264 -0.00047 -0.00051
Ge4 0.01369 -0.00012 0.00052
Ge5 -0.00078 -0.00047 -0.00016
Ge6 -0.00167 0.00012 -0.00006
Ge7 0.03654 -0.00240 -0.00097
Ge8 0.01928 -0.00137 0.00770
Ge9 0.00034 0.00038 0.00060
Ge10 -0.00040 0.00020 -0.00032
Ge11 -0.00100 -0.00040 0.00091
Ge12 0.00014 -0.00008 -0.00180
Ge13 -0.00080 -0.00060 -0.00052
Ge14 0.00078 0.00025 -0.00063
Ge15 -0.00104 0.00126 -0.00071
Ge16 -0.00127 0.00065 -0.00011
Ge17 0.00341 -0.00186 0.00519
Ge18 -0.00090 -0.00002 0.00010
Ge19 -0.00218 -0.00030 -0.00031
Ge20 0.00994 -0.00010 -0.00165
Ge21 -0.00039 0.00010 -0.00027
Ge22 0.00088 0.00005 0.00103
Ge23 -0.00037 -0.00024 0.00005
Ge24 0.01863 0.00092 -0.00740
Ba1 0.00466 -0.00034 -0.00076
Ba2 0.00330 0.00015 0.00039
Ba3 -0.00193 0.00059 -0.00064

Ti1 moved by -0.01492 0.00153 0.00001
Ti1 0.11714 -0.00991 -0.01041
Ti2 -0.00064 0.00047 -0.00062
Ti3 0.00023 0.00011 -0.00004
Ti4 -0.01260 -0.00075 -0.00475
Ti5 0.00201 -0.00082 -0.00277
Ti6 -0.00127 0.00033 0.00061
Ti7 0.00074 0.00092 0.00001
Ti8 -0.00254 -0.00084 0.00122
Ti9 0.00252 0.00036 0.00018
Ti10 -0.00073 0.00007 0.00042
Ti11 -0.00049 0.00083 0.00025
Ti12 -0.01129 -0.00034 0.00372
Ge1 -0.00195 0.00376 0.01149
Ge2 0.00392 0.00025 0.00014
Ge3 -0.00242 -0.00042 -0.00031
Ge4 -0.01462 0.00017 -0.00033
Ge5 -0.00002 -0.00051 0.00018
Ge6 0.00304 0.00017 -0.00005
Ge7 -0.03463 0.00191 0.00169
Ge8 -0.01861 -0.00013 -0.00647
Ge9 -0.00118 -0.00009 0.00037
Ge10 0.00158 0.00021 0.00019
Ge11 -0.00178 -0.00037 0.00115
Ge12 0.00190 0.00002 -0.00065
Ge13 -0.00007 -0.00059 -0.00059
Ge14 0.00094 0.00033 0.00063
Ge15 0.00034 0.00040 0.00073
Ge16 0.00220 0.00095 -0.00092
Ge17 -0.00488 0.00230 -0.00542
Ge18 0.00138 -0.00001 -0.00028
Ge19 -0.00217 -0.00025 -0.00054
Ge20 -0.00821 -0.00021 0.00389
Ge21 0.00008 0.00006 -0.00018
Ge22 0.00127 0.00019 -0.00068
Ge23 -0.00057 -0.00096 -0.00001
Ge24 -0.01688 0.00202 0.00688
Ba1 0.00061 -0.00036 0.00036
Ba2 0.00087 0.00011 0.00151
Ba3 -0.00325 0.00058 -0.00062

Ti1 moved by -0.00008 0.00000 0.01500
Ti1 0.01123 -0.00049 -0.11934
Ti2 0.00075 0.00051 0.00043
Ti3 0.00067 0.00010 -0.00011
Ti4 0.00488 -0.00097 0.00396
Ti5 -0.00011 -0.00105 0.00452
Ti6 -0.00048 0.00032 0.00065
Ti7 0.00025 0.00089 0.00002
Ti8 -0.00112 -0.00086 0.00157
Ti9 -0.00208 -0.00015 0.00005
Ti10 -0.00071 0.00010 0.00006
Ti11 -0.00012 0.00083 0.00006
Ti12 -0.00528 -0.00040 0.00387
Ge1 -0.00395 0.00013 0.04186
Ge2 0.00081 0.00023 0.00024
Ge3 -0.00272 -0.00043 -0.00026
Ge4 -0.00918 0.00002 0.00314
Ge5 -0.00052 -0.00048 0.00000
Ge6 0.00073 0.00015 0.00055
Ge7 -0.00016 -0.00010 0.01227
Ge8 0.01239 -0.00077 0.00933
Ge9 0.00089 0.00013 0.00233
Ge10 0.00019 0.00020 -0.00035
Ge11 -0.00163 -0.00038 0.00125
Ge12 -0.00202 -0.00004 0.00151
Ge13 -0.00025 -0.00060 -0.00064
Ge14 0.00080 0.00029 -0.00004
Ge15 0.00045 0.00083 0.00099
Ge16 -0.00038 0.00081 -0.00375
Ge17 0.00031 0.00017 0.03311
Ge18 0.00052 -0.00001 -0.00018
Ge19 -0.00228 -0.00028 -0.00039
Ge20 0.00512 -0.00016 -0.00621
Ge21 0.00007 0.00008 -0.00023
Ge22 0.00144 0.00012 0.00029
Ge23 -0.00233 -0.00061 0.00123
Ge24 -0.01184 0.00149 0.00964
Ba1 0.00390 -0.00037 -0.00148
Ba2 0.00280 0.00014 0.00093
Ba3 -0.00106 0.00060 -0.00090

Ti1 moved by 0.00008 0.00000 -0.01500
Ti1 -0.00938 -0.00048 0.11742
Ti2 -0.00111 0.00048 -0.00044
Ti3 0.00053 0.00011 0.00014
Ti4 -0.00503 -0.00095 -0.00356
Ti5 0.00127 -0.00104 -0.00325
Ti6 -0.00067 0.00032 0.00019
Ti7 0.00097 0.00092 -0.00004
Ti8 -0.00077 -0.00085 -0.00144
Ti9 0.00383 -0.00015 -0.00168
Ti10 0.00000 0.00010 0.00012
Ti11 -0.00087 0.00081 0.00016
Ti12 0.00364 -0.00040 -0.00383
Ge1 0.00319 0.00012 -0.04049
Ge2 0.00108 0.00023 -0.00030
Ge3 -0.00235 -0.00046 -0.00057
Ge4 0.00848 0.00001 -0.00301
Ge5 -0.00028 -0.00050 0.00003
Ge6 0.00070 0.00015 -0.00065
Ge7 -0.00005 -0.00011 -0.01147
Ge8 -0.01199 -0.00073 -0.00824
Ge9 -0.00176 0.00015 -0.00137
Ge10 0.00100 0.00021 0.00024
Ge11 -0.00113 -0.00039 0.00082
Ge12 0.00405 -0.00002 -0.00396
Ge13 -0.00063 -0.00059 -0.00046
Ge14 0.00090 0.00028 0.00008
Ge15 -0.00117 0.00083 -0.00085
Ge16 0.00134 0.00079 0.00271
Ge17 -0.00229 0.00014 -0.03445
Ge18 -0.00002 -0.00001 0.00000
Ge19 -0.00207 -0.00028 -0.00046
Ge20 -0.00332 -0.00014 0.00838
Ge21 -0.00039 0.00008 -0.00022
Ge22 0.00070 0.00012 0.00002
Ge23 0.00136 -0.00059 -0.00130
Ge24 0.01323 0.00145 -0.00997
Ba1 0.00169 -0.00035 0.00106
Ba2 0.00139 0.00012 0.00101
Ba3 -0.00411 0.00058 -0.00036

Ti2 moved by 0.01492 -0.00153 -0.00001
Ti1 0.00150 -0.00047 0.00040
Ti2 -0.11363 0.01201 -0.00092
Ti3 0.00721 0.00013 -0.00128
Ti4 0.00975 -0.00106 0.00065
Ti5 0.00087 -0.00100 -0.00063
Ti6 0.00408 0.00060 0.00193
Ti7 0.00201 0.00081 0.00206
Ti8 0.00208 -0.00051 -0.00032
Ti9 0.00122 -0.00014 -0.00057
Ti10 0.00343 0.00034 -0.00169
Ti11 -0.00255 0.00084 -0.00128
Ti12 0.00106 -0.00003 -0.00019
Ge1 -0.00042 0.00013 -0.00011
Ge2 0.00554 -0.00492 0.01359
Ge3 -0.00415 -0.00019 0.00160
Ge4 -0.00024 0.00002 -0.00017
Ge5 0.05611 -0.00113 0.00013
Ge6 0.00843 -0.00038 0.00774
Ge7 0.00140 -0.00020 0.00097
Ge8 -0.00277 -0.00083 0.00038
Ge9 -0.00072 0.00010 0.00062
Ge10 0.00417 -0.00495 -0.01224
Ge11 0.00088 -0.00031 0.00267
Ge12 0.00153 -0.00003 -0.00123
Ge13 0.00029 -0.00088 0.00159
Ge14 0.00946 -0.00031 -0.00854
Ge15 0.00068 0.00075 -0.00069
Ge16 0.00077 0.00076 -0.00029
Ge17 -0.00114 0.00012 -0.00028
Ge18 -0.00010 0.00010 0.00005
Ge19 -0.00188 -0.00023 -0.00079
Ge20 0.00143 -0.00016 0.00125
Ge21 0.00064 -0.00017 -0.00486
Ge22 0.00149 0.00000 0.00013
Ge23 -0.00077 -0.00064 0.00008
Ge24 0.00096 0.00142 0.00010
Ba1 0.00208 -0.00029 0.00021
Ba2 0.00162 0.00011 0.00071
Ba3 -0.00231 0.00059 -0.00079

Ti2 moved by -0.01492 0.00153 0.00001
Ti1 0.00055 -0.00051 -0.00145
Ti2 0.11069 -0.01132 0.00094
Ti3 -0.00579 0.00007 0.00131
Ti4 -0.01042 -0.00081 -0.00024
Ti5 0.00019 -0.00108 0.00147
Ti6 -0.00520 0.00002 -0.00125
Ti7 -0.00058 0.00101 -0.00203
Ti8 -0.00409 -0.00119 0.00049
Ti9 0.00042 -0.00016 -0.00066
Ti10 -0.00417 -0.00015 0.00206
Ti11 0.00159 0.00080 0.00145
Ti12 -0.00284 -0.00076 0.00020
Ge1 0.00024 0.00011 -0.00017
Ge2 -0.00355 0.00555 -0.01371
Ge3 -0.00062 -0.00070 -0.00247
Ge4 -0.00021 0.00001 0.00008
Ge5 -0.05361 0.00016 -0.00010
Ge6 -0.00751 0.00068 -0.00840
Ge7 -0.00146 -0.00001 -0.00032
Ge8 0.00252 -0.00066 0.00005
Ge9 -0.00008 0.00018 0.00034
Ge10 -0.00283 0.00551 0.01206
Ge11 -0.00363 -0.00045 -0.00056
Ge12 0.00053 -0.00003 -0.00120
Ge13 -0.00114 -0.00033 -0.00264
Ge14 -0.00830 0.00090 0.00918
Ge15 -0.00142 0.00090 0.00080
Ge16 0.00007 0.00084 -0.00072
Ge17 -0.00034 0.00019 0.00014
Ge18 0.00056 -0.00012 -0.00024
Ge19 -0.00241 -0.00032 -0.00005
Ge20 0.00046 -0.00015 0.00096
Ge21 -0.00096 0.00033 0.00434
Ge22 0.00066 0.00025 0.00022
Ge23 -0.00018 -0.00056 -0.00010
Ge24 -0.00020 0.00151 0.00014
Ba1 0.00335 -0.00042 -0.00059
Ba2 0.00257 0.00015 0.00111
Ba3 -0.00288 0.00059 -0.00046

Ti2 moved by -0.00008 0.00000 0.01500
Ti1 0.00169 -0.00047 -0.00008
Ti2 0.00054 0.00051 -0.13601
Ti3 0.00343 0.00010 0.00268
Ti4 -0.00097 -0.00096 0.00023
Ti5 -0.00067 -0.00106 0.00089
Ti6 -0.00219 0.00034 0.00232
Ti7 -0.00145 0.00090 0.00115
Ti8 -0.00424 -0.00087 0.00267
Ti9 0.00079 -0.00018 -0.00017
Ti10 0.00123 0.00012 0.00383
Ti11 0.00016 0.00081 -0.00333
Ti12 0.00233 -0.00040 0.00259
Ge1 -0.00001 0.00013 -0.00041
Ge2 0.00852 0.00023 0.04756
Ge3 -0.00195 -0.00045 0.00165
Ge4 -0.00026 0.00002 0.00000
Ge5 -0.00035 -0.00049 -0.00467
Ge6 0.00493 0.00014 0.00785
Ge7 0.00060 -0.00011 0.00003
Ge8 -0.00001 -0.00074 0.00134
Ge9 -0.00012 0.00015 0.00034
Ge10 -0.00559 0.00020 0.04968
Ge11 -0.00033 -0.00038 0.00239
Ge12 0.00109 -0.00002 -0.00134
Ge13 0.00198 -0.00059 0.00266
Ge14 -0.00509 0.00030 0.00982
Ge15 -0.00073 0.00084 -0.00059
Ge16 0.00097 0.00079 -0.00064
Ge17 -0.00087 0.00016 -0.00014
Ge18 -0.00052 -0.00001 -0.00095
Ge19 -0.00414 -0.00028 0.00079
Ge20 0.00099 -0.00015 0.00099
Ge21 -0.00216 0.00008 0.00388
Ge22 0.00078 0.00013 0.00289
Ge23 -0.00039 -0.00058 -0.00007
Ge24 0.00005 0.00146 0.00004
Ba1 0.00292 -0.00037 -0.00012
Ba2 0.00163 0.00013 0.00103
Ba3 -0.00259 0.00058 -0.00080

Ti2 moved by 0.00008 0.00000 -0.01500
Ti1 0.00043 -0.00050 -0.00095
Ti2 0.00136 0.00049 0.13610
Ti3 -0.00230 0.00011 -0.00312
Ti4 0.00116 -0.00095 0.00016
Ti5 0.00181 -0.00103 -0.00009
Ti6 0.00091 0.00030 -0.00095
Ti7 0.00265 0.00092 -0.00102
Ti8 0.00226 -0.00083 -0.00246
Ti9 0.00085 -0.00012 -0.00107
Ti10 -0.00205 0.00009 -0.00390
Ti11 -0.00105 0.00083 0.00338
Ti12 -0.00408 -0.00040 -0.00263
Ge1 -0.00019 0.00012 0.00013
Ge2 -0.00747 0.00023 -0.04979
Ge3 -0.00312 -0.00044 -0.00244
Ge4 -0.00024 0.00001 -0.00010
Ge5 -0.00081 -0.00049 0.00471
Ge6 -0.00366 0.00016 -0.00829
Ge7 -0.00068 -0.00011 0.00069
Ge8 -0.00032 -0.00075 -0.00090
Ge9 -0.00069 0.00012 0.00062
Ge10 0.00604 0.00021 -0.04763
Ge11 -0.00245 -0.00039 -0.00026
Ge12 0.00098 -0.00004 -0.00111
Ge13 -0.00288 -0.00060 -0.00374
Ge14 0.00664 0.00028 -0.00941
Ge15 -0.00005 0.00082 0.00063
Ge16 -0.00008 0.00081 -0.00038
Ge17 -0.00064 0.00015 0.00001
Ge18 0.00091 -0.00001 0.00071
Ge19 -0.00022 -0.00028 -0.00165
Ge20 0.00089 -0.00015 0.00124
Ge21 0.00183 0.00008 -0.00427
Ge22 0.00148 0.00011 -0.00254
Ge23 -0.00055 -0.00063 0.00006
Ge24 0.00074 0.00148 0.00020
Ba1 0.00257 -0.00034 -0.00027
Ba2 0.00260 0.00013 0.00081
Ba3 -0.00259 0.00060 -0.00046

Ti3 moved by 0.01492 -0.00153 -0.00001
Ti1 0.00139 -0.00050 -0.00045
Ti2 0.00621 0.00055 0.00285
Ti3 -0.19172 0.01192 0.00666
Ti4 0.00083 -0.00100 -0.00118
Ti5 -0.00011 -0.00106 0.00074
Ti6 -0.00433 0.00043 0.00051
Ti7 0.00238 0.00085 0.00243
Ti8 -0.00176 -0.00091 -0.00005
Ti9 0.00044 -0.00017 -0.00057
Ti10 0.00656 0.00009 -0.00239
Ti11 0.00138 0.00096 -0.00125
Ti12 -0.00019 -0.00047 0.00154
Ge1 -0.00007 0.00013 -0.00014
Ge2 0.08715 -0.00004 0.00213
Ge3 0.02522 -0.00122 0.01708
Ge4 0.00091 0.00000 0.00039
Ge5 0.00604 -0.00553 0.01495
Ge6 -0.00205 0.00015 -0.00025
Ge7 -0.00114 -0.00011 0.00027
Ge8 0.00039 -0.00073 0.00014
Ge9 -0.00016 0.00013 0.00043
Ge10 0.00383 -0.00006 -0.00216
Ge11 -0.00293 -0.00033 0.00081
Ge12 0.00130 -0.00002 -0.00118
Ge13 0.00021 -0.00045 -0.00062
Ge14 0.00309 0.00035 -0.00190
Ge15 0.00016 0.00079 -0.00016
Ge16 0.00124 0.00086 -0.00051
Ge17 -0.00071 0.00016 -0.00020
Ge18 0.00329 -0.00025 0.00177
Ge19 0.03565 -0.00114 -0.02299
Ge20 0.00136 -0.00015 0.00087
Ge21 0.00565 -0.00444 -0.01707
Ge22 0.00291 0.00015 0.00179
Ge23 -0.00006 -0.00060 0.00000
Ge24 0.00085 0.00147 0.00036
Ba1 0.00435 -0.00038 -0.00039
Ba2 0.00201 0.00007 0.00025
Ba3 0.00039 0.00047 -0.00253

Ti3 moved by -0.01492 0.00153 0.00001
Ti1 0.00067 -0.00048 -0.00059
Ti2 -0.00680 0.00048 -0.00291
Ti3 0.19661 -0.01142 -0.00606
Ti4 -0.00111 -0.00093 0.00161
Ti5 0.00117 -0.00103 0.00008
Ti6 0.00318 0.00022 0.00037
Ti7 -0.00105 0.00096 -0.00248
Ti8 -0.00015 -0.00079 0.00018
Ti9 0.00120 -0.00013 -0.00065
Ti10 -0.00755 0.00014 0.00259
Ti11 -0.00230 0.00067 0.00137
Ti12 -0.00156 -0.00033 -0.00149
Ge1 -0.00009 0.00012 -0.00015
Ge2 -0.09060 0.00042 -0.00236
Ge3 -0.02929 0.00033 -0.01680
Ge4 -0.00139 0.00003 -0.00051
Ge5 -0.00699 0.00438 -0.01450
Ge6 0.00325 0.00017 0.00016
Ge7 0.00108 -0.00010 0.00047
Ge8 -0.00066 -0.00076 0.00029
Ge9 -0.00063 0.00015 0.00054
Ge10 -0.00265 0.00047 0.00214
Ge11 0.00009 -0.00044 0.00127
Ge12 0.00075 -0.00004 -0.00127
Ge13 -0.00107 -0.00074 -0.00047
Ge14 -0.00141 0.00023 0.00192
Ge15 -0.00090 0.00087 0.00016
Ge16 -0.00034 0.00074 -0.00052
Ge17 -0.00077 0.00015 0.00007
Ge18 -0.00284 0.00022 -0.00205
Ge19 -0.03836 0.00060 0.02066
Ge20 0.00053 -0.00015 0.00137
Ge21 -0.00613 0.00444 0.01621
Ge22 -0.00076 0.00009 -0.00146
Ge23 -0.00091 -0.00060 0.00000
Ge24 -0.00005 0.00147 -0.00010
Ba1 0.00110 -0.00033 0.00000
Ba2 0.00222 0.00019 0.00161
Ba3 -0.00551 0.00070 0.00127

Ti3 moved by -0.00008 0.00000 0.01500
Ti1 0.00107 -0.00050 -0.00066
Ti2 -0.00164 0.00049 0.00313
Ti3 0.00643 0.00012 -0.13425
Ti4 -0.00026 -0.00096 0.00025
Ti5 0.00076 -0.00104 0.00030
Ti6 -0.00054 0.00032 -0.00352
Ti7 0.00053 0.00090 0.01196
Ti8 -0.00131 -0.00084 -0.00130
Ti9 0.00062 -0.00015 -0.00048
Ti10 0.00084 0.00009 0.00028
Ti11 -0.00220 0.00083 0.00726
Ti12 -0.00066 -0.00040 0.00027
Ge1 -0.00012 0.00013 -0.00002
Ge2 0.00314 0.00023 -0.00202
Ge3 0.01480 -0.00043 0.00390
Ge4 -0.00001 0.00000 -0.00018
Ge5 0.00676 -0.00049 0.04925
Ge6 0.00103 0.00015 0.00230
Ge7 -0.00008 -0.00011 0.00054
Ge8 -0.00009 -0.00075 0.00020
Ge9 -0.00053 0.00013 0.00062
Ge10 -0.00179 0.00020 0.00305
Ge11 -0.00168 -0.00038 0.00168
Ge12 0.00109 -0.00003 -0.00110
Ge13 -0.00055 -0.00059 -0.00338
Ge14 -0.00041 0.00030 0.00087
Ge15 -0.00068 0.00083 0.00052
Ge16 0.00048 0.00081 -0.00039
Ge17 -0.00080 0.00016 -0.00005
Ge18 0.00258 -0.00001 0.00337
Ge19 -0.02408 -0.00027 0.00692
Ge20 0.00090 -0.00014 0.00102
Ge21 -0.00700 0.00008 0.04621
Ge22 0.00285 0.00011 0.00069
Ge23 -0.00029 -0.00061 0.00025
Ge24 0.00042 0.00148 0.00009
Ba1 0.00289 -0.00037 -0.00048
Ba2 0.00206 0.00014 0.00090
Ba3 -0.00458 0.00057 0.00195

Ti3 moved by 0.00008 0.00000 -0.01500
Ti1 0.00097 -0.00047 -0.00040
Ti2 0.00103 0.00050 -0.00262
Ti3 -0.00825 0.00010 0.13429
Ti4 -0.00001 -0.00096 0.00016
Ti5 0.00029 -0.00105 0.00054
Ti6 -0.00069 0.00033 0.00449
Ti7 0.00077 0.00091 -0.01187
Ti8 -0.00061 -0.00086 0.00141
Ti9 0.00101 -0.00015 -0.00075
Ti10 -0.00185 0.00011 -0.00054
Ti11 0.00132 0.00081 -0.00744
Ti12 -0.00107 -0.00040 -0.00026
Ge1 -0.00005 0.00011 -0.00027
Ge2 -0.00036 0.00023 0.00196
Ge3 -0.01956 -0.00046 -0.00456
Ge4 -0.00046 0.00003 0.00008
Ge5 -0.00674 -0.00049 -0.04757
Ge6 0.00042 0.00015 -0.00240
Ge7 0.00001 -0.00010 0.00021
Ge8 -0.00016 -0.00074 0.00023
Ge9 -0.00027 0.00014 0.00035
Ge10 0.00304 0.00021 -0.00326
Ge11 -0.00115 -0.00039 0.00041
Ge12 0.00095 -0.00003 -0.00133
Ge13 -0.00015 -0.00061 0.00231
Ge14 0.00211 0.00028 -0.00078
Ge15 -0.00004 0.00083 -0.00051
Ge16 0.00043 0.00079 -0.00063
Ge17 -0.00070 0.00015 -0.00008
Ge18 -0.00207 -0.00001 -0.00349
Ge19 0.02018 -0.00028 -0.00790
Ge20 0.00097 -0.00016 0.00121
Ge21 0.00748 0.00008 -0.04831
Ge22 -0.00072 0.00012 -0.00040
Ge23 -0.00067 -0.00059 -0.00026
Ge24 0.00039 0.00146 0.00017
Ba1 0.00255 -0.00034 0.00009
Ba2 0.00218 0.00012 0.00096
Ba3 -0.00054 0.00061 -0.00323

Ti4 moved by 0.01492 -0.00153 -0.00001
Ti1 0.01350 -0.00069 0.00442
Ti2 0.00994 0.00037 -0.00103
Ti3 0.00158 0.00006 -0.00016
Ti4 -0.12665 0.01088 0.00482
Ti5 0.01350 -0.00126 -0.00612
Ti6 0.00180 0.00066 0.00295
Ti7 0.00079 0.00094 -0.00156
Ti8 -0.00052 -0.00126 -0.00431
Ti9 0.00246 -0.00018 -0.00082
Ti10 0.00165 0.00048 -0.00249
Ti11 0.00027 0.00077 -0.00009
Ti12 0.00025 -0.00063 0.00410
Ge1 -0.00348 0.00003 0.00003
Ge2 0.01070 0.00024 -0.00227
Ge3 -0.00345 -0.00035 -0.00011
Ge4 -0.00338 0.00001 0.00004
Ge5 0.00064 -0.00049 0.00046
Ge6 0.00438 -0.00443 -0.01144
Ge7 0.01472 -0.00065 0.00442
Ge8 0.03515 -0.00279 0.00065
Ge9 -0.00147 0.00011 0.00040
Ge10 0.00720 0.00024 0.00102
Ge11 -0.00165 -0.00040 0.00201
Ge12 0.00114 -0.00004 -0.00176
Ge13 -0.00078 -0.00058 -0.00066
Ge14 0.00525 -0.00387 0.01183
Ge15 0.01660 0.00029 -0.00594
Ge16 0.00004 0.00114 0.00035
Ge17 -0.00174 0.00011 0.00006
Ge18 0.00197 -0.00001 0.00004
Ge19 -0.00284 -0.00030 -0.00021
Ge20 0.00056 -0.00016 0.00190
Ge21 -0.00022 0.00012 -0.00050
Ge22 0.00140 0.00018 0.00001
Ge23 -0.00086 -0.00069 -0.00026
Ge24 -0.00024 0.00180 0.00013
Ba1 0.00274 -0.00036 0.00028
Ba2 0.00195 0.00015 0.00032
Ba3 -0.00298 0.00058 -0.00055

Ti4 moved by -0.01492 0.00153 0.00001
Ti1 -0.01164 -0.00027 -0.00557
Ti2 -0.01022 0.00061 0.00097
Ti3 -0.00036 0.00015 0.00008
Ti4 0.12946 -0.01282 -0.00434
Ti5 -0.01270 -0.00082 0.00705
Ti6 -0.00285 -0.00003 -0.00197
Ti7 0.00046 0.00088 0.00163
Ti8 -0.00139 -0.00043 0.00438
Ti9 -0.00084 -0.00011 -0.00042
Ti10 -0.00228 -0.00029 0.00256
Ti11 -0.00126 0.00087 0.00027
Ti12 -0.00191 -0.00015 -0.00399
Ge1 0.00336 0.00021 -0.00033
Ge2 -0.00831 0.00023 0.00179
Ge3 -0.00158 -0.00053 -0.00071
Ge4 0.00293 0.00002 -0.00013
Ge5 -0.00144 -0.00048 -0.00044
Ge6 -0.00304 0.00457 0.01124
Ge7 -0.01561 0.00045 -0.00442
Ge8 -0.03743 0.00157 -0.00024
Ge9 0.00066 0.00017 0.00059
Ge10 -0.00561 0.00018 -0.00083
Ge11 -0.00111 -0.00036 0.00004
Ge12 0.00090 -0.00002 -0.00072
Ge13 -0.00011 -0.00061 -0.00043
Ge14 -0.00361 0.00429 -0.01170
Ge15 -0.01822 0.00137 0.00676
Ge16 0.00084 0.00045 -0.00130
Ge17 0.00023 0.00020 -0.00020
Ge18 -0.00149 -0.00001 -0.00023
Ge19 -0.00152 -0.00025 -0.00062
Ge20 0.00132 -0.00014 0.00036
Ge21 -0.00010 0.00003 0.00005
Ge22 0.00074 0.00006 0.00033
Ge23 -0.00010 -0.00051 0.00024
Ge24 0.00101 0.00113 0.00005
Ba1 0.00273 -0.00036 -0.00071
Ba2 0.00225 0.00011 0.00157
Ba3 -0.00220 0.00060 -0.00069

Ti4 moved by -0.00008 0.00000 0.01500
Ti1 0.00601 -0.00052 0.00326
Ti2 0.00005 0.00049 0.00004
Ti3 -0.00081 0.00011 0.00004
Ti4 0.00481 -0.00097 -0.13364
Ti5 -0.00429 -0.00103 0.00459
Ti6 -0.00143 0.00033 0.00245
Ti7 0.00115 0.00090 -0.00058
Ti8 0.00345 -0.00086 -0.00091
Ti9 0.00102 -0.00015 0.00119
Ti10 0.00046 0.00009 0.00194
Ti11 -0.00011 0.00083 -0.00247
Ti12 -0.00483 -0.00038 -0.00118
Ge1 -0.00014 0.00012 -0.00044
Ge2 -0.00375 0.00024 0.00151
Ge3 -0.00278 -0.00045 0.00036
Ge4 -0.00013 0.00000 0.00052
Ge5 -0.00027 -0.00048 -0.00046
Ge6 -0.00268 0.00015 0.04528
Ge7 0.00923 -0.00008 0.00825
Ge8 -0.00014 -0.00076 0.00875
Ge9 0.00023 0.00012 0.00059
Ge10 0.00284 0.00020 0.00108
Ge11 -0.00127 -0.00038 0.00160
Ge12 0.00122 -0.00003 -0.00108
Ge13 -0.00042 -0.00061 -0.00064
Ge14 0.00498 0.00030 0.04495
Ge15 -0.01230 0.00082 0.00999
Ge16 -0.00196 0.00081 0.00144
Ge17 -0.00123 0.00017 -0.00016
Ge18 0.00010 0.00000 0.00156
Ge19 -0.00215 -0.00028 -0.00105
Ge20 0.00074 -0.00015 0.00143
Ge21 -0.00006 0.00007 -0.00030
Ge22 0.00103 0.00011 0.00299
Ge23 -0.00093 -0.00061 -0.00240
Ge24 0.00192 0.00147 0.00167
Ba1 0.00284 -0.00034 -0.00048
Ba2 0.00219 0.00014 0.00103
Ba3 -0.00262 0.00057 -0.00072

Ti4 moved by 0.00008 0.00000 -0.01500
Ti1 -0.00396 -0.00046 -0.00426
Ti2 -0.00074 0.00050 -0.00004
Ti3 0.00200 0.00009 -0.00004
Ti4 -0.00560 -0.00096 0.13414
Ti5 0.00534 -0.00105 -0.00381
Ti6 0.00038 0.00032 -0.00146
Ti7 0.00007 0.00091 0.00058
Ti8 -0.00531 -0.00084 0.00143
Ti9 0.00061 -0.00014 -0.00241
Ti10 -0.00107 0.00011 -0.00189
Ti11 -0.00092 0.00080 0.00268
Ti12 0.00322 -0.00041 0.00085
Ge1 -0.00005 0.00012 0.00016
Ge2 0.00588 0.00022 -0.00188
Ge3 -0.00224 -0.00043 -0.00121
Ge4 -0.00034 0.00003 -0.00062
Ge5 -0.00057 -0.00050 0.00048
Ge6 0.00481 0.00015 -0.04711
Ge7 -0.00980 -0.00013 -0.00797
Ge8 -0.00012 -0.00074 -0.00834
Ge9 -0.00101 0.00015 0.00040
Ge10 -0.00147 0.00021 -0.00096
Ge11 -0.00149 -0.00039 0.00044
Ge12 0.00084 -0.00004 -0.00140
Ge13 -0.00047 -0.00059 -0.00046
Ge14 -0.00255 0.00028 -0.04328
Ge15 0.01098 0.00083 -0.00946
Ge16 0.00281 0.00079 -0.00228
Ge17 -0.00025 0.00014 0.00001
Ge18 0.00035 -0.00002 -0.00175
Ge19 -0.00219 -0.00028 0.00024
Ge20 0.00115 -0.00015 0.00082
Ge21 -0.00027 0.00009 -0.00014
Ge22 0.00116 0.00013 -0.00264
Ge23 -0.00016 -0.00060 0.00239
Ge24 -0.00117 0.00147 -0.00161
Ba1 0.00262 -0.00037 0.00008
Ba2 0.00202 0.00012 0.00083
Ba3 -0.00256 0.00060 -0.00053

Ti5 moved by 0.01492 -0.00153 -0.00001
Ti1 -0.00049 -0.00072 -0.00124
Ti2 0.00019 0.00055 -0.00123
Ti3 -0.00006 0.00009 0.00024
Ti4 0.01309 -0.00119 -0.00458
Ti5 -0.12846 0.01007 -0.02034
Ti6 -0.00034 0.00036 0.00125
Ti7 0.00135 0.00086 0.00013
Ti8 0.00991 -0.00093 0.00471
Ti9 -0.00309 -0.00085 -0.00210
Ti10 0.00030 0.00011 0.00044
Ti11 -0.00074 0.00082 -0.00009
Ti12 0.00112 -0.00044 0.00085
Ge1 0.00227 -0.00361 0.01498
Ge2 0.00026 0.00021 0.00011
Ge3 -0.00232 -0.00043 -0.00048
Ge4 0.02246 -0.00047 0.00812
Ge5 -0.00060 -0.00049 0.00012
Ge6 0.00030 0.00011 0.00081
Ge7 -0.00070 0.00028 0.00167
Ge8 0.01897 -0.00132 -0.00800
Ge9 0.00492 -0.00284 -0.00776
Ge10 -0.00231 0.00017 0.00002
Ge11 -0.00181 -0.00040 0.00078
Ge12 0.01168 0.00008 -0.00202
Ge13 -0.00063 -0.00057 -0.00041
Ge14 -0.00178 0.00026 -0.00008
Ge15 0.03370 -0.00154 0.00141
Ge16 0.02116 0.00025 0.00927
Ge17 -0.00052 0.00044 -0.00022
Ge18 -0.00090 -0.00001 -0.00015
Ge19 -0.00181 -0.00030 -0.00052
Ge20 0.00115 -0.00023 0.00257
Ge21 -0.00032 0.00006 -0.00013
Ge22 0.00098 0.00005 -0.00086
Ge23 0.00048 -0.00027 -0.00048
Ge24 -0.00112 0.00136 -0.00011
Ba1 0.00537 -0.00051 0.00298
Ba2 0.00041 0.00037 0.00070
Ba3 -0.00215 0.00058 -0.00039

Ti5 moved by -0.01492 0.00153 0.00001
Ti1 0.00251 -0.00028 0.00016
Ti2 -0.00050 0.00044 0.00122
Ti3 0.00122 0.00012 -0.00022
Ti4 -0.01311 -0.00074 0.00487
Ti5 0.12649 -0.01215 0.02168
Ti6 -0.00077 0.00028 -0.00038
Ti7 -0.00013 0.00095 -0.00014
Ti8 -0.01158 -0.00078 -0.00444
Ti9 0.00480 0.00053 0.00092
Ti10 -0.00100 0.00009 -0.00025
Ti11 -0.00025 0.00082 0.00029
Ti12 -0.00276 -0.00037 -0.00079
Ge1 -0.00225 0.00399 -0.01531
Ge2 0.00160 0.00025 -0.00017
Ge3 -0.00276 -0.00046 -0.00036
Ge4 -0.02394 0.00052 -0.00898
Ge5 -0.00020 -0.00049 -0.00008
Ge6 0.00108 0.00018 -0.00091
Ge7 0.00065 -0.00048 -0.00092
Ge8 -0.01835 -0.00018 0.00766
Ge9 -0.00581 0.00331 0.00890
Ge10 0.00345 0.00025 -0.00014
Ge11 -0.00098 -0.00037 0.00129
Ge12 -0.00992 -0.00017 -0.00038
Ge13 -0.00025 -0.00063 -0.00071
Ge14 0.00346 0.00031 0.00010
Ge15 -0.03254 0.00292 -0.00133
Ge16 -0.01922 0.00136 -0.00946
Ge17 -0.00100 -0.00012 0.00008
Ge18 0.00137 -0.00001 -0.00005
Ge19 -0.00256 -0.00025 -0.00032
Ge20 0.00068 -0.00006 -0.00038
Ge21 0.00002 0.00010 -0.00033
Ge22 0.00116 0.00018 0.00117
Ge23 -0.00147 -0.00093 0.00043
Ge24 0.00193 0.00158 0.00033
Ba1 0.00008 -0.00020 -0.00343
Ba2 0.00383 -0.00012 0.00120
Ba3 -0.00298 0.00059 -0.00084

Ti5 moved by -0.00008 0.00000 0.01500
Ti1 0.00425 -0.00048 0.00317
Ti2 -0.00123 0.00048 0.00050
Ti3 0.00094 0.00011 -0.00010
Ti4 -0.00675 -0.00096 0.00439
Ti5 -0.01994 -0.00103 -0.13832
Ti6 -0.00006 0.00031 0.00030
Ti7 0.00091 0.00091 -0.00032
Ti8 0.00420 -0.00085 0.00422
Ti9 0.00603 -0.00013 0.00575
Ti10 -0.00059 0.00010 0.00037
Ti11 -0.00048 0.00084 0.00018
Ti12 -0.00053 -0.00039 0.00117
Ge1 0.00445 0.00012 0.04081
Ge2 0.00137 0.00024 -0.00045
Ge3 -0.00210 -0.00046 -0.00037
Ge4 0.01526 0.00001 0.01100
Ge5 -0.00042 -0.00048 -0.00002
Ge6 0.00090 0.00013 -0.00015
Ge7 -0.00038 -0.00011 0.00073
Ge8 -0.01229 -0.00073 0.00769
Ge9 -0.00387 0.00013 0.03918
Ge10 0.00097 0.00022 0.00026
Ge11 -0.00154 -0.00037 0.00134
Ge12 -0.00644 -0.00004 -0.00622
Ge13 -0.00075 -0.00061 -0.00049
Ge14 0.00110 0.00029 0.00070
Ge15 -0.00085 0.00083 0.01263
Ge16 0.01482 0.00079 0.01270
Ge17 -0.00237 0.00015 0.00198
Ge18 0.00001 0.00000 -0.00024
Ge19 -0.00196 -0.00030 -0.00037
Ge20 0.00346 -0.00016 0.00064
Ge21 -0.00026 0.00008 -0.00013
Ge22 0.00058 0.00011 0.00026
Ge23 0.00076 -0.00061 0.00155
Ge24 0.00120 0.00145 -0.00306
Ba1 0.00273 -0.00033 -0.00025
Ba2 0.00251 0.00013 -0.00024
Ba3 -0.00368 0.00060 -0.00079

Ti5 moved by 0.00008 0.00000 -0.01500
Ti1 -0.00216 -0.00050 -0.00464
Ti2 0.00088 0.00050 -0.00048
Ti3 0.00027 0.00009 0.00013
Ti4 0.00662 -0.00095 -0.00398
Ti5 0.02110 -0.00105 0.14001
Ti6 -0.00111 0.00034 0.00053
Ti7 0.00032 0.00090 0.00030
Ti8 -0.00605 -0.00085 -0.00410
Ti9 -0.00425 -0.00017 -0.00650
Ti10 -0.00013 0.00010 -0.00019
Ti11 -0.00050 0.00080 0.00004
Ti12 -0.00114 -0.00041 -0.00112
Ge1 -0.00526 0.00013 -0.04288
Ge2 0.00050 0.00022 0.00038
Ge3 -0.00296 -0.00043 -0.00045
Ge4 -0.01604 0.00002 -0.01128
Ge5 -0.00037 -0.00050 0.00005
Ge6 0.00049 0.00016 0.00003
Ge7 0.00035 -0.00011 -0.00010
Ge8 0.01273 -0.00076 -0.00800
Ge9 0.00242 0.00014 -0.03693
Ge10 0.00026 0.00020 -0.00038
Ge11 -0.00121 -0.00039 0.00072
Ge12 0.00840 -0.00002 0.00385
Ge13 -0.00013 -0.00058 -0.00062
Ge14 0.00065 0.00029 -0.00069
Ge15 -0.00009 0.00083 -0.01266
Ge16 -0.01317 0.00081 -0.01306
Ge17 0.00080 0.00016 -0.00211
Ge18 0.00049 -0.00002 0.00006
Ge19 -0.00241 -0.00026 -0.00049
Ge20 -0.00160 -0.00015 0.00162
Ge21 -0.00005 0.00009 -0.00033
Ge22 0.00156 0.00013 0.00010
Ge23 -0.00174 -0.00060 -0.00151
Ge24 -0.00032 0.00149 0.00332
Ba1 0.00265 -0.00038 -0.00031
Ba2 0.00167 0.00013 0.00213
Ba3 -0.00146 0.00058 -0.00044

Ti6 moved by 0.01492 -0.00153 -0.00001
Ti1 0.00173 -0.00050 -0.00042
Ti2 0.00448 0.00076 -0.00141
Ti3 -0.00316 0.00022 0.00006
Ti4 0.00217 -0.00061 -0.00069
Ti5 0.00074 -0.00101 0.00094
Ti6 -0.13483 0.01191 -0.00215
Ti7 0.00228 0.00090 -0.00107
Ti8 0.00955 -0.00104 0.00009
Ti9 0.00099 -0.00014 -0.00157
Ti10 0.00385 0.00046 0.00114
Ti11 0.00147 0.00077 0.00111
Ti12 0.00143 -0.00005 0.00035
Ge1 -0.00056 0.00009 -0.00047
Ge2 0.00044 0.00029 -0.00014
Ge3 -0.00082 -0.00046 -0.00197
Ge4 0.00020 0.00000 0.00021
Ge5 0.00040 -0.00059 -0.00209
Ge6 0.00102 0.00003 -0.00008
Ge7 -0.00008 -0.00011 0.00041
Ge8 0.00048 -0.00080 -0.00008
Ge9 -0.00063 0.00013 0.00049
Ge10 0.00571 -0.00517 0.01259
Ge11 0.00057 -0.00006 0.00121
Ge12 0.00130 -0.00003 -0.00109
Ge13 0.07173 -0.00127 0.00207
Ge14 0.01075 -0.00030 0.00989
Ge15 0.00110 0.00075 0.00108
Ge16 -0.00225 0.00068 -0.00023
Ge17 -0.00115 0.00014 0.00014
Ge18 0.00435 -0.00509 -0.01122
Ge19 -0.00025 -0.00026 0.00120
Ge20 0.00123 -0.00016 0.00113
Ge21 0.00007 0.00001 0.00097
Ge22 0.01107 -0.00048 -0.00945
Ge23 0.00089 -0.00068 -0.00117
Ge24 0.00093 0.00142 0.00071
Ba1 0.00264 -0.00033 -0.00024
Ba2 0.00227 0.00012 0.00108
Ba3 -0.00214 0.00043 -0.00137

Ti6 moved by -0.01492 0.00153 0.00001
Ti1 0.00034 -0.00047 -0.00062
Ti2 -0.00479 0.00021 0.00163
Ti3 0.00435 -0.00002 -0.00006
Ti4 -0.00248 -0.00131 0.00109
Ti5 0.00031 -0.00108 -0.00011
Ti6 0.13006 -0.01157 0.00293
Ti7 -0.00091 0.00091 0.00101
Ti8 -0.01186 -0.00063 0.00005
Ti9 0.00066 -0.00016 0.00035
Ti10 -0.00455 -0.00027 -0.00111
Ti11 -0.00228 0.00088 -0.00084
Ti12 -0.00319 -0.00074 -0.00030
Ge1 0.00040 0.00015 0.00018
Ge2 0.00140 0.00018 0.00005
Ge3 -0.00423 -0.00043 0.00108
Ge4 -0.00068 0.00003 -0.00032
Ge5 -0.00122 -0.00039 0.00206
Ge6 0.00039 0.00026 -0.00001
Ge7 0.00002 -0.00010 0.00033
Ge8 -0.00075 -0.00070 0.00049
Ge9 -0.00018 0.00014 0.00048
Ge10 -0.00440 0.00574 -0.01274
Ge11 -0.00296 -0.00071 0.00086
Ge12 0.00076 -0.00003 -0.00136
Ge13 -0.06834 0.00011 -0.00310
Ge14 -0.00958 0.00088 -0.01053
Ge15 -0.00184 0.00090 -0.00118
Ge16 0.00315 0.00091 -0.00079
Ge17 -0.00034 0.00017 -0.00028
Ge18 -0.00372 0.00520 0.01101
Ge19 -0.00409 -0.00029 -0.00198
Ge20 0.00064 -0.00014 0.00109
Ge21 -0.00039 0.00015 -0.00140
Ge22 -0.00949 0.00071 0.01045
Ge23 -0.00187 -0.00053 0.00126
Ge24 -0.00014 0.00151 -0.00043
Ba1 0.00284 -0.00038 -0.00015
Ba2 0.00195 0.00014 0.00082
Ba3 -0.00300 0.00074 0.00007

Ti6 moved by -0.00008 0.00000 0.01500
Ti1 0.00083 -0.00048 -0.00029
Ti2 0.00140 0.00048 0.00157
Ti3 0.00074 0.00011 -0.00406
Ti4 0.00233 -0.00096 0.00213
Ti5 0.00138 -0.00104 0.00030
Ti6 -0.00138 0.00035 -0.12927
Ti7 0.00373 0.00090 -0.00099
Ti8 -0.00113 -0.00085 -0.00087
Ti9 -0.00035 -0.00016 -0.00073
Ti10 -0.00194 0.00011 0.00040
Ti11 -0.00208 0.00081 -0.00225
Ti12 -0.00407 -0.00039 0.00184
Ge1 -0.00032 0.00011 0.00005
Ge2 0.00065 0.00023 -0.00064
Ge3 -0.00269 -0.00045 0.00076
Ge4 -0.00039 0.00000 -0.00020
Ge5 -0.00269 -0.00048 0.00389
Ge6 0.00064 0.00014 0.00323
Ge7 0.00008 -0.00011 0.00025
Ge8 -0.00031 -0.00075 0.00028
Ge9 -0.00042 0.00015 0.00042
Ge10 0.00584 0.00021 0.04942
Ge11 -0.00182 -0.00038 0.00469
Ge12 0.00104 -0.00003 -0.00141
Ge13 0.00075 -0.00059 -0.00396
Ge14 0.00764 0.00028 0.00973
Ge15 0.00022 0.00083 -0.00017
Ge16 0.00038 0.00080 0.00077
Ge17 -0.00049 0.00015 0.00003
Ge18 -0.00448 -0.00001 0.04875
Ge19 -0.00248 -0.00027 0.00002
Ge20 0.00125 -0.00015 0.00128
Ge21 0.00170 0.00007 0.00323
Ge22 -0.00751 0.00012 0.01142
Ge23 -0.00101 -0.00060 -0.00041
Ge24 0.00082 0.00149 0.00039
Ba1 0.00296 -0.00036 -0.00013
Ba2 0.00260 0.00013 0.00078
Ba3 -0.00145 0.00058 -0.00026

Ti6 moved by 0.00008 0.00000 -0.01500
Ti1 0.00122 -0.00050 -0.00075
Ti2 -0.00176 0.00050 -0.00173
Ti3 0.00056 0.00010 0.00396
Ti4 -0.00259 -0.00095 -0.00182
Ti5 -0.00026 -0.00104 0.00053
Ti6 0.00247 0.00031 0.13035
Ti7 -0.00256 0.00091 0.00049
Ti8 -0.00052 -0.00085 0.00096
Ti9 0.00205 -0.00013 -0.00052
Ti10 0.00117 0.00009 0.00028
Ti11 0.00105 0.00083 0.00253
Ti12 0.00230 -0.00041 -0.00170
Ge1 0.00014 0.00013 -0.00033
Ge2 0.00115 0.00023 0.00048
Ge3 -0.00243 -0.00044 -0.00159
Ge4 -0.00010 0.00002 0.00009
Ge5 0.00184 -0.00050 -0.00381
Ge6 0.00083 0.00015 -0.00330
Ge7 -0.00010 -0.00010 0.00049
Ge8 0.00003 -0.00074 0.00015
Ge9 -0.00041 0.00013 0.00055
Ge10 -0.00539 0.00020 -0.05177
Ge11 -0.00095 -0.00038 -0.00256
Ge12 0.00100 -0.00003 -0.00104
Ge13 -0.00205 -0.00060 0.00283
Ge14 -0.00610 0.00029 -0.01004
Ge15 -0.00098 0.00083 0.00016
Ge16 0.00050 0.00080 -0.00179
Ge17 -0.00102 0.00016 -0.00016
Ge18 0.00428 -0.00001 -0.04683
Ge19 -0.00194 -0.00028 -0.00086
Ge20 0.00062 -0.00016 0.00094
Ge21 -0.00203 0.00009 -0.00365
Ge22 0.00951 0.00012 -0.01070
Ge23 0.00002 -0.00060 0.00041
Ge24 -0.00002 0.00145 -0.00013
Ba1 0.00251 -0.00035 -0.00026
Ba2 0.00162 0.00013 0.00108
Ba3 -0.00368 0.00059 -0.00099

Ti7 moved by 0.01492 -0.00153 -0.00001
Ti1 0.00089 -0.00048 -0.00088
Ti2 0.00102 0.00042 -0.00201
Ti3 0.00231 0.00006 -0.00010
Ti4 0.00003 -0.00093 0.00075
Ti5 0.00127 -0.00109 0.00072
Ti6 0.00090 0.00032 0.00355
Ti7 -0.13152 0.01191 -0.01788
Ti8 -0.00073 -0.00094 -0.00146
Ti9 0.00059 -0.00015 -0.00048
Ti10 -0.00253 0.00014 -0.00037
Ti11 -0.00013 0.00116 -0.00181
Ti12 -0.00079 -0.00041 -0.00011
Ge1 -0.00018 0.00013 0.00004
Ge2 0.00379 0.00004 0.00130
Ge3 0.00730 -0.00055 -0.00344
Ge4 -0.00014 0.00000 0.00017
Ge5 0.00466 -0.00553 -0.01124
Ge6 0.00219 0.00020 0.00202
Ge7 0.00030 -0.00014 0.00075
Ge8 0.00013 -0.00074 0.00038
Ge9 -0.00015 0.00015 0.00054
Ge10 0.07594 -0.00019 0.00081
Ge11 0.03057 -0.00140 0.01818
Ge12 0.00105 -0.00005 -0.00150
Ge13 -0.00101 -0.00496 0.01371
Ge14 -0.00235 0.00041 -0.00026
Ge15 -0.00163 0.00082 0.00010
Ge16 0.00092 0.00082 -0.00086
Ge17 -0.00080 0.00012 -0.00002
Ge18 0.00273 -0.00026 -0.00259
Ge19 -0.00313 -0.00027 -0.00089
Ge20 0.00091 -0.00015 0.00110
Ge21 0.00097 0.00013 0.00154
Ge22 0.00348 0.00016 -0.00132
Ge23 -0.00001 -0.00062 -0.00020
Ge24 0.00084 0.00154 -0.00010
Ba1 0.00221 -0.00039 -0.00024
Ba2 0.00022 0.00024 0.00012
Ba3 -0.00013 0.00045 0.00198

Ti7 moved by -0.01492 0.00153 0.00001
Ti1 0.00117 -0.00050 -0.00017
Ti2 -0.00157 0.00060 0.00205
Ti3 -0.00112 0.00015 0.00012
Ti4 -0.00030 -0.00099 -0.00033
Ti5 -0.00021 -0.00100 0.00012
Ti6 -0.00229 0.00034 -0.00273
Ti7 0.13731 -0.00984 0.01700
Ti8 -0.00125 -0.00077 0.00159
Ti9 0.00106 -0.00015 -0.00076
Ti10 0.00184 0.00007 0.00057
Ti11 -0.00081 0.00048 0.00197
Ti12 -0.00089 -0.00039 0.00015
Ge1 0.00001 0.00011 -0.00033
Ge2 -0.00195 0.00042 -0.00145
Ge3 -0.01236 -0.00033 0.00257
Ge4 -0.00036 0.00003 -0.00025
Ge5 -0.00567 0.00438 0.01106
Ge6 -0.00080 0.00010 -0.00213
Ge7 -0.00036 -0.00007 0.00000
Ge8 -0.00039 -0.00076 0.00004
Ge9 -0.00065 0.00013 0.00043
Ge10 -0.07949 0.00055 -0.00099
Ge11 -0.03205 0.00064 -0.01490
Ge12 0.00098 -0.00002 -0.00096
Ge13 -0.00021 0.00366 -0.01485
Ge14 0.00388 0.00019 0.00027
Ge15 0.00089 0.00084 -0.00007
Ge16 -0.00004 0.00078 -0.00017
Ge17 -0.00069 0.00019 -0.00011
Ge18 -0.00223 0.00023 0.00249
Ge19 -0.00124 -0.00028 -0.00001
Ge20 0.00095 -0.00016 0.00114
Ge21 -0.00124 0.00003 -0.00194
Ge22 -0.00136 0.00008 0.00168
Ge23 -0.00097 -0.00059 0.00017
Ge24 -0.00002 0.00140 0.00038
Ba1 0.00329 -0.00033 -0.00018
Ba2 0.00409 0.00002 0.00172
Ba3 -0.00498 0.00073 -0.00316

Ti7 moved by -0.00008 0.00000 0.01500
Ti1 0.00101 -0.00050 -0.00050
Ti2 0.00182 0.00049 0.00105
Ti3 0.00304 0.00012 0.01165
Ti4 -0.00171 -0.00096 -0.00041
Ti5 0.00066 -0.00101 0.00010
Ti6 -0.00173 0.00030 -0.00003
Ti7 -0.01744 0.00092 -0.12587
Ti8 -0.00123 -0.00081 0.00030
Ti9 0.00094 -0.00012 -0.00050
Ti10 0.00081 0.00009 -0.00264
Ti11 0.00195 0.00082 0.00528
Ti12 -0.00019 -0.00038 -0.00213
Ge1 -0.00001 0.00012 0.00021
Ge2 0.00263 0.00023 0.00297
Ge3 -0.01597 -0.00045 0.00010
Ge4 -0.00051 0.00002 0.00005
Ge5 -0.00390 -0.00049 0.04360
Ge6 0.00104 0.00014 0.00058
Ge7 0.00032 -0.00011 0.00121
Ge8 0.00000 -0.00075 0.00017
Ge9 -0.00046 0.00013 0.00049
Ge10 0.00197 0.00020 -0.00026
Ge11 0.02066 -0.00039 0.01361
Ge12 0.00092 -0.00005 -0.00108
Ge13 0.00203 -0.00060 0.05049
Ge14 0.00033 0.00029 0.00185
Ge15 -0.00034 0.00081 0.00009
Ge16 0.00053 0.00080 -0.00081
Ge17 -0.00083 0.00015 0.00004
Ge18 -0.00075 -0.00001 0.00285
Ge19 -0.00059 -0.00028 -0.00514
Ge20 0.00110 -0.00016 0.00095
Ge21 -0.00047 0.00008 -0.00179
Ge22 -0.00039 0.00011 0.00108
Ge23 -0.00073 -0.00062 0.00036
Ge24 0.00040 0.00147 0.00008
Ba1 0.00249 -0.00033 -0.00052
Ba2 0.00426 0.00012 0.00061
Ba3 -0.00165 0.00060 0.00190

Ti7 moved by 0.00008 0.00000 -0.01500
Ti1 0.00103 -0.00048 -0.00056
Ti2 -0.00227 0.00050 -0.00115
Ti3 -0.00188 0.00009 -0.01221
Ti4 0.00150 -0.00096 0.00077
Ti5 0.00039 -0.00107 0.00072
Ti6 0.00038 0.00035 0.00150
Ti7 0.01632 0.00091 0.12495
Ti8 -0.00077 -0.00089 -0.00013
Ti9 0.00069 -0.00018 -0.00073
Ti10 -0.00170 0.00012 0.00290
Ti11 -0.00289 0.00082 -0.00492
Ti12 -0.00146 -0.00041 0.00219
Ge1 -0.00016 0.00012 -0.00049
Ge2 -0.00068 0.00023 -0.00306
Ge3 0.01100 -0.00044 -0.00114
Ge4 0.00003 0.00001 -0.00014
Ge5 0.00372 -0.00049 -0.04523
Ge6 0.00035 0.00016 -0.00073
Ge7 -0.00037 -0.00011 -0.00046
Ge8 -0.00027 -0.00074 0.00027
Ge9 -0.00035 0.00015 0.00047
Ge10 -0.00006 0.00021 0.00016
Ge11 -0.02286 -0.00038 -0.01103
Ge12 0.00113 -0.00002 -0.00136
Ge13 -0.00232 -0.00060 -0.04967
Ge14 0.00139 0.00029 -0.00184
Ge15 -0.00040 0.00084 -0.00007
Ge16 0.00037 0.00080 -0.00022
Ge17 -0.00066 0.00016 -0.00017
Ge18 0.00128 -0.00002 -0.00312
Ge19 -0.00377 -0.00027 0.00444
Ge20 0.00078 -0.00015 0.00128
Ge21 0.00027 0.00008 0.00138
Ge22 0.00253 0.00013 -0.00069
Ge23 -0.00022 -0.00059 -0.00039
Ge24 0.00040 0.00147 0.00018
Ba1 0.00296 -0.00038 0.00012
Ba2 -0.00004 0.00014 0.00125
Ba3 -0.00342 0.00058 -0.00310

Ti8 moved by 0.01492 -0.00153 -0.00001
Ti1 0.00257 -0.00054 -0.00069
Ti2 0.00293 0.00081 -0.00328
Ti3 -0.00021 0.00008 -0.00033
Ti4 0.00034 -0.00136 0.00458
Ti5 0.01114 -0.00110 0.00553
Ti6 0.01012 0.00010 0.00015
Ti7 0.00091 0.00082 -0.00031
Ti8 -0.12359 0.01082 0.00356
Ti9 0.01196 -0.00031 -0.00678
Ti10 0.00279 0.00040 0.00361
Ti11 -0.00062 0.00081 -0.00124
Ti12 -0.00044 -0.00083 -0.00437
Ge1 0.00033 0.00010 -0.00050
Ge2 0.00308 0.00034 0.00021
Ge3 -0.00277 -0.00043 0.00000
Ge4 -0.00102 -0.00003 0.00025
Ge5 -0.00044 -0.00050 -0.00016
Ge6 0.00080 0.00015 -0.00006
Ge7 -0.00118 -0.00020 0.00017
Ge8 -0.00116 -0.00040 -0.00019
Ge9 -0.00269 -0.00001 0.00047
Ge10 0.00959 0.00026 -0.00106
Ge11 -0.00189 -0.00018 0.00190
Ge12 -0.00011 -0.00001 -0.00111
Ge13 0.00031 -0.00064 -0.00056
Ge14 0.00469 -0.00409 -0.01113
Ge15 0.01490 0.00019 0.00503
Ge16 0.03281 -0.00098 -0.00096
Ge17 -0.00069 0.00008 0.00025
Ge18 0.00710 0.00006 0.00005
Ge19 -0.00265 -0.00028 -0.00043
Ge20 0.00027 -0.00015 0.00169
Ge21 -0.00014 0.00005 -0.00030
Ge22 0.00521 -0.00400 0.01081
Ge23 0.01630 -0.00124 -0.00596
Ge24 -0.00035 0.00181 0.00134
Ba1 0.00280 -0.00031 -0.00018
Ba2 0.00180 0.00013 0.00106
Ba3 -0.00286 0.00056 -0.00105

Ti8 moved by -0.01492 0.00153 0.00001
Ti1 -0.00060 -0.00044 -0.00036
Ti2 -0.00323 0.00016 0.00316
Ti3 0.00139 0.00014 0.00037
Ti4 -0.00055 -0.00054 -0.00414
Ti5 -0.01036 -0.00097 -0.00478
Ti6 -0.01128 0.00054 0.00065
Ti7 0.00039 0.00099 0.00016
Ti8 0.12473 -0.01251 -0.00336
Ti9 -0.01053 0.00004 0.00569
Ti10 -0.00346 -0.00021 -0.00328
Ti11 -0.00031 0.00083 0.00155
Ti12 -0.00124 0.00005 0.00438
Ge1 -0.00046 0.00015 0.00019
Ge2 -0.00118 0.00012 -0.00029
Ge3 -0.00231 -0.00046 -0.00081
Ge4 0.00056 0.00006 -0.00033
Ge5 -0.00037 -0.00048 0.00019
Ge6 0.00062 0.00015 -0.00004
Ge7 0.00114 -0.00001 0.00058
Ge8 0.00090 -0.00111 0.00058
Ge9 0.00197 0.00029 0.00053
Ge10 -0.00792 0.00016 0.00057
Ge11 -0.00088 -0.00058 0.00016
Ge12 0.00215 -0.00005 -0.00137
Ge13 -0.00115 -0.00055 -0.00055
Ge14 -0.00305 0.00451 0.01106
Ge15 -0.01645 0.00148 -0.00575
Ge16 -0.03389 0.00283 -0.00007
Ge17 -0.00079 0.00023 -0.00039
Ge18 -0.00622 -0.00007 0.00005
Ge19 -0.00173 -0.00027 -0.00044
Ge20 0.00161 -0.00015 0.00054
Ge21 -0.00016 0.00011 -0.00015
Ge22 -0.00316 0.00408 -0.01036
Ge23 -0.01816 0.00004 0.00675
Ge24 0.00114 0.00111 -0.00107
Ba1 0.00268 -0.00041 -0.00023
Ba2 0.00242 0.00013 0.00079
Ba3 -0.00231 0.00062 -0.00018

Ti8 moved by -0.00008 0.00000 0.01500
Ti1 -0.00012 -0.00047 0.00097
Ti2 -0.00054 0.00047 0.00252
Ti3 0.00046 0.00012 -0.00134
Ti4 -0.00445 -0.00094 -0.00121
Ti5 0.00509 -0.00106 0.00460
Ti6 -0.00079 0.00032 -0.00050
Ti7 -0.00091 0.00091 0.00017
Ti8 0.00285 -0.00084 -0.12832
Ti9 -0.00441 -0.00013 0.00370
Ti10 -0.00008 0.00010 0.00264
Ti11 -0.00008 0.00082 -0.00057
Ti12 0.00356 -0.00041 -0.00042
Ge1 -0.00011 0.00013 -0.00012
Ge2 0.00126 0.00024 0.00090
Ge3 -0.00245 -0.00046 -0.00089
Ge4 -0.00017 0.00001 -0.00055
Ge5 -0.00056 -0.00049 0.00079
Ge6 0.00049 0.00015 0.00243
Ge7 0.00002 -0.00011 -0.00073
Ge8 0.00165 -0.00075 0.00107
Ge9 -0.00038 0.00015 0.00001
Ge10 -0.00243 0.00021 0.00049
Ge11 -0.00098 -0.00039 0.00122
Ge12 0.00131 -0.00004 -0.00115
Ge13 -0.00053 -0.00060 -0.00062
Ge14 -0.00257 0.00030 0.04494
Ge15 0.00826 0.00084 0.00739
Ge16 0.00025 0.00079 0.00683
Ge17 0.00018 0.00013 0.00003
Ge18 0.00295 -0.00001 0.00005
Ge19 -0.00176 -0.00027 -0.00120
Ge20 0.00165 -0.00015 0.00100
Ge21 -0.00009 0.00007 0.00044
Ge22 0.00426 0.00012 0.04535
Ge23 -0.01150 -0.00060 0.00831
Ge24 -0.00149 0.00146 0.00105
Ba1 0.00264 -0.00034 0.00008
Ba2 0.00207 0.00012 0.00096
Ba3 -0.00259 0.00058 -0.00036

Ti8 moved by 0.00008 0.00000 -0.01500
Ti1 0.00220 -0.00051 -0.00203
Ti2 0.00031 0.00052 -0.00264
Ti3 0.00069 0.00009 0.00137
Ti4 0.00428 -0.00097 0.00122
Ti5 -0.00399 -0.00103 -0.00372
Ti6 -0.00072 0.00032 0.00133
Ti7 0.00216 0.00090 -0.00024
Ti8 -0.00528 -0.00084 0.12860
Ti9 0.00609 -0.00017 -0.00498
Ti10 -0.00053 0.00010 -0.00232
Ti11 -0.00092 0.00082 0.00079
Ti12 -0.00522 -0.00038 0.00082
Ge1 -0.00005 0.00012 -0.00020
Ge2 0.00054 0.00022 -0.00097
Ge3 -0.00261 -0.00043 0.00008
Ge4 -0.00031 0.00001 0.00046
Ge5 -0.00027 -0.00049 -0.00075
Ge6 0.00095 0.00015 -0.00252
Ge7 -0.00018 -0.00010 0.00148
Ge8 -0.00195 -0.00074 -0.00083
Ge9 -0.00045 0.00013 0.00096
Ge10 0.00386 0.00020 -0.00087
Ge11 -0.00176 -0.00038 0.00083
Ge12 0.00074 -0.00002 -0.00130
Ge13 -0.00034 -0.00060 -0.00048
Ge14 0.00498 0.00028 -0.04664
Ge15 -0.00948 0.00082 -0.00781
Ge16 0.00061 0.00081 -0.00788
Ge17 -0.00166 0.00018 -0.00016
Ge18 -0.00227 -0.00001 0.00001
Ge19 -0.00259 -0.00029 0.00035
Ge20 0.00023 -0.00015 0.00123
Ge21 -0.00023 0.00009 -0.00090
Ge22 -0.00145 0.00011 -0.04337
Ge23 0.00998 -0.00061 -0.00786
Ge24 0.00223 0.00147 -0.00061
Ba1 0.00284 -0.00037 -0.00048
Ba2 0.00214 0.00014 0.00091
Ba3 -0.00258 0.00059 -0.00089

Ti9 moved by 0.01492 -0.00153 -0.00001
Ti1 -0.00066 -0.00104 -0.00344
Ti2 0.00024 0.00051 -0.00002
Ti3 0.00021 0.00009 -0.00018
Ti4 0.00158 -0.00103 0.00043
Ti5 -0.00332 -0.00172 0.00547
Ti6 -0.00039 0.00031 -0.00078
Ti7 0.00036 0.00089 0.00011
Ti8 0.01045 -0.00103 -0.00517
Ti9 -0.18026 0.01336 0.00691
Ti10 -0.00038 0.00014 0.00159
Ti11 -0.00013 0.00081 -0.00021
Ti12 0.01011 -0.00059 0.00474
Ge1 -0.00025 0.00039 -0.00054
Ge2 0.00019 0.00023 -0.00009
Ge3 -0.00192 -0.00045 -0.00055
Ge4 -0.00006 -0.00010 -0.00071
Ge5 -0.00065 -0.00050 0.00010
Ge6 0.00048 0.00010 -0.00101
Ge7 0.00138 0.00022 -0.00049
Ge8 -0.00030 -0.00080 0.00006
Ge9 0.00800 -0.00364 0.00912
Ge10 -0.00023 0.00022 -0.00015
Ge11 -0.00089 -0.00040 0.00203
Ge12 0.02576 -0.00036 0.00518
Ge13 -0.00106 -0.00058 -0.00028
Ge14 0.00062 0.00024 0.00100
Ge15 0.00149 0.00110 0.00045
Ge16 0.02542 0.00018 -0.01380
Ge17 0.00550 -0.00329 -0.00937
Ge18 -0.00288 -0.00002 -0.00012
Ge19 -0.00217 -0.00029 -0.00084
Ge20 0.03440 -0.00054 -0.00881
Ge21 -0.00046 0.00009 -0.00036
Ge22 -0.00163 0.00004 0.00008
Ge23 0.03669 -0.00350 0.00068
Ge24 0.02231 0.00082 0.01209
Ba1 0.00765 -0.00049 -0.00367
Ba2 0.00449 0.00009 0.00104
Ba3 0.00031 0.00052 -0.00050

Ti9 moved by -0.01492 0.00153 0.00001
Ti1 0.00278 0.00004 0.00246
Ti2 -0.00056 0.00048 0.00003
Ti3 0.00096 0.00011 0.00021
Ti4 -0.00172 -0.00089 -0.00001
Ti5 0.00455 -0.00039 -0.00470
Ti6 -0.00072 0.00033 0.00160
Ti7 0.00084 0.00092 -0.00013
Ti8 -0.01204 -0.00069 0.00516
Ti9 0.18104 -0.01369 -0.00835
Ti10 -0.00030 0.00006 -0.00139
Ti11 -0.00085 0.00083 0.00041
Ti12 -0.01151 -0.00021 -0.00459
Ge1 0.00009 -0.00014 0.00027
Ge2 0.00166 0.00023 0.00001
Ge3 -0.00317 -0.00044 -0.00030
Ge4 -0.00048 0.00013 0.00062
Ge5 -0.00015 -0.00048 -0.00007
Ge6 0.00090 0.00019 0.00089
Ge7 -0.00144 -0.00042 0.00122
Ge8 -0.00002 -0.00069 0.00038
Ge9 -0.00911 0.00411 -0.00841
Ge10 0.00139 0.00020 0.00004
Ge11 -0.00196 -0.00037 0.00003
Ge12 -0.02504 0.00031 -0.00850
Ge13 0.00017 -0.00061 -0.00083
Ge14 0.00107 0.00034 -0.00095
Ge15 -0.00224 0.00057 -0.00040
Ge16 -0.02345 0.00143 0.01183
Ge17 -0.00717 0.00378 0.00947
Ge18 0.00332 0.00000 -0.00006
Ge19 -0.00223 -0.00027 0.00000
Ge20 -0.03441 0.00025 0.01219
Ge21 0.00015 0.00007 -0.00011
Ge22 0.00374 0.00020 0.00026
Ge23 -0.03574 0.00199 -0.00065
Ge24 -0.02064 0.00211 -0.01101
Ba1 -0.00217 -0.00022 0.00323
Ba2 -0.00022 0.00017 0.00087
Ba3 -0.00535 0.00065 -0.00076

Ti9 moved by -0.00008 0.00000 0.01500
Ti1 0.00023 -0.00050 0.00054
Ti2 -0.00014 0.00049 0.00046
Ti3 0.00065 0.00011 0.00015
Ti4 -0.00033 -0.00095 0.00199
Ti5 -0.00089 -0.00105 0.00626
Ti6 -0.00155 0.00032 0.00032
Ti7 0.00075 0.00090 0.00012
Ti8 -0.00726 -0.00085 0.00441
Ti9 0.00945 -0.00014 -0.14895
Ti10 0.00063 0.00011 0.00012
Ti11 -0.00064 0.00082 0.00001
Ti12 0.00586 -0.00042 0.00449
Ge1 0.00024 0.00012 0.00082
Ge2 0.00034 0.00023 -0.00033
Ge3 -0.00248 -0.00045 -0.00018
Ge4 -0.00035 0.00002 -0.00156
Ge5 -0.00051 -0.00049 0.00027
Ge6 0.00023 0.00016 0.00009
Ge7 0.00171 -0.00009 0.00146
Ge8 -0.00024 -0.00075 -0.00352
Ge9 0.00447 0.00013 0.03845
Ge10 0.00098 0.00021 -0.00029
Ge11 -0.00108 -0.00039 0.00098
Ge12 0.01734 -0.00002 0.00290
Ge13 -0.00015 -0.00060 -0.00062
Ge14 0.00137 0.00028 -0.00002
Ge15 -0.00205 0.00083 0.00146
Ge16 -0.01588 0.00081 0.01419
Ge17 -0.00769 0.00017 0.03938
Ge18 0.00011 -0.00001 0.00046
Ge19 -0.00245 -0.00027 -0.00062
Ge20 -0.01887 -0.00015 0.00769
Ge21 -0.00035 0.00007 -0.00033
Ge22 0.00093 0.00013 0.00058
Ge23 0.00033 -0.00059 0.01312
Ge24 0.01630 0.00145 0.01395
Ba1 0.00131 -0.00036 0.00130
Ba2 0.00201 0.00014 0.00061
Ba3 -0.00235 0.00059 -0.00016

Ti9 moved by 0.00008 0.00000 -0.01500
Ti1 0.00183 -0.00048 -0.00121
Ti2 -0.00022 0.00050 -0.00045
Ti3 0.00055 0.00010 -0.00013
Ti4 0.00010 -0.00096 -0.00160
Ti5 0.00210 -0.00104 -0.00592
Ti6 0.00038 0.00032 0.00053
Ti7 0.00047 0.00091 -0.00012
Ti8 0.00539 -0.00085 -0.00425
Ti9 -0.00763 -0.00015 0.14782
Ti10 -0.00136 0.00009 0.00005
Ti11 -0.00034 0.00082 0.00018
Ti12 -0.00746 -0.00038 -0.00448
Ge1 -0.00046 0.00012 -0.00107
Ge2 0.00154 0.00023 0.00027
Ge3 -0.00258 -0.00044 -0.00064
Ge4 -0.00015 0.00001 0.00142
Ge5 -0.00030 -0.00049 -0.00024
Ge6 0.00117 0.00014 -0.00017
Ge7 -0.00173 -0.00012 -0.00063
Ge8 0.00007 -0.00074 0.00395
Ge9 -0.00603 0.00015 -0.03897
Ge10 0.00022 0.00020 0.00017
Ge11 -0.00167 -0.00038 0.00109
Ge12 -0.01552 -0.00004 -0.00546
Ge13 -0.00073 -0.00060 -0.00047
Ge14 0.00035 0.00029 0.00003
Ge15 0.00132 0.00083 -0.00151
Ge16 0.01774 0.00079 -0.01603
Ge17 0.00550 0.00014 -0.03801
Ge18 0.00043 -0.00001 -0.00064
Ge19 -0.00191 -0.00028 -0.00025
Ge20 0.02042 -0.00015 -0.00537
Ge21 0.00004 0.00009 -0.00012
Ge22 0.00123 0.00011 -0.00024
Ge23 -0.00157 -0.00061 -0.01314
Ge24 -0.01463 0.00149 -0.01289
Ba1 0.00409 -0.00036 -0.00161
Ba2 0.00215 0.00012 0.00119
Ba3 -0.00283 0.00058 -0.00109

Ti10 moved by 0.01492 -0.00153 -0.00001
Ti1 0.00141 -0.00044 -0.00088
Ti2 0.00363 0.00074 0.00156
Ti3 0.00778 0.00005 0.00140
Ti4 0.00181 -0.00057 0.00100
Ti5 0.00119 -0.00105 0.00019
Ti6 0.00364 0.00070 -0.00103
Ti7 -0.00157 0.00094 0.00123
Ti8 0.00214 -0.00053 0.00029
Ti9 0.00078 -0.00012 0.00037
Ti10 -0.12022 0.01159 0.00185
Ti11 0.00103 0.00071 -0.00145
Ti12 0.00906 -0.00053 0.00008
Ge1 -0.00049 0.00010 0.00010
Ge2 0.00650 -0.00496 -0.01519
Ge3 -0.00224 -0.00044 0.00057
Ge4 0.00004 0.00000 -0.00051
Ge5 0.00030 -0.00071 0.00389
Ge6 0.00855 -0.00036 -0.00786
Ge7 0.00136 -0.00020 -0.00028
Ge8 0.00051 -0.00079 0.00015
Ge9 -0.00078 0.00012 0.00021
Ge10 0.00042 0.00030 0.00001
Ge11 0.00012 -0.00031 -0.00034
Ge12 0.00150 -0.00004 -0.00127
Ge13 0.00040 -0.00084 -0.00253
Ge14 0.00119 0.00017 -0.00013
Ge15 -0.00061 0.00082 -0.00006
Ge16 0.00081 0.00074 -0.00106
Ge17 -0.00100 0.00013 -0.00003
Ge18 0.00306 -0.00510 0.01068
Ge19 -0.00384 0.00007 -0.00177
Ge20 0.00103 -0.00015 0.00117
Ge21 0.06171 -0.00051 -0.00103
Ge22 0.01038 -0.00052 0.00915
Ge23 0.00076 -0.00067 0.00109
Ge24 -0.00213 0.00137 -0.00039
Ba1 0.00234 -0.00030 -0.00015
Ba2 0.00194 0.00014 0.00099
Ba3 -0.00251 0.00042 -0.00002

Ti10 moved by -0.01492 0.00153 0.00001
Ti1 0.00063 -0.00053 -0.00017
Ti2 -0.00398 0.00023 -0.00174
Ti3 -0.00632 0.00014 -0.00136
Ti4 -0.00213 -0.00134 -0.00055
Ti5 -0.00011 -0.00104 0.00064
Ti6 -0.00476 -0.00007 0.00202
Ti7 0.00280 0.00086 -0.00125
Ti8 -0.00411 -0.00117 -0.00019
Ti9 0.00086 -0.00017 -0.00161
Ti10 0.11648 -0.01169 -0.00178
Ti11 -0.00177 0.00093 0.00156
Ti12 -0.01113 -0.00023 -0.00008
Ge1 0.00033 0.00014 -0.00038
Ge2 -0.00450 0.00560 0.01519
Ge3 -0.00280 -0.00044 -0.00141
Ge4 -0.00051 0.00002 0.00042
Ge5 -0.00112 -0.00028 -0.00380
Ge6 -0.00764 0.00066 0.00834
Ge7 -0.00143 -0.00001 0.00114
Ge8 -0.00080 -0.00070 0.00029
Ge9 -0.00002 0.00015 0.00075
Ge10 0.00074 0.00012 -0.00012
Ge11 -0.00288 -0.00046 0.00238
Ge12 0.00055 -0.00002 -0.00116
Ge13 -0.00126 -0.00037 0.00138
Ge14 0.00052 0.00041 0.00013
Ge15 -0.00013 0.00084 0.00008
Ge16 0.00005 0.00086 0.00000
Ge17 -0.00050 0.00018 -0.00010
Ge18 -0.00243 0.00520 -0.01077
Ge19 -0.00023 -0.00062 0.00095
Ge20 0.00086 -0.00015 0.00106
Ge21 -0.05843 0.00069 0.00066
Ge22 -0.00882 0.00077 -0.00944
Ge23 -0.00173 -0.00054 -0.00120
Ge24 0.00295 0.00156 0.00065
Ba1 0.00310 -0.00041 -0.00026
Ba2 0.00227 0.00012 0.00088
Ba3 -0.00264 0.00075 -0.00119

Ti10 moved by -0.00008 0.00000 0.01500
Ti1 0.00071 -0.00050 -0.00056
Ti2 -0.00210 0.00050 0.00405
Ti3 -0.00199 0.00010 0.00056
Ti4 -0.00270 -0.00095 0.00214
Ti5 0.00087 -0.00104 0.00070
Ti6 0.00050 0.00030 0.00035
Ti7 0.00018 0.00092 -0.00282
Ti8 0.00245 -0.00083 0.00250
Ti9 0.00236 -0.00011 -0.00057
Ti10 0.00312 0.00008 -0.13213
Ti11 0.00202 0.00083 -0.00047
Ti12 0.00100 -0.00039 -0.00014
Ge1 -0.00005 0.00012 -0.00016
Ge2 -0.00884 0.00023 0.04970
Ge3 -0.00108 -0.00045 0.00061
Ge4 -0.00023 0.00001 -0.00010
Ge5 0.00140 -0.00049 0.00463
Ge6 -0.00437 0.00015 0.00809
Ge7 -0.00081 -0.00010 0.00014
Ge8 -0.00002 -0.00075 0.00026
Ge9 -0.00068 0.00012 0.00063
Ge10 0.00093 0.00020 -0.00078
Ge11 -0.00162 -0.00039 0.00098
Ge12 0.00068 -0.00004 -0.00097
Ge13 -0.00301 -0.00060 0.00300
Ge14 0.00131 0.00029 0.00276
Ge15 -0.00058 0.00082 -0.00020
Ge16 -0.00005 0.00080 -0.00045
Ge17 -0.00086 0.00015 -0.00019
Ge18 0.00317 0.00000 0.04688
Ge19 -0.00204 -0.00028 0.00135
Ge20 0.00073 -0.00016 0.00092
Ge21 -0.00022 0.00008 -0.00327
Ge22 0.00847 0.00011 0.01085
Ge23 -0.00030 -0.00063 -0.00044
Ge24 0.00016 0.00148 0.00130
Ba1 0.00240 -0.00034 -0.00006
Ba2 0.00238 0.00013 0.00099
Ba3 -0.00331 0.00060 -0.00014

Ti10 moved by 0.00008 0.00000 -0.01500
Ti1 0.00140 -0.00048 -0.00050
Ti2 0.00170 0.00049 -0.00364
Ti3 0.00309 0.00011 -0.00021
Ti4 0.00240 -0.00096 -0.00165
Ti5 0.00019 -0.00105 0.00013
Ti6 -0.00171 0.00035 0.00020
Ti7 0.00111 0.00089 0.00273
Ti8 -0.00445 -0.00087 -0.00249
Ti9 -0.00064 -0.00019 -0.00064
Ti10 -0.00163 0.00012 0.13253
Ti11 -0.00300 0.00080 0.00031
Ti12 -0.00232 -0.00040 0.00020
Ge1 -0.00014 0.00012 -0.00013
Ge2 0.00986 0.00023 -0.04775
Ge3 -0.00401 -0.00044 -0.00143
Ge4 -0.00026 0.00001 0.00000
Ge5 -0.00222 -0.00049 -0.00458
Ge6 0.00565 0.00015 -0.00786
Ge7 0.00074 -0.00011 0.00064
Ge8 -0.00025 -0.00074 0.00017
Ge9 -0.00013 0.00015 0.00034
Ge10 0.00018 0.00021 0.00067
Ge11 -0.00118 -0.00038 0.00106
Ge12 0.00137 -0.00002 -0.00148
Ge13 0.00211 -0.00059 -0.00405
Ge14 0.00047 0.00029 -0.00274
Ge15 -0.00012 0.00084 0.00021
Ge16 0.00094 0.00079 -0.00057
Ge17 -0.00066 0.00016 0.00004
Ge18 -0.00337 -0.00002 -0.04933
Ge19 -0.00231 -0.00028 -0.00226
Ge20 0.00113 -0.00014 0.00132
Ge21 -0.00047 0.00008 0.00285
Ge22 -0.00651 0.00013 -0.01088
Ge23 -0.00070 -0.00057 0.00040
Ge24 0.00062 0.00146 -0.00106
Ba1 0.00308 -0.00037 -0.00035
Ba2 0.00183 0.00013 0.00088
Ba3 -0.00181 0.00057 -0.00111

Ti11 moved by 0.01492 -0.00153 -0.00001
Ti1 0.00103 -0.00050 -0.00016
Ti2 -0.00222 0.00053 0.00060
Ti3 0.00243 0.00026 -0.00171
Ti4 0.00066 -0.00099 0.00062
Ti5 0.00030 -0.00105 0.00043
Ti6 0.00121 0.00028 -0.00114
Ti7 0.00097 0.00125 0.00239
Ti8 -0.00113 -0.00088 0.00049
Ti9 0.00118 -0.00015 -0.00076
Ti10 0.00093 0.00001 0.00260
Ti11 -0.11596 0.01147 0.00454
Ti12 -0.00133 -0.00046 -0.00004
Ge1 -0.00033 0.00011 -0.00027
Ge2 0.00349 0.00004 -0.00165
Ge3 -0.00340 -0.00046 -0.00036
Ge4 0.00095 0.00002 -0.00002
Ge5 0.00121 -0.00050 -0.00032
Ge6 0.00213 0.00021 -0.00183
Ge7 0.00014 -0.00011 -0.00020
Ge8 -0.00006 -0.00070 0.00026
Ge9 -0.00034 0.00014 0.00039
Ge10 0.00202 0.00001 0.00159
Ge11 0.01490 -0.00110 -0.00230
Ge12 0.00179 -0.00004 -0.00122
Ge13 0.00108 -0.00513 -0.01037
Ge14 0.00251 0.00033 0.00145
Ge15 -0.00001 0.00081 0.00031
Ge16 0.00091 0.00083 -0.00036
Ge17 -0.00091 0.00016 0.00011
Ge18 0.07096 -0.00048 0.00044
Ge19 0.00879 -0.00057 -0.00321
Ge20 0.00191 -0.00017 0.00095
Ge21 0.00262 -0.00443 0.00823
Ge22 -0.00146 0.00027 0.00055
Ge23 -0.00166 -0.00065 0.00001
Ge24 0.00095 0.00149 -0.00002
Ba1 0.00213 -0.00038 -0.00059
Ba2 0.00136 0.00010 0.00061
Ba3 0.00023 0.00042 -0.00005

Ti11 moved by -0.01492 0.00153 0.00001
Ti1 0.00104 -0.00048 -0.00090
Ti2 0.00192 0.00047 -0.00059
Ti3 -0.00124 -0.00004 0.00179
Ti4 -0.00088 -0.00092 -0.00019
Ti5 0.00079 -0.00104 0.00041
Ti6 -0.00254 0.00038 0.00195
Ti7 0.00029 0.00056 -0.00242
Ti8 -0.00082 -0.00083 -0.00035
Ti9 0.00046 -0.00015 -0.00046
Ti10 -0.00187 0.00022 -0.00241
Ti11 0.11979 -0.00959 -0.00391
Ti12 -0.00042 -0.00034 0.00005
Ge1 0.00016 0.00014 -0.00001
Ge2 -0.00166 0.00041 0.00163
Ge3 -0.00166 -0.00043 -0.00048
Ge4 -0.00144 0.00000 -0.00008
Ge5 -0.00201 -0.00048 0.00032
Ge6 -0.00072 0.00009 0.00175
Ge7 -0.00020 -0.00010 0.00095
Ge8 -0.00020 -0.00079 0.00016
Ge9 -0.00046 0.00014 0.00058
Ge10 -0.00087 0.00040 -0.00178
Ge11 -0.01726 0.00033 0.00388
Ge12 0.00025 -0.00002 -0.00123
Ge13 -0.00217 0.00384 0.00933
Ge14 -0.00081 0.00025 -0.00145
Ge15 -0.00074 0.00085 -0.00030
Ge16 -0.00004 0.00077 -0.00067
Ge17 -0.00059 0.00015 -0.00024
Ge18 -0.07508 0.00041 -0.00069
Ge19 -0.01306 0.00002 0.00239
Ge20 -0.00006 -0.00013 0.00128
Ge21 -0.00314 0.00447 -0.00867
Ge22 0.00342 -0.00002 -0.00020
Ge23 0.00070 -0.00056 -0.00002
Ge24 -0.00015 0.00144 0.00028
Ba1 0.00339 -0.00034 0.00022
Ba2 0.00290 0.00016 0.00121
Ba3 -0.00505 0.00072 -0.00117

Ti11 moved by -0.00008 0.00000 0.01500
Ti1 0.00087 -0.00046 -0.00057
Ti2 -0.00161 0.00049 -0.00331
Ti3 -0.00077 0.00011 0.00757
Ti4 -0.00028 -0.00096 -0.00238
Ti5 0.00033 -0.00105 0.00048
Ti6 0.00038 0.00035 -0.00202
Ti7 -0.00130 0.00090 0.00480
Ti8 -0.00242 -0.00088 -0.00066
Ti9 0.00050 -0.00019 -0.00070
Ti10 -0.00191 0.00011 -0.00016
Ti11 0.00353 0.00082 -0.10947
Ti12 0.00109 -0.00040 -0.00024
Ge1 0.00010 0.00011 -0.00002
Ge2 0.00035 0.00023 0.00296
Ge3 -0.00446 -0.00045 -0.00274
Ge4 -0.00051 0.00002 0.00038
Ge5 0.00019 -0.00049 -0.00115
Ge6 0.00009 0.00015 0.00078
Ge7 -0.00041 -0.00012 0.00131
Ge8 -0.00009 -0.00074 0.00021
Ge9 -0.00040 0.00016 0.00045
Ge10 0.00199 0.00021 0.00260
Ge11 -0.01563 -0.00039 0.00457
Ge12 0.00113 -0.00002 -0.00149
Ge13 -0.00140 -0.00060 0.04820
Ge14 0.00152 0.00029 0.00082
Ge15 0.00024 0.00085 0.00066
Ge16 0.00063 0.00078 -0.00077
Ge17 -0.00055 0.00015 0.00022
Ge18 0.00281 -0.00002 0.00127
Ge19 0.01098 -0.00027 -0.00290
Ge20 0.00121 -0.00014 0.00131
Ge21 0.00047 0.00008 0.04711
Ge22 0.00116 0.00013 0.00180
Ge23 -0.00036 -0.00058 0.00004
Ge24 0.00017 0.00147 -0.00025
Ba1 0.00282 -0.00036 -0.00091
Ba2 0.00329 0.00012 0.00118
Ba3 -0.00380 0.00059 0.00100

Ti11 moved by 0.00008 0.00000 -0.01500
Ti1 0.00117 -0.00052 -0.00047
Ti2 0.00112 0.00050 0.00343
Ti3 0.00187 0.00010 -0.00715
Ti4 0.00010 -0.00095 0.00278
Ti5 0.00071 -0.00104 0.00034
Ti6 -0.00156 0.00029 0.00273
Ti7 0.00251 0.00091 -0.00535
Ti8 0.00040 -0.00082 0.00072
Ti9 0.00113 -0.00011 -0.00053
Ti10 0.00112 0.00010 0.00067
Ti11 -0.00609 0.00082 0.10984
Ti12 -0.00278 -0.00039 0.00030
Ge1 -0.00026 0.00013 -0.00026
Ge2 0.00161 0.00023 -0.00305
Ge3 -0.00053 -0.00044 0.00185
Ge4 0.00005 0.00001 -0.00049
Ge5 -0.00093 -0.00049 0.00119
Ge6 0.00131 0.00014 -0.00084
Ge7 0.00035 -0.00010 -0.00056
Ge8 -0.00016 -0.00075 0.00022
Ge9 -0.00041 0.00011 0.00051
Ge10 -0.00072 0.00021 -0.00273
Ge11 0.01308 -0.00038 -0.00280
Ge12 0.00092 -0.00004 -0.00094
Ge13 0.00100 -0.00060 -0.05121
Ge14 0.00017 0.00029 -0.00082
Ge15 -0.00096 0.00081 -0.00063
Ge16 0.00026 0.00082 -0.00024
Ge17 -0.00094 0.00016 -0.00035
Ge18 -0.00179 0.00000 -0.00150
Ge19 -0.01529 -0.00028 0.00224
Ge20 0.00064 -0.00016 0.00090
Ge21 -0.00028 0.00008 -0.04573
Ge22 0.00097 0.00010 -0.00143
Ge23 -0.00060 -0.00063 -0.00006
Ge24 0.00063 0.00147 0.00050
Ba1 0.00263 -0.00035 0.00053
Ba2 0.00091 0.00014 0.00064
Ba3 -0.00137 0.00059 -0.00226

Ti12 moved by 0.01492 -0.00153 -0.00001
Ti1 0.01144 -0.00056 -0.00487
Ti2 0.00180 0.00084 0.00327
Ti3 0.00130 0.00002 0.00029
Ti4 0.00099 -0.00120 -0.00381
Ti5 0.00246 -0.00108 0.00073
Ti6 0.00178 0.00066 -0.00282
Ti7 0.00065 0.00088 0.00062
Ti8 -0.00055 -0.00132 0.00444
Ti9 0.01153 -0.00034 0.00601
Ti10 0.00976 -0.00002 0.00183
Ti11 -0.00093 0.00077 0.00197
Ti12 -0.12516 0.01134 -0.00740
Ge1 0.00022 0.00009 -0.00020
Ge2 0.01210 0.00021 0.00273
Ge3 -0.00280 -0.00045 -0.00111
Ge4 -0.00074 -0.00001 -0.00038
Ge5 -0.00051 -0.00047 0.00044
Ge6 0.00357 -0.00449 0.00999
Ge7 0.01483 -0.00069 -0.00368
Ge8 -0.00125 -0.00044 -0.00003
Ge9 -0.00062 0.00010 0.00009
Ge10 0.00246 0.00025 -0.00062
Ge11 -0.00145 -0.00040 -0.00005
Ge12 0.00082 -0.00004 -0.00141
Ge13 -0.00055 -0.00060 -0.00015
Ge14 0.00119 0.00032 0.00013
Ge15 -0.00149 0.00075 0.00036
Ge16 0.00008 0.00110 -0.00210
Ge17 -0.00313 0.00002 -0.00007
Ge18 0.00685 0.00003 -0.00020
Ge19 -0.00236 -0.00018 -0.00112
Ge20 -0.00062 -0.00013 0.00099
Ge21 0.00042 0.00009 -0.00071
Ge22 0.00508 -0.00388 -0.01149
Ge23 0.01753 -0.00116 0.00738
Ge24 0.03338 -0.00041 0.00078
Ba1 0.00286 -0.00035 -0.00039
Ba2 0.00160 0.00012 0.00075
Ba3 -0.00251 0.00060 -0.00014

Ti12 moved by -0.01492 0.00153 0.00001
Ti1 -0.00967 -0.00041 0.00390
Ti2 -0.00209 0.00014 -0.00313
Ti3 -0.00008 0.00018 -0.00013
Ti4 -0.00116 -0.00070 0.00419
Ti5 -0.00142 -0.00101 0.00011
Ti6 -0.00284 -0.00003 0.00350
Ti7 0.00055 0.00094 -0.00065
Ti8 -0.00135 -0.00037 -0.00430
Ti9 -0.01010 0.00006 -0.00736
Ti10 -0.01044 0.00022 -0.00157
Ti11 -0.00002 0.00087 -0.00188
Ti12 0.12645 -0.01213 0.00741
Ge1 -0.00036 0.00015 -0.00006
Ge2 -0.00968 0.00025 -0.00233
Ge3 -0.00226 -0.00044 0.00027
Ge4 0.00030 0.00004 0.00026
Ge5 -0.00029 -0.00052 -0.00042
Ge6 -0.00223 0.00463 -0.01005
Ge7 -0.01570 0.00050 0.00516
Ge8 0.00097 -0.00106 0.00052
Ge9 -0.00018 0.00017 0.00089
Ge10 -0.00126 0.00017 0.00051
Ge11 -0.00130 -0.00037 0.00214
Ge12 0.00123 -0.00002 -0.00103
Ge13 -0.00033 -0.00059 -0.00097
Ge14 0.00054 0.00026 -0.00011
Ge15 0.00074 0.00091 -0.00033
Ge16 0.00082 0.00049 0.00102
Ge17 0.00172 0.00029 -0.00009
Ge18 -0.00599 -0.00005 -0.00023
Ge19 -0.00197 -0.00037 0.00028
Ge20 0.00250 -0.00017 0.00127
Ge21 -0.00072 0.00008 0.00028
Ge22 -0.00301 0.00395 0.01171
Ge23 -0.01940 -0.00004 -0.00821
Ge24 -0.03453 0.00360 -0.00054
Ba1 0.00260 -0.00036 0.00001
Ba2 0.00260 0.00014 0.00112
Ba3 -0.00265 0.00058 -0.00112

Ti12 moved by -0.00008 0.00000 0.01500
Ti1 -0.00281 -0.00048 0.00331
Ti2 -0.00031 0.00050 0.00265
Ti3 0.00212 0.00010 0.00032
Ti4 0.00398 -0.00098 -0.00057
Ti5 0.00135 -0.00104 0.00157
Ti6 -0.00020 0.00032 0.00214
Ti7 0.00045 0.00091 -0.00218
Ti8 -0.00533 -0.00082 -0.00079
Ti9 0.00546 -0.00015 0.00390
Ti10 -0.00050 0.00012 -0.00009
Ti11 -0.00054 0.00081 -0.00019
Ti12 -0.00795 -0.00039 -0.13195
Ge1 -0.00018 0.00013 -0.00009
Ge2 0.00617 0.00021 0.00192
Ge3 -0.00326 -0.00043 -0.00136
Ge4 -0.00039 0.00002 -0.00026
Ge5 -0.00043 -0.00049 0.00009
Ge6 0.00435 0.00016 0.04765
Ge7 -0.00934 -0.00012 0.00792
Ge8 -0.00160 -0.00074 0.00154
Ge9 -0.00099 0.00015 0.00057
Ge10 0.00016 0.00020 0.00121
Ge11 -0.00169 -0.00040 0.00087
Ge12 0.00066 -0.00003 -0.00105
Ge13 -0.00048 -0.00059 0.00004
Ge14 0.00103 0.00028 0.00286
Ge15 -0.00013 0.00082 -0.00156
Ge16 0.00273 0.00080 0.00060
Ge17 -0.00089 0.00016 -0.00026
Ge18 -0.00164 -0.00001 0.00012
Ge19 -0.00204 -0.00027 -0.00013
Ge20 0.00062 -0.00015 0.00124
Ge21 -0.00006 0.00007 -0.00046
Ge22 -0.00218 0.00011 0.04263
Ge23 0.01155 -0.00060 0.00911
Ge24 0.00040 0.00146 0.00825
Ba1 0.00259 -0.00038 -0.00037
Ba2 0.00208 0.00013 0.00087
Ba3 -0.00278 0.00060 -0.00008

Ti12 moved by 0.00008 0.00000 -0.01500
Ti1 0.00488 -0.00049 -0.00440
Ti2 0.00010 0.00049 -0.00252
Ti3 -0.00092 0.00011 -0.00024
Ti4 -0.00414 -0.00094 0.00137
Ti5 -0.00029 -0.00105 -0.00073
Ti6 -0.00084 0.00033 -0.00144
Ti7 0.00071 0.00090 0.00214
Ti8 0.00345 -0.00088 0.00054
Ti9 -0.00380 -0.00015 -0.00506
Ti10 -0.00056 0.00008 0.00027
Ti11 -0.00045 0.00082 0.00036
Ti12 0.00575 -0.00040 0.13175
Ge1 0.00003 0.00012 -0.00017
Ge2 -0.00403 0.00025 -0.00166
Ge3 -0.00179 -0.00046 0.00050
Ge4 -0.00009 0.00001 0.00013
Ge5 -0.00040 -0.00049 -0.00008
Ge6 -0.00225 0.00014 -0.04598
Ge7 0.00881 -0.00009 -0.00674
Ge8 0.00128 -0.00076 -0.00093
Ge9 0.00020 0.00013 0.00039
Ge10 0.00097 0.00021 -0.00132
Ge11 -0.00106 -0.00037 0.00122
Ge12 0.00141 -0.00003 -0.00139
Ge13 -0.00041 -0.00061 -0.00114
Ge14 0.00073 0.00030 -0.00285
Ge15 -0.00071 0.00083 0.00159
Ge16 -0.00189 0.00080 -0.00182
Ge17 -0.00062 0.00015 0.00011
Ge18 0.00228 -0.00002 -0.00053
Ge19 -0.00229 -0.00028 -0.00069
Ge20 0.00125 -0.00015 0.00099
Ge21 -0.00027 0.00009 0.00001
Ge22 0.00504 0.00013 -0.04388
Ge23 -0.01312 -0.00061 -0.00964
Ge24 0.00039 0.00148 -0.00796
Ba1 0.00289 -0.00033 -0.00003
Ba2 0.00212 0.00013 0.00098
Ba3 -0.00238 0.00058 -0.00118

Ge1 moved by 0.01492 -0.00153 -0.00001
Ti1 0.00282 -0.00414 -0.00405
Ti2 -0.00051 0.00049 0.00009
Ti3 0.00059 0.00010 -0.00002
Ti4 -0.00354 -0.00105 0.00014
Ti5 0.00266 -0.00492 0.00522
Ti6 -0.00105 0.00031 0.00018
Ti7 0.00051 0.00092 0.00007
Ti8 -0.00057 -0.00090 0.00005
Ti9 0.00067 0.00011 -0.00026
Ti10 -0.00078 0.00010 0.00014
Ti11 -0.00075 0.00080 0.00028
Ti12 -0.00056 -0.00045 -0.00011
Ge1 -0.11069 0.01913 0.00500
Ge2 0.00152 0.00024 0.00009
Ge3 -0.00278 -0.00046 -0.00040
Ge4 0.07739 -0.01041 -0.00915
Ge5 -0.00001 -0.00049 0.00006
Ge6 0.00139 0.00013 0.00010
Ge7 0.00754 -0.00018 -0.00501
Ge8 0.01261 -0.00109 -0.00002
Ge9 -0.00164 -0.00012 0.00162
Ge10 0.00118 0.00023 -0.00007
Ge11 -0.00169 -0.00042 0.00101
Ge12 0.00089 -0.00010 0.00049
Ge13 -0.00034 -0.00060 -0.00056
Ge14 0.00141 0.00026 -0.00022
Ge15 0.00743 0.00076 0.00538
Ge16 0.00070 0.00097 0.00127
Ge17 -0.00194 -0.00012 -0.00088
Ge18 0.00037 -0.00002 -0.00013
Ge19 -0.00237 -0.00031 -0.00053
Ge20 0.00147 -0.00017 -0.00145
Ge21 -0.00011 0.00009 -0.00025
Ge22 0.00079 0.00015 0.00026
Ge23 -0.00063 -0.00072 0.00005
Ge24 0.00049 0.00162 -0.00165
Ba1 0.00734 -0.00049 0.00188
Ba2 0.00273 0.00010 0.00196
Ba3 -0.00258 0.00060 -0.00060

Ge1 moved by -0.01492 0.00153 0.00001
Ti1 -0.00104 0.00302 0.00306
Ti2 0.00015 0.00049 -0.00009
Ti3 0.00058 0.00010 0.00005
Ti4 0.00330 -0.00087 0.00027
Ti5 -0.00186 0.00267 -0.00442
Ti6 -0.00010 0.00033 0.00064
Ti7 0.00070 0.00089 -0.00008
Ti8 -0.00137 -0.00080 0.00011
Ti9 0.00101 -0.00040 -0.00096
Ti10 0.00004 0.00010 0.00005
Ti11 -0.00026 0.00084 -0.00008
Ti12 -0.00114 -0.00034 0.00010
Ge1 0.11359 -0.01962 -0.00563
Ge2 0.00035 0.00022 -0.00015
Ge3 -0.00231 -0.00043 -0.00043
Ge4 -0.08047 0.01148 0.00951
Ge5 -0.00079 -0.00049 -0.00004
Ge6 0.00006 0.00017 -0.00020
Ge7 -0.00748 -0.00002 0.00564
Ge8 -0.01258 -0.00043 0.00045
Ge9 0.00081 0.00039 -0.00065
Ge10 0.00002 0.00019 -0.00006
Ge11 -0.00110 -0.00035 0.00106
Ge12 0.00115 0.00003 -0.00293
Ge13 -0.00053 -0.00060 -0.00054
Ge14 0.00034 0.00032 0.00023
Ge15 -0.00805 0.00090 -0.00523
Ge16 0.00018 0.00063 -0.00226
Ge17 0.00044 0.00043 0.00076
Ge18 0.00013 -0.00001 -0.00006
Ge19 -0.00200 -0.00025 -0.00031
Ge20 0.00040 -0.00014 0.00367
Ge21 -0.00018 0.00007 -0.00021
Ge22 0.00136 0.00009 0.00009
Ge23 -0.00037 -0.00049 -0.00006
Ge24 0.00029 0.00131 0.00187
Ba1 -0.00215 -0.00022 -0.00245
Ba2 0.00145 0.00016 -0.00010
Ba3 -0.00258 0.00058 -0.00065

Ge1 moved by -0.00008 0.00000 0.01500
Ti1 -0.01027 -0.00047 0.03985
Ti2 -0.00015 0.00051 -0.00027
Ti3 0.00061 0.00010 0.00014
Ti4 0.00007 -0.00097 -0.00010
Ti5 0.01616 -0.00104 0.04309
Ti6 -0.00090 0.00034 0.00060
Ti7 0.00080 0.00091 0.00034
Ti8 -0.00133 -0.00085 0.00011
Ti9 0.00045 -0.00016 0.00031
Ti10 -0.00011 0.00011 0.00008
Ti11 -0.00062 0.00081 0.00022
Ti12 -0.00094 -0.00043 0.00005
Ge1 0.00468 0.00011 -0.10117
Ge2 0.00101 0.00022 0.00013
Ge3 -0.00244 -0.00044 -0.00062
Ge4 -0.01164 0.00001 -0.00846
Ge5 -0.00027 -0.00050 -0.00003
Ge6 0.00079 0.00016 0.00014
Ge7 -0.00791 -0.00011 0.00247
Ge8 -0.00094 -0.00074 -0.00296
Ge9 -0.00267 0.00014 0.00855
Ge10 0.00050 0.00020 0.00003
Ge11 -0.00191 -0.00039 0.00106
Ge12 0.00098 -0.00003 -0.00222
Ge13 -0.00041 -0.00060 -0.00035
Ge14 0.00079 0.00029 0.00006
Ge15 0.00668 0.00082 0.00248
Ge16 0.00249 0.00080 0.00032
Ge17 0.00127 0.00015 0.00749
Ge18 0.00027 -0.00002 -0.00015
Ge19 -0.00144 -0.00027 -0.00038
Ge20 0.00117 -0.00014 0.00010
Ge21 -0.00020 0.00008 -0.00016
Ge22 0.00127 0.00012 0.00008
Ge23 -0.00013 -0.00062 0.00030
Ge24 -0.00174 0.00149 0.00169
Ba1 0.00859 -0.00036 0.00577
Ba2 0.00027 0.00013 0.00234
Ba3 -0.00283 0.00059 -0.00097

Ge1 moved by 0.00008 0.00000 -0.01500
Ti1 0.01296 -0.00051 -0.04241
Ti2 -0.00022 0.00048 0.00028
Ti3 0.00059 0.00011 -0.00011
Ti4 -0.00032 -0.00094 0.00050
Ti5 -0.01432 -0.00105 -0.04071
Ti6 -0.00025 0.00031 0.00023
Ti7 0.00042 0.00090 -0.00036
Ti8 -0.00064 -0.00085 0.00003
Ti9 0.00127 -0.00014 -0.00157
Ti10 -0.00061 0.00009 0.00010
Ti11 -0.00036 0.00082 -0.00002
Ti12 -0.00079 -0.00037 -0.00002
Ge1 -0.00707 0.00013 0.10118
Ge2 0.00087 0.00024 -0.00019
Ge3 -0.00261 -0.00045 -0.00020
Ge4 0.01217 0.00002 0.00807
Ge5 -0.00052 -0.00048 0.00006
Ge6 0.00063 0.00014 -0.00024
Ge7 0.00797 -0.00010 -0.00167
Ge8 0.00063 -0.00075 0.00338
Ge9 0.00181 0.00013 -0.00745
Ge10 0.00070 0.00021 -0.00015
Ge11 -0.00084 -0.00038 0.00101
Ge12 0.00099 -0.00003 -0.00016
Ge13 -0.00047 -0.00060 -0.00076
Ge14 0.00095 0.00029 -0.00005
Ge15 -0.00733 0.00084 -0.00253
Ge16 -0.00155 0.00080 -0.00130
Ge17 -0.00277 0.00016 -0.00772
Ge18 0.00021 -0.00001 -0.00004
Ge19 -0.00292 -0.00029 -0.00046
Ge20 0.00066 -0.00016 0.00208
Ge21 -0.00009 0.00008 -0.00029
Ge22 0.00088 0.00011 0.00026
Ge23 -0.00086 -0.00059 -0.00030
Ge24 0.00257 0.00145 -0.00148
Ba1 -0.00329 -0.00035 -0.00631
Ba2 0.00384 0.00013 -0.00039
Ba3 -0.00234 0.00058 -0.00029

Ge2 moved by 0.01492 -0.00153 -0.00001
Ti1 -0.00198 -0.00051 -0.00068
Ti2 0.00424 -0.00480 0.00793
Ti3 0.09193 -0.00010 0.00228
Ti4 0.00911 -0.00095 -0.00436
Ti5 -0.00015 -0.00106 0.00085
Ti6 -0.00105 0.00038 0.00016
Ti7 0.00347 0.00072 0.00163
Ti8 0.00114 -0.00077 0.00044
Ti9 0.00007 -0.00016 -0.00122
Ti10 0.00503 -0.00525 -0.00920
Ti11 0.00208 0.00064 -0.00050
Ti12 0.00978 -0.00043 0.00496
Ge1 0.00050 0.00015 -0.00007
Ge2 -0.17872 0.01641 -0.00149
Ge3 -0.00126 -0.00044 0.00025
Ge4 -0.00022 0.00003 -0.00013
Ge5 -0.00106 -0.00042 -0.00059
Ge6 0.05967 -0.00508 0.00033
Ge7 0.00103 -0.00005 0.00064
Ge8 0.00173 -0.00069 -0.00104
Ge9 -0.00038 0.00013 0.00053
Ge10 -0.00389 0.00004 0.00117
Ge11 -0.00193 -0.00043 0.00077
Ge12 0.00064 -0.00003 -0.00105
Ge13 0.00033 -0.00046 -0.00032
Ge14 -0.00099 0.00033 0.00022
Ge15 0.00029 0.00079 -0.00050
Ge16 -0.00008 0.00081 -0.00045
Ge17 -0.00021 0.00018 0.00013
Ge18 -0.00389 -0.00015 -0.00178
Ge19 0.00024 -0.00028 -0.00200
Ge20 0.00087 -0.00014 0.00095
Ge21 -0.00078 0.00014 0.00034
Ge22 -0.00077 0.00016 -0.00007
Ge23 0.00023 -0.00062 0.00040
Ge24 0.00214 0.00151 0.00122
Ba1 0.00259 -0.00034 -0.00024
Ba2 0.00253 0.00014 0.00108
Ba3 -0.00228 0.00060 -0.00064

Ge2 moved by -0.01492 0.00153 0.00001
Ti1 0.00403 -0.00047 -0.00038
Ti2 -0.00485 0.00564 -0.00796
Ti3 -0.08581 0.00037 -0.00212
Ti4 -0.00989 -0.00099 0.00513
Ti5 0.00118 -0.00102 -0.00001
Ti6 -0.00010 0.00026 0.00066
Ti7 -0.00226 0.00109 -0.00169
Ti8 -0.00312 -0.00093 -0.00031
Ti9 0.00154 -0.00013 -0.00001
Ti10 -0.00598 0.00529 0.00939
Ti11 -0.00307 0.00100 0.00073
Ti12 -0.01200 -0.00039 -0.00530
Ge1 -0.00067 0.00010 -0.00022
Ge2 0.17884 -0.01641 0.00136
Ge3 -0.00376 -0.00045 -0.00106
Ge4 -0.00026 0.00000 0.00004
Ge5 0.00023 -0.00055 0.00063
Ge6 -0.05983 0.00608 -0.00044
Ge7 -0.00116 -0.00015 0.00011
Ge8 -0.00198 -0.00081 0.00144
Ge9 -0.00042 0.00014 0.00044
Ge10 0.00508 0.00038 -0.00135
Ge11 -0.00085 -0.00034 0.00130
Ge12 0.00142 -0.00003 -0.00140
Ge13 -0.00122 -0.00073 -0.00079
Ge14 0.00275 0.00025 -0.00020
Ge15 -0.00102 0.00088 0.00052
Ge16 0.00102 0.00079 -0.00058
Ge17 -0.00128 0.00013 -0.00026
Ge18 0.00439 0.00013 0.00166
Ge19 -0.00454 -0.00028 0.00111
Ge20 0.00101 -0.00016 0.00128
Ge21 0.00046 0.00003 -0.00080
Ge22 0.00296 0.00008 0.00041
Ge23 -0.00118 -0.00058 -0.00041
Ge24 -0.00134 0.00143 -0.00094
Ba1 0.00288 -0.00037 -0.00016
Ba2 0.00168 0.00012 0.00078
Ba3 -0.00289 0.00058 -0.00061

Ge2 moved by -0.00008 0.00000 0.01500
Ti1 0.00087 -0.00049 -0.00025
Ti2 0.01389 0.00049 0.04960
Ti3 0.00205 0.00010 -0.00200
Ti4 -0.00236 -0.00096 0.00201
Ti5 0.00067 -0.00105 0.00000
Ti6 -0.00066 0.00032 -0.00015
Ti7 0.00201 0.00090 0.00302
Ti8 -0.00073 -0.00086 0.00100
Ti9 0.00077 -0.00015 -0.00091
Ti10 -0.01528 0.00011 0.04790
Ti11 -0.00212 0.00081 0.00307
Ti12 0.00145 -0.00040 0.00169
Ge1 0.00003 0.00012 0.00002
Ge2 0.00011 0.00023 -0.11882
Ge3 -0.00278 -0.00044 -0.00078
Ge4 -0.00022 0.00001 -0.00001
Ge5 0.00093 -0.00049 0.00009
Ge6 0.00108 0.00015 -0.00766
Ge7 0.00000 -0.00011 0.00062
Ge8 -0.00189 -0.00073 0.00038
Ge9 -0.00051 0.00013 0.00036
Ge10 -0.00013 0.00021 0.01207
Ge11 -0.00161 -0.00038 0.00091
Ge12 0.00102 -0.00003 -0.00141
Ge13 -0.00036 -0.00060 -0.00168
Ge14 0.00152 0.00029 -0.00141
Ge15 -0.00095 0.00082 0.00049
Ge16 0.00045 0.00081 -0.00008
Ge17 -0.00088 0.00015 -0.00002
Ge18 0.00115 -0.00001 0.01177
Ge19 -0.00205 -0.00028 -0.00075
Ge20 0.00092 -0.00015 0.00131
Ge21 -0.00124 0.00008 0.00000
Ge22 0.00001 0.00012 -0.00115
Ge23 0.00009 -0.00061 0.00050
Ge24 0.00238 0.00147 0.00023
Ba1 0.00268 -0.00035 -0.00030
Ba2 0.00220 0.00013 0.00100
Ba3 -0.00254 0.00059 -0.00069

Ge2 moved by 0.00008 0.00000 -0.01500
Ti1 0.00120 -0.00049 -0.00079
Ti2 -0.01356 0.00050 -0.04780
Ti3 -0.00153 0.00011 0.00198
Ti4 0.00181 -0.00096 -0.00142
Ti5 0.00039 -0.00104 0.00083
Ti6 -0.00048 0.00032 0.00099
Ti7 -0.00073 0.00091 -0.00301
Ti8 -0.00121 -0.00085 -0.00088
Ti9 0.00087 -0.00015 -0.00032
Ti10 0.01527 0.00009 -0.04948
Ti11 0.00120 0.00083 -0.00293
Ti12 -0.00352 -0.00040 -0.00187
Ge1 -0.00020 0.00012 -0.00031
Ge2 0.00122 0.00023 0.11879
Ge3 -0.00232 -0.00045 -0.00004
Ge4 -0.00027 0.00002 -0.00009
Ge5 -0.00167 -0.00049 -0.00008
Ge6 0.00077 0.00015 0.00756
Ge7 -0.00006 -0.00010 0.00013
Ge8 0.00164 -0.00076 0.00003
Ge9 -0.00030 0.00014 0.00060
Ge10 0.00122 0.00021 -0.01203
Ge11 -0.00116 -0.00039 0.00117
Ge12 0.00104 -0.00003 -0.00104
Ge13 -0.00049 -0.00060 0.00057
Ge14 0.00021 0.00029 0.00142
Ge15 0.00022 0.00084 -0.00050
Ge16 0.00046 0.00079 -0.00094
Ge17 -0.00062 0.00016 -0.00012
Ge18 -0.00076 -0.00001 -0.01212
Ge19 -0.00235 -0.00028 -0.00010
Ge20 0.00096 -0.00015 0.00092
Ge21 0.00101 0.00008 -0.00043
Ge22 0.00214 0.00012 0.00150
Ge23 -0.00105 -0.00060 -0.00049
Ge24 -0.00157 0.00147 0.00004
Ba1 0.00280 -0.00036 -0.00010
Ba2 0.00202 0.00013 0.00086
Ba3 -0.00263 0.00059 -0.00056

Ge3 moved by 0.01492 -0.00153 -0.00001
Ti1 0.00092 -0.00053 -0.00071
Ti2 -0.00211 0.00076 0.00058
Ti3 0.02727 -0.00068 0.01700
Ti4 -0.00103 -0.00088 -0.00007
Ti5 0.00075 -0.00104 0.00086
Ti6 0.00113 0.00033 0.00032
Ti7 0.01045 0.00079 -0.01342
Ti8 -0.00120 -0.00083 0.00015
Ti9 0.00144 -0.00018 -0.00057
Ti10 -0.00007 0.00010 0.00153
Ti11 -0.00136 0.00081 -0.00187
Ti12 -0.00112 -0.00042 -0.00071
Ge1 -0.00032 0.00011 -0.00006
Ge2 0.00216 0.00024 -0.00026
Ge3 -0.11812 0.00629 -0.00858
Ge4 0.00272 0.00001 -0.00003
Ge5 0.05167 -0.00559 -0.01097
Ge6 0.00172 0.00015 -0.00010
Ge7 0.00026 -0.00009 0.00043
Ge8 -0.00003 -0.00079 0.00035
Ge9 -0.00052 0.00013 0.00046
Ge10 0.00014 0.00024 0.00008
Ge11 0.00017 -0.00033 0.00247
Ge12 0.00201 -0.00005 -0.00047
Ge13 -0.00033 -0.00071 -0.00110
Ge14 0.00120 0.00023 0.00031
Ge15 -0.00023 0.00084 0.00007
Ge16 0.00040 0.00080 -0.00056
Ge17 -0.00046 0.00016 -0.00015
Ge18 -0.00030 -0.00001 0.00041
Ge19 0.00483 -0.00032 0.00806
Ge20 0.00146 -0.00018 0.00000
Ge21 -0.00042 -0.00007 0.00386
Ge22 0.00058 0.00014 0.00000
Ge23 -0.00058 -0.00058 0.00011
Ge24 0.00036 0.00146 0.00013
Ba1 0.00961 -0.00061 -0.00381
Ba2 0.00892 -0.00028 0.00799
Ba3 -0.00202 0.00055 -0.00176

Ge3 moved by -0.01492 0.00153 0.00001
Ti1 0.00114 -0.00045 -0.00034
Ti2 0.00142 0.00023 -0.00057
Ti3 -0.02726 0.00089 -0.01747
Ti4 0.00084 -0.00104 0.00047
Ti5 0.00031 -0.00105 -0.00001
Ti6 -0.00228 0.00032 0.00056
Ti7 -0.00920 0.00101 0.01331
Ti8 -0.00074 -0.00087 -0.00002
Ti9 0.00021 -0.00011 -0.00066
Ti10 -0.00063 0.00011 -0.00138
Ti11 0.00038 0.00082 0.00204
Ti12 -0.00058 -0.00038 0.00075
Ge1 0.00015 0.00013 -0.00023
Ge2 -0.00034 0.00022 0.00019
Ge3 0.11650 -0.00773 0.00735
Ge4 -0.00316 0.00002 -0.00007
Ge5 -0.05491 0.00523 0.01166
Ge6 -0.00031 0.00014 0.00001
Ge7 -0.00034 -0.00012 0.00032
Ge8 -0.00023 -0.00071 0.00007
Ge9 -0.00029 0.00015 0.00050
Ge10 0.00102 0.00018 -0.00020
Ge11 -0.00304 -0.00044 -0.00028
Ge12 0.00005 -0.00001 -0.00197
Ge13 -0.00047 -0.00049 0.00004
Ge14 0.00051 0.00035 -0.00031
Ge15 -0.00052 0.00082 -0.00005
Ge16 0.00049 0.00080 -0.00048
Ge17 -0.00103 0.00015 0.00001
Ge18 0.00077 -0.00002 -0.00058
Ge19 -0.00908 -0.00024 -0.00868
Ge20 0.00043 -0.00013 0.00219
Ge21 0.00023 0.00024 -0.00433
Ge22 0.00158 0.00010 0.00035
Ge23 -0.00038 -0.00063 -0.00013
Ge24 0.00044 0.00148 0.00014
Ba1 -0.00392 -0.00012 0.00323
Ba2 -0.00467 0.00051 -0.00595
Ba3 -0.00314 0.00062 0.00050

Ge3 moved by -0.00008 0.00000 0.01500
Ti1 0.00093 -0.00049 -0.00037
Ti2 0.00187 0.00049 0.00207
Ti3 0.01735 0.00011 0.00417
Ti4 0.00019 -0.00095 0.00099
Ti5 0.00047 -0.00103 0.00045
Ti6 -0.00210 0.00031 0.00159
Ti7 -0.00251 0.00092 0.00063
Ti8 -0.00057 -0.00086 -0.00042
Ti9 0.00070 -0.00012 -0.00039
Ti10 0.00063 0.00011 0.00112
Ti11 -0.00038 0.00083 -0.00210
Ti12 -0.00153 -0.00040 -0.00091
Ge1 -0.00007 0.00011 -0.00035
Ge2 0.00159 0.00023 -0.00041
Ge3 -0.00987 -0.00046 -0.04631
Ge4 0.00015 0.00001 -0.00063
Ge5 -0.00989 -0.00049 0.00304
Ge6 0.00098 0.00015 -0.00008
Ge7 -0.00002 -0.00010 0.00028
Ge8 -0.00006 -0.00075 0.00028
Ge9 -0.00055 0.00012 0.00079
Ge10 0.00044 0.00021 0.00053
Ge11 0.00003 -0.00037 0.00294
Ge12 0.00201 -0.00003 -0.00060
Ge13 -0.00008 -0.00060 -0.00180
Ge14 0.00063 0.00029 -0.00046
Ge15 -0.00051 0.00082 -0.00015
Ge16 0.00032 0.00082 -0.00048
Ge17 -0.00075 0.00015 0.00012
Ge18 0.00028 -0.00001 -0.00012
Ge19 -0.01142 -0.00028 0.02399
Ge20 0.00145 -0.00016 0.00140
Ge21 0.00625 0.00007 0.00280
Ge22 0.00142 0.00012 0.00029
Ge23 -0.00017 -0.00063 0.00027
Ge24 0.00037 0.00147 0.00019
Ba1 -0.00299 -0.00034 0.00100
Ba2 0.00810 0.00013 0.00875
Ba3 -0.00271 0.00059 -0.00211

Ge3 moved by 0.00008 0.00000 -0.01500
Ti1 0.00112 -0.00049 -0.00068
Ti2 -0.00224 0.00050 -0.00204
Ti3 -0.01642 0.00010 -0.00429
Ti4 -0.00042 -0.00096 -0.00059
Ti5 0.00059 -0.00106 0.00038
Ti6 0.00099 0.00034 -0.00075
Ti7 0.00364 0.00090 -0.00072
Ti8 -0.00138 -0.00084 0.00055
Ti9 0.00095 -0.00018 -0.00085
Ti10 -0.00136 0.00009 -0.00092
Ti11 -0.00051 0.00081 0.00246
Ti12 -0.00014 -0.00039 0.00095
Ge1 -0.00010 0.00013 0.00007
Ge2 0.00030 0.00023 0.00032
Ge3 0.00499 -0.00043 0.04812
Ge4 -0.00064 0.00002 0.00053
Ge5 0.00932 -0.00048 -0.00330
Ge6 0.00044 0.00015 0.00000
Ge7 -0.00005 -0.00011 0.00047
Ge8 -0.00019 -0.00075 0.00015
Ge9 -0.00025 0.00015 0.00017
Ge10 0.00071 0.00020 -0.00068
Ge11 -0.00277 -0.00040 -0.00082
Ge12 0.00004 -0.00003 -0.00185
Ge13 -0.00082 -0.00059 0.00073
Ge14 0.00108 0.00029 0.00050
Ge15 -0.00024 0.00084 0.00018
Ge16 0.00058 0.00078 -0.00054
Ge17 -0.00075 0.00016 -0.00026
Ge18 0.00020 -0.00001 -0.00006
Ge19 0.00690 -0.00027 -0.02717
Ge20 0.00043 -0.00015 0.00083
Ge21 -0.00673 0.00009 -0.00344
Ge22 0.00070 0.00012 0.00004
Ge23 -0.00080 -0.00058 -0.00028
Ge24 0.00044 0.00147 0.00007
Ba1 0.00843 -0.00038 -0.00134
Ba2 -0.00360 0.00013 -0.00676
Ba3 -0.00246 0.00058 0.00081

Ge4 moved by 0.01492 -0.00153 -0.00001
Ti1 0.01539 -0.00062 -0.00938
Ti2 -0.00020 0.00050 -0.00001
Ti3 0.00174 0.00009 0.00024
Ti4 -0.00328 -0.00094 0.00030
Ti5 0.02423 -0.00152 0.01646
Ti6 -0.00013 0.00030 0.00028
Ti7 0.00072 0.00089 -0.00027
Ti8 -0.00176 -0.00090 0.00015
Ti9 0.00106 -0.00025 -0.00072
Ti10 -0.00009 0.00009 0.00011
Ti11 0.00069 0.00082 -0.00017
Ti12 -0.00137 -0.00044 -0.00015
Ge1 0.08011 -0.01136 -0.01180
Ge2 0.00096 0.00024 -0.00001
Ge3 0.00040 -0.00045 -0.00001
Ge4 -0.15607 0.01568 -0.00472
Ge5 -0.00018 -0.00050 0.00020
Ge6 0.00095 0.00013 -0.00034
Ge7 0.00181 -0.00008 -0.00134
Ge8 0.00253 -0.00094 -0.00012
Ge9 -0.00021 0.00004 0.00045
Ge10 0.00070 0.00021 -0.00010
Ge11 0.00189 -0.00041 0.00047
Ge12 0.00021 0.00003 -0.00053
Ge13 -0.00059 -0.00062 -0.00099
Ge14 0.00101 0.00029 0.00032
Ge15 0.00182 0.00084 0.00112
Ge16 0.00127 0.00083 -0.00045
Ge17 0.00048 0.00014 0.00007
Ge18 0.00019 0.00000 -0.00007
Ge19 -0.00037 -0.00031 -0.00031
Ge20 -0.00284 -0.00010 0.00160
Ge21 -0.00023 0.00008 0.00017
Ge22 0.00121 0.00014 0.00020
Ge23 -0.00078 -0.00063 -0.00027
Ge24 0.00032 0.00146 0.00120
Ba1 0.01793 -0.00214 0.02113
Ba2 0.01443 -0.00120 -0.01170
Ba3 -0.00395 0.00058 -0.00104

Ge4 moved by -0.01492 0.00153 0.00001
Ti1 -0.01290 -0.00034 0.00805
Ti2 -0.00017 0.00049 0.00002
Ti3 -0.00056 0.00011 -0.00022
Ti4 0.00302 -0.00098 0.00011
Ti5 -0.02218 -0.00056 -0.01492
Ti6 -0.00102 0.00034 0.00056
Ti7 0.00050 0.00092 0.00026
Ti8 -0.00017 -0.00080 0.00001
Ti9 0.00064 -0.00004 -0.00053
Ti10 -0.00064 0.00011 0.00008
Ti11 -0.00170 0.00082 0.00038
Ti12 -0.00032 -0.00036 0.00016
Ge1 -0.07774 0.01055 0.01106
Ge2 0.00091 0.00022 -0.00006
Ge3 -0.00549 -0.00044 -0.00082
Ge4 0.15221 -0.01481 0.00456
Ge5 -0.00062 -0.00048 -0.00017
Ge6 0.00046 0.00016 0.00025
Ge7 -0.00184 -0.00014 0.00212
Ge8 -0.00268 -0.00055 0.00053
Ge9 -0.00066 0.00024 0.00056
Ge10 0.00049 0.00020 -0.00002
Ge11 -0.00469 -0.00036 0.00159
Ge12 0.00181 -0.00009 -0.00192
Ge13 -0.00029 -0.00058 -0.00011
Ge14 0.00071 0.00029 -0.00031
Ge15 -0.00253 0.00081 -0.00113
Ge16 -0.00035 0.00077 -0.00056
Ge17 -0.00201 0.00016 -0.00020
Ge18 0.00029 -0.00002 -0.00012
Ge19 -0.00398 -0.00024 -0.00053
Ge20 0.00472 -0.00020 0.00063
Ge21 -0.00007 0.00008 -0.00063
Ge22 0.00095 0.00010 0.00014
Ge23 -0.00022 -0.00058 0.00026
Ge24 0.00050 0.00148 -0.00094
Ba1 -0.01260 0.00152 -0.02205
Ba2 -0.01061 0.00154 0.01413
Ba3 -0.00121 0.00059 -0.00022

Ge4 moved by -0.00008 0.00000 0.01500
Ti1 0.00152 -0.00051 0.00244
Ti2 -0.00030 0.00048 0.00005
Ti3 0.00104 0.00011 -0.00012
Ti4 0.00000 -0.00094 0.00078
Ti5 0.00933 -0.00105 0.01161
Ti6 -0.00030 0.00031 0.00027
Ti7 0.00081 0.00090 0.00010
Ti8 -0.00068 -0.00086 -0.00044
Ti9 0.00015 -0.00015 -0.00211
Ti10 -0.00082 0.00009 0.00005
Ti11 -0.00048 0.00082 0.00054
Ti12 -0.00117 -0.00036 -0.00016
Ge1 -0.01029 0.00013 -0.00822
Ge2 0.00085 0.00024 0.00001
Ge3 -0.00253 -0.00045 -0.00100
Ge4 -0.00374 0.00001 -0.04747
Ge5 -0.00039 -0.00048 -0.00019
Ge6 0.00088 0.00014 -0.00011
Ge7 -0.00070 -0.00010 0.00006
Ge8 -0.00001 -0.00076 0.00049
Ge9 0.00104 0.00014 0.00369
Ge10 0.00068 0.00021 -0.00012
Ge11 -0.00218 -0.00037 0.00118
Ge12 0.00167 -0.00003 -0.00098
Ge13 -0.00057 -0.00060 -0.00034
Ge14 0.00081 0.00029 0.00006
Ge15 0.00085 0.00083 -0.00126
Ge16 0.00071 0.00081 0.00082
Ge17 -0.00038 0.00016 0.00163
Ge18 0.00017 -0.00001 -0.00023
Ge19 -0.00109 -0.00029 0.00016
Ge20 0.00019 -0.00016 0.00630
Ge21 -0.00032 0.00009 -0.00054
Ge22 0.00094 0.00011 0.00042
Ge23 -0.00062 -0.00059 0.00007
Ge24 0.00078 0.00145 0.00070
Ba1 0.01890 -0.00036 0.02337
Ba2 -0.01195 0.00014 0.00992
Ba3 -0.00283 0.00058 -0.00144

Ge4 moved by 0.00008 0.00000 -0.01500
Ti1 0.00082 -0.00047 -0.00381
Ti2 -0.00004 0.00051 -0.00005
Ti3 0.00015 0.00010 0.00014
Ti4 -0.00020 -0.00097 -0.00037
Ti5 -0.00762 -0.00104 -0.01059
Ti6 -0.00083 0.00033 0.00056
Ti7 0.00039 0.00091 -0.00009
Ti8 -0.00126 -0.00084 0.00057
Ti9 0.00149 -0.00015 0.00088
Ti10 0.00012 0.00011 0.00015
Ti11 -0.00052 0.00082 -0.00033
Ti12 -0.00054 -0.00044 0.00023
Ge1 0.00929 0.00011 0.00828
Ge2 0.00101 0.00022 -0.00008
Ge3 -0.00254 -0.00044 0.00017
Ge4 0.00403 0.00001 0.04751
Ge5 -0.00039 -0.00050 0.00022
Ge6 0.00054 0.00016 0.00000
Ge7 0.00067 -0.00011 0.00073
Ge8 -0.00024 -0.00074 -0.00005
Ge9 -0.00185 0.00014 -0.00266
Ge10 0.00050 0.00020 0.00000
Ge11 -0.00060 -0.00040 0.00087
Ge12 0.00033 -0.00004 -0.00153
Ge13 -0.00030 -0.00060 -0.00076
Ge14 0.00092 0.00029 -0.00004
Ge15 -0.00157 0.00082 0.00125
Ge16 0.00021 0.00079 -0.00183
Ge17 -0.00111 0.00015 -0.00183
Ge18 0.00032 -0.00002 0.00005
Ge19 -0.00327 -0.00026 -0.00100
Ge20 0.00167 -0.00015 -0.00402
Ge21 0.00002 0.00007 0.00008
Ge22 0.00119 0.00013 -0.00009
Ge23 -0.00036 -0.00061 -0.00008
Ge24 0.00003 0.00149 -0.00047
Ba1 -0.01398 -0.00035 -0.02417
Ba2 0.01582 0.00012 -0.00806
Ba3 -0.00232 0.00060 0.00019

Ge5 moved by 0.01492 -0.00153 -0.00001
Ti1 0.00065 -0.00045 -0.00065
Ti2 0.05308 -0.00017 0.00050
Ti3 0.00717 -0.00476 0.00667
Ti4 0.00092 -0.00098 0.00036
Ti5 0.00033 -0.00103 0.00039
Ti6 0.00025 0.00024 -0.00181
Ti7 0.00589 -0.00397 -0.00388
Ti8 -0.00100 -0.00086 -0.00009
Ti9 0.00057 -0.00015 -0.00072
Ti10 0.00036 -0.00010 0.00190
Ti11 0.00110 0.00080 0.00067
Ti12 -0.00096 -0.00036 0.00000
Ge1 0.00030 0.00011 -0.00001
Ge2 0.00030 0.00028 0.00123
Ge3 0.05179 -0.00620 -0.01004
Ge4 -0.00001 0.00001 -0.00004
Ge5 -0.11873 0.01671 0.01068
Ge6 0.00114 0.00013 0.00006
Ge7 -0.00009 -0.00011 0.00031
Ge8 -0.00028 -0.00072 0.00017
Ge9 -0.00031 0.00013 0.00046
Ge10 0.00015 0.00025 -0.00151
Ge11 -0.00260 -0.00052 0.00188
Ge12 0.00091 -0.00003 -0.00128
Ge13 -0.00169 -0.00085 -0.00126
Ge14 0.00162 0.00030 -0.00055
Ge15 -0.00030 0.00082 0.00005
Ge16 0.00065 0.00080 -0.00048
Ge17 -0.00070 0.00014 -0.00002
Ge18 0.00036 0.00007 -0.00014
Ge19 -0.00289 -0.00049 -0.00757
Ge20 0.00107 -0.00015 0.00139
Ge21 -0.00128 -0.00025 0.00262
Ge22 0.00113 0.00012 0.00044
Ge23 -0.00041 -0.00062 0.00000
Ge24 0.00065 0.00147 0.00019
Ba1 0.00193 -0.00022 0.00057
Ba2 0.00185 0.00008 0.00022
Ba3 -0.00297 0.00052 -0.00072

Ge5 moved by -0.01492 0.00153 0.00001
Ti1 0.00141 -0.00053 -0.00040
Ti2 -0.05663 0.00114 -0.00053
Ti3 -0.00585 0.00515 -0.00677
Ti4 -0.00115 -0.00092 0.00006
Ti5 0.00073 -0.00106 0.00045
Ti6 -0.00137 0.00041 0.00269
Ti7 -0.00445 0.00596 0.00368
Ti8 -0.00093 -0.00084 0.00020
Ti9 0.00107 -0.00014 -0.00051
Ti10 -0.00106 0.00031 -0.00171
Ti11 -0.00213 0.00083 -0.00047
Ti12 -0.00074 -0.00044 0.00004
Ge1 -0.00048 0.00013 -0.00027
Ge2 0.00160 0.00018 -0.00135
Ge3 -0.05479 0.00463 0.00854
Ge4 -0.00045 0.00002 -0.00005
Ge5 0.11866 -0.01730 -0.00968
Ge6 0.00025 0.00017 -0.00019
Ge7 0.00003 -0.00010 0.00043
Ge8 0.00003 -0.00077 0.00025
Ge9 -0.00049 0.00014 0.00051
Ge10 0.00106 0.00016 0.00143
Ge11 -0.00017 -0.00025 0.00021
Ge12 0.00116 -0.00003 -0.00116
Ge13 0.00081 -0.00035 0.00010
Ge14 0.00007 0.00028 0.00061
Ge15 -0.00044 0.00084 -0.00003
Ge16 0.00024 0.00080 -0.00055
Ge17 -0.00080 0.00017 -0.00012
Ge18 0.00012 -0.00009 -0.00005
Ge19 -0.00146 -0.00007 0.00671
Ge20 0.00082 -0.00016 0.00082
Ge21 0.00097 0.00041 -0.00304
Ge22 0.00103 0.00012 -0.00009
Ge23 -0.00057 -0.00059 -0.00001
Ge24 0.00015 0.00147 0.00006
Ba1 0.00350 -0.00049 -0.00093
Ba2 0.00239 0.00017 0.00161
Ba3 -0.00218 0.00065 -0.00053

Ge5 moved by -0.00008 0.00000 0.01500
Ti1 0.00087 -0.00048 -0.00054
Ti2 -0.00019 0.00050 -0.00461
Ti3 0.01505 0.00010 0.04772
Ti4 0.00035 -0.00096 -0.00026
Ti5 0.00064 -0.00105 0.00039
Ti6 -0.00269 0.00033 0.00431
Ti7 -0.01094 0.00090 0.04511
Ti8 -0.00114 -0.00086 0.00084
Ti9 0.00091 -0.00015 -0.00036
Ti10 0.00350 0.00010 0.00471
Ti11 -0.00083 0.00082 -0.00108
Ti12 -0.00042 -0.00040 0.00010
Ge1 -0.00004 0.00011 -0.00019
Ge2 0.00029 0.00023 0.00006
Ge3 -0.01425 -0.00044 0.00292
Ge4 -0.00006 0.00002 -0.00025
Ge5 0.01101 -0.00050 -0.11811
Ge6 0.00046 0.00015 0.00000
Ge7 0.00001 -0.00011 0.00035
Ge8 -0.00035 -0.00074 0.00023
Ge9 -0.00033 0.00014 0.00045
Ge10 -0.00068 0.00020 0.00031
Ge11 -0.00015 -0.00038 0.00413
Ge12 0.00107 -0.00003 -0.00111
Ge13 0.00201 -0.00060 0.00752
Ge14 0.00084 0.00029 0.00008
Ge15 -0.00034 0.00082 0.00029
Ge16 0.00025 0.00080 -0.00061
Ge17 -0.00080 0.00015 -0.00014
Ge18 0.00039 -0.00001 -0.00167
Ge19 -0.00625 -0.00028 0.00370
Ge20 0.00079 -0.00015 0.00128
Ge21 -0.00332 0.00008 0.00469
Ge22 0.00076 0.00012 -0.00006
Ge23 -0.00035 -0.00060 -0.00022
Ge24 0.00049 0.00146 0.00008
Ba1 0.00316 -0.00036 0.00089
Ba2 0.00282 0.00013 0.00093
Ba3 -0.00254 0.00059 -0.00188

Ge5 moved by 0.00008 0.00000 -0.01500
Ti1 0.00120 -0.00049 -0.00051
Ti2 0.00016 0.00049 0.00476
Ti3 -0.01453 0.00010 -0.04918
Ti4 -0.00054 -0.00096 0.00068
Ti5 0.00044 -0.00104 0.00045
Ti6 0.00149 0.00031 -0.00341
Ti7 0.01149 0.00091 -0.04364
Ti8 -0.00080 -0.00084 -0.00070
Ti9 0.00073 -0.00015 -0.00088
Ti10 -0.00422 0.00010 -0.00453
Ti11 -0.00016 0.00082 0.00128
Ti12 -0.00128 -0.00040 -0.00007
Ge1 -0.00013 0.00013 -0.00009
Ge2 0.00150 0.00023 -0.00010
Ge3 0.00904 -0.00045 -0.00339
Ge4 -0.00043 0.00001 0.00015
Ge5 -0.01057 -0.00048 0.11776
Ge6 0.00096 0.00015 -0.00011
Ge7 -0.00008 -0.00011 0.00039
Ge8 0.00009 -0.00076 0.00019
Ge9 -0.00047 0.00013 0.00051
Ge10 0.00180 0.00021 -0.00047
Ge11 -0.00264 -0.00039 -0.00207
Ge12 0.00098 -0.00003 -0.00134
Ge13 -0.00280 -0.00060 -0.00845
Ge14 0.00088 0.00029 -0.00008
Ge15 -0.00041 0.00084 -0.00027
Ge16 0.00065 0.00080 -0.00042
Ge17 -0.00070 0.00016 0.00001
Ge18 0.00010 -0.00001 0.00148
Ge19 0.00192 -0.00027 -0.00473
Ge20 0.00108 -0.00015 0.00095
Ge21 0.00304 0.00009 -0.00528
Ge22 0.00141 0.00012 0.00041
Ge23 -0.00062 -0.00061 0.00021
Ge24 0.00033 0.00147 0.00018
Ba1 0.00231 -0.00036 -0.00128
Ba2 0.00144 0.00013 0.00092
Ba3 -0.00265 0.00058 0.00063

Ge6 moved by 0.01492 -0.00153 -0.00001
Ti1 -0.00134 -0.00052 -0.00052
Ti2 0.00808 -0.00003 0.00450
Ti3 -0.00197 0.00008 0.00030
Ti4 0.00370 -0.00537 -0.00356
Ti5 0.00014 -0.00108 0.00063
Ti6 -0.00025 0.00020 0.00032
Ti7 0.00209 0.00095 0.00033
Ti8 -0.00090 -0.00085 -0.00017
Ti9 0.00062 -0.00019 -0.00108
Ti10 0.00803 -0.00043 -0.00504
Ti11 0.00092 0.00089 -0.00050
Ti12 0.00217 -0.00488 0.00335
Ge1 0.00057 0.00009 -0.00006
Ge2 0.06154 -0.00567 0.00043
Ge3 -0.00152 -0.00044 -0.00014
Ge4 0.00000 0.00001 0.00012
Ge5 0.00006 -0.00051 -0.00023
Ge6 -0.10369 0.01671 0.00059
Ge7 0.01392 -0.00073 0.00042
Ge8 0.00681 -0.00070 -0.00525
Ge9 -0.00046 0.00015 0.00066
Ge10 -0.00146 0.00026 -0.00045
Ge11 -0.00188 -0.00034 0.00116
Ge12 0.00104 -0.00002 -0.00138
Ge13 -0.00042 -0.00063 -0.00072
Ge14 -0.00219 0.00017 -0.00103
Ge15 -0.00052 0.00096 -0.00186
Ge16 0.00126 0.00070 -0.00035
Ge17 0.00003 0.00014 -0.00029
Ge18 -0.00160 0.00005 0.00054
Ge19 -0.00125 -0.00027 -0.00072
Ge20 0.00125 -0.00016 0.00081
Ge21 0.00042 0.00005 0.00032
Ge22 -0.00186 -0.00001 0.00099
Ge23 -0.00092 -0.00049 0.00190
Ge24 0.00729 0.00153 0.00576
Ba1 0.00272 -0.00036 -0.00013
Ba2 0.00218 0.00012 0.00082
Ba3 -0.00264 0.00058 -0.00050

Ge6 moved by -0.01492 0.00153 0.00001
Ti1 0.00337 -0.00045 -0.00053
Ti2 -0.00785 0.00101 -0.00413
Ti3 0.00333 0.00011 -0.00027
Ti4 -0.00374 0.00363 0.00389
Ti5 0.00092 -0.00101 0.00022
Ti6 -0.00088 0.00044 0.00051
Ti7 -0.00090 0.00086 -0.00037
Ti8 -0.00108 -0.00087 0.00029
Ti9 0.00104 -0.00011 -0.00014
Ti10 -0.00815 0.00062 0.00486
Ti11 -0.00194 0.00075 0.00070
Ti12 -0.00363 0.00425 -0.00318
Ge1 -0.00076 0.00015 -0.00023
Ge2 -0.05797 0.00550 -0.00050
Ge3 -0.00355 -0.00045 -0.00069
Ge4 -0.00048 0.00002 -0.00022
Ge5 -0.00083 -0.00047 0.00026
Ge6 0.10216 -0.01609 -0.00076
Ge7 -0.01428 0.00054 0.00033
Ge8 -0.00718 -0.00080 0.00583
Ge9 -0.00035 0.00013 0.00030
Ge10 0.00262 0.00015 0.00038
Ge11 -0.00088 -0.00043 0.00092
Ge12 0.00101 -0.00004 -0.00107
Ge13 -0.00045 -0.00057 -0.00038
Ge14 0.00395 0.00041 0.00099
Ge15 -0.00018 0.00070 0.00188
Ge16 -0.00035 0.00090 -0.00067
Ge17 -0.00155 0.00017 0.00016
Ge18 0.00208 -0.00007 -0.00077
Ge19 -0.00312 -0.00028 -0.00012
Ge20 0.00062 -0.00014 0.00143
Ge21 -0.00070 0.00011 -0.00077
Ge22 0.00404 0.00025 -0.00059
Ge23 -0.00001 -0.00071 -0.00193
Ge24 -0.00660 0.00140 -0.00565
Ba1 0.00276 -0.00035 -0.00027
Ba2 0.00203 0.00014 0.00104
Ba3 -0.00253 0.00059 -0.00076

Ge6 moved by -0.00008 0.00000 0.01500
Ti1 0.00104 -0.00048 0.00008
Ti2 0.00809 0.00048 0.00826
Ti3 0.00036 0.00010 0.00236
Ti4 -0.01185 -0.00094 0.04717
Ti5 0.00141 -0.00105 0.00033
Ti6 -0.00058 0.00032 0.00368
Ti7 0.00269 0.00092 0.00066
Ti8 -0.00098 -0.00085 0.00254
Ti9 -0.00012 -0.00015 -0.00048
Ti10 -0.00834 0.00011 0.00789
Ti11 -0.00229 0.00081 0.00089
Ti12 0.00892 -0.00042 0.04604
Ge1 0.00005 0.00012 0.00005
Ge2 0.00067 0.00023 -0.00766
Ge3 -0.00260 -0.00044 -0.00046
Ge4 -0.00054 0.00001 -0.00012
Ge5 -0.00027 -0.00049 0.00006
Ge6 0.00250 0.00015 -0.12670
Ge7 0.00012 -0.00011 -0.00168
Ge8 -0.00771 -0.00075 0.00156
Ge9 -0.00033 0.00014 0.00048
Ge10 0.00024 0.00021 -0.00161
Ge11 -0.00146 -0.00039 0.00074
Ge12 0.00115 -0.00003 -0.00116
Ge13 -0.00035 -0.00060 -0.00090
Ge14 0.00196 0.00029 0.00806
Ge15 -0.00238 0.00084 0.00166
Ge16 0.00046 0.00079 -0.00172
Ge17 -0.00073 0.00015 -0.00007
Ge18 0.00062 -0.00001 -0.00174
Ge19 -0.00225 -0.00028 -0.00089
Ge20 0.00114 -0.00015 0.00114
Ge21 -0.00043 0.00008 -0.00020
Ge22 -0.00032 0.00013 0.00793
Ge23 0.00158 -0.00060 0.00186
Ge24 0.00810 0.00146 0.00174
Ba1 0.00271 -0.00036 -0.00003
Ba2 0.00213 0.00013 0.00083
Ba3 -0.00242 0.00059 -0.00062

Ge6 moved by 0.00008 0.00000 -0.01500
Ti1 0.00103 -0.00049 -0.00112
Ti2 -0.00805 0.00051 -0.00792
Ti3 0.00075 0.00011 -0.00234
Ti4 0.01096 -0.00097 -0.04513
Ti5 -0.00033 -0.00104 0.00050
Ti6 -0.00051 0.00032 -0.00285
Ti7 -0.00146 0.00090 -0.00066
Ti8 -0.00096 -0.00085 -0.00241
Ti9 0.00178 -0.00015 -0.00074
Ti10 0.00801 0.00009 -0.00802
Ti11 0.00132 0.00082 -0.00072
Ti12 -0.01124 -0.00037 -0.04765
Ge1 -0.00024 0.00012 -0.00033
Ge2 0.00053 0.00023 0.00757
Ge3 -0.00248 -0.00045 -0.00038
Ge4 0.00005 0.00001 0.00000
Ge5 -0.00051 -0.00049 -0.00005
Ge6 0.00019 0.00015 0.12662
Ge7 -0.00009 -0.00010 0.00244
Ge8 0.00734 -0.00074 -0.00119
Ge9 -0.00048 0.00013 0.00049
Ge10 0.00094 0.00021 0.00152
Ge11 -0.00130 -0.00038 0.00132
Ge12 0.00090 -0.00003 -0.00128
Ge13 -0.00051 -0.00060 -0.00021
Ge14 -0.00020 0.00029 -0.00789
Ge15 0.00163 0.00082 -0.00164
Ge16 0.00043 0.00081 0.00069
Ge17 -0.00077 0.00016 -0.00007
Ge18 -0.00015 -0.00001 0.00154
Ge19 -0.00211 -0.00028 0.00005
Ge20 0.00072 -0.00015 0.00108
Ge21 0.00015 0.00008 -0.00024
Ge22 0.00251 0.00011 -0.00773
Ge23 -0.00257 -0.00061 -0.00187
Ge24 -0.00741 0.00147 -0.00143
Ba1 0.00276 -0.00035 -0.00036
Ba2 0.00209 0.00013 0.00102
Ba3 -0.00275 0.00059 -0.00063

Ge7 moved by 0.01492 -0.00153 -0.00001
Ti1 0.03561 -0.00250 -0.00039
Ti2 0.00125 0.00040 0.00063
Ti3 -0.00051 0.00010 -0.00003
Ti4 0.01548 -0.00150 0.01024
Ti5 -0.00020 -0.00064 0.00007
Ti6 -0.00063 0.00030 0.00051
Ti7 0.00094 0.00089 0.00034
Ti8 -0.00215 -0.00095 0.00016
Ti9 0.00220 0.00018 0.00108
Ti10 0.00102 0.00001 -0.00067
Ti11 -0.00032 0.00082 -0.00027
Ti12 0.01487 -0.00097 -0.00943
Ge1 0.00739 0.00004 -0.00792
Ge2 0.00207 0.00029 0.00000
Ge3 -0.00223 -0.00044 -0.00040
Ge4 0.00161 0.00004 -0.00073
Ge5 -0.00046 -0.00050 0.00006
Ge6 0.01490 -0.00051 0.00014
Ge7 -0.09637 0.01196 0.00087
Ge8 -0.00423 -0.00425 -0.00052
Ge9 -0.00052 -0.00003 0.00036
Ge10 0.00128 0.00018 0.00053
Ge11 -0.00106 -0.00036 0.00100
Ge12 0.00067 -0.00006 -0.00080
Ge13 -0.00055 -0.00060 -0.00049
Ge14 0.00079 0.00041 0.00187
Ge15 0.00214 0.00006 -0.00061
Ge16 0.00187 0.00115 -0.00052
Ge17 0.00415 -0.00008 0.00605
Ge18 0.00102 -0.00004 -0.00070
Ge19 -0.00188 -0.00028 -0.00033
Ge20 0.00187 -0.00008 0.00178
Ge21 -0.00029 0.00007 -0.00021
Ge22 0.00121 0.00023 -0.00170
Ge23 0.00196 -0.00134 0.00010
Ge24 -0.00417 -0.00238 -0.00015
Ba1 0.00233 -0.00034 -0.00046
Ba2 0.00167 0.00013 0.00130
Ba3 -0.00278 0.00060 -0.00074

Ge7 moved by -0.01492 0.00153 0.00001
Ti1 -0.03555 0.00181 -0.00064
Ti2 -0.00162 0.00058 -0.00065
Ti3 0.00171 0.00011 0.00006
Ti4 -0.01485 -0.00040 -0.00884
Ti5 0.00115 -0.00145 0.00080
Ti6 -0.00053 0.00034 0.00033
Ti7 0.00028 0.00093 -0.00035
Ti8 0.00017 -0.00075 -0.00003
Ti9 -0.00063 -0.00047 -0.00235
Ti10 -0.00176 0.00019 0.00086
Ti11 -0.00066 0.00082 0.00048
Ti12 -0.01565 0.00019 0.00847
Ge1 -0.00763 0.00021 0.00780
Ge2 -0.00011 0.00017 -0.00007
Ge3 -0.00283 -0.00045 -0.00043
Ge4 -0.00204 -0.00001 0.00062
Ge5 -0.00034 -0.00048 -0.00003
Ge6 -0.01330 0.00078 -0.00022
Ge7 0.09636 -0.01239 -0.00018
Ge8 0.00401 0.00272 0.00053
Ge9 -0.00028 0.00031 0.00060
Ge10 -0.00010 0.00024 -0.00064
Ge11 -0.00169 -0.00041 0.00107
Ge12 0.00136 0.00000 -0.00163
Ge13 -0.00032 -0.00059 -0.00062
Ge14 0.00097 0.00017 -0.00181
Ge15 -0.00278 0.00161 0.00053
Ge16 -0.00095 0.00044 -0.00050
Ge17 -0.00572 0.00040 -0.00633
Ge18 -0.00055 0.00001 0.00051
Ge19 -0.00247 -0.00028 -0.00051
Ge20 0.00000 -0.00022 0.00048
Ge21 -0.00002 0.00009 -0.00025
Ge22 0.00097 0.00000 0.00200
Ge23 -0.00285 0.00015 0.00000
Ge24 0.00501 0.00527 0.00082
Ba1 0.00311 -0.00038 0.00005
Ba2 0.00251 0.00013 0.00056
Ba3 -0.00240 0.00058 -0.00052

Ge7 moved by -0.00008 0.00000 0.01500
Ti1 -0.00021 -0.00049 0.01134
Ti2 0.00045 0.00050 -0.00032
Ti3 0.00050 0.00010 0.00018
Ti4 0.00459 -0.00095 0.00855
Ti5 0.00185 -0.00106 0.00089
Ti6 -0.00054 0.00032 0.00029
Ti7 0.00099 0.00092 0.00083
Ti8 -0.00117 -0.00086 -0.00105
Ti9 -0.00005 -0.00015 0.00037
Ti10 -0.00110 0.00011 -0.00016
Ti11 -0.00107 0.00081 0.00104
Ti12 -0.00505 -0.00042 0.00712
Ge1 -0.00552 0.00012 0.00198
Ge2 0.00120 0.00023 0.00021
Ge3 -0.00248 -0.00045 -0.00051
Ge4 -0.00200 0.00003 -0.00040
Ge5 -0.00047 -0.00051 -0.00001
Ge6 0.00062 0.00015 -0.00211
Ge7 0.00035 -0.00010 -0.13509
Ge8 -0.00268 -0.00075 0.03704
Ge9 -0.00063 0.00014 0.00018
Ge10 0.00127 0.00021 0.00027
Ge11 -0.00125 -0.00039 0.00082
Ge12 0.00135 -0.00003 -0.00147
Ge13 -0.00049 -0.00060 -0.00074
Ge14 0.00257 0.00028 0.00135
Ge15 0.00000 0.00083 0.01530
Ge16 0.00046 0.00080 -0.00272
Ge17 0.00393 0.00014 0.00105
Ge18 -0.00013 -0.00002 0.00020
Ge19 -0.00196 -0.00028 -0.00041
Ge20 0.00309 -0.00015 0.00165
Ge21 -0.00012 0.00008 -0.00035
Ge22 -0.00063 0.00013 0.00145
Ge23 -0.00079 -0.00060 0.01595
Ge24 0.00302 0.00148 0.03610
Ba1 0.00267 -0.00036 0.00103
Ba2 0.00219 0.00012 0.00087
Ba3 -0.00280 0.00059 -0.00076

Ge7 moved by 0.00008 0.00000 -0.01500
Ti1 0.00282 -0.00049 -0.01239
Ti2 -0.00083 0.00049 0.00033
Ti3 0.00069 0.00011 -0.00015
Ti4 -0.00415 -0.00097 -0.00761
Ti5 -0.00076 -0.00103 0.00004
Ti6 -0.00062 0.00032 0.00054
Ti7 0.00023 0.00089 -0.00084
Ti8 -0.00077 -0.00084 0.00117
Ti9 0.00168 -0.00015 -0.00169
Ti10 0.00034 0.00009 0.00034
Ti11 0.00009 0.00082 -0.00083
Ti12 0.00399 -0.00037 -0.00757
Ge1 0.00526 0.00012 -0.00219
Ge2 0.00067 0.00022 -0.00028
Ge3 -0.00259 -0.00044 -0.00032
Ge4 0.00149 0.00000 0.00028
Ge5 -0.00035 -0.00047 0.00003
Ge6 0.00069 0.00015 0.00201
Ge7 -0.00158 -0.00011 0.13584
Ge8 0.00231 -0.00074 -0.03489
Ge9 -0.00019 0.00013 0.00078
Ge10 -0.00007 0.00021 -0.00039
Ge11 -0.00151 -0.00038 0.00125
Ge12 0.00071 -0.00004 -0.00100
Ge13 -0.00038 -0.00060 -0.00037
Ge14 -0.00084 0.00030 -0.00131
Ge15 -0.00082 0.00082 -0.01504
Ge16 0.00041 0.00080 0.00169
Ge17 -0.00552 0.00017 -0.00122
Ge18 0.00064 0.00000 -0.00039
Ge19 -0.00240 -0.00028 -0.00045
Ge20 -0.00124 -0.00015 0.00060
Ge21 -0.00019 0.00008 -0.00009
Ge22 0.00279 0.00010 -0.00113
Ge23 -0.00024 -0.00061 -0.01619
Ge24 -0.00225 0.00146 -0.03763
Ba1 0.00281 -0.00036 -0.00144
Ba2 0.00201 0.00014 0.00099
Ba3 -0.00238 0.00059 -0.00048

Ge8 moved by 0.01492 -0.00153 -0.00001
Ti1 0.01945 -0.00110 0.01115
Ti2 -0.00281 0.00038 0.00014
Ti3 0.00111 0.00012 0.00005
Ti4 0.03719 -0.00326 0.00039
Ti5 0.01866 -0.00163 -0.01139
Ti6 0.00006 0.00027 0.00026
Ti7 0.00087 0.00094 0.00013
Ti8 -0.00196 -0.00048 0.00187
Ti9 0.00068 -0.00021 -0.00077
Ti10 0.00031 0.00005 0.00019
Ti11 -0.00043 0.00086 0.00014
Ti12 -0.00193 -0.00009 -0.00144
Ge1 0.01244 -0.00019 -0.00086
Ge2 0.00278 0.00028 -0.00177
Ge3 -0.00243 -0.00048 -0.00035
Ge4 0.00233 -0.00018 0.00009
Ge5 -0.00055 -0.00046 -0.00021
Ge6 0.00774 0.00021 -0.00757
Ge7 -0.00416 -0.00359 -0.00190
Ge8 -0.10437 0.01080 0.00085
Ge9 0.00002 0.00029 -0.00088
Ge10 0.00254 0.00025 0.00163
Ge11 -0.00129 -0.00042 0.00095
Ge12 0.00073 -0.00006 -0.00163
Ge13 -0.00019 -0.00060 -0.00053
Ge14 0.00731 0.00029 0.00658
Ge15 -0.00413 -0.00269 0.00260
Ge16 0.00346 0.00001 -0.00070
Ge17 -0.00035 0.00033 0.00119
Ge18 -0.00017 0.00001 0.00000
Ge19 -0.00225 -0.00029 -0.00041
Ge20 0.00065 -0.00016 0.00168
Ge21 0.00008 0.00009 -0.00033
Ge22 0.00168 -0.00001 0.00022
Ge23 0.00106 -0.00028 0.00012
Ge24 0.00340 0.00067 0.00030
Ba1 0.00321 -0.00039 -0.00048
Ba2 0.00206 0.00011 0.00124
Ba3 -0.00283 0.00059 -0.00058

Ge8 moved by -0.01492 0.00153 0.00001
Ti1 -0.01844 0.00011 -0.01330
Ti2 0.00249 0.00061 -0.00014
Ti3 0.00006 0.00009 -0.00003
Ti4 -0.03539 0.00107 0.00004
Ti5 -0.01865 -0.00047 0.01331
Ti6 -0.00117 0.00037 0.00059
Ti7 0.00034 0.00087 -0.00014
Ti8 0.00010 -0.00122 -0.00170
Ti9 0.00096 -0.00009 -0.00046
Ti10 -0.00100 0.00015 -0.00004
Ti11 -0.00057 0.00078 0.00007
Ti12 0.00029 -0.00071 0.00143
Ge1 -0.01275 0.00044 0.00057
Ge2 -0.00092 0.00018 0.00172
Ge3 -0.00263 -0.00041 -0.00048
Ge4 -0.00288 0.00022 -0.00016
Ge5 -0.00024 -0.00052 0.00024
Ge6 -0.00625 0.00009 0.00734
Ge7 0.00409 0.00341 0.00315
Ge8 0.10414 -0.01205 -0.00043
Ge9 -0.00081 -0.00002 0.00185
Ge10 -0.00135 0.00017 -0.00176
Ge11 -0.00148 -0.00035 0.00112
Ge12 0.00133 0.00000 -0.00084
Ge13 -0.00069 -0.00060 -0.00058
Ge14 -0.00552 0.00029 -0.00645
Ge15 0.00337 0.00438 -0.00307
Ge16 -0.00258 0.00158 -0.00038
Ge17 -0.00114 -0.00002 -0.00133
Ge18 0.00067 -0.00004 -0.00018
Ge19 -0.00211 -0.00026 -0.00045
Ge20 0.00124 -0.00014 0.00057
Ge21 -0.00038 0.00008 -0.00012
Ge22 0.00047 0.00025 0.00013
Ge23 -0.00206 -0.00092 -0.00013
Ge24 -0.00261 0.00225 0.00002
Ba1 0.00226 -0.00033 0.00007
Ba2 0.00213 0.00015 0.00063
Ba3 -0.00235 0.00059 -0.00066

Ge8 moved by -0.00008 0.00000 0.01500
Ti1 0.00771 -0.00050 0.00798
Ti2 0.00000 0.00050 0.00112
Ti3 0.00051 0.00010 0.00000
Ti4 -0.00010 -0.00096 0.00876
Ti5 -0.00778 -0.00103 0.00855
Ti6 -0.00084 0.00031 0.00048
Ti7 0.00077 0.00090 -0.00006
Ti8 -0.00135 -0.00084 0.00109
Ti9 0.00066 -0.00015 -0.00436
Ti10 -0.00041 0.00011 0.00013
Ti11 -0.00044 0.00082 0.00010
Ti12 -0.00113 -0.00040 0.00118
Ge1 -0.00033 0.00012 -0.00331
Ge2 -0.00032 0.00022 0.00014
Ge3 -0.00240 -0.00045 -0.00035
Ge4 -0.00057 0.00001 0.00021
Ge5 -0.00044 -0.00048 0.00004
Ge6 -0.00486 0.00016 0.00133
Ge7 -0.00046 -0.00010 0.03552
Ge8 0.00155 -0.00075 -0.13423
Ge9 -0.00271 0.00013 0.00233
Ge10 0.00180 0.00021 0.00010
Ge11 -0.00134 -0.00039 0.00084
Ge12 0.00226 -0.00003 -0.00029
Ge13 -0.00026 -0.00060 -0.00041
Ge14 0.00578 0.00029 0.00104
Ge15 0.00077 0.00082 0.03643
Ge16 0.00139 0.00080 0.01751
Ge17 0.00160 0.00016 0.00134
Ge18 0.00037 -0.00001 0.00023
Ge19 -0.00214 -0.00026 -0.00042
Ge20 0.00000 -0.00015 0.00211
Ge21 -0.00023 0.00008 -0.00022
Ge22 0.00112 0.00012 -0.00098
Ge23 -0.00025 -0.00061 -0.00138
Ge24 -0.00041 0.00147 0.01719
Ba1 0.00317 -0.00036 -0.00006
Ba2 0.00200 0.00014 0.00090
Ba3 -0.00271 0.00059 -0.00063

Ge8 moved by 0.00008 0.00000 -0.01500
Ti1 -0.00635 -0.00048 -0.00954
Ti2 -0.00036 0.00049 -0.00111
Ti3 0.00067 0.00011 0.00002
Ti4 -0.00062 -0.00095 -0.00833
Ti5 0.00814 -0.00105 -0.00719
Ti6 -0.00027 0.00033 0.00036
Ti7 0.00043 0.00091 0.00005
Ti8 -0.00059 -0.00086 -0.00079
Ti9 0.00098 -0.00015 0.00312
Ti10 -0.00027 0.00010 0.00005
Ti11 -0.00055 0.00081 0.00010
Ti12 -0.00059 -0.00039 -0.00131
Ge1 0.00027 0.00012 0.00302
Ge2 0.00220 0.00024 -0.00021
Ge3 -0.00267 -0.00044 -0.00047
Ge4 0.00011 0.00002 -0.00032
Ge5 -0.00036 -0.00050 -0.00001
Ge6 0.00635 0.00014 -0.00144
Ge7 0.00052 -0.00011 -0.03643
Ge8 -0.00070 -0.00075 0.13463
Ge9 0.00189 0.00014 -0.00133
Ge10 -0.00060 0.00021 -0.00022
Ge11 -0.00141 -0.00038 0.00123
Ge12 -0.00022 -0.00003 -0.00217
Ge13 -0.00060 -0.00059 -0.00070
Ge14 -0.00399 0.00029 -0.00102
Ge15 -0.00135 0.00084 -0.03474
Ge16 -0.00042 0.00080 -0.01831
Ge17 -0.00309 0.00015 -0.00150
Ge18 0.00009 -0.00001 -0.00041
Ge19 -0.00222 -0.00029 -0.00044
Ge20 0.00187 -0.00015 0.00012
Ge21 -0.00006 0.00008 -0.00024
Ge22 0.00103 0.00012 0.00132
Ge23 -0.00064 -0.00060 0.00138
Ge24 0.00129 0.00146 -0.01719
Ba1 0.00231 -0.00036 -0.00035
Ba2 0.00220 0.00012 0.00097
Ba3 -0.00246 0.00058 -0.00062

Ge9 moved by 0.01492 -0.00153 -0.00001
Ti1 0.00181 -0.00025 0.00080
Ti2 -0.00050 0.00045 0.00029
Ti3 0.00083 0.00009 -0.00011
Ti4 -0.00119 -0.00099 0.00082
Ti5 0.00584 -0.00423 -0.00269
Ti6 -0.00079 0.00032 0.00041
Ti7 0.00086 0.00091 -0.00006
Ti8 -0.00332 -0.00099 0.00009
Ti9 0.00938 -0.00410 0.00470
Ti10 -0.00075 0.00008 -0.00019
Ti11 -0.00044 0.00082 0.00011
Ti12 -0.00108 -0.00046 -0.00057
Ge1 -0.00133 -0.00012 -0.00239
Ge2 0.00095 0.00023 -0.00014
Ge3 -0.00265 -0.00046 -0.00057
Ge4 -0.00001 -0.00009 0.00138
Ge5 -0.00031 -0.00049 0.00009
Ge6 0.00066 0.00017 0.00002
Ge7 -0.00016 -0.00028 0.00016
Ge8 0.00027 -0.00060 -0.00208
Ge9 -0.08235 0.01541 0.01563
Ge10 0.00108 0.00023 0.00010
Ge11 -0.00128 -0.00038 0.00098
Ge12 0.04950 -0.00679 -0.01117
Ge13 -0.00029 -0.00060 -0.00044
Ge14 0.00162 0.00027 0.00013
Ge15 0.00516 0.00065 -0.00448
Ge16 0.01104 0.00063 -0.00029
Ge17 -0.00117 -0.00012 0.00225
Ge18 0.00084 0.00000 -0.00017
Ge19 -0.00210 -0.00028 -0.00003
Ge20 0.00118 -0.00055 -0.00914
Ge21 -0.00004 0.00007 -0.00030
Ge22 0.00150 0.00012 0.00004
Ge23 0.00483 -0.00074 0.00410
Ge24 0.00097 0.00170 0.00242
Ba1 0.00233 -0.00041 -0.00025
Ba2 0.00216 0.00000 0.00116
Ba3 -0.00308 0.00077 -0.00061

Ge9 moved by -0.01492 0.00153 0.00001
Ti1 0.00029 -0.00072 -0.00184
Ti2 0.00014 0.00053 -0.00027
Ti3 0.00036 0.00012 0.00014
Ti4 0.00094 -0.00093 -0.00041
Ti5 -0.00489 0.00194 0.00354
Ti6 -0.00034 0.00033 0.00043
Ti7 0.00035 0.00090 0.00005
Ti8 0.00134 -0.00072 0.00004
Ti9 -0.00774 0.00361 -0.00579
Ti10 0.00002 0.00012 0.00036
Ti11 -0.00056 0.00082 0.00010
Ti12 -0.00063 -0.00033 0.00062
Ge1 0.00112 0.00037 0.00209
Ge2 0.00092 0.00023 0.00007
Ge3 -0.00243 -0.00042 -0.00027
Ge4 -0.00046 0.00011 -0.00150
Ge5 -0.00049 -0.00049 -0.00005
Ge6 0.00077 0.00013 -0.00013
Ge7 0.00008 0.00007 0.00060
Ge8 -0.00055 -0.00090 0.00249
Ge9 0.08382 -0.01549 -0.01568
Ge10 0.00012 0.00019 -0.00021
Ge11 -0.00152 -0.00039 0.00108
Ge12 -0.04980 0.00746 0.00957
Ge13 -0.00058 -0.00060 -0.00067
Ge14 0.00012 0.00031 -0.00011
Ge15 -0.00579 0.00102 0.00438
Ge16 -0.00994 0.00096 -0.00073
Ge17 -0.00044 0.00043 -0.00236
Ge18 -0.00033 -0.00003 -0.00001
Ge19 -0.00228 -0.00028 -0.00079
Ge20 0.00070 0.00025 0.01140
Ge21 -0.00026 0.00009 -0.00016
Ge22 0.00067 0.00012 0.00031
Ge23 -0.00572 -0.00046 -0.00399
Ge24 -0.00019 0.00123 -0.00216
Ba1 0.00317 -0.00030 -0.00015
Ba2 0.00200 0.00027 0.00072
Ba3 -0.00199 0.00041 -0.00070

Ge9 moved by -0.00008 0.00000 0.01500
Ti1 0.00117 -0.00048 0.00133
Ti2 -0.00003 0.00050 -0.00014
Ti3 0.00054 0.00010 0.00015
Ti4 -0.00021 -0.00095 0.00029
Ti5 -0.00751 -0.00104 0.03786
Ti6 -0.00057 0.00031 0.00035
Ti7 0.00066 0.00091 0.00000
Ti8 -0.00099 -0.00086 -0.00041
Ti9 0.01000 -0.00015 0.03874
Ti10 -0.00063 0.00011 0.00023
Ti11 -0.00059 0.00082 0.00007
Ti12 -0.00127 -0.00039 0.00011
Ge1 0.00106 0.00012 0.00780
Ge2 0.00097 0.00023 -0.00015
Ge3 -0.00255 -0.00044 -0.00010
Ge4 -0.00031 0.00002 0.00311
Ge5 -0.00042 -0.00049 -0.00002
Ge6 0.00089 0.00015 -0.00006
Ge7 -0.00015 -0.00011 0.00008
Ge8 -0.00150 -0.00074 0.00205
Ge9 0.01482 0.00014 -0.11229
Ge10 0.00045 0.00021 -0.00004
Ge11 -0.00114 -0.00039 0.00106
Ge12 -0.01338 -0.00003 0.00650
Ge13 -0.00042 -0.00060 -0.00051
Ge14 0.00103 0.00029 -0.00004
Ge15 -0.00667 0.00082 0.00058
Ge16 -0.00014 0.00081 -0.00403
Ge17 -0.00331 0.00015 0.00757
Ge18 0.00041 -0.00001 -0.00007
Ge19 -0.00226 -0.00027 -0.00053
Ge20 -0.00297 -0.00015 0.00734
Ge21 -0.00015 0.00008 -0.00017
Ge22 0.00092 0.00012 0.00035
Ge23 0.00588 -0.00062 0.00104
Ge24 0.00264 0.00147 0.00169
Ba1 0.00302 -0.00035 -0.00128
Ba2 0.00408 0.00013 0.00114
Ba3 -0.00143 0.00059 0.00037

Ge9 moved by 0.00008 0.00000 -0.01500
Ti1 0.00094 -0.00050 -0.00236
Ti2 -0.00032 0.00049 0.00015
Ti3 0.00066 0.00010 -0.00012
Ti4 -0.00003 -0.00096 0.00012
Ti5 0.00926 -0.00105 -0.03819
Ti6 -0.00058 0.00033 0.00049
Ti7 0.00055 0.00091 -0.00003
Ti8 -0.00095 -0.00085 0.00054
Ti9 -0.00758 -0.00015 -0.03872
Ti10 -0.00009 0.00010 -0.00006
Ti11 -0.00039 0.00082 0.00013
Ti12 -0.00046 -0.00040 -0.00008
Ge1 -0.00125 0.00013 -0.00824
Ge2 0.00088 0.00023 0.00008
Ge3 -0.00252 -0.00044 -0.00072
Ge4 -0.00019 0.00001 -0.00324
Ge5 -0.00038 -0.00049 0.00005
Ge6 0.00053 0.00015 -0.00005
Ge7 0.00009 -0.00010 0.00067
Ge8 0.00124 -0.00075 -0.00163
Ge9 -0.01740 0.00014 0.11341
Ge10 0.00074 0.00021 -0.00008
Ge11 -0.00160 -0.00038 0.00101
Ge12 0.01579 -0.00003 -0.00941
Ge13 -0.00045 -0.00060 -0.00060
Ge14 0.00070 0.00029 0.00006
Ge15 0.00599 0.00084 -0.00054
Ge16 0.00098 0.00079 0.00299
Ge17 0.00174 0.00016 -0.00748
Ge18 0.00008 -0.00001 -0.00011
Ge19 -0.00209 -0.00028 -0.00034
Ge20 0.00484 -0.00015 -0.00491
Ge21 -0.00015 0.00008 -0.00029
Ge22 0.00123 0.00012 0.00000
Ge23 -0.00677 -0.00059 -0.00108
Ge24 -0.00182 0.00146 -0.00140
Ba1 0.00248 -0.00036 0.00091
Ba2 0.00005 0.00013 0.00062
Ba3 -0.00382 0.00059 -0.00158

Ge10 moved by 0.01492 -0.00153 -0.00001
Ti1 0.00003 -0.00049 -0.00093
Ti2 0.00324 -0.00479 -0.00572
Ti3 0.00384 -0.00015 -0.00239
Ti4 0.00606 -0.00093 0.00226
Ti5 -0.00234 -0.00108 0.00076
Ti6 0.00439 -0.00521 0.00600
Ti7 0.08054 0.00057 0.00139
Ti8 0.00755 -0.00083 -0.00286
Ti9 0.00000 -0.00014 -0.00024
Ti10 -0.00052 0.00020 0.00050
Ti11 0.00094 0.00064 0.00142
Ti12 0.00098 -0.00038 -0.00038
Ge1 0.00049 0.00014 -0.00024
Ge2 -0.00356 0.00007 -0.00072
Ge3 -0.00298 -0.00042 -0.00056
Ge4 -0.00013 0.00002 0.00004
Ge5 -0.00086 -0.00043 -0.00124
Ge6 -0.00131 0.00021 -0.00041
Ge7 0.00066 -0.00014 0.00104
Ge8 0.00182 -0.00070 0.00143
Ge9 0.00008 0.00015 0.00035
Ge10 -0.15651 0.01605 -0.00043
Ge11 0.00053 -0.00040 0.00284
Ge12 0.00095 -0.00002 -0.00104
Ge13 -0.00083 -0.00053 -0.00052
Ge14 0.05665 -0.00431 0.00037
Ge15 0.00055 0.00091 -0.00038
Ge16 0.00219 0.00083 -0.00158
Ge17 -0.00065 0.00015 0.00003
Ge18 -0.00321 -0.00012 0.00122
Ge19 -0.00246 -0.00029 -0.00052
Ge20 0.00067 -0.00015 0.00082
Ge21 0.00031 0.00017 -0.00052
Ge22 -0.00089 0.00017 0.00051
Ge23 0.00018 -0.00063 -0.00030
Ge24 0.00012 0.00148 0.00000
Ba1 0.00303 -0.00036 -0.00034
Ba2 0.00262 0.00014 0.00131
Ba3 -0.00221 0.00058 -0.00099

Ge10 moved by -0.01492 0.00153 0.00001
Ti1 0.00200 -0.00049 -0.00012
Ti2 -0.00378 0.00566 0.00586
Ti3 -0.00265 0.00035 0.00239
Ti4 -0.00674 -0.00100 -0.00210
Ti5 0.00341 -0.00101 0.00008
Ti6 -0.00572 0.00572 -0.00517
Ti7 -0.07488 0.00129 -0.00144
Ti8 -0.00995 -0.00089 0.00331
Ti9 0.00162 -0.00015 -0.00099
Ti10 -0.00021 0.00000 -0.00026
Ti11 -0.00195 0.00100 -0.00129
Ti12 -0.00275 -0.00042 0.00040
Ge1 -0.00067 0.00010 -0.00005
Ge2 0.00542 0.00039 0.00069
Ge3 -0.00210 -0.00046 -0.00028
Ge4 -0.00035 0.00000 -0.00014
Ge5 0.00004 -0.00054 0.00123
Ge6 0.00277 0.00009 0.00031
Ge7 -0.00071 -0.00006 -0.00029
Ge8 -0.00207 -0.00079 -0.00098
Ge9 -0.00088 0.00012 0.00062
Ge10 0.15613 -0.01607 0.00022
Ge11 -0.00324 -0.00037 -0.00071
Ge12 0.00111 -0.00004 -0.00141
Ge13 -0.00007 -0.00066 -0.00056
Ge14 -0.05646 0.00552 -0.00038
Ge15 -0.00135 0.00076 0.00038
Ge16 -0.00131 0.00076 0.00053
Ge17 -0.00085 0.00016 -0.00016
Ge18 0.00370 0.00010 -0.00150
Ge19 -0.00192 -0.00026 -0.00034
Ge20 0.00121 -0.00015 0.00142
Ge21 -0.00063 -0.00001 0.00007
Ge22 0.00309 0.00007 -0.00014
Ge23 -0.00114 -0.00057 0.00028
Ge24 0.00073 0.00145 0.00026
Ba1 0.00244 -0.00035 -0.00006
Ba2 0.00161 0.00012 0.00055
Ba3 -0.00294 0.00059 -0.00027

Ge10 moved by -0.00008 0.00000 0.01500
Ti1 0.00077 -0.00050 -0.00082
Ti2 -0.01208 0.00049 0.04769
Ti3 -0.00157 0.00010 0.00316
Ti4 0.00067 -0.00096 0.00117
Ti5 0.00063 -0.00104 0.00073
Ti6 0.01246 0.00030 0.05199
Ti7 0.00082 0.00091 -0.00023
Ti8 -0.00199 -0.00082 0.00084
Ti9 0.00073 -0.00013 -0.00085
Ti10 -0.00029 0.00009 -0.00063
Ti11 0.00124 0.00082 0.00279
Ti12 -0.00143 -0.00039 0.00129
Ge1 -0.00010 0.00012 -0.00005
Ge2 0.00217 0.00023 0.01193
Ge3 -0.00240 -0.00045 0.00021
Ge4 -0.00028 0.00001 -0.00012
Ge5 -0.00183 -0.00049 0.00041
Ge6 0.00031 0.00015 -0.00161
Ge7 0.00056 -0.00010 0.00071
Ge8 0.00157 -0.00075 0.00038
Ge9 -0.00025 0.00014 0.00050
Ge10 0.00074 0.00021 -0.12238
Ge11 -0.00174 -0.00038 0.00045
Ge12 0.00106 -0.00004 -0.00112
Ge13 0.00092 -0.00060 -0.00029
Ge14 0.00067 0.00028 -0.00659
Ge15 -0.00043 0.00082 0.00015
Ge16 -0.00133 0.00081 -0.00045
Ge17 -0.00061 0.00016 -0.00014
Ge18 -0.00080 -0.00001 0.01192
Ge19 -0.00259 -0.00027 -0.00022
Ge20 0.00099 -0.00015 0.00104
Ge21 -0.00004 0.00008 -0.00160
Ge22 0.00221 0.00011 -0.00142
Ge23 -0.00107 -0.00062 0.00050
Ge24 0.00039 0.00147 0.00049
Ba1 0.00266 -0.00035 0.00000
Ba2 0.00188 0.00013 0.00076
Ba3 -0.00263 0.00059 -0.00062

Ge10 moved by 0.00008 0.00000 -0.01500
Ti1 0.00128 -0.00048 -0.00023
Ti2 0.01234 0.00050 -0.04955
Ti3 0.00279 0.00011 -0.00316
Ti4 -0.00112 -0.00095 -0.00085
Ti5 0.00044 -0.00105 0.00010
Ti6 -0.01301 0.00034 -0.04926
Ti7 -0.00018 0.00090 0.00020
Ti8 -0.00026 -0.00088 -0.00055
Ti9 0.00091 -0.00016 -0.00039
Ti10 -0.00042 0.00011 0.00083
Ti11 -0.00214 0.00081 -0.00255
Ti12 -0.00028 -0.00040 -0.00124
Ge1 -0.00008 0.00012 -0.00023
Ge2 -0.00041 0.00023 -0.01219
Ge3 -0.00270 -0.00044 -0.00101
Ge4 -0.00020 0.00001 0.00001
Ge5 0.00111 -0.00049 -0.00037
Ge6 0.00112 0.00015 0.00152
Ge7 -0.00061 -0.00011 0.00005
Ge8 -0.00182 -0.00074 0.00006
Ge9 -0.00056 0.00014 0.00046
Ge10 -0.00011 0.00020 0.12220
Ge11 -0.00105 -0.00038 0.00161
Ge12 0.00099 -0.00003 -0.00133
Ge13 -0.00171 -0.00059 -0.00083
Ge14 0.00144 0.00030 0.00658
Ge15 -0.00031 0.00083 -0.00013
Ge16 0.00224 0.00079 -0.00060
Ge17 -0.00089 0.00015 0.00001
Ge18 0.00118 -0.00001 -0.01194
Ge19 -0.00178 -0.00028 -0.00065
Ge20 0.00089 -0.00015 0.00119
Ge21 -0.00023 0.00008 0.00117
Ge22 -0.00005 0.00013 0.00175
Ge23 0.00012 -0.00059 -0.00053
Ge24 0.00043 0.00147 -0.00023
Ba1 0.00282 -0.00037 -0.00039
Ba2 0.00234 0.00013 0.00109
Ba3 -0.00254 0.00059 -0.00063

Ge11 moved by 0.01492 -0.00153 -0.00001
Ti1 0.00142 -0.00053 -0.00078
Ti2 0.00207 0.00057 0.00107
Ti3 -0.00092 0.00014 -0.00025
Ti4 -0.00039 -0.00100 0.00031
Ti5 0.00012 -0.00105 0.00025
Ti6 0.00103 0.00063 0.00000
Ti7 0.03128 -0.00010 0.02127
Ti8 -0.00146 -0.00067 0.00044
Ti9 0.00137 -0.00014 -0.00031
Ti10 0.00114 0.00019 -0.00012
Ti11 0.01540 0.00011 -0.01399
Ti12 -0.00093 -0.00042 -0.00028
Ge1 -0.00038 0.00007 -0.00068
Ge2 0.00040 0.00019 -0.00026
Ge3 -0.00092 -0.00038 0.00095
Ge4 0.00306 -0.00002 -0.00082
Ge5 -0.00158 -0.00063 0.00121
Ge6 0.00021 0.00019 -0.00013
Ge7 0.00029 -0.00009 0.00050
Ge8 -0.00003 -0.00076 0.00025
Ge9 -0.00028 0.00013 0.00071
Ge10 0.00246 0.00019 -0.00039
Ge11 -0.16226 0.01172 -0.00806
Ge12 0.00427 -0.00004 -0.00042
Ge13 0.07732 -0.00845 -0.01127
Ge14 0.00112 0.00026 0.00013
Ge15 0.00002 0.00082 -0.00026
Ge16 0.00037 0.00077 -0.00025
Ge17 -0.00049 0.00016 -0.00006
Ge18 0.00115 0.00001 0.00003
Ge19 -0.00553 -0.00032 0.00119
Ge20 0.00293 -0.00018 0.00083
Ge21 -0.00027 0.00004 -0.00044
Ge22 0.00101 0.00005 0.00022
Ge23 -0.00019 -0.00061 0.00003
Ge24 0.00012 0.00145 0.00010
Ba1 0.00137 -0.00037 -0.00048
Ba2 0.01362 -0.00091 -0.01151
Ba3 0.01207 -0.00107 0.02125

Ge11 moved by -0.01492 0.00153 0.00001
Ti1 0.00065 -0.00045 -0.00028
Ti2 -0.00244 0.00042 -0.00105
Ti3 0.00210 0.00006 0.00030
Ti4 0.00016 -0.00092 0.00010
Ti5 0.00095 -0.00104 0.00058
Ti6 -0.00249 0.00002 0.00085
Ti7 -0.03135 0.00190 -0.02234
Ti8 -0.00044 -0.00104 -0.00034
Ti9 0.00030 -0.00016 -0.00091
Ti10 -0.00187 0.00001 0.00030
Ti11 -0.01674 0.00152 0.01440
Ti12 -0.00078 -0.00038 0.00034
Ge1 0.00021 0.00017 0.00039
Ge2 0.00147 0.00026 0.00019
Ge3 -0.00414 -0.00051 -0.00185
Ge4 -0.00351 0.00005 0.00071
Ge5 0.00085 -0.00035 -0.00125
Ge6 0.00121 0.00010 0.00003
Ge7 -0.00035 -0.00012 0.00024
Ge8 -0.00022 -0.00073 0.00018
Ge9 -0.00053 0.00015 0.00025
Ge10 -0.00132 0.00022 0.00028
Ge11 0.16334 -0.01321 0.01052
Ge12 -0.00221 -0.00003 -0.00201
Ge13 -0.08068 0.00814 0.01066
Ge14 0.00061 0.00032 -0.00012
Ge15 -0.00077 0.00084 0.00028
Ge16 0.00053 0.00083 -0.00077
Ge17 -0.00101 0.00015 -0.00007
Ge18 -0.00071 -0.00003 -0.00024
Ge19 0.00114 -0.00023 -0.00199
Ge20 -0.00106 -0.00013 0.00139
Ge21 0.00002 0.00013 0.00007
Ge22 0.00114 0.00020 0.00013
Ge23 -0.00079 -0.00060 -0.00005
Ge24 0.00069 0.00149 0.00015
Ba1 0.00411 -0.00034 0.00008
Ba2 -0.00901 0.00110 0.01285
Ba3 -0.01708 0.00216 -0.02204

Ge11 moved by -0.00008 0.00000 0.01500
Ti1 0.00090 -0.00051 -0.00031
Ti2 0.00146 0.00050 0.00134
Ti3 0.00038 0.00009 0.00067
Ti4 0.00089 -0.00094 0.00079
Ti5 0.00027 -0.00106 0.00072
Ti6 -0.00040 0.00033 0.00406
Ti7 0.01660 0.00091 0.01208
Ti8 -0.00009 -0.00085 0.00026
Ti9 0.00182 -0.00015 -0.00066
Ti10 -0.00173 0.00010 0.00003
Ti11 -0.00390 0.00082 0.00403
Ti12 -0.00196 -0.00042 -0.00016
Ge1 -0.00010 0.00013 -0.00011
Ge2 0.00067 0.00023 -0.00017
Ge3 -0.00112 -0.00045 0.00149
Ge4 -0.00083 0.00001 0.00011
Ge5 0.00041 -0.00050 0.00305
Ge6 0.00083 0.00015 -0.00034
Ge7 -0.00006 -0.00008 0.00016
Ge8 -0.00021 -0.00076 0.00002
Ge9 -0.00046 0.00014 0.00051
Ge10 0.00237 0.00022 -0.00062
Ge11 -0.01007 -0.00038 -0.05563
Ge12 0.00134 -0.00003 -0.00147
Ge13 -0.00927 -0.00060 -0.00995
Ge14 0.00131 0.00028 -0.00027
Ge15 -0.00044 0.00084 0.00005
Ge16 0.00031 0.00080 -0.00018
Ge17 -0.00107 0.00017 -0.00055
Ge18 -0.00244 -0.00001 -0.00015
Ge19 -0.00420 -0.00027 0.00577
Ge20 0.00235 -0.00016 0.00144
Ge21 0.00098 0.00008 -0.00033
Ge22 0.00114 0.00013 0.00026
Ge23 -0.00056 -0.00060 0.00001
Ge24 0.00044 0.00146 0.00009
Ba1 0.00273 -0.00037 -0.00050
Ba2 -0.01295 0.00014 0.00889
Ba3 0.01464 0.00058 0.02551

Ge11 moved by 0.00008 0.00000 -0.01500
Ti1 0.00114 -0.00047 -0.00074
Ti2 -0.00176 0.00049 -0.00132
Ti3 0.00083 0.00012 -0.00059
Ti4 -0.00111 -0.00097 -0.00038
Ti5 0.00078 -0.00103 0.00010
Ti6 -0.00074 0.00032 -0.00320
Ti7 -0.01633 0.00091 -0.01250
Ti8 -0.00185 -0.00085 -0.00013
Ti9 -0.00018 -0.00014 -0.00057
Ti10 0.00102 0.00010 0.00014
Ti11 0.00248 0.00081 -0.00345
Ti12 0.00025 -0.00037 0.00020
Ge1 -0.00006 0.00011 -0.00017
Ge2 0.00119 0.00023 0.00009
Ge3 -0.00387 -0.00044 -0.00226
Ge4 0.00033 0.00002 -0.00020
Ge5 -0.00127 -0.00048 -0.00314
Ge6 0.00058 0.00015 0.00023
Ge7 0.00000 -0.00013 0.00059
Ge8 -0.00004 -0.00074 0.00041
Ge9 -0.00036 0.00014 0.00045
Ge10 -0.00118 0.00020 0.00051
Ge11 0.00698 -0.00039 0.05743
Ge12 0.00069 -0.00003 -0.00098
Ge13 0.00908 -0.00059 0.00854
Ge14 0.00041 0.00030 0.00028
Ge15 -0.00031 0.00082 -0.00003
Ge16 0.00059 0.00080 -0.00085
Ge17 -0.00043 0.00014 0.00041
Ge18 0.00289 -0.00001 -0.00007
Ge19 -0.00017 -0.00029 -0.00661
Ge20 -0.00050 -0.00014 0.00079
Ge21 -0.00127 0.00008 -0.00007
Ge22 0.00100 0.00011 0.00009
Ge23 -0.00042 -0.00060 -0.00002
Ge24 0.00038 0.00148 0.00016
Ba1 0.00275 -0.00035 0.00011
Ba2 0.01757 0.00012 -0.00703
Ba3 -0.01914 0.00059 -0.02626

Ge12 moved by 0.01492 -0.00153 -0.00001
Ti1 0.00017 -0.00056 -0.00352
Ti2 0.00032 0.00048 0.00006
Ti3 0.00087 0.00012 0.00009
Ti4 0.00001 -0.00095 0.00039
Ti5 0.01138 -0.00092 -0.00691
Ti6 -0.00030 0.00033 0.00044
Ti7 0.00065 0.00090 -0.00012
Ti8 -0.00210 -0.00082 0.00034
Ti9 0.02682 -0.00048 0.01621
Ti10 0.00012 0.00010 -0.00026
Ti11 0.00027 0.00081 0.00021
Ti12 -0.00106 -0.00041 -0.00036
Ge1 -0.00022 0.00006 -0.00015
Ge2 0.00054 0.00024 -0.00005
Ge3 -0.00156 -0.00047 0.00057
Ge4 -0.00104 0.00008 0.00057
Ge5 -0.00052 -0.00050 0.00006
Ge6 0.00072 0.00016 0.00007
Ge7 -0.00039 -0.00013 0.00069
Ge8 -0.00043 -0.00079 0.00145
Ge9 0.05031 -0.00735 -0.01418
Ge10 0.00051 0.00022 -0.00002
Ge11 0.00184 -0.00040 0.00137
Ge12 -0.11425 0.00935 -0.00753
Ge13 0.00008 -0.00060 -0.00062
Ge14 0.00098 0.00027 -0.00021
Ge15 0.00049 0.00093 -0.00185
Ge16 0.00102 0.00056 0.00004
Ge17 0.00064 -0.00013 0.00356
Ge18 0.00040 -0.00001 -0.00006
Ge19 -0.00139 -0.00028 -0.00172
Ge20 0.00736 -0.00031 0.00561
Ge21 0.00000 0.00007 -0.00025
Ge22 0.00127 0.00011 0.00036
Ge23 0.00143 -0.00053 0.00057
Ge24 -0.00024 0.00147 -0.00003
Ba1 0.00251 -0.00041 0.00007
Ba2 0.00976 -0.00048 0.00933
Ba3 0.00301 0.00023 -0.00423

Ge12 moved by -0.01492 0.00153 0.00001
Ti1 0.00193 -0.00042 0.00253
Ti2 -0.00067 0.00051 -0.00005
Ti3 0.00032 0.00009 -0.00006
Ti4 -0.00024 -0.00096 0.00002
Ti5 -0.01022 -0.00116 0.00773
Ti6 -0.00085 0.00032 0.00040
Ti7 0.00057 0.00091 0.00009
Ti8 0.00016 -0.00088 -0.00021
Ti9 -0.02399 0.00018 -0.01674
Ti10 -0.00083 0.00011 0.00042
Ti11 -0.00126 0.00083 -0.00001
Ti12 -0.00064 -0.00039 0.00039
Ge1 0.00004 0.00019 -0.00014
Ge2 0.00132 0.00022 -0.00002
Ge3 -0.00352 -0.00042 -0.00141
Ge4 0.00056 -0.00005 -0.00076
Ge5 -0.00027 -0.00048 -0.00003
Ge6 0.00070 0.00014 -0.00017
Ge7 0.00030 -0.00009 0.00006
Ge8 0.00016 -0.00071 -0.00103
Ge9 -0.04898 0.00691 0.01435
Ge10 0.00067 0.00020 -0.00009
Ge11 -0.00465 -0.00037 0.00070
Ge12 0.11343 -0.00879 0.00567
Ge13 -0.00095 -0.00059 -0.00048
Ge14 0.00074 0.00031 0.00023
Ge15 -0.00123 0.00073 0.00189
Ge16 -0.00006 0.00103 -0.00109
Ge17 -0.00222 0.00043 -0.00374
Ge18 0.00009 -0.00001 -0.00012
Ge19 -0.00298 -0.00027 0.00091
Ge20 -0.00561 0.00002 -0.00372
Ge21 -0.00030 0.00009 -0.00021
Ge22 0.00089 0.00012 -0.00002
Ge23 -0.00238 -0.00068 -0.00060
Ge24 0.00106 0.00147 0.00029
Ba1 0.00296 -0.00031 -0.00044
Ba2 -0.00562 0.00078 -0.00775
Ba3 -0.00845 0.00098 0.00322

Ge12 moved by -0.00008 0.00000 0.01500
Ti1 0.00044 -0.00049 0.00219
Ti2 -0.00019 0.00049 -0.00012
Ti3 0.00063 0.00011 0.00013
Ti4 -0.00062 -0.00094 0.00037
Ti5 -0.00033 -0.00104 -0.00462
Ti6 -0.00043 0.00032 0.00023
Ti7 0.00033 0.00090 0.00013
Ti8 -0.00082 -0.00086 0.00013
Ti9 0.00761 -0.00014 0.00357
Ti10 -0.00042 0.00009 0.00035
Ti11 -0.00049 0.00082 -0.00017
Ti12 -0.00104 -0.00039 0.00019
Ge1 0.00167 0.00012 -0.00119
Ge2 0.00111 0.00023 -0.00022
Ge3 -0.00179 -0.00045 0.00020
Ge4 0.00044 0.00002 0.00029
Ge5 -0.00046 -0.00048 0.00013
Ge6 0.00055 0.00015 0.00000
Ge7 0.00038 -0.00010 0.00013
Ge8 -0.00054 -0.00076 0.00115
Ge9 -0.01122 0.00014 0.00863
Ge10 0.00078 0.00020 0.00005
Ge11 -0.00060 -0.00037 0.00080
Ge12 -0.00500 -0.00004 -0.06691
Ge13 -0.00032 -0.00059 -0.00070
Ge14 0.00110 0.00029 0.00014
Ge15 -0.00081 0.00082 0.00040
Ge16 0.00067 0.00081 0.00016
Ge17 0.00806 0.00016 0.00449
Ge18 0.00045 -0.00002 -0.00014
Ge19 -0.00204 -0.00028 -0.00030
Ge20 -0.00355 -0.00016 0.03965
Ge21 -0.00015 0.00008 0.00003
Ge22 0.00088 0.00012 0.00011
Ge23 0.00059 -0.00061 -0.00099
Ge24 0.00013 0.00147 0.00087
Ba1 0.00239 -0.00035 -0.00015
Ba2 0.01021 0.00012 0.01094
Ba3 -0.00768 0.00059 0.00004

Ge12 moved by 0.00008 0.00000 -0.01500
Ti1 0.00159 -0.00048 -0.00331
Ti2 -0.00015 0.00050 0.00012
Ti3 0.00055 0.00010 -0.00010
Ti4 0.00043 -0.00097 0.00006
Ti5 0.00145 -0.00105 0.00538
Ti6 -0.00070 0.00032 0.00061
Ti7 0.00087 0.00092 -0.00015
Ti8 -0.00109 -0.00084 -0.00002
Ti9 -0.00586 -0.00016 -0.00469
Ti10 -0.00030 0.00011 -0.00017
Ti11 -0.00049 0.00082 0.00038
Ti12 -0.00066 -0.00041 -0.00014
Ge1 -0.00177 0.00012 0.00086
Ge2 0.00075 0.00023 0.00014
Ge3 -0.00328 -0.00044 -0.00104
Ge4 -0.00096 0.00001 -0.00026
Ge5 -0.00034 -0.00050 -0.00010
Ge6 0.00086 0.00015 -0.00012
Ge7 -0.00045 -0.00011 0.00060
Ge8 0.00025 -0.00074 -0.00072
Ge9 0.01012 0.00014 -0.00732
Ge10 0.00040 0.00021 -0.00016
Ge11 -0.00216 -0.00039 0.00128
Ge12 0.00716 -0.00002 0.06083
Ge13 -0.00055 -0.00061 -0.00040
Ge14 0.00061 0.00029 -0.00012
Ge15 0.00005 0.00084 -0.00035
Ge16 0.00022 0.00079 -0.00119
Ge17 -0.00940 0.00015 -0.00446
Ge18 0.00003 -0.00001 -0.00004
Ge19 -0.00233 -0.00028 -0.00054
Ge20 0.00558 -0.00014 -0.03416
Ge21 -0.00016 0.00008 -0.00049
Ge22 0.00126 0.00012 0.00023
Ge23 -0.00157 -0.00059 0.00096
Ge24 0.00068 0.00146 -0.00061
Ba1 0.00309 -0.00037 -0.00022
Ba2 -0.00629 0.00014 -0.00926
Ba3 0.00253 0.00058 -0.00133

Ge13 moved by 0.01492 -0.00153 -0.00001
Ti1 0.00067 -0.00049 -0.00034
Ti2 0.00055 0.00022 0.00241
Ti3 0.00122 0.00024 -0.00018
Ti4 -0.00044 -0.00094 0.00024
Ti5 0.00035 -0.00102 0.00011
Ti6 0.06747 -0.00039 0.00214
Ti7 0.00033 -0.00334 0.00215
Ti8 -0.00025 -0.00090 -0.00003
Ti9 0.00021 -0.00014 -0.00033
Ti10 0.00048 -0.00013 -0.00243
Ti11 0.00124 -0.00359 -0.00121
Ti12 -0.00096 -0.00040 -0.00002
Ge1 0.00000 0.00013 -0.00011
Ge2 0.00169 0.00036 0.00003
Ge3 -0.00245 -0.00055 -0.00004
Ge4 -0.00038 -0.00001 -0.00019
Ge5 -0.00168 -0.00074 0.00241
Ge6 0.00073 0.00012 0.00003
Ge7 -0.00015 -0.00011 0.00032
Ge8 0.00012 -0.00075 0.00038
Ge9 -0.00026 0.00013 0.00050
Ge10 0.00023 0.00027 0.00122
Ge11 0.07874 -0.00916 -0.00795
Ge12 0.00154 -0.00004 -0.00110
Ge13 -0.15593 0.01847 0.00314
Ge14 0.00201 0.00028 0.00047
Ge15 -0.00049 0.00083 -0.00015
Ge16 0.00031 0.00083 -0.00060
Ge17 -0.00039 0.00014 -0.00008
Ge18 -0.00002 0.00004 -0.00159
Ge19 -0.00162 -0.00026 -0.00157
Ge20 0.00110 -0.00015 0.00103
Ge21 -0.00111 -0.00026 -0.00119
Ge22 0.00213 0.00013 -0.00054
Ge23 -0.00040 -0.00061 0.00022
Ge24 0.00051 0.00147 -0.00004
Ba1 0.00275 -0.00034 0.00003
Ba2 0.00120 0.00023 0.00282
Ba3 0.00090 0.00041 0.00002

Ge13 moved by -0.01492 0.00153 0.00001
Ti1 0.00140 -0.00048 -0.00071
Ti2 -0.00088 0.00078 -0.00243
Ti3 -0.00006 -0.00004 0.00022
Ti4 0.00023 -0.00097 0.00018
Ti5 0.00072 -0.00107 0.00073
Ti6 -0.07261 0.00098 -0.00138
Ti7 0.00114 0.00529 -0.00212
Ti8 -0.00171 -0.00079 0.00015
Ti9 0.00145 -0.00016 -0.00090
Ti10 -0.00118 0.00034 0.00265
Ti11 -0.00203 0.00535 0.00120
Ti12 -0.00074 -0.00040 0.00005
Ge1 -0.00018 0.00012 -0.00017
Ge2 0.00015 0.00009 -0.00011
Ge3 -0.00260 -0.00034 -0.00079
Ge4 -0.00008 0.00003 0.00008
Ge5 0.00083 -0.00024 -0.00234
Ge6 0.00070 0.00018 -0.00012
Ge7 0.00008 -0.00010 0.00043
Ge8 -0.00038 -0.00075 0.00004
Ge9 -0.00055 0.00015 0.00047
Ge10 0.00098 0.00013 -0.00139
Ge11 -0.07926 0.00743 0.00949
Ge12 0.00051 -0.00003 -0.00134
Ge13 0.15617 -0.01888 -0.00365
Ge14 -0.00033 0.00030 -0.00049
Ge15 -0.00025 0.00083 0.00018
Ge16 0.00057 0.00077 -0.00042
Ge17 -0.00111 0.00016 -0.00005
Ge18 0.00053 -0.00007 0.00145
Ge19 -0.00273 -0.00029 0.00071
Ge20 0.00078 -0.00015 0.00119
Ge21 0.00077 0.00042 0.00069
Ge22 -0.00002 0.00011 0.00093
Ge23 -0.00057 -0.00059 -0.00025
Ge24 0.00030 0.00146 0.00030
Ba1 0.00272 -0.00037 -0.00043
Ba2 0.00303 0.00002 -0.00097
Ba3 -0.00581 0.00076 -0.00110

Ge13 moved by -0.00008 0.00000 0.01500
Ti1 0.00106 -0.00049 -0.00061
Ti2 0.00195 0.00050 0.00319
Ti3 0.00053 0.00010 -0.00283
Ti4 -0.00023 -0.00096 0.00010
Ti5 0.00068 -0.00104 0.00049
Ti6 0.00180 0.00032 -0.00290
Ti7 0.01472 0.00091 0.04930
Ti8 -0.00097 -0.00086 0.00000
Ti9 0.00110 -0.00014 -0.00069
Ti10 -0.00233 0.00010 0.00363
Ti11 -0.01066 0.00082 0.05060
Ti12 -0.00044 -0.00040 0.00062
Ge1 -0.00009 0.00012 0.00007
Ge2 0.00116 0.00022 -0.00116
Ge3 -0.00312 -0.00044 -0.00168
Ge4 -0.00068 0.00001 0.00016
Ge5 -0.00108 -0.00049 0.00792
Ge6 0.00053 0.00015 -0.00039
Ge7 0.00004 -0.00011 0.00019
Ge8 -0.00010 -0.00074 0.00036
Ge9 -0.00029 0.00014 0.00053
Ge10 0.00058 0.00020 0.00022
Ge11 -0.01306 -0.00038 -0.00806
Ge12 0.00095 -0.00003 -0.00137
Ge13 0.00439 -0.00060 -0.11009
Ge14 0.00087 0.00029 0.00006
Ge15 -0.00031 0.00083 -0.00004
Ge16 0.00034 0.00079 -0.00052
Ge17 -0.00082 0.00016 -0.00012
Ge18 -0.00105 -0.00001 0.00000
Ge19 -0.00257 -0.00028 -0.00133
Ge20 0.00105 -0.00015 0.00117
Ge21 0.00052 0.00008 0.00970
Ge22 0.00073 0.00012 0.00001
Ge23 -0.00048 -0.00060 -0.00001
Ge24 0.00029 0.00147 0.00018
Ba1 0.00281 -0.00036 -0.00041
Ba2 0.00148 0.00013 0.00198
Ba3 0.00068 0.00059 0.00175

Ge13 moved by 0.00008 0.00000 -0.01500
Ti1 0.00099 -0.00049 -0.00043
Ti2 -0.00230 0.00049 -0.00321
Ti3 0.00068 0.00011 0.00286
Ti4 0.00000 -0.00096 0.00029
Ti5 0.00039 -0.00105 0.00035
Ti6 -0.00265 0.00032 0.00387
Ti7 -0.01406 0.00091 -0.05098
Ti8 -0.00096 -0.00084 0.00014
Ti9 0.00054 -0.00015 -0.00054
Ti10 0.00160 0.00010 -0.00343
Ti11 0.00912 0.00082 -0.04871
Ti12 -0.00127 -0.00039 -0.00056
Ge1 -0.00008 0.00012 -0.00035
Ge2 0.00069 0.00024 0.00109
Ge3 -0.00198 -0.00045 0.00086
Ge4 0.00020 0.00001 -0.00026
Ge5 0.00027 -0.00049 -0.00802
Ge6 0.00087 0.00015 0.00030
Ge7 -0.00010 -0.00010 0.00056
Ge8 -0.00015 -0.00076 0.00007
Ge9 -0.00052 0.00014 0.00044
Ge10 0.00053 0.00021 -0.00030
Ge11 0.00981 -0.00038 0.01045
Ge12 0.00110 -0.00003 -0.00107
Ge13 -0.00396 -0.00060 0.10847
Ge14 0.00086 0.00029 -0.00004
Ge15 -0.00044 0.00083 0.00006
Ge16 0.00055 0.00081 -0.00051
Ge17 -0.00068 0.00015 -0.00001
Ge18 0.00146 -0.00001 -0.00024
Ge19 -0.00182 -0.00027 0.00045
Ge20 0.00083 -0.00015 0.00106
Ge21 -0.00079 0.00008 -0.01000
Ge22 0.00144 0.00012 0.00032
Ge23 -0.00049 -0.00061 0.00000
Ge24 0.00053 0.00147 0.00008
Ba1 0.00268 -0.00035 0.00002
Ba2 0.00278 0.00013 -0.00010
Ba3 -0.00571 0.00058 -0.00299

Ge14 moved by 0.01492 -0.00153 -0.00001
Ti1 0.00094 -0.00053 -0.00058
Ti2 0.00903 -0.00011 -0.00600
Ti3 0.00283 0.00015 -0.00122
Ti4 0.00439 -0.00496 0.00398
Ti5 -0.00209 -0.00107 0.00063
Ti6 0.00991 -0.00027 0.00754
Ti7 -0.00242 0.00101 -0.00057
Ti8 0.00303 -0.00505 -0.00374
Ti9 0.00060 -0.00020 -0.00011
Ti10 -0.00002 -0.00001 0.00051
Ti11 0.00116 0.00086 0.00076
Ti12 -0.00056 -0.00039 0.00017
Ge1 0.00044 0.00010 -0.00022
Ge2 -0.00095 0.00027 0.00058
Ge3 -0.00219 -0.00049 -0.00064
Ge4 -0.00009 0.00002 -0.00010
Ge5 0.00038 -0.00049 0.00001
Ge6 -0.00233 0.00003 0.00102
Ge7 -0.00010 0.00002 0.00207
Ge8 0.00623 -0.00074 0.00503
Ge9 0.00034 0.00013 0.00065
Ge10 0.05798 -0.00499 -0.00013
Ge11 -0.00113 -0.00042 0.00148
Ge12 0.00115 -0.00003 -0.00098
Ge13 0.00074 -0.00061 -0.00054
Ge14 -0.10374 0.01561 -0.00100
Ge15 0.01350 0.00022 0.00018
Ge16 0.00721 0.00082 -0.00587
Ge17 -0.00092 0.00018 -0.00020
Ge18 -0.00167 0.00004 -0.00099
Ge19 -0.00292 -0.00025 -0.00065
Ge20 0.00098 -0.00015 0.00111
Ge21 -0.00001 0.00007 0.00019
Ge22 -0.00204 -0.00002 -0.00068
Ge23 -0.00080 -0.00047 -0.00172
Ge24 0.00101 0.00134 -0.00002
Ba1 0.00261 -0.00037 -0.00018
Ba2 0.00205 0.00012 0.00085
Ba3 -0.00254 0.00060 -0.00061

Ge14 moved by -0.01492 0.00153 0.00001
Ti1 0.00110 -0.00045 -0.00049
Ti2 -0.00874 0.00109 0.00558
Ti3 -0.00166 0.00007 0.00126
Ti4 -0.00446 0.00323 -0.00350
Ti5 0.00314 -0.00101 0.00021
Ti6 -0.01042 0.00090 -0.00623
Ti7 0.00381 0.00080 0.00053
Ti8 -0.00472 0.00351 0.00376
Ti9 0.00105 -0.00009 -0.00112
Ti10 -0.00070 0.00021 -0.00032
Ti11 -0.00216 0.00078 -0.00060
Ti12 -0.00120 -0.00042 -0.00013
Ge1 -0.00063 0.00014 -0.00006
Ge2 0.00279 0.00019 -0.00071
Ge3 -0.00287 -0.00040 -0.00019
Ge4 -0.00039 0.00001 0.00001
Ge5 -0.00117 -0.00049 0.00004
Ge6 0.00381 0.00027 -0.00108
Ge7 0.00008 -0.00023 -0.00132
Ge8 -0.00660 -0.00076 -0.00475
Ge9 -0.00116 0.00015 0.00031
Ge10 -0.05513 0.00484 0.00003
Ge11 -0.00163 -0.00035 0.00058
Ge12 0.00090 -0.00003 -0.00147
Ge13 -0.00160 -0.00059 -0.00056
Ge14 0.10244 -0.01479 0.00103
Ge15 -0.01454 0.00146 -0.00018
Ge16 -0.00643 0.00077 0.00499
Ge17 -0.00058 0.00013 0.00007
Ge18 0.00215 -0.00006 0.00085
Ge19 -0.00144 -0.00030 -0.00019
Ge20 0.00090 -0.00016 0.00113
Ge21 -0.00029 0.00009 -0.00064
Ge22 0.00424 0.00025 0.00099
Ge23 -0.00014 -0.00073 0.00172
Ge24 -0.00018 0.00160 0.00028
Ba1 0.00287 -0.00035 -0.00021
Ba2 0.00216 0.00014 0.00101
Ba3 -0.00262 0.00057 -0.00064

Ge14 moved by -0.00008 0.00000 0.01500
Ti1 0.00040 -0.00049 -0.00058
Ti2 -0.00891 0.00052 0.00942
Ti3 -0.00133 0.00010 0.00083
Ti4 0.01138 -0.00096 0.04359
Ti5 0.00046 -0.00105 0.00111
Ti6 0.00986 0.00030 0.01050
Ti7 0.00034 0.00090 0.00184
Ti8 -0.01244 -0.00083 0.04662
Ti9 0.00181 -0.00015 -0.00064
Ti10 -0.00048 0.00010 0.00284
Ti11 0.00096 0.00082 0.00093
Ti12 -0.00073 -0.00040 0.00287
Ge1 -0.00032 0.00011 -0.00009
Ge2 0.00115 0.00023 -0.00147
Ge3 -0.00223 -0.00044 -0.00088
Ge4 0.00007 0.00002 0.00001
Ge5 -0.00098 -0.00050 0.00009
Ge6 -0.00027 0.00015 0.00784
Ge7 0.00182 -0.00011 0.00171
Ge8 0.00634 -0.00074 0.00128
Ge9 -0.00028 0.00014 0.00043
Ge10 0.00038 0.00021 -0.00664
Ge11 -0.00126 -0.00039 0.00076
Ge12 0.00080 -0.00003 -0.00110
Ge13 0.00005 -0.00059 -0.00050
Ge14 0.00086 0.00028 -0.12726
Ge15 -0.00043 0.00083 -0.00160
Ge16 -0.00679 0.00081 0.00085
Ge17 -0.00102 0.00016 0.00002
Ge18 -0.00010 -0.00002 -0.00155
Ge19 -0.00174 -0.00028 -0.00008
Ge20 0.00077 -0.00015 0.00125
Ge21 -0.00048 0.00008 -0.00037
Ge22 0.00235 0.00012 0.00767
Ge23 -0.00247 -0.00061 0.00155
Ge24 0.00027 0.00147 -0.00104
Ba1 0.00267 -0.00036 -0.00038
Ba2 0.00215 0.00013 0.00081
Ba3 -0.00264 0.00060 -0.00065

Ge14 moved by 0.00008 0.00000 -0.01500
Ti1 0.00167 -0.00049 -0.00046
Ti2 0.00898 0.00047 -0.00978
Ti3 0.00253 0.00010 -0.00081
Ti4 -0.01228 -0.00095 -0.04472
Ti5 0.00062 -0.00104 -0.00028
Ti6 -0.01056 0.00034 -0.00930
Ti7 0.00084 0.00091 -0.00185
Ti8 0.00986 -0.00087 -0.04488
Ti9 -0.00015 -0.00015 -0.00060
Ti10 -0.00022 0.00010 -0.00265
Ti11 -0.00193 0.00082 -0.00072
Ti12 -0.00097 -0.00039 -0.00284
Ge1 0.00014 0.00013 -0.00020
Ge2 0.00071 0.00023 0.00136
Ge3 -0.00285 -0.00045 0.00007
Ge4 -0.00056 0.00001 -0.00010
Ge5 0.00020 -0.00048 -0.00006
Ge6 0.00172 0.00014 -0.00809
Ge7 -0.00188 -0.00010 -0.00096
Ge8 -0.00670 -0.00075 -0.00080
Ge9 -0.00052 0.00014 0.00054
Ge10 0.00022 0.00020 0.00654
Ge11 -0.00150 -0.00038 0.00131
Ge12 0.00124 -0.00003 -0.00135
Ge13 -0.00090 -0.00061 -0.00061
Ge14 0.00196 0.00030 0.12722
Ge15 -0.00022 0.00083 0.00162
Ge16 0.00757 0.00079 -0.00193
Ge17 -0.00048 0.00015 -0.00015
Ge18 0.00058 -0.00001 0.00138
Ge19 -0.00263 -0.00027 -0.00078
Ge20 0.00111 -0.00015 0.00097
Ge21 0.00020 0.00008 -0.00009
Ge22 -0.00016 0.00012 -0.00718
Ge23 0.00148 -0.00059 -0.00156
Ge24 0.00053 0.00146 0.00129
Ba1 0.00282 -0.00035 -0.00001
Ba2 0.00207 0.00013 0.00104
Ba3 -0.00253 0.00058 -0.00060

Ge15 moved by 0.01492 -0.00153 -0.00001
Ti1 0.00027 -0.00008 0.00026
Ti2 0.00086 0.00041 -0.00032
Ti3 0.00113 0.00007 -0.00030
Ti4 0.01777 -0.00147 -0.01182
Ti5 0.03270 -0.00312 0.00021
Ti6 0.00089 0.00024 0.00101
Ti7 -0.00065 0.00089 0.00002
Ti8 0.01518 -0.00147 0.00949
Ti9 0.00265 0.00013 -0.00226
Ti10 -0.00061 0.00008 -0.00014
Ti11 -0.00012 0.00080 0.00070
Ti12 -0.00199 -0.00049 0.00030
Ge1 0.00762 0.00004 0.00679
Ge2 0.00159 0.00018 -0.00062
Ge3 -0.00239 -0.00044 -0.00055
Ge4 0.00195 0.00004 0.00116
Ge5 -0.00033 -0.00050 0.00005
Ge6 0.00055 0.00027 -0.00207
Ge7 0.00248 -0.00085 0.00084
Ge8 -0.00386 -0.00430 0.00145
Ge9 0.00503 -0.00005 -0.00571
Ge10 0.00160 0.00028 -0.00012
Ge11 -0.00098 -0.00038 0.00097
Ge12 0.00188 0.00007 -0.00166
Ge13 -0.00055 -0.00060 -0.00049
Ge14 0.01497 -0.00035 -0.00003
Ge15 -0.09817 0.01311 0.00082
Ge16 -0.00408 -0.00320 -0.00016
Ge17 -0.00097 0.00002 -0.00013
Ge18 0.00108 -0.00005 0.00051
Ge19 -0.00190 -0.00025 -0.00048
Ge20 0.00061 -0.00020 0.00077
Ge21 -0.00034 0.00008 -0.00044
Ge22 0.00092 0.00024 0.00224
Ge23 0.00152 -0.00129 0.00000
Ge24 0.00183 0.00176 -0.00006
Ba1 0.00257 -0.00032 -0.00088
Ba2 0.00213 0.00009 0.00119
Ba3 -0.00286 0.00058 -0.00055

Ge15 moved by -0.01492 0.00153 0.00001
Ti1 0.00165 -0.00090 -0.00135
Ti2 -0.00124 0.00057 0.00034
Ti3 0.00007 0.00013 0.00033
Ti4 -0.01705 -0.00044 0.01116
Ti5 -0.03354 0.00132 0.00062
Ti6 -0.00205 0.00039 -0.00020
Ti7 0.00187 0.00093 -0.00003
Ti8 -0.01617 -0.00021 -0.00832
Ti9 -0.00107 -0.00042 0.00107
Ti10 -0.00013 0.00013 0.00031
Ti11 -0.00086 0.00084 -0.00050
Ti12 0.00025 -0.00030 -0.00027
Ge1 -0.00785 0.00020 -0.00723
Ge2 0.00027 0.00028 0.00054
Ge3 -0.00267 -0.00045 -0.00028
Ge4 -0.00240 -0.00002 -0.00127
Ge5 -0.00047 -0.00048 -0.00003
Ge6 0.00089 0.00003 0.00193
Ge7 -0.00245 0.00065 0.00001
Ge8 0.00364 0.00277 -0.00059
Ge9 -0.00592 0.00034 0.00683
Ge10 -0.00031 0.00013 0.00000
Ge11 -0.00177 -0.00039 0.00110
Ge12 0.00015 -0.00014 -0.00081
Ge13 -0.00032 -0.00059 -0.00062
Ge14 -0.01307 0.00090 0.00003
Ge15 0.09729 -0.01169 -0.00069
Ge16 0.00504 0.00476 -0.00130
Ge17 -0.00053 0.00029 0.00000
Ge18 -0.00061 0.00003 -0.00069
Ge19 -0.00246 -0.00031 -0.00036
Ge20 0.00125 -0.00010 0.00145
Ge21 0.00003 0.00008 -0.00001
Ge22 0.00126 0.00000 -0.00185
Ge23 -0.00243 0.00010 -0.00012
Ge24 -0.00100 0.00117 0.00030
Ba1 0.00289 -0.00039 0.00048
Ba2 0.00208 0.00017 0.00068
Ba3 -0.00231 0.00059 -0.00070

Ge15 moved by -0.00008 0.00000 0.01500
Ti1 0.00033 -0.00047 0.00033
Ti2 -0.00093 0.00051 -0.00061
Ti3 0.00043 0.00009 0.00053
Ti4 -0.00620 -0.00096 0.00967
Ti5 0.00202 -0.00105 0.01305
Ti6 0.00053 0.00032 0.00026
Ti7 0.00070 0.00091 0.00007
Ti8 0.00468 -0.00086 0.00789
Ti9 0.00123 -0.00018 0.00092
Ti10 -0.00043 0.00011 -0.00012
Ti11 -0.00018 0.00081 0.00075
Ti12 -0.00050 -0.00040 -0.00156
Ge1 0.00517 0.00012 0.00232
Ge2 0.00042 0.00022 0.00046
Ge3 -0.00247 -0.00043 -0.00057
Ge4 0.00087 0.00001 -0.00128
Ge5 -0.00037 -0.00050 0.00029
Ge6 -0.00117 0.00015 0.00159
Ge7 -0.00065 -0.00011 0.01542
Ge8 0.00268 -0.00074 0.03494
Ge9 -0.00493 0.00016 0.00107
Ge10 0.00021 0.00020 0.00008
Ge11 -0.00166 -0.00039 0.00108
Ge12 -0.00086 -0.00002 -0.00086
Ge13 -0.00060 -0.00058 -0.00061
Ge14 0.00092 0.00029 -0.00160
Ge15 0.00023 0.00083 -0.13799
Ge16 -0.00294 0.00080 0.03708
Ge17 -0.00084 0.00015 -0.00014
Ge18 0.00058 -0.00002 0.00028
Ge19 -0.00232 -0.00028 -0.00027
Ge20 0.00068 -0.00014 0.00099
Ge21 -0.00015 0.00008 -0.00036
Ge22 0.00279 0.00013 0.00144
Ge23 -0.00051 -0.00060 0.01663
Ge24 0.00019 0.00147 -0.00178
Ba1 0.00299 -0.00037 0.00002
Ba2 0.00228 0.00013 0.00144
Ba3 -0.00223 0.00059 -0.00086

Ge15 moved by 0.00008 0.00000 -0.01500
Ti1 0.00176 -0.00051 -0.00149
Ti2 0.00057 0.00048 0.00062
Ti3 0.00076 0.00012 -0.00050
Ti4 0.00674 -0.00096 -0.00984
Ti5 -0.00040 -0.00104 -0.01225
Ti6 -0.00173 0.00032 0.00058
Ti7 0.00051 0.00090 -0.00010
Ti8 -0.00599 -0.00084 -0.00728
Ti9 0.00040 -0.00012 -0.00207
Ti10 -0.00029 0.00009 0.00029
Ti11 -0.00079 0.00083 -0.00055
Ti12 -0.00120 -0.00039 0.00160
Ge1 -0.00542 0.00013 -0.00268
Ge2 0.00145 0.00024 -0.00053
Ge3 -0.00260 -0.00046 -0.00025
Ge4 -0.00137 0.00002 0.00123
Ge5 -0.00044 -0.00048 -0.00027
Ge6 0.00259 0.00015 -0.00171
Ge7 0.00051 -0.00010 -0.01490
Ge8 -0.00309 -0.00075 -0.03625
Ge9 0.00403 0.00012 -0.00007
Ge10 0.00099 0.00021 -0.00020
Ge11 -0.00110 -0.00038 0.00100
Ge12 0.00290 -0.00004 -0.00160
Ge13 -0.00027 -0.00061 -0.00051
Ge14 0.00071 0.00029 0.00162
Ge15 -0.00217 0.00083 0.13806
Ge16 0.00379 0.00080 -0.03630
Ge17 -0.00067 0.00016 0.00002
Ge18 -0.00007 0.00000 -0.00046
Ge19 -0.00204 -0.00028 -0.00058
Ge20 0.00120 -0.00016 0.00126
Ge21 -0.00015 0.00008 -0.00009
Ge22 -0.00062 0.00011 -0.00108
Ge23 -0.00054 -0.00061 -0.01641
Ge24 0.00058 0.00146 0.00204
Ba1 0.00248 -0.00034 -0.00042
Ba2 0.00192 0.00013 0.00042
Ba3 -0.00294 0.00059 -0.00039

Ge16 moved by 0.01492 -0.00153 -0.00001
Ti1 -0.00070 -0.00062 -0.00139
Ti2 0.00019 0.00045 0.00051
Ti3 0.00138 0.00016 0.00004
Ti4 -0.00049 -0.00063 -0.00219
Ti5 0.02014 -0.00161 0.01389
Ti6 -0.00326 0.00017 0.00034
Ti7 0.00108 0.00093 0.00007
Ti8 0.03340 -0.00290 0.00006
Ti9 0.02463 -0.00080 -0.01661
Ti10 0.00003 0.00005 -0.00039
Ti11 -0.00002 0.00084 0.00029
Ti12 -0.00119 -0.00005 0.00232
Ge1 0.00018 0.00029 0.00185
Ge2 0.00038 0.00024 -0.00005
Ge3 -0.00259 -0.00046 -0.00054
Ge4 0.00057 0.00004 0.00022
Ge5 -0.00019 -0.00049 -0.00018
Ge6 0.00151 0.00005 -0.00003
Ge7 0.00135 0.00023 0.00041
Ge8 0.00288 -0.00153 0.00114
Ge9 0.01006 -0.00001 -0.00003
Ge10 0.00235 0.00023 -0.00182
Ge11 -0.00146 -0.00043 0.00090
Ge12 0.00153 -0.00025 -0.00098
Ge13 -0.00056 -0.00055 -0.00066
Ge14 0.00772 0.00034 -0.00715
Ge15 -0.00494 -0.00313 -0.00310
Ge16 -0.10153 0.01257 0.00376
Ge17 -0.00009 0.00039 -0.00206
Ge18 0.00182 0.00002 0.00153
Ge19 -0.00238 -0.00031 -0.00025
Ge20 0.00080 -0.00012 0.00112
Ge21 -0.00002 0.00008 -0.00006
Ge22 0.00725 0.00013 0.00668
Ge23 -0.00486 -0.00439 0.00265
Ge24 0.00317 0.00070 -0.00072
Ba1 0.00236 -0.00038 -0.00042
Ba2 0.00236 0.00012 0.00119
Ba3 -0.00288 0.00062 -0.00039

Ge16 moved by -0.01492 0.00153 0.00001
Ti1 0.00277 -0.00036 0.00034
Ti2 -0.00051 0.00054 -0.00053
Ti3 -0.00020 0.00005 -0.00001
Ti4 0.00032 -0.00129 0.00257
Ti5 -0.02023 -0.00050 -0.01416
Ti6 0.00215 0.00047 0.00049
Ti7 0.00013 0.00089 -0.00010
Ti8 -0.03330 0.00093 0.00007
Ti9 -0.02422 0.00048 0.01660
Ti10 -0.00073 0.00014 0.00059
Ti11 -0.00097 0.00080 -0.00009
Ti12 -0.00046 -0.00075 -0.00227
Ge1 -0.00034 -0.00005 -0.00217
Ge2 0.00148 0.00022 -0.00003
Ge3 -0.00249 -0.00043 -0.00028
Ge4 -0.00105 -0.00001 -0.00028
Ge5 -0.00061 -0.00050 0.00021
Ge6 -0.00010 0.00025 -0.00007
Ge7 -0.00146 -0.00044 0.00034
Ge8 -0.00316 0.00002 -0.00067
Ge9 -0.01092 0.00030 0.00098
Ge10 -0.00115 0.00018 0.00172
Ge11 -0.00130 -0.00034 0.00118
Ge12 0.00046 0.00020 -0.00143
Ge13 -0.00031 -0.00064 -0.00045
Ge14 -0.00592 0.00024 0.00706
Ge15 0.00418 0.00483 0.00368
Ge16 0.10267 -0.01071 -0.00493
Ge17 -0.00140 -0.00007 0.00193
Ge18 -0.00132 -0.00004 -0.00173
Ge19 -0.00199 -0.00024 -0.00061
Ge20 0.00107 -0.00018 0.00111
Ge21 -0.00028 0.00008 -0.00040
Ge22 -0.00503 0.00011 -0.00622
Ge23 0.00388 0.00321 -0.00320
Ge24 -0.00238 0.00223 0.00094
Ba1 0.00312 -0.00033 0.00001
Ba2 0.00185 0.00014 0.00064
Ba3 -0.00229 0.00056 -0.00086

Ge16 moved by -0.00008 0.00000 0.01500
Ti1 0.00143 -0.00050 -0.00374
Ti2 0.00006 0.00050 -0.00013
Ti3 0.00059 0.00011 0.00014
Ti4 0.00069 -0.00096 0.00200
Ti5 0.00944 -0.00105 0.01301
Ti6 -0.00029 0.00032 0.00170
Ti7 0.00026 0.00090 -0.00031
Ti8 -0.00179 -0.00084 0.00742
Ti9 -0.01261 -0.00014 0.01481
Ti10 -0.00088 0.00010 0.00015
Ti11 -0.00034 0.00083 -0.00016
Ti12 -0.00244 -0.00040 0.00129
Ge1 0.00170 0.00012 0.00065
Ge2 0.00099 0.00023 0.00040
Ge3 -0.00257 -0.00044 -0.00038
Ge4 -0.00017 0.00001 0.00129
Ge5 -0.00036 -0.00049 -0.00008
Ge6 0.00087 0.00016 -0.00126
Ge7 -0.00001 -0.00011 -0.00183
Ge8 -0.00026 -0.00075 0.01799
Ge9 -0.00019 0.00013 -0.00302
Ge10 -0.00047 0.00021 0.00002
Ge11 -0.00111 -0.00038 0.00137
Ge12 0.00159 -0.00003 -0.00056
Ge13 -0.00052 -0.00060 -0.00056
Ge14 -0.00460 0.00029 0.00141
Ge15 0.00031 0.00084 0.03586
Ge16 0.00597 0.00080 -0.14662
Ge17 -0.00324 0.00016 0.00110
Ge18 0.00127 -0.00001 0.00001
Ge19 -0.00197 -0.00028 -0.00033
Ge20 0.00032 -0.00016 0.00246
Ge21 -0.00016 0.00009 -0.00029
Ge22 0.00645 0.00011 0.00161
Ge23 -0.00105 -0.00062 0.03600
Ge24 0.00081 0.00147 0.01897
Ba1 0.00306 -0.00035 -0.00068
Ba2 0.00206 0.00014 0.00074
Ba3 -0.00284 0.00059 -0.00048

Ge16 moved by 0.00008 0.00000 -0.01500
Ti1 0.00060 -0.00048 0.00271
Ti2 -0.00037 0.00049 0.00013
Ti3 0.00059 0.00010 -0.00011
Ti4 -0.00098 -0.00096 -0.00175
Ti5 -0.00918 -0.00104 -0.01269
Ti6 -0.00088 0.00033 -0.00086
Ti7 0.00096 0.00091 0.00029
Ti8 -0.00055 -0.00086 -0.00728
Ti9 0.01338 -0.00016 -0.01544
Ti10 0.00019 0.00011 0.00003
Ti11 -0.00065 0.00081 0.00037
Ti12 0.00070 -0.00040 -0.00110
Ge1 -0.00184 0.00012 -0.00096
Ge2 0.00085 0.00023 -0.00047
Ge3 -0.00249 -0.00045 -0.00045
Ge4 -0.00028 0.00001 -0.00137
Ge5 -0.00043 -0.00049 0.00011
Ge6 0.00055 0.00014 0.00115
Ge7 0.00003 -0.00011 0.00258
Ge8 0.00008 -0.00074 -0.01782
Ge9 -0.00052 0.00014 0.00399
Ge10 0.00168 0.00021 -0.00014
Ge11 -0.00164 -0.00038 0.00070
Ge12 0.00046 -0.00003 -0.00191
Ge13 -0.00035 -0.00060 -0.00055
Ge14 0.00639 0.00029 -0.00139
Ge15 -0.00092 0.00082 -0.03757
Ge16 -0.00369 0.00080 0.14555
Ge17 0.00174 0.00015 -0.00122
Ge18 -0.00074 -0.00001 -0.00019
Ge19 -0.00238 -0.00027 -0.00053
Ge20 0.00157 -0.00014 -0.00023
Ge21 -0.00014 0.00007 -0.00017
Ge22 -0.00423 0.00013 -0.00127
Ge23 0.00019 -0.00059 -0.03433
Ge24 0.00007 0.00146 -0.01846
Ba1 0.00241 -0.00037 0.00028
Ba2 0.00215 0.00012 0.00112
Ba3 -0.00233 0.00059 -0.00078

Ge17 moved by 0.01492 -0.00153 -0.00001
Ti1 0.00509 -0.00264 0.00072
Ti2 -0.00059 0.00047 -0.00012
Ti3 0.00062 0.00011 -0.00003
Ti4 -0.00110 -0.00101 -0.00028
Ti5 0.00083 -0.00076 -0.00117
Ti6 -0.00098 0.00032 0.00068
Ti7 0.00054 0.00089 -0.00009
Ti8 -0.00092 -0.00094 0.00097
Ti9 0.00709 -0.00377 -0.00722
Ti10 -0.00061 0.00008 -0.00001
Ti11 -0.00066 0.00081 0.00030
Ti12 -0.00330 -0.00052 -0.00013
Ge1 -0.00128 -0.00016 0.00188
Ge2 0.00147 0.00025 -0.00016
Ge3 -0.00225 -0.00045 -0.00041
Ge4 0.00101 0.00000 0.00029
Ge5 -0.00035 -0.00049 -0.00004
Ge6 0.00151 0.00014 -0.00003
Ge7 0.00496 -0.00033 0.00517
Ge8 0.00025 -0.00057 0.00257
Ge9 -0.00083 -0.00014 -0.00205
Ge10 0.00069 0.00020 0.00008
Ge11 -0.00114 -0.00038 0.00071
Ge12 0.00245 -0.00031 0.00748
Ge13 -0.00008 -0.00061 -0.00062
Ge14 0.00070 0.00032 -0.00026
Ge15 -0.00061 0.00067 -0.00008
Ge16 0.00109 0.00104 -0.00300
Ge17 -0.09064 0.01419 -0.01253
Ge18 0.00088 0.00000 -0.00005
Ge19 -0.00209 -0.00026 -0.00038
Ge20 0.05134 -0.00715 0.01682
Ge21 -0.00012 0.00008 -0.00026
Ge22 0.00146 0.00011 0.00036
Ge23 0.00561 -0.00075 -0.00429
Ge24 0.01199 0.00131 0.00032
Ba1 0.01005 -0.00054 -0.00533
Ba2 0.00145 0.00009 0.00079
Ba3 -0.00358 0.00073 -0.00059

Ge17 moved by -0.01492 0.00153 0.00001
Ti1 -0.00320 0.00151 -0.00186
Ti2 0.00022 0.00052 0.00012
Ti3 0.00056 0.00010 0.00006
Ti4 0.00086 -0.00090 0.00070
Ti5 0.00035 -0.00133 0.00197
Ti6 -0.00017 0.00033 0.00016
Ti7 0.00065 0.00093 0.00007
Ti8 -0.00101 -0.00076 -0.00086
Ti9 -0.00558 0.00329 0.00587
Ti10 -0.00011 0.00013 0.00019
Ti11 -0.00034 0.00083 -0.00009
Ti12 0.00156 -0.00028 0.00016
Ge1 0.00110 0.00041 -0.00212
Ge2 0.00041 0.00021 0.00009
Ge3 -0.00282 -0.00044 -0.00042
Ge4 -0.00147 0.00003 -0.00044
Ge5 -0.00045 -0.00049 0.00006
Ge6 -0.00007 0.00016 -0.00007
Ge7 -0.00491 0.00013 -0.00429
Ge8 -0.00053 -0.00092 -0.00210
Ge9 -0.00009 0.00042 0.00298
Ge10 0.00049 0.00022 -0.00020
Ge11 -0.00165 -0.00039 0.00135
Ge12 -0.00041 0.00026 -0.00991
Ge13 -0.00079 -0.00058 -0.00049
Ge14 0.00104 0.00026 0.00028
Ge15 -0.00016 0.00099 0.00010
Ge16 -0.00023 0.00056 0.00195
Ge17 0.09157 -0.01428 0.01353
Ge18 -0.00037 -0.00003 -0.00013
Ge19 -0.00229 -0.00029 -0.00045
Ge20 -0.05153 0.00758 -0.01576
Ge21 -0.00017 0.00008 -0.00020
Ge22 0.00070 0.00013 -0.00001
Ge23 -0.00646 -0.00045 0.00415
Ge24 -0.01095 0.00162 -0.00006
Ba1 -0.00501 -0.00017 0.00518
Ba2 0.00277 0.00017 0.00107
Ba3 -0.00153 0.00045 -0.00063

Ge17 moved by -0.00008 0.00000 0.01500
Ti1 0.00662 -0.00048 0.03382
Ti2 -0.00038 0.00049 -0.00008
Ti3 0.00046 0.00009 0.00003
Ti4 0.00002 -0.00096 0.00013
Ti5 0.00041 -0.00104 0.00247
Ti6 -0.00035 0.00032 0.00052
Ti7 0.00066 0.00092 0.00009
Ti8 -0.00066 -0.00085 0.00016
Ti9 -0.00831 -0.00015 0.03745
Ti10 -0.00032 0.00009 -0.00002
Ti11 -0.00031 0.00082 0.00039
Ti12 -0.00083 -0.00038 -0.00016
Ge1 -0.00093 0.00012 0.00751
Ge2 0.00112 0.00022 0.00001
Ge3 -0.00261 -0.00044 -0.00022
Ge4 -0.00013 0.00001 0.00169
Ge5 -0.00034 -0.00049 -0.00006
Ge6 0.00047 0.00015 -0.00005
Ge7 0.00619 -0.00012 0.00150
Ge8 0.00114 -0.00075 0.00164
Ge9 0.00188 0.00014 0.00793
Ge10 0.00068 0.00021 -0.00014
Ge11 -0.00137 -0.00038 0.00056
Ge12 0.00468 -0.00003 0.00311
Ge13 -0.00045 -0.00059 -0.00061
Ge14 0.00073 0.00030 0.00009
Ge15 -0.00043 0.00084 -0.00007
Ge16 -0.00155 0.00078 0.00062
Ge17 -0.01406 0.00015 -0.11287
Ge18 0.00015 -0.00002 -0.00018
Ge19 -0.00237 -0.00027 -0.00032
Ge20 0.02161 -0.00015 0.01135
Ge21 -0.00026 0.00009 -0.00019
Ge22 0.00120 0.00012 0.00031
Ge23 -0.00676 -0.00059 0.00179
Ge24 0.00163 0.00147 -0.00327
Ba1 -0.00491 -0.00036 0.00434
Ba2 0.00116 0.00012 0.00022
Ba3 -0.00351 0.00057 0.00050

Ge17 moved by 0.00008 0.00000 -0.01500
Ti1 -0.00405 -0.00050 -0.03378
Ti2 0.00004 0.00049 0.00008
Ti3 0.00074 0.00011 0.00000
Ti4 -0.00025 -0.00095 0.00029
Ti5 0.00071 -0.00105 -0.00164
Ti6 -0.00078 0.00032 0.00033
Ti7 0.00056 0.00090 -0.00011
Ti8 -0.00130 -0.00085 -0.00003
Ti9 0.01067 -0.00015 -0.03991
Ti10 -0.00040 0.00012 0.00021
Ti11 -0.00067 0.00082 -0.00018
Ti12 -0.00088 -0.00041 0.00021
Ge1 0.00071 0.00012 -0.00767
Ge2 0.00074 0.00024 -0.00009
Ge3 -0.00245 -0.00045 -0.00061
Ge4 -0.00038 0.00002 -0.00176
Ge5 -0.00045 -0.00049 0.00009
Ge6 0.00094 0.00015 -0.00005
Ge7 -0.00619 -0.00010 -0.00079
Ge8 -0.00139 -0.00074 -0.00119
Ge9 -0.00277 0.00014 -0.00718
Ge10 0.00049 0.00021 0.00001
Ge11 -0.00138 -0.00039 0.00152
Ge12 -0.00264 -0.00003 -0.00579
Ge13 -0.00042 -0.00060 -0.00050
Ge14 0.00100 0.00028 -0.00007
Ge15 -0.00031 0.00082 0.00009
Ge16 0.00246 0.00082 -0.00170
Ge17 0.01128 0.00016 0.11255
Ge18 0.00035 0.00000 -0.00001
Ge19 -0.00198 -0.00028 -0.00054
Ge20 -0.01948 -0.00015 -0.00861
Ge21 -0.00004 0.00007 -0.00027
Ge22 0.00095 0.00012 0.00003
Ge23 0.00588 -0.00062 -0.00177
Ge24 -0.00087 0.00147 0.00355
Ba1 0.01020 -0.00035 -0.00458
Ba2 0.00307 0.00014 0.00160
Ba3 -0.00174 0.00060 -0.00178

Ge18 moved by 0.01492 -0.00153 -0.00001
Ti1 -0.00013 -0.00049 -0.00026
Ti2 -0.00051 0.00061 -0.00073
Ti3 0.00367 -0.00013 0.00235
Ti4 0.00159 -0.00097 0.00009
Ti5 -0.00062 -0.00103 0.00017
Ti6 0.00340 -0.00489 -0.00392
Ti7 0.00310 0.00068 -0.00101
Ti8 0.00548 -0.00082 0.00257
Ti9 -0.00227 -0.00017 -0.00079
Ti10 0.00230 -0.00510 0.00331
Ti11 0.07467 0.00039 0.00283
Ti12 0.00537 -0.00035 -0.00179
Ge1 0.00003 0.00011 -0.00011
Ge2 -0.00321 0.00010 0.00085
Ge3 -0.00308 -0.00045 -0.00036
Ge4 -0.00028 0.00002 -0.00013
Ge5 -0.00029 -0.00040 0.00016
Ge6 -0.00110 0.00021 0.00033
Ge7 0.00076 -0.00014 0.00000
Ge8 -0.00053 -0.00072 0.00035
Ge9 0.00019 0.00015 0.00065
Ge10 -0.00286 0.00011 -0.00102
Ge11 -0.00045 -0.00036 -0.00167
Ge12 0.00118 -0.00003 -0.00101
Ge13 -0.00072 -0.00055 -0.00182
Ge14 -0.00103 0.00034 -0.00035
Ge15 0.00048 0.00078 0.00034
Ge16 0.00202 0.00084 0.00051
Ge17 -0.00012 0.00018 -0.00016
Ge18 -0.14494 0.01520 -0.00081
Ge19 -0.00220 -0.00024 -0.00012
Ge20 0.00115 -0.00015 0.00081
Ge21 -0.00057 0.00011 0.00123
Ge22 0.05486 -0.00416 0.00023
Ge23 0.00029 -0.00053 -0.00008
Ge24 0.00211 0.00150 -0.00090
Ba1 0.00288 -0.00036 -0.00002
Ba2 0.00229 0.00012 0.00120
Ba3 -0.00291 0.00057 -0.00092

Ge18 moved by -0.01492 0.00153 0.00001
Ti1 0.00215 -0.00048 -0.00079
Ti2 0.00015 0.00038 0.00070
Ti3 -0.00247 0.00034 -0.00231
Ti4 -0.00187 -0.00095 0.00033
Ti5 0.00165 -0.00106 0.00066
Ti6 -0.00469 0.00543 0.00479
Ti7 -0.00187 0.00113 0.00100
Ti8 -0.00784 -0.00090 -0.00269
Ti9 0.00393 -0.00012 -0.00044
Ti10 -0.00318 0.00521 -0.00317
Ti11 -0.07136 0.00128 -0.00251
Ti12 -0.00747 -0.00046 0.00204
Ge1 -0.00021 0.00013 -0.00017
Ge2 0.00507 0.00036 -0.00100
Ge3 -0.00200 -0.00044 -0.00044
Ge4 -0.00018 0.00001 0.00002
Ge5 -0.00054 -0.00057 -0.00014
Ge6 0.00258 0.00009 -0.00042
Ge7 -0.00080 -0.00007 0.00075
Ge8 0.00031 -0.00078 0.00008
Ge9 -0.00099 0.00013 0.00032
Ge10 0.00405 0.00031 0.00100
Ge11 -0.00231 -0.00040 0.00363
Ge12 0.00087 -0.00003 -0.00143
Ge13 -0.00017 -0.00064 0.00067
Ge14 0.00280 0.00024 0.00035
Ge15 -0.00121 0.00088 -0.00032
Ge16 -0.00113 0.00076 -0.00151
Ge17 -0.00137 0.00013 0.00003
Ge18 0.14391 -0.01566 0.00059
Ge19 -0.00219 -0.00031 -0.00069
Ge20 0.00072 -0.00015 0.00141
Ge21 0.00027 0.00005 -0.00164
Ge22 -0.05426 0.00498 0.00011
Ge23 -0.00132 -0.00067 0.00006
Ge24 -0.00131 0.00144 0.00114
Ba1 0.00259 -0.00035 -0.00037
Ba2 0.00193 0.00014 0.00067
Ba3 -0.00226 0.00060 -0.00034

Ge18 moved by -0.00008 0.00000 0.01500
Ti1 0.00123 -0.00049 -0.00061
Ti2 -0.00002 0.00049 -0.00082
Ti3 0.00252 0.00011 0.00345
Ti4 0.00002 -0.00096 0.00186
Ti5 0.00049 -0.00104 0.00027
Ti6 -0.01148 0.00033 0.04724
Ti7 -0.00192 0.00091 0.00293
Ti8 -0.00113 -0.00088 0.00001
Ti9 0.00081 -0.00016 -0.00007
Ti10 0.01070 0.00010 0.04920
Ti11 -0.00056 0.00082 0.00144
Ti12 -0.00097 -0.00041 0.00039
Ge1 -0.00012 0.00012 -0.00020
Ge2 -0.00083 0.00022 0.01197
Ge3 -0.00204 -0.00045 -0.00043
Ge4 -0.00022 0.00002 -0.00019
Ge5 -0.00044 -0.00049 -0.00157
Ge6 0.00138 0.00016 -0.00169
Ge7 -0.00064 -0.00009 0.00066
Ge8 -0.00003 -0.00074 0.00053
Ge9 -0.00049 0.00013 0.00051
Ge10 0.00193 0.00021 0.01179
Ge11 -0.00127 -0.00039 0.00103
Ge12 0.00105 -0.00002 -0.00128
Ge13 -0.00192 -0.00060 -0.00042
Ge14 -0.00005 0.00029 -0.00145
Ge15 0.00023 0.00083 0.00039
Ge16 0.00208 0.00080 -0.00040
Ge17 -0.00072 0.00016 -0.00015
Ge18 -0.00003 -0.00001 -0.12007
Ge19 -0.00199 -0.00027 0.00050
Ge20 0.00095 -0.00016 0.00101
Ge21 0.00125 0.00008 -0.00006
Ge22 0.00163 0.00013 -0.00615
Ge23 -0.00049 -0.00060 -0.00005
Ge24 -0.00113 0.00146 0.00024
Ba1 0.00279 -0.00036 -0.00006
Ba2 0.00188 0.00014 0.00098
Ba3 -0.00247 0.00059 -0.00076

Ge18 moved by 0.00008 0.00000 -0.01500
Ti1 0.00083 -0.00048 -0.00044
Ti2 -0.00032 0.00049 0.00084
Ti3 -0.00129 0.00009 -0.00340
Ti4 -0.00025 -0.00096 -0.00145
Ti5 0.00058 -0.00105 0.00057
Ti6 0.01087 0.00031 -0.04826
Ti7 0.00320 0.00091 -0.00302
Ti8 -0.00106 -0.00083 -0.00001
Ti9 0.00084 -0.00014 -0.00116
Ti10 -0.01089 0.00011 -0.04708
Ti11 -0.00093 0.00082 -0.00131
Ti12 -0.00094 -0.00039 -0.00028
Ge1 -0.00005 0.00013 -0.00009
Ge2 0.00258 0.00023 -0.01188
Ge3 -0.00304 -0.00044 -0.00038
Ge4 -0.00027 0.00001 0.00009
Ge5 -0.00034 -0.00049 0.00159
Ge6 0.00005 0.00014 0.00159
Ge7 0.00059 -0.00012 0.00007
Ge8 -0.00021 -0.00075 -0.00011
Ge9 -0.00032 0.00014 0.00046
Ge10 -0.00086 0.00020 -0.01209
Ge11 -0.00153 -0.00038 0.00108
Ge12 0.00099 -0.00004 -0.00118
Ge13 0.00113 -0.00059 -0.00065
Ge14 0.00178 0.00029 0.00149
Ge15 -0.00096 0.00083 -0.00035
Ge16 -0.00118 0.00080 -0.00061
Ge17 -0.00079 0.00015 0.00002
Ge18 -0.00001 -0.00001 0.11991
Ge19 -0.00241 -0.00028 -0.00137
Ge20 0.00092 -0.00015 0.00122
Ge21 -0.00146 0.00008 -0.00040
Ge22 0.00088 0.00011 0.00650
Ge23 -0.00048 -0.00061 0.00004
Ge24 0.00195 0.00148 0.00000
Ba1 0.00269 -0.00036 -0.00034
Ba2 0.00235 0.00012 0.00087
Ba3 -0.00269 0.00059 -0.00049

Ge19 moved by 0.01492 -0.00153 -0.00001
Ti1 0.00103 -0.00052 -0.00063
Ti2 0.00009 0.00053 -0.00194
Ti3 0.03669 -0.00077 -0.02135
Ti4 -0.00077 -0.00099 0.00022
Ti5 0.00092 -0.00109 0.00065
Ti6 0.00135 0.00035 0.00015
Ti7 -0.00034 0.00093 0.00155
Ti8 -0.00143 -0.00084 0.00046
Ti9 0.00085 -0.00016 -0.00089
Ti10 -0.00232 0.00044 0.00020
Ti11 0.01042 0.00053 0.01325
Ti12 -0.00102 -0.00034 0.00015
Ge1 -0.00027 0.00009 0.00060
Ge2 0.00330 0.00022 0.00012
Ge3 0.00450 -0.00049 -0.00963
Ge4 0.00157 -0.00002 0.00106
Ge5 -0.00107 -0.00070 -0.00405
Ge6 0.00165 0.00016 -0.00012
Ge7 0.00026 -0.00010 0.00060
Ge8 -0.00020 -0.00076 0.00025
Ge9 -0.00031 0.00015 0.00040
Ge10 0.00032 0.00019 -0.00047
Ge11 -0.00477 -0.00043 -0.00096
Ge12 0.00181 -0.00003 -0.00107
Ge13 0.00015 -0.00059 -0.00095
Ge14 0.00012 0.00032 0.00045
Ge15 -0.00009 0.00086 -0.00012
Ge16 0.00025 0.00077 -0.00031
Ge17 -0.00065 0.00017 -0.00026
Ge18 0.00021 0.00002 0.00012
Ge19 -0.13539 0.00791 0.01784
Ge20 0.00357 -0.00019 0.00025
Ge21 0.05327 -0.00525 0.01558
Ge22 0.00100 0.00006 -0.00010
Ge23 -0.00034 -0.00060 -0.00022
Ge24 0.00041 0.00145 -0.00012
Ba1 0.01586 -0.00091 0.00305
Ba2 0.00117 0.00014 0.00127
Ba3 0.00817 -0.00054 -0.01505

Ge19 moved by -0.01492 0.00153 0.00001
Ti1 0.00104 -0.00046 -0.00043
Ti2 -0.00043 0.00046 0.00196
Ti3 -0.03732 0.00096 0.02233
Ti4 0.00054 -0.00093 0.00018
Ti5 0.00017 -0.00100 0.00019
Ti6 -0.00249 0.00029 0.00067
Ti7 0.00154 0.00088 -0.00161
Ti8 -0.00052 -0.00087 -0.00035
Ti9 0.00080 -0.00014 -0.00035
Ti10 0.00130 -0.00023 -0.00005
Ti11 -0.01144 0.00110 -0.01300
Ti12 -0.00063 -0.00046 -0.00009
Ge1 0.00010 0.00016 -0.00087
Ge2 -0.00148 0.00024 -0.00021
Ge3 -0.00941 -0.00041 0.00855
Ge4 -0.00204 0.00005 -0.00113
Ge5 0.00035 -0.00028 0.00409
Ge6 -0.00023 0.00014 0.00002
Ge7 -0.00034 -0.00011 0.00016
Ge8 -0.00006 -0.00073 0.00017
Ge9 -0.00049 0.00013 0.00057
Ge10 0.00086 0.00022 0.00034
Ge11 0.00191 -0.00033 0.00309
Ge12 0.00023 -0.00003 -0.00137
Ge13 -0.00096 -0.00060 -0.00021
Ge14 0.00161 0.00026 -0.00043
Ge15 -0.00065 0.00080 0.00015
Ge16 0.00064 0.00082 -0.00071
Ge17 -0.00085 0.00014 0.00013
Ge18 0.00022 -0.00004 -0.00029
Ge19 0.13476 -0.00899 -0.01850
Ge20 -0.00167 -0.00012 0.00197
Ge21 -0.05577 0.00605 -0.01700
Ge22 0.00114 0.00018 0.00045
Ge23 -0.00063 -0.00061 0.00019
Ge24 0.00040 0.00149 0.00038
Ba1 -0.00989 0.00016 -0.00320
Ba2 0.00306 0.00012 0.00058
Ba3 -0.01338 0.00165 0.01362

Ge19 moved by -0.00008 0.00000 0.01500
Ti1 0.00114 -0.00049 -0.00049
Ti2 -0.00054 0.00050 0.00122
Ti3 -0.02169 0.00010 0.00748
Ti4 0.00011 -0.00096 -0.00045
Ti5 0.00043 -0.00105 0.00047
Ti6 0.00102 0.00033 0.00088
Ti7 0.00026 0.00090 -0.00488
Ti8 -0.00096 -0.00085 -0.00072
Ti9 0.00040 -0.00018 -0.00080
Ti10 -0.00173 0.00010 0.00186
Ti11 -0.00334 0.00080 -0.00254
Ti12 -0.00154 -0.00040 0.00029
Ge1 -0.00019 0.00013 -0.00010
Ge2 -0.00063 0.00022 -0.00036
Ge3 0.00581 -0.00044 0.02642
Ge4 -0.00014 0.00002 0.00052
Ge5 -0.00766 -0.00049 0.00431
Ge6 0.00041 0.00016 -0.00053
Ge7 0.00006 -0.00011 0.00040
Ge8 -0.00011 -0.00074 0.00022
Ge9 -0.00002 0.00014 0.00039
Ge10 0.00050 0.00021 0.00016
Ge11 0.00018 -0.00039 0.00723
Ge12 -0.00030 -0.00002 -0.00111
Ge13 -0.00158 -0.00059 -0.00147
Ge14 0.00062 0.00029 0.00037
Ge15 -0.00043 0.00083 0.00016
Ge16 0.00062 0.00080 -0.00041
Ge17 -0.00071 0.00017 0.00004
Ge18 0.00050 -0.00002 0.00086
Ge19 0.01685 -0.00026 -0.06625
Ge20 -0.00044 -0.00015 0.00090
Ge21 0.01321 0.00008 0.00241
Ge22 0.00141 0.00013 -0.00009
Ge23 -0.00080 -0.00057 -0.00011
Ge24 0.00054 0.00146 0.00033
Ba1 0.01042 -0.00037 0.00055
Ba2 0.00267 0.00013 0.00023
Ba3 -0.01433 0.00058 0.02257

Ge19 moved by 0.00008 0.00000 -0.01500
Ti1 0.00090 -0.00048 -0.00056
Ti2 0.00020 0.00049 -0.00125
Ti3 0.02254 0.00011 -0.00735
Ti4 -0.00031 -0.00096 0.00084
Ti5 0.00063 -0.00103 0.00036
Ti6 -0.00216 0.00031 -0.00002
Ti7 0.00115 0.00091 0.00472
Ti8 -0.00098 -0.00086 0.00084
Ti9 0.00125 -0.00012 -0.00043
Ti10 0.00098 0.00010 -0.00173
Ti11 0.00240 0.00084 0.00277
Ti12 -0.00014 -0.00039 -0.00026
Ge1 0.00002 0.00012 -0.00017
Ge2 0.00252 0.00023 0.00031
Ge3 -0.01097 -0.00045 -0.02492
Ge4 -0.00034 0.00001 -0.00062
Ge5 0.00668 -0.00049 -0.00409
Ge6 0.00101 0.00014 0.00041
Ge7 -0.00013 -0.00011 0.00036
Ge8 -0.00015 -0.00075 0.00021
Ge9 -0.00079 0.00014 0.00058
Ge10 0.00068 0.00020 -0.00027
Ge11 -0.00306 -0.00038 -0.00518
Ge12 0.00235 -0.00004 -0.00133
Ge13 0.00072 -0.00060 0.00032
Ge14 0.00107 0.00029 -0.00033
Ge15 -0.00031 0.00083 -0.00015
Ge16 0.00027 0.00080 -0.00061
Ge17 -0.00079 0.00014 -0.00018
Ge18 -0.00007 -0.00001 -0.00100
Ge19 -0.02104 -0.00029 0.06315
Ge20 0.00232 -0.00015 0.00133
Ge21 -0.01341 0.00008 -0.00246
Ge22 0.00073 0.00011 0.00040
Ge23 -0.00018 -0.00064 0.00008
Ge24 0.00026 0.00148 -0.00008
Ba1 -0.00506 -0.00034 -0.00100
Ba2 0.00154 0.00013 0.00163
Ba3 0.00963 0.00060 -0.02431

Ge20 moved by 0.01492 -0.00153 -0.00001
Ti1 0.01013 -0.00040 0.00371
Ti2 0.00031 0.00049 0.00005
Ti3 0.00100 0.00010 -0.00002
Ti4 -0.00049 -0.00097 0.00001
Ti5 0.00082 -0.00113 0.00291
Ti6 -0.00027 0.00033 0.00074
Ti7 0.00058 0.00091 0.00014
Ti8 -0.00165 -0.00087 0.00077
Ti9 0.03607 -0.00055 -0.02047
Ti10 -0.00027 0.00010 -0.00011
Ti11 0.00049 0.00080 0.00039
Ti12 -0.00242 -0.00038 -0.00031
Ge1 0.00046 0.00010 0.00011
Ge2 0.00086 0.00023 -0.00005
Ge3 -0.00201 -0.00046 0.00009
Ge4 -0.00402 0.00006 -0.00080
Ge5 -0.00028 -0.00049 -0.00013
Ge6 0.00102 0.00013 0.00015
Ge7 0.00091 -0.00004 0.00252
Ge8 -0.00043 -0.00076 -0.00071
Ge9 -0.00022 -0.00026 -0.00338
Ge10 0.00032 0.00021 -0.00001
Ge11 0.00061 -0.00040 0.00245
Ge12 0.00744 -0.00019 -0.00560
Ge13 -0.00028 -0.00061 -0.00045
Ge14 0.00090 0.00030 -0.00016
Ge15 -0.00071 0.00079 -0.00025
Ge16 0.00032 0.00082 -0.00115
Ge17 0.05162 -0.00757 0.02120
Ge18 0.00047 -0.00001 -0.00007
Ge19 0.00043 -0.00031 -0.00177
Ge20 -0.12968 0.01053 0.01212
Ge21 0.00011 0.00010 -0.00047
Ge22 0.00141 0.00013 -0.00002
Ge23 0.00178 -0.00055 -0.00041
Ge24 0.00180 0.00125 0.00000
Ba1 0.01355 -0.00147 -0.01376
Ba2 0.00000 0.00013 0.00031
Ba3 0.00931 -0.00011 0.00240

Ge20 moved by -0.01492 0.00153 0.00001
Ti1 -0.00804 -0.00055 -0.00479
Ti2 -0.00066 0.00050 -0.00005
Ti3 0.00017 0.00011 0.00005
Ti4 0.00027 -0.00095 0.00042
Ti5 0.00034 -0.00096 -0.00213
Ti6 -0.00086 0.00031 0.00011
Ti7 0.00062 0.00090 -0.00017
Ti8 -0.00030 -0.00084 -0.00063
Ti9 -0.03272 0.00025 0.01828
Ti10 -0.00045 0.00010 0.00028
Ti11 -0.00148 0.00084 -0.00018
Ti12 0.00070 -0.00042 0.00034
Ge1 -0.00062 0.00014 -0.00040
Ge2 0.00100 0.00023 -0.00002
Ge3 -0.00305 -0.00043 -0.00093
Ge4 0.00354 -0.00003 0.00072
Ge5 -0.00052 -0.00049 0.00016
Ge6 0.00039 0.00016 -0.00026
Ge7 -0.00096 -0.00018 -0.00179
Ge8 0.00016 -0.00073 0.00115
Ge9 -0.00071 0.00054 0.00439
Ge10 0.00086 0.00020 -0.00011
Ge11 -0.00339 -0.00037 -0.00041
Ge12 -0.00552 0.00015 0.00345
Ge13 -0.00059 -0.00058 -0.00066
Ge14 0.00082 0.00028 0.00018
Ge15 -0.00007 0.00087 0.00027
Ge16 0.00060 0.00078 0.00010
Ge17 -0.05125 0.00715 -0.02022
Ge18 0.00003 -0.00001 -0.00011
Ge19 -0.00482 -0.00025 0.00095
Ge20 0.12853 -0.01025 -0.01028
Ge21 -0.00041 0.00007 0.00002
Ge22 0.00075 0.00011 0.00036
Ge23 -0.00272 -0.00066 0.00041
Ge24 -0.00091 0.00168 0.00030
Ba1 -0.00800 0.00081 0.01357
Ba2 0.00423 0.00013 0.00154
Ba3 -0.01501 0.00135 -0.00389

Ge20 moved by -0.00008 0.00000 0.01500
Ti1 -0.00187 -0.00050 -0.00786
Ti2 -0.00003 0.00049 -0.00012
Ti3 0.00033 0.00011 -0.00008
Ti4 0.00068 -0.00096 0.00051
Ti5 0.00200 -0.00106 -0.00007
Ti6 -0.00055 0.00031 0.00059
Ti7 0.00058 0.00090 -0.00018
Ti8 -0.00038 -0.00084 -0.00006
Ti9 -0.00975 -0.00016 0.00594
Ti10 -0.00030 0.00010 -0.00011
Ti11 -0.00067 0.00081 0.00030
Ti12 -0.00097 -0.00038 0.00016
Ge1 -0.00266 0.00013 -0.00111
Ge2 0.00077 0.00024 0.00016
Ge3 -0.00363 -0.00044 -0.00014
Ge4 0.00028 0.00002 0.00509
Ge5 -0.00011 -0.00049 0.00019
Ge6 0.00039 0.00014 -0.00003
Ge7 0.00062 -0.00010 0.00088
Ge8 0.00043 -0.00074 0.00122
Ge9 -0.01066 0.00015 0.00652
Ge10 0.00029 0.00021 -0.00014
Ge11 -0.00167 -0.00039 0.00135
Ge12 0.00568 -0.00003 0.03409
Ge13 -0.00051 -0.00059 -0.00050
Ge14 0.00085 0.00029 0.00016
Ge15 -0.00072 0.00084 -0.00011
Ge16 0.00045 0.00080 0.00084
Ge17 0.01530 0.00015 0.00965
Ge18 -0.00006 0.00000 -0.00020
Ge19 -0.00306 -0.00029 -0.00064
Ge20 0.01292 -0.00014 -0.07960
Ge21 -0.00033 0.00007 -0.00028
Ge22 0.00124 0.00011 0.00013
Ge23 -0.00207 -0.00058 -0.00135
Ge24 0.00026 0.00144 0.00086
Ba1 -0.01056 -0.00037 0.02290
Ba2 0.00308 0.00013 0.00099
Ba3 0.00438 0.00059 0.00003

Ge20 moved by 0.00008 0.00000 -0.01500
Ti1 0.00380 -0.00048 0.00680
Ti2 -0.00031 0.00050 0.00013
Ti3 0.00084 0.00010 0.00011
Ti4 -0.00087 -0.00095 -0.00010
Ti5 -0.00096 -0.00103 0.00093
Ti6 -0.00058 0.00033 0.00025
Ti7 0.00062 0.00091 0.00015
Ti8 -0.00154 -0.00086 0.00017
Ti9 0.01168 -0.00014 -0.00721
Ti10 -0.00041 0.00010 0.00029
Ti11 -0.00032 0.00082 -0.00010
Ti12 -0.00071 -0.00041 -0.00010
Ge1 0.00249 0.00011 0.00089
Ge2 0.00109 0.00022 -0.00023
Ge3 -0.00143 -0.00045 -0.00069
Ge4 -0.00075 0.00001 -0.00524
Ge5 -0.00068 -0.00049 -0.00015
Ge6 0.00101 0.00015 -0.00008
Ge7 -0.00068 -0.00011 -0.00016
Ge8 -0.00069 -0.00075 -0.00079
Ge9 0.00999 0.00013 -0.00566
Ge10 0.00089 0.00020 0.00002
Ge11 -0.00110 -0.00038 0.00072
Ge12 -0.00367 -0.00003 -0.03982
Ge13 -0.00036 -0.00060 -0.00061
Ge14 0.00087 0.00029 -0.00013
Ge15 -0.00004 0.00082 0.00016
Ge16 0.00044 0.00080 -0.00186
Ge17 -0.01689 0.00016 -0.01026
Ge18 0.00055 -0.00002 0.00002
Ge19 -0.00130 -0.00026 -0.00022
Ge20 -0.01088 -0.00017 0.08514
Ge21 0.00003 0.00009 -0.00018
Ge22 0.00090 0.00012 0.00022
Ge23 0.00108 -0.00062 0.00134
Ge24 0.00055 0.00150 -0.00061
Ba1 0.01563 -0.00035 -0.02277
Ba2 0.00116 0.00013 0.00084
Ba3 -0.00948 0.00059 -0.00123

Ge21 moved by 0.01492 -0.00153 -0.00001
Ti1 0.00079 -0.00045 -0.00030
Ti2 0.00064 0.00024 -0.00199
Ti3 0.00657 -0.00424 -0.00711
Ti4 -0.00018 -0.00092 0.00032
Ti5 0.00037 -0.00105 0.00031
Ti6 -0.00033 0.00025 0.00226
Ti7 0.00170 0.00096 -0.00038
Ti8 -0.00096 -0.00088 0.00014
Ti9 0.00052 -0.00013 -0.00081
Ti10 0.05800 -0.00051 0.00050
Ti11 0.00246 -0.00356 0.00059
Ti12 -0.00028 -0.00041 0.00012
Ge1 -0.00005 0.00012 -0.00020
Ge2 0.00032 0.00029 -0.00113
Ge3 -0.00285 -0.00060 0.00604
Ge4 -0.00031 0.00001 -0.00021
Ge5 -0.00154 -0.00083 -0.00317
Ge6 0.00126 0.00012 -0.00032
Ge7 -0.00016 -0.00011 0.00041
Ge8 0.00011 -0.00075 0.00013
Ge9 -0.00029 0.00013 0.00048
Ge10 0.00106 0.00030 0.00004
Ge11 -0.00153 -0.00042 0.00216
Ge12 0.00118 -0.00003 -0.00122
Ge13 -0.00139 -0.00094 0.00011
Ge14 0.00101 0.00028 -0.00033
Ge15 -0.00056 0.00083 0.00001
Ge16 0.00057 0.00079 -0.00052
Ge17 -0.00073 0.00014 -0.00018
Ge18 -0.00016 0.00002 0.00123
Ge19 0.05326 -0.00628 0.01357
Ge20 0.00120 -0.00014 0.00094
Ge21 -0.12981 0.01647 -0.00863
Ge22 0.00203 0.00013 0.00092
Ge23 -0.00029 -0.00062 0.00003
Ge24 0.00028 0.00150 0.00018
Ba1 0.00159 -0.00020 -0.00061
Ba2 0.00239 0.00010 0.00091
Ba3 0.00407 0.00036 -0.00430

Ge21 moved by -0.01492 0.00153 0.00001
Ti1 0.00127 -0.00052 -0.00076
Ti2 -0.00096 0.00075 0.00198
Ti3 -0.00523 0.00462 0.00728
Ti4 -0.00005 -0.00100 0.00010
Ti5 0.00070 -0.00104 0.00053
Ti6 -0.00079 0.00040 -0.00145
Ti7 -0.00052 0.00085 0.00034
Ti8 -0.00098 -0.00082 0.00000
Ti9 0.00113 -0.00017 -0.00042
Ti10 -0.06214 0.00067 -0.00037
Ti11 -0.00328 0.00534 -0.00014
Ti12 -0.00142 -0.00038 -0.00010
Ge1 -0.00013 0.00012 -0.00008
Ge2 0.00157 0.00017 0.00111
Ge3 -0.00219 -0.00030 -0.00687
Ge4 -0.00015 0.00001 0.00012
Ge5 0.00071 -0.00016 0.00317
Ge6 0.00014 0.00018 0.00025
Ge7 0.00010 -0.00010 0.00034
Ge8 -0.00036 -0.00075 0.00030
Ge9 -0.00051 0.00015 0.00048
Ge10 0.00012 0.00011 -0.00016
Ge11 -0.00124 -0.00035 -0.00007
Ge12 0.00088 -0.00003 -0.00123
Ge13 0.00049 -0.00026 -0.00118
Ge14 0.00073 0.00030 0.00034
Ge15 -0.00019 0.00083 0.00001
Ge16 0.00032 0.00081 -0.00051
Ge17 -0.00078 0.00017 0.00004
Ge18 0.00068 -0.00005 -0.00146
Ge19 -0.05578 0.00504 -0.01350
Ge20 0.00068 -0.00016 0.00129
Ge21 0.13045 -0.01587 0.00717
Ge22 0.00006 0.00011 -0.00062
Ge23 -0.00067 -0.00059 -0.00004
Ge24 0.00053 0.00144 0.00008
Ba1 0.00385 -0.00052 0.00021
Ba2 0.00183 0.00016 0.00095
Ba3 -0.00889 0.00081 0.00284

Ge21 moved by -0.00008 0.00000 0.01500
Ti1 0.00098 -0.00049 -0.00054
Ti2 -0.00480 0.00050 0.00408
Ti3 -0.01644 0.00010 0.04796
Ti4 -0.00039 -0.00096 0.00013
Ti5 0.00063 -0.00105 0.00052
Ti6 0.00059 0.00031 0.00384
Ti7 0.00235 0.00092 -0.00160
Ti8 -0.00105 -0.00084 0.00073
Ti9 0.00070 -0.00014 -0.00072
Ti10 -0.00135 0.00010 -0.00305
Ti11 0.00776 0.00082 0.04575
Ti12 -0.00135 -0.00039 -0.00023
Ge1 -0.00011 0.00013 -0.00007
Ge2 0.00147 0.00024 0.00017
Ge3 0.00160 -0.00045 0.00278
Ge4 0.00016 0.00002 -0.00035
Ge5 0.00246 -0.00049 0.00510
Ge6 0.00125 0.00014 -0.00002
Ge7 -0.00001 -0.00011 0.00025
Ge8 -0.00023 -0.00076 0.00022
Ge9 -0.00047 0.00014 0.00055
Ge10 0.00029 0.00021 -0.00145
Ge11 -0.00166 -0.00039 0.00091
Ge12 0.00100 -0.00004 -0.00097
Ge13 -0.00133 -0.00060 0.00921
Ge14 0.00129 0.00028 -0.00013
Ge15 -0.00058 0.00084 -0.00013
Ge16 0.00062 0.00079 -0.00057
Ge17 -0.00078 0.00015 -0.00003
Ge18 0.00165 0.00000 0.00010
Ge19 0.01387 -0.00028 0.00180
Ge20 0.00069 -0.00016 0.00106
Ge21 -0.00707 0.00009 -0.11879
Ge22 0.00120 0.00012 0.00023
Ge23 -0.00045 -0.00060 0.00020
Ge24 0.00059 0.00147 0.00016
Ba1 0.00269 -0.00036 0.00119
Ba2 0.00082 0.00013 0.00008
Ba3 -0.00663 0.00060 0.00161

Ge21 moved by 0.00008 0.00000 -0.01500
Ti1 0.00108 -0.00048 -0.00052
Ti2 0.00445 0.00049 -0.00405
Ti3 0.01704 0.00010 -0.04645
Ti4 0.00016 -0.00096 0.00029
Ti5 0.00044 -0.00104 0.00032
Ti6 -0.00179 0.00033 -0.00304
Ti7 -0.00114 0.00089 0.00155
Ti8 -0.00090 -0.00086 -0.00061
Ti9 0.00095 -0.00015 -0.00051
Ti10 0.00098 0.00010 0.00307
Ti11 -0.00926 0.00082 -0.04717
Ti12 -0.00034 -0.00040 0.00025
Ge1 -0.00007 0.00012 -0.00021
Ge2 0.00032 0.00022 -0.00028
Ge3 -0.00665 -0.00044 -0.00344
Ge4 -0.00065 0.00001 0.00026
Ge5 -0.00324 -0.00049 -0.00494
Ge6 0.00016 0.00015 -0.00007
Ge7 -0.00005 -0.00011 0.00051
Ge8 -0.00002 -0.00074 0.00020
Ge9 -0.00033 0.00014 0.00042
Ge10 0.00089 0.00020 0.00133
Ge11 -0.00114 -0.00038 0.00119
Ge12 0.00105 -0.00003 -0.00148
Ge13 0.00054 -0.00060 -0.01047
Ge14 0.00046 0.00030 0.00015
Ge15 -0.00016 0.00081 0.00015
Ge16 0.00028 0.00081 -0.00045
Ge17 -0.00072 0.00016 -0.00011
Ge18 -0.00124 -0.00002 -0.00024
Ge19 -0.01829 -0.00027 -0.00309
Ge20 0.00119 -0.00015 0.00117
Ge21 0.00755 0.00007 0.11894
Ge22 0.00096 0.00012 0.00014
Ge23 -0.00053 -0.00060 -0.00021
Ge24 0.00021 0.00147 0.00010
Ba1 0.00277 -0.00035 -0.00160
Ba2 0.00341 0.00013 0.00177
Ba3 0.00163 0.00058 -0.00288

Ge22 moved by 0.01492 -0.00153 -0.00001
Ti1 0.00083 -0.00054 -0.00016
Ti2 0.00023 0.00037 -0.00034
Ti3 0.00243 0.00014 0.00180
Ti4 0.00019 -0.00090 0.00014
Ti5 0.00044 -0.00111 -0.00006
Ti6 0.01003 -0.00026 -0.00824
Ti7 0.00303 0.00094 -0.00144
Ti8 0.00331 -0.00475 0.00294
Ti9 -0.00187 -0.00022 -0.00078
Ti10 0.00955 -0.00056 0.00782
Ti11 -0.00285 0.00095 0.00019
Ti12 0.00327 -0.00421 -0.00359
Ge1 -0.00037 0.00014 0.00005
Ge2 -0.00095 0.00026 -0.00108
Ge3 -0.00304 -0.00043 -0.00006
Ge4 -0.00011 0.00002 -0.00017
Ge5 -0.00035 -0.00050 -0.00032
Ge6 -0.00221 0.00002 -0.00149
Ge7 0.00011 0.00001 -0.00133
Ge8 0.00049 -0.00088 0.00026
Ge9 0.00001 0.00014 0.00033
Ge10 -0.00140 0.00025 0.00103
Ge11 -0.00145 -0.00046 0.00111
Ge12 0.00122 -0.00004 -0.00141
Ge13 0.00065 -0.00058 -0.00089
Ge14 -0.00225 0.00015 0.00125
Ge15 -0.00052 0.00096 0.00170
Ge16 0.00653 0.00080 0.00476
Ge17 -0.00038 0.00014 0.00006
Ge18 0.05562 -0.00485 0.00057
Ge19 -0.00225 -0.00033 -0.00009
Ge20 0.00126 -0.00015 0.00128
Ge21 0.00084 0.00009 -0.00011
Ge22 -0.10209 0.01468 0.00095
Ge23 0.01310 -0.00118 -0.00003
Ge24 0.00653 0.00146 -0.00466
Ba1 0.00274 -0.00036 -0.00019
Ba2 0.00216 0.00013 0.00089
Ba3 -0.00250 0.00064 -0.00068

Ge22 moved by -0.01492 0.00153 0.00001
Ti1 0.00121 -0.00044 -0.00089
Ti2 -0.00060 0.00061 0.00035
Ti3 -0.00124 0.00007 -0.00178
Ti4 -0.00047 -0.00102 0.00027
Ti5 0.00062 -0.00097 0.00090
Ti6 -0.01053 0.00090 0.00860
Ti7 -0.00182 0.00088 0.00143
Ti8 -0.00507 0.00322 -0.00272
Ti9 0.00350 -0.00007 -0.00045
Ti10 -0.00964 0.00075 -0.00717
Ti11 0.00203 0.00068 0.00003
Ti12 -0.00483 0.00360 0.00358
Ge1 0.00019 0.00010 -0.00033
Ge2 0.00279 0.00020 0.00106
Ge3 -0.00204 -0.00046 -0.00077
Ge4 -0.00037 0.00001 0.00007
Ge5 -0.00045 -0.00048 0.00033
Ge6 0.00370 0.00028 0.00136
Ge7 -0.00013 -0.00023 0.00208
Ge8 -0.00072 -0.00061 0.00017
Ge9 -0.00082 0.00013 0.00064
Ge10 0.00257 0.00017 -0.00120
Ge11 -0.00131 -0.00031 0.00097
Ge12 0.00083 -0.00003 -0.00103
Ge13 -0.00150 -0.00062 -0.00020
Ge14 0.00403 0.00043 -0.00120
Ge15 -0.00018 0.00070 -0.00169
Ge16 -0.00574 0.00079 -0.00593
Ge17 -0.00113 0.00017 -0.00019
Ge18 -0.05351 0.00430 -0.00074
Ge19 -0.00211 -0.00022 -0.00076
Ge20 0.00061 -0.00015 0.00094
Ge21 -0.00113 0.00007 -0.00036
Ge22 0.10130 -0.01424 -0.00063
Ge23 -0.01436 -0.00001 0.00002
Ge24 -0.00584 0.00147 0.00506
Ba1 0.00274 -0.00036 -0.00021
Ba2 0.00206 0.00013 0.00097
Ba3 -0.00267 0.00054 -0.00057

Ge22 moved by -0.00008 0.00000 0.01500
Ti1 0.00189 -0.00049 -0.00039
Ti2 -0.00021 0.00050 0.00272
Ti3 0.00222 0.00010 0.00057
Ti4 -0.00028 -0.00096 0.00302
Ti5 -0.00049 -0.00104 0.00050
Ti6 -0.01039 0.00034 0.01128
Ti7 -0.00091 0.00090 0.00087
Ti8 0.00935 -0.00087 0.04368
Ti9 0.00076 -0.00015 -0.00020
Ti10 0.00916 0.00009 0.01116
Ti11 -0.00012 0.00083 0.00171
Ti12 -0.01285 -0.00037 0.04397
Ge1 0.00000 0.00013 -0.00023
Ge2 0.00070 0.00023 -0.00134
Ge3 -0.00271 -0.00044 -0.00028
Ge4 -0.00021 0.00001 0.00020
Ge5 -0.00013 -0.00049 -0.00022
Ge6 0.00154 0.00014 0.00787
Ge7 -0.00189 -0.00011 0.00166
Ge8 -0.00008 -0.00074 -0.00093
Ge9 -0.00054 0.00013 0.00066
Ge10 0.00093 0.00021 -0.00166
Ge11 -0.00134 -0.00037 0.00112
Ge12 0.00121 -0.00003 -0.00128
Ge13 -0.00117 -0.00061 -0.00070
Ge14 0.00006 0.00030 0.00735
Ge15 0.00168 0.00083 0.00127
Ge16 0.00685 0.00080 0.00096
Ge17 -0.00056 0.00016 0.00007
Ge18 -0.00026 -0.00002 -0.00643
Ge19 -0.00247 -0.00028 -0.00069
Ge20 0.00074 -0.00015 0.00107
Ge21 0.00063 0.00009 -0.00017
Ge22 0.00283 0.00011 -0.12653
Ge23 -0.00034 -0.00060 -0.00146
Ge24 -0.00580 0.00147 0.00121
Ba1 0.00293 -0.00035 -0.00026
Ba2 0.00197 0.00012 0.00096
Ba3 -0.00273 0.00058 -0.00113

Ge22 moved by 0.00008 0.00000 -0.01500
Ti1 0.00016 -0.00049 -0.00067
Ti2 -0.00011 0.00049 -0.00272
Ti3 -0.00102 0.00011 -0.00052
Ti4 0.00005 -0.00096 -0.00261
Ti5 0.00156 -0.00104 0.00034
Ti6 0.00970 0.00030 -0.01083
Ti7 0.00213 0.00091 -0.00090
Ti8 -0.01193 -0.00083 -0.04512
Ti9 0.00091 -0.00015 -0.00103
Ti10 -0.00944 0.00012 -0.01059
Ti11 -0.00090 0.00081 -0.00152
Ti12 0.01047 -0.00042 -0.04244
Ge1 -0.00018 0.00012 -0.00005
Ge2 0.00116 0.00023 0.00130
Ge3 -0.00237 -0.00045 -0.00053
Ge4 -0.00027 0.00001 -0.00031
Ge5 -0.00066 -0.00049 0.00025
Ge6 -0.00008 0.00016 -0.00782
Ge7 0.00183 -0.00010 -0.00091
Ge8 -0.00017 -0.00075 0.00136
Ge9 -0.00026 0.00015 0.00031
Ge10 0.00025 0.00020 0.00152
Ge11 -0.00144 -0.00040 0.00095
Ge12 0.00083 -0.00003 -0.00117
Ge13 0.00032 -0.00059 -0.00039
Ge14 0.00170 0.00028 -0.00748
Ge15 -0.00243 0.00083 -0.00125
Ge16 -0.00605 0.00080 -0.00193
Ge17 -0.00094 0.00014 -0.00021
Ge18 0.00020 0.00000 0.00623
Ge19 -0.00192 -0.00027 -0.00018
Ge20 0.00112 -0.00015 0.00116
Ge21 -0.00090 0.00007 -0.00027
Ge22 0.00031 0.00013 0.12693
Ge23 -0.00056 -0.00061 0.00145
Ge24 0.00651 0.00147 -0.00102
Ba1 0.00256 -0.00036 -0.00013
Ba2 0.00225 0.00013 0.00089
Ba3 -0.00242 0.00059 -0.00013

Ge23 moved by 0.01492 -0.00153 -0.00001
Ti1 0.00109 -0.00016 -0.00233
Ti2 -0.00048 0.00047 0.00008
Ti3 0.00102 0.00007 0.00021
Ti4 -0.00051 -0.00106 -0.00018
Ti5 0.00148 -0.00074 0.00164
Ti6 0.00080 0.00027 -0.00008
Ti7 0.00109 0.00089 -0.00025
Ti8 0.01676 -0.00149 -0.01107
Ti9 0.03611 -0.00272 0.00049
Ti10 0.00087 0.00001 0.00029
Ti11 -0.00167 0.00080 0.00021
Ti12 0.01811 -0.00097 0.01293
Ge1 -0.00022 0.00002 0.00022
Ge2 0.00162 0.00019 0.00054
Ge3 -0.00264 -0.00044 -0.00010
Ge4 -0.00054 -0.00001 -0.00018
Ge5 -0.00032 -0.00049 0.00015
Ge6 0.00027 0.00027 0.00203
Ge7 0.00240 -0.00081 0.00005
Ge8 0.00145 -0.00044 0.00042
Ge9 0.00484 0.00000 0.00674
Ge10 0.00124 0.00017 -0.00065
Ge11 -0.00108 -0.00037 0.00097
Ge12 0.00292 0.00003 -0.00013
Ge13 -0.00035 -0.00062 -0.00055
Ge14 0.00055 0.00043 -0.00198
Ge15 0.00163 0.00018 0.00008
Ge16 -0.00391 -0.00305 -0.00094
Ge17 0.00525 0.00002 -0.00626
Ge18 0.00110 0.00006 -0.00009
Ge19 -0.00203 -0.00026 -0.00073
Ge20 0.00318 -0.00010 -0.00045
Ge21 0.00004 0.00008 -0.00019
Ge22 0.01488 -0.00047 0.00036
Ge23 -0.10204 0.01203 -0.00038
Ge24 -0.00356 -0.00219 -0.00136
Ba1 0.00236 -0.00035 0.00031
Ba2 0.00146 0.00014 0.00077
Ba3 -0.00322 0.00057 -0.00061

Ge23 moved by -0.01492 0.00153 0.00001
Ti1 0.00090 -0.00082 0.00134
Ti2 0.00011 0.00052 -0.00007
Ti3 0.00018 0.00013 -0.00018
Ti4 0.00025 -0.00086 0.00059
Ti5 -0.00047 -0.00136 -0.00085
Ti6 -0.00196 0.00037 0.00093
Ti7 0.00013 0.00092 0.00024
Ti8 -0.01769 -0.00020 0.01013
Ti9 -0.03631 0.00275 -0.00177
Ti10 -0.00161 0.00019 -0.00013
Ti11 0.00069 0.00084 -0.00001
Ti12 -0.01882 0.00019 -0.01180
Ge1 0.00004 0.00022 -0.00051
Ge2 0.00022 0.00027 -0.00061
Ge3 -0.00243 -0.00045 -0.00074
Ge4 0.00002 0.00004 0.00008
Ge5 -0.00049 -0.00049 -0.00012
Ge6 0.00117 0.00003 -0.00209
Ge7 -0.00241 0.00061 0.00059
Ge8 -0.00167 -0.00106 0.00001
Ge9 -0.00572 0.00029 -0.00590
Ge10 -0.00007 0.00025 0.00053
Ge11 -0.00168 -0.00040 0.00111
Ge12 -0.00088 -0.00010 -0.00230
Ge13 -0.00052 -0.00058 -0.00056
Ge14 0.00120 0.00015 0.00195
Ge15 -0.00232 0.00149 0.00005
Ge16 0.00484 0.00461 0.00037
Ge17 -0.00682 0.00030 0.00626
Ge18 -0.00051 -0.00009 -0.00009
Ge19 -0.00232 -0.00029 -0.00011
Ge20 -0.00132 -0.00021 0.00267
Ge21 -0.00034 0.00009 -0.00027
Ge22 -0.01259 0.00069 -0.00001
Ge23 0.10084 -0.01353 0.00034
Ge24 0.00443 0.00510 0.00117
Ba1 0.00312 -0.00036 -0.00070
Ba2 0.00276 0.00012 0.00107
Ba3 -0.00196 0.00060 -0.00064

Ge23 moved by -0.00008 0.00000 0.01500
Ti1 0.00106 -0.00049 0.00081
Ti2 -0.00008 0.00050 -0.00006
Ti3 0.00059 0.00010 0.00028
Ti4 -0.00036 -0.00095 -0.00219
Ti5 0.00007 -0.00103 0.00189
Ti6 -0.00182 0.00031 0.00001
Ti7 0.00043 0.00091 0.00036
Ti8 -0.00710 -0.00086 0.00791
Ti9 0.00159 -0.00015 0.01252
Ti10 0.00077 0.00010 -0.00033
Ti11 -0.00047 0.00083 0.00015
Ti12 0.00727 -0.00039 0.00966
Ge1 -0.00003 0.00011 0.00015
Ge2 0.00134 0.00024 0.00046
Ge3 -0.00241 -0.00044 -0.00014
Ge4 -0.00051 0.00001 0.00003
Ge5 -0.00040 -0.00049 -0.00020
Ge6 0.00263 0.00014 0.00182
Ge7 -0.00003 -0.00011 0.01656
Ge8 -0.00004 -0.00075 -0.00117
Ge9 0.00360 0.00012 0.00151
Ge10 0.00031 0.00020 0.00046
Ge11 -0.00134 -0.00037 0.00105
Ge12 0.00159 -0.00003 -0.00220
Ge13 -0.00021 -0.00060 -0.00056
Ge14 -0.00086 0.00030 0.00156
Ge15 -0.00035 0.00082 0.01641
Ge16 0.00338 0.00081 0.03378
Ge17 -0.00505 0.00016 0.00176
Ge18 0.00018 -0.00001 -0.00014
Ge19 -0.00239 -0.00029 -0.00052
Ge20 0.00051 -0.00015 -0.00022
Ge21 -0.00012 0.00008 -0.00002
Ge22 0.00093 0.00012 -0.00128
Ge23 -0.00100 -0.00062 -0.13554
Ge24 -0.00376 0.00147 0.03537
Ba1 0.00270 -0.00035 -0.00012
Ba2 0.00219 0.00013 0.00081
Ba3 -0.00283 0.00059 -0.00064

Ge23 moved by 0.00008 0.00000 -0.01500
Ti1 0.00100 -0.00049 -0.00174
Ti2 -0.00026 0.00048 0.00007
Ti3 0.00060 0.00011 -0.00024
Ti4 0.00014 -0.00096 0.00260
Ti5 0.00099 -0.00106 -0.00115
Ti6 0.00063 0.00033 0.00084
Ti7 0.00080 0.00090 -0.00039
Ti8 0.00584 -0.00084 -0.00830
Ti9 0.00062 -0.00015 -0.01374
Ti10 -0.00151 0.00011 0.00050
Ti11 -0.00052 0.00081 0.00005
Ti12 -0.00821 -0.00041 -0.00905
Ge1 -0.00014 0.00013 -0.00045
Ge2 0.00053 0.00022 -0.00053
Ge3 -0.00266 -0.00045 -0.00069
Ge4 0.00002 0.00002 -0.00013
Ge5 -0.00041 -0.00049 0.00023
Ge6 -0.00122 0.00016 -0.00191
Ge7 -0.00012 -0.00010 -0.01558
Ge8 -0.00028 -0.00075 0.00159
Ge9 -0.00447 0.00016 -0.00060
Ge10 0.00089 0.00021 -0.00058
Ge11 -0.00142 -0.00040 0.00102
Ge12 0.00044 -0.00003 -0.00025
Ge13 -0.00068 -0.00059 -0.00055
Ge14 0.00259 0.00028 -0.00155
Ge15 -0.00047 0.00083 -0.01663
Ge16 -0.00258 0.00079 -0.03659
Ge17 0.00349 0.00014 -0.00182
Ge18 0.00033 -0.00001 -0.00005
Ge19 -0.00197 -0.00026 -0.00033
Ge20 0.00136 -0.00016 0.00245
Ge21 -0.00019 0.00008 -0.00043
Ge22 0.00112 0.00012 0.00163
Ge23 -0.00121 -0.00059 0.13546
Ge24 0.00439 0.00147 -0.03335
Ba1 0.00278 -0.00036 -0.00028
Ba2 0.00204 0.00013 0.00103
Ba3 -0.00234 0.00059 -0.00061

Ge24 moved by 0.01492 -0.00153 -0.00001
Ti1 0.01825 -0.00103 -0.01239
Ti2 0.00041 0.00045 -0.00032
Ti3 0.00104 0.00012 0.00003
Ti4 -0.00072 -0.00063 0.00176
Ti5 -0.00099 -0.00117 0.00116
Ti6 -0.00003 0.00028 0.00083
Ti7 0.00103 0.00097 -0.00001
Ti8 -0.00169 -0.00048 -0.00180
Ti9 0.02177 -0.00080 0.01430
Ti10 -0.00289 -0.00003 -0.00015
Ti11 0.00006 0.00084 -0.00012
Ti12 0.03410 -0.00253 0.00020
Ge1 0.00002 0.00027 -0.00227
Ge2 0.00267 0.00028 0.00193
Ge3 -0.00257 -0.00045 -0.00045
Ge4 -0.00033 0.00002 0.00031
Ge5 -0.00015 -0.00048 0.00009
Ge6 0.00770 0.00021 0.00776
Ge7 -0.00462 -0.00390 0.00269
Ge8 0.00286 -0.00155 -0.00065
Ge9 0.00018 0.00037 0.00271
Ge10 0.00029 0.00023 -0.00008
Ge11 -0.00166 -0.00041 0.00107
Ge12 0.00038 -0.00003 -0.00149
Ge13 -0.00033 -0.00059 -0.00067
Ge14 0.00146 0.00017 -0.00012
Ge15 0.00102 0.00113 -0.00017
Ge16 0.00321 0.00005 -0.00013
Ge17 0.01069 0.00000 0.00124
Ge18 0.00196 0.00002 -0.00161
Ge19 -0.00218 -0.00032 -0.00029
Ge20 0.00226 -0.00037 0.00095
Ge21 -0.00027 0.00011 -0.00004
Ge22 0.00730 0.00012 -0.00597
Ge23 -0.00450 -0.00424 -0.00385
Ge24 -0.09766 0.01302 -0.00411
Ba1 0.00314 -0.00036 -0.00052
Ba2 0.00204 0.00011 0.00115
Ba3 -0.00328 0.00060 -0.00099

Ge24 moved by -0.01492 0.00153 0.00001
Ti1 -0.01726 0.00004 0.01238
Ti2 -0.00074 0.00054 0.00036
Ti3 0.00014 0.00009 0.00000
Ti4 0.00053 -0.00129 -0.00131
Ti5 0.00207 -0.00092 -0.00034
Ti6 -0.00109 0.00036 -0.00001
Ti7 0.00017 0.00085 -0.00001
Ti8 -0.00019 -0.00123 0.00190
Ti9 -0.02118 0.00049 -0.01668
Ti10 0.00220 0.00023 0.00034
Ti11 -0.00104 0.00080 0.00032
Ti12 -0.03380 0.00146 -0.00016
Ge1 -0.00017 -0.00003 0.00203
Ge2 -0.00080 0.00018 -0.00202
Ge3 -0.00250 -0.00043 -0.00038
Ge4 -0.00015 0.00001 -0.00044
Ge5 -0.00065 -0.00050 -0.00007
Ge6 -0.00620 0.00009 -0.00774
Ge7 0.00456 0.00373 -0.00247
Ge8 -0.00314 0.00005 0.00103
Ge9 -0.00098 -0.00010 -0.00174
Ge10 0.00090 0.00019 -0.00003
Ge11 -0.00110 -0.00036 0.00101
Ge12 0.00167 -0.00003 -0.00094
Ge13 -0.00054 -0.00060 -0.00044
Ge14 0.00027 0.00041 0.00013
Ge15 -0.00181 0.00054 0.00020
Ge16 -0.00233 0.00154 -0.00087
Ge17 -0.01225 0.00032 -0.00136
Ge18 -0.00146 -0.00004 0.00144
Ge19 -0.00219 -0.00023 -0.00057
Ge20 -0.00045 0.00007 0.00121
Ge21 -0.00003 0.00005 -0.00041
Ge22 -0.00507 0.00012 0.00621
Ge23 0.00349 0.00305 0.00434
Ge24 0.09850 -0.00983 0.00448
Ba1 0.00234 -0.00035 0.00014
Ba2 0.00217 0.00015 0.00070
Ba3 -0.00189 0.00057 -0.00027

Ge24 moved by -0.00008 0.00000 0.01500
Ti1 -0.00659 -0.00049 0.00955
Ti2 -0.00018 0.00048 -0.00008
Ti3 0.00083 0.00012 -0.00002
Ti4 -0.00010 -0.00096 0.00192
Ti5 0.00032 -0.00104 -0.00278
Ti6 0.00002 0.00034 0.00068
Ti7 0.00036 0.00090 -0.00006
Ti8 0.00024 -0.00085 0.00083
Ti9 0.01191 -0.00015 0.01247
Ti10 -0.00088 0.00009 0.00127
Ti11 -0.00065 0.00080 -0.00027
Ti12 -0.00059 -0.00039 0.00811
Ge1 -0.00185 0.00013 0.00147
Ge2 0.00202 0.00024 0.00006
Ge3 -0.00254 -0.00045 -0.00035
Ge4 0.00085 0.00002 0.00053
Ge5 -0.00033 -0.00049 -0.00004
Ge6 0.00644 0.00014 0.00153
Ge7 -0.00042 -0.00012 0.03809
Ge8 0.00004 -0.00074 0.01753
Ge9 0.00189 0.00015 0.00202
Ge10 0.00045 0.00021 0.00030
Ge11 -0.00140 -0.00038 0.00100
Ge12 0.00087 -0.00003 -0.00049
Ge13 -0.00061 -0.00060 -0.00050
Ge14 0.00071 0.00029 -0.00115
Ge15 -0.00052 0.00083 -0.00191
Ge16 -0.00035 0.00078 0.01807
Ge17 -0.00058 0.00015 -0.00348
Ge18 -0.00078 -0.00001 0.00003
Ge19 -0.00243 -0.00028 -0.00022
Ge20 0.00079 -0.00015 0.00186
Ge21 -0.00010 0.00008 -0.00020
Ge22 -0.00381 0.00012 0.00129
Ge23 -0.00162 -0.00057 0.03352
Ge24 -0.00286 0.00146 -0.14040
Ba1 0.00203 -0.00036 -0.00045
Ba2 0.00167 0.00013 0.00101
Ba3 -0.00228 0.00059 -0.00074

Ge24 moved by 0.00008 0.00000 -0.01500
Ti1 0.00792 -0.00049 -0.01011
Ti2 -0.00013 0.00051 0.00008
Ti3 0.00036 0.00009 0.00005
Ti4 -0.00018 -0.00095 -0.00135
Ti5 0.00075 -0.00105 0.00361
Ti6 -0.00113 0.00030 0.00016
Ti7 0.00085 0.00091 0.00004
Ti8 -0.00219 -0.00085 -0.00087
Ti9 -0.01109 -0.00015 -0.01433
Ti10 0.00014 0.00011 -0.00109
Ti11 -0.00034 0.00083 0.00048
Ti12 -0.00157 -0.00040 -0.00810
Ge1 0.00170 0.00011 -0.00172
Ge2 -0.00013 0.00022 -0.00012
Ge3 -0.00253 -0.00044 -0.00047
Ge4 -0.00130 0.00001 -0.00065
Ge5 -0.00046 -0.00049 0.00007
Ge6 -0.00495 0.00015 -0.00162
Ge7 0.00048 -0.00009 -0.03561
Ge8 -0.00022 -0.00076 -0.01686
Ge9 -0.00271 0.00013 -0.00107
Ge10 0.00071 0.00020 -0.00042
Ge11 -0.00135 -0.00039 0.00107
Ge12 0.00119 -0.00003 -0.00197
Ge13 -0.00026 -0.00060 -0.00060
Ge14 0.00102 0.00029 0.00118
Ge15 -0.00014 0.00082 0.00192
Ge16 0.00133 0.00082 -0.01935
Ge17 -0.00083 0.00016 0.00335
Ge18 0.00129 -0.00001 -0.00021
Ge19 -0.00193 -0.00028 -0.00063
Ge20 0.00110 -0.00015 0.00040
Ge21 -0.00020 0.00008 -0.00026
Ge22 0.00602 0.00012 -0.00095
Ge23 0.00084 -0.00063 -0.03522
Ge24 0.00488 0.00147 0.14076
Ba1 0.00344 -0.00035 0.00005
Ba2 0.00253 0.00013 0.00086
Ba3 -0.00290 0.00059 -0.00051

Ba1 moved by 0.01492 -0.00153 -0.00001
Ti1 0.00317 -0.00049 0.00061
Ti2 -0.00081 0.00055 0.00018
Ti3 0.00221 0.00009 0.00020
Ti4 -0.00011 -0.00094 0.00031
Ti5 0.00322 -0.00120 0.00050
Ti6 -0.00066 0.00033 0.00064
Ti7 0.00006 0.00088 -0.00025
Ti8 -0.00089 -0.00082 -0.00004
Ti9 0.00578 -0.00030 -0.00201
Ti10 -0.00073 0.00016 -0.00024
Ti11 -0.00114 0.00080 0.00019
Ti12 -0.00072 -0.00037 -0.00013
Ge1 0.00474 -0.00001 0.00590
Ge2 0.00078 0.00026 -0.00010
Ge3 0.00412 -0.00066 -0.00594
Ge4 0.01512 -0.00187 0.01654
Ge5 -0.00118 -0.00038 0.00044
Ge6 0.00069 0.00013 -0.00007
Ge7 -0.00043 -0.00009 0.00031
Ge8 0.00035 -0.00078 0.00065
Ge9 -0.00082 0.00008 0.00074
Ge10 0.00088 0.00021 -0.00014
Ge11 -0.00275 -0.00041 0.00102
Ge12 0.00082 -0.00007 -0.00158
Ge13 -0.00042 -0.00058 -0.00049
Ge14 0.00074 0.00028 -0.00007
Ge15 -0.00053 0.00086 0.00027
Ge16 0.00006 0.00078 -0.00019
Ge17 0.00696 -0.00003 -0.00769
Ge18 0.00039 -0.00001 -0.00004
Ge19 0.01045 -0.00079 0.00718
Ge20 0.01174 -0.00132 -0.01199
Ge21 -0.00126 0.00023 -0.00028
Ge22 0.00107 0.00012 0.00035
Ge23 -0.00086 -0.00058 -0.00005
Ge24 0.00080 0.00145 -0.00058
Ba1 -0.06031 0.00336 -0.00813
Ba2 -0.00006 0.00034 -0.00314
Ba3 -0.00050 0.00078 0.00712

Ba1 moved by -0.01492 0.00153 0.00001
Ti1 -0.00089 -0.00050 -0.00162
Ti2 0.00047 0.00043 -0.00018
Ti3 -0.00104 0.00012 -0.00016
Ti4 -0.00012 -0.00098 0.00010
Ti5 -0.00207 -0.00090 0.00040
Ti6 -0.00047 0.00031 0.00019
Ti7 0.00114 0.00093 0.00024
Ti8 -0.00102 -0.00088 0.00016
Ti9 -0.00404 0.00000 0.00071
Ti10 0.00003 0.00004 0.00044
Ti11 0.00012 0.00084 0.00000
Ti12 -0.00098 -0.00042 0.00016
Ge1 -0.00476 0.00025 -0.00597
Ge2 0.00106 0.00020 0.00002
Ge3 -0.00941 -0.00020 0.00536
Ge4 -0.01540 0.00180 -0.01630
Ge5 0.00040 -0.00061 -0.00040
Ge6 0.00073 0.00017 -0.00003
Ge7 0.00035 -0.00012 0.00045
Ge8 -0.00059 -0.00072 -0.00021
Ge9 0.00002 0.00019 0.00022
Ge10 0.00029 0.00021 0.00002
Ge11 0.00000 -0.00036 0.00105
Ge12 0.00126 0.00001 -0.00087
Ge13 -0.00046 -0.00062 -0.00062
Ge14 0.00099 0.00030 0.00008
Ge15 -0.00021 0.00080 -0.00024
Ge16 0.00082 0.00082 -0.00083
Ge17 -0.00811 0.00034 0.00726
Ge18 0.00010 -0.00001 -0.00014
Ge19 -0.01530 0.00029 -0.00836
Ge20 -0.00982 0.00096 0.01396
Ge21 0.00101 -0.00008 -0.00020
Ge22 0.00107 0.00012 -0.00001
Ge23 -0.00010 -0.00062 0.00004
Ge24 0.00001 0.00149 0.00081
Ba1 0.06516 -0.00395 0.00788
Ba2 0.00434 -0.00008 0.00496
Ba3 -0.00461 0.00039 -0.00839

Ba1 moved by -0.00008 0.00000 0.01500
Ti1 0.00045 -0.00049 -0.00180
Ti2 0.00024 0.00051 0.00008
Ti3 0.00039 0.00009 -0.00028
Ti4 0.00039 -0.00095 -0.00007
Ti5 0.00380 -0.00104 0.00049
Ti6 -0.00060 0.00033 0.00048
Ti7 0.00057 0.00091 -0.00032
Ti8 -0.00093 -0.00085 0.00035
Ti9 -0.00262 -0.00015 0.00079
Ti10 -0.00030 0.00010 0.00024
Ti11 -0.00090 0.00081 -0.00061
Ti12 -0.00105 -0.00041 -0.00015
Ge1 0.00209 0.00012 0.00594
Ge2 0.00089 0.00022 -0.00013
Ge3 -0.00614 -0.00044 0.00078
Ge4 0.02172 0.00002 0.02399
Ge5 0.00036 -0.00049 0.00111
Ge6 0.00078 0.00015 0.00011
Ge7 -0.00029 -0.00010 0.00161
Ge8 -0.00041 -0.00075 0.00035
Ge9 -0.00046 0.00014 -0.00062
Ge10 0.00045 0.00021 0.00013
Ge11 -0.00164 -0.00039 0.00072
Ge12 0.00130 -0.00003 -0.00121
Ge13 -0.00021 -0.00060 -0.00077
Ge14 0.00088 0.00029 -0.00018
Ge15 -0.00106 0.00083 0.00023
Ge16 0.00022 0.00080 -0.00099
Ge17 -0.00603 0.00015 0.00436
Ge18 0.00042 -0.00002 0.00005
Ge19 0.00091 -0.00026 0.00032
Ge20 -0.01261 -0.00015 0.02362
Ge21 -0.00056 0.00009 0.00116
Ge22 0.00109 0.00013 0.00011
Ge23 0.00002 -0.00061 0.00008
Ge24 0.00007 0.00148 -0.00012
Ba1 -0.00563 -0.00036 -0.08724
Ba2 -0.00160 0.00012 0.01453
Ba3 0.00597 0.00059 0.01287

Ba1 moved by 0.00008 0.00000 -0.01500
Ti1 0.00159 -0.00049 0.00075
Ti2 -0.00058 0.00048 -0.00008
Ti3 0.00081 0.00012 0.00030
Ti4 -0.00061 -0.00096 0.00049
Ti5 -0.00262 -0.00105 0.00040
Ti6 -0.00052 0.00031 0.00036
Ti7 0.00062 0.00091 0.00031
Ti8 -0.00098 -0.00085 -0.00022
Ti9 0.00437 -0.00014 -0.00209
Ti10 -0.00041 0.00010 -0.00006
Ti11 -0.00010 0.00082 0.00083
Ti12 -0.00065 -0.00038 0.00019
Ge1 -0.00222 0.00012 -0.00610
Ge2 0.00096 0.00024 0.00006
Ge3 0.00100 -0.00045 -0.00158
Ge4 -0.02156 0.00001 -0.02360
Ge5 -0.00115 -0.00049 -0.00106
Ge6 0.00064 0.00015 -0.00022
Ge7 0.00022 -0.00011 -0.00086
Ge8 0.00015 -0.00074 0.00007
Ge9 -0.00037 0.00014 0.00157
Ge10 0.00073 0.00021 -0.00025
Ge11 -0.00110 -0.00038 0.00133
Ge12 0.00079 -0.00003 -0.00129
Ge13 -0.00067 -0.00060 -0.00034
Ge14 0.00085 0.00029 0.00019
Ge15 0.00031 0.00083 -0.00021
Ge16 0.00065 0.00080 -0.00003
Ge17 0.00461 0.00016 -0.00459
Ge18 0.00007 0.00000 -0.00023
Ge19 -0.00524 -0.00029 -0.00118
Ge20 0.01495 -0.00015 -0.02204
Ge21 0.00025 0.00007 -0.00163
Ge22 0.00106 0.00011 0.00024
Ge23 -0.00101 -0.00060 -0.00009
Ge24 0.00074 0.00145 0.00037
Ba1 0.00990 -0.00035 0.08707
Ba2 0.00578 0.00014 -0.01248
Ba3 -0.01131 0.00059 -0.01433

Ba2 moved by 0.01492 -0.00153 -0.00001
Ti1 0.00227 -0.00045 0.00017
Ti2 -0.00064 0.00048 -0.00048
Ti3 0.00047 0.00004 -0.00006
Ti4 -0.00027 -0.00095 0.00029
Ti5 -0.00119 -0.00078 0.00082
Ti6 -0.00041 0.00031 0.00091
Ti7 -0.00131 0.00102 0.00210
Ti8 -0.00126 -0.00084 0.00003
Ti9 0.00322 -0.00021 -0.00065
Ti10 -0.00051 0.00012 0.00037
Ti11 -0.00129 0.00078 0.00129
Ti12 -0.00135 -0.00040 0.00000
Ge1 0.00055 0.00008 -0.00195
Ge2 0.00135 0.00024 0.00005
Ge3 0.00419 -0.00083 0.00534
Ge4 0.01251 -0.00141 -0.01401
Ge5 -0.00068 -0.00053 0.00069
Ge6 0.00078 0.00014 -0.00003
Ge7 -0.00045 -0.00011 0.00047
Ge8 -0.00014 -0.00076 0.00012
Ge9 -0.00032 0.00000 0.00253
Ge10 0.00109 0.00022 -0.00028
Ge11 0.00971 -0.00136 -0.01388
Ge12 0.00880 -0.00068 0.00713
Ge13 -0.00133 -0.00049 -0.00120
Ge14 0.00080 0.00028 0.00005
Ge15 -0.00035 0.00078 0.00019
Ge16 0.00071 0.00079 -0.00056
Ge17 -0.00141 0.00011 -0.00102
Ge18 0.00042 -0.00001 -0.00033
Ge19 -0.00314 -0.00027 0.00015
Ge20 -0.00117 -0.00015 0.00206
Ge21 0.00013 0.00005 -0.00152
Ge22 0.00112 0.00012 0.00003
Ge23 -0.00114 -0.00059 0.00006
Ge24 0.00034 0.00146 -0.00030
Ba1 0.00053 -0.00015 -0.00383
Ba2 -0.02629 0.00318 0.01876
Ba3 -0.00438 0.00077 -0.00352

Ba2 moved by -0.01492 0.00153 0.00001
Ti1 -0.00017 -0.00053 -0.00124
Ti2 0.00031 0.00051 0.00049
Ti3 0.00067 0.00017 0.00007
Ti4 0.00004 -0.00097 0.00013
Ti5 0.00222 -0.00129 -0.00001
Ti6 -0.00073 0.00034 -0.00006
Ti7 0.00256 0.00080 -0.00215
Ti8 -0.00065 -0.00086 0.00009
Ti9 -0.00149 -0.00009 -0.00053
Ti10 -0.00019 0.00008 -0.00019
Ti11 0.00026 0.00086 -0.00108
Ti12 -0.00035 -0.00040 0.00004
Ge1 -0.00072 0.00015 0.00161
Ge2 0.00050 0.00022 -0.00012
Ge3 -0.00941 -0.00003 -0.00636
Ge4 -0.01253 0.00134 0.01349
Ge5 -0.00013 -0.00044 -0.00067
Ge6 0.00063 0.00015 -0.00007
Ge7 0.00039 -0.00010 0.00029
Ge8 -0.00008 -0.00073 0.00031
Ge9 -0.00047 0.00026 -0.00149
Ge10 0.00008 0.00020 0.00017
Ge11 -0.01291 0.00067 0.01638
Ge12 -0.00658 0.00058 -0.00935
Ge13 0.00050 -0.00070 0.00010
Ge14 0.00091 0.00030 -0.00003
Ge15 -0.00039 0.00087 -0.00017
Ge16 0.00019 0.00081 -0.00047
Ge17 -0.00009 0.00020 0.00089
Ge18 0.00006 -0.00001 0.00014
Ge19 -0.00125 -0.00028 -0.00097
Ge20 0.00306 -0.00016 0.00017
Ge21 -0.00044 0.00012 0.00105
Ge22 0.00102 0.00012 0.00031
Ge23 0.00016 -0.00061 -0.00007
Ge24 0.00046 0.00148 0.00055
Ba1 0.00492 -0.00056 0.00355
Ba2 0.03031 -0.00289 -0.01695
Ba3 -0.00071 0.00040 0.00215

Ba2 moved by -0.00008 0.00000 0.01500
Ti1 0.00047 -0.00048 -0.00059
Ti2 -0.00038 0.00049 0.00012
Ti3 -0.00010 0.00011 -0.00004
Ti4 -0.00074 -0.00097 0.00031
Ti5 0.00030 -0.00103 -0.00078
Ti6 -0.00044 0.00031 0.00026
Ti7 -0.00017 0.00092 -0.00034
Ti8 -0.00083 -0.00085 0.00009
Ti9 0.00092 -0.00014 -0.00088
Ti10 -0.00030 0.00010 0.00014
Ti11 -0.00081 0.00082 0.00037
Ti12 -0.00103 -0.00039 -0.00004
Ge1 0.00094 0.00012 0.00122
Ge2 0.00108 0.00023 0.00004
Ge3 0.00434 -0.00043 0.00723
Ge4 -0.01314 0.00001 0.00891
Ge5 -0.00109 -0.00050 0.00000
Ge6 0.00060 0.00016 -0.00015
Ge7 0.00034 -0.00011 0.00032
Ge8 0.00018 -0.00073 0.00018
Ge9 -0.00020 0.00014 0.00075
Ge10 0.00097 0.00021 -0.00022
Ge11 -0.01381 -0.00038 0.00903
Ge12 0.00971 -0.00003 0.00901
Ge13 0.00149 -0.00060 0.00051
Ge14 0.00078 0.00029 -0.00011
Ge15 -0.00012 0.00081 0.00052
Ge16 0.00073 0.00080 -0.00070
Ge17 -0.00089 0.00015 -0.00074
Ge18 0.00051 -0.00001 -0.00003
Ge19 -0.00183 -0.00028 -0.00112
Ge20 0.00034 -0.00015 0.00120
Ge21 -0.00017 0.00008 -0.00108
Ge22 0.00103 0.00012 0.00021
Ge23 -0.00064 -0.00061 -0.00012
Ge24 0.00063 0.00147 0.00020
Ba1 -0.00126 -0.00036 0.01322
Ba2 0.02012 0.00012 -0.05920
Ba3 -0.00753 0.00059 0.01225

Ba2 moved by 0.00008 0.00000 -0.01500
Ti1 0.00161 -0.00050 -0.00050
Ti2 0.00003 0.00050 -0.00011
Ti3 0.00126 0.00010 0.00003
Ti4 0.00051 -0.00095 0.00011
Ti5 0.00079 -0.00105 0.00160
Ti6 -0.00069 0.00033 0.00057
Ti7 0.00141 0.00090 0.00033
Ti8 -0.00110 -0.00085 0.00004
Ti9 0.00077 -0.00016 -0.00030
Ti10 -0.00041 0.00010 0.00003
Ti11 -0.00021 0.00082 -0.00015
Ti12 -0.00067 -0.00040 0.00007
Ge1 -0.00113 0.00012 -0.00153
Ge2 0.00078 0.00023 -0.00011
Ge3 -0.00962 -0.00046 -0.00830
Ge4 0.01294 0.00001 -0.00908
Ge5 0.00031 -0.00048 0.00001
Ge6 0.00082 0.00014 0.00004
Ge7 -0.00041 -0.00010 0.00043
Ge8 -0.00043 -0.00077 0.00025
Ge9 -0.00064 0.00014 0.00024
Ge10 0.00022 0.00021 0.00010
Ge11 0.01077 -0.00038 -0.00692
Ge12 -0.00739 -0.00003 -0.01120
Ge13 -0.00234 -0.00060 -0.00159
Ge14 0.00095 0.00029 0.00012
Ge15 -0.00063 0.00085 -0.00050
Ge16 0.00017 0.00080 -0.00033
Ge17 -0.00061 0.00016 0.00063
Ge18 -0.00002 -0.00001 -0.00015
Ge19 -0.00254 -0.00027 0.00028
Ge20 0.00156 -0.00015 0.00107
Ge21 -0.00013 0.00008 0.00060
Ge22 0.00111 0.00012 0.00014
Ge23 -0.00034 -0.00059 0.00010
Ge24 0.00018 0.00147 0.00005
Ba1 0.00684 -0.00036 -0.01379
Ba2 -0.01601 0.00014 0.06103
Ba3 0.00225 0.00059 -0.01336

Ba3 moved by 0.01492 -0.00153 -0.00001
Ti1 0.00170 -0.00048 0.00102
Ti2 0.00011 0.00050 0.00000
Ti3 0.00351 -0.00001 -0.00195
Ti4 -0.00051 -0.00097 0.00018
Ti5 0.00096 -0.00106 -0.00070
Ti6 -0.00013 0.00017 0.00151
Ti7 0.00300 0.00075 0.00084
Ti8 -0.00125 -0.00087 0.00005
Ti9 0.00369 -0.00021 -0.00037
Ti10 -0.00029 -0.00007 -0.00064
Ti11 0.00203 0.00066 -0.00110
Ti12 -0.00079 -0.00038 -0.00018
Ge1 -0.00008 0.00014 -0.00039
Ge2 0.00123 0.00024 0.00001
Ge3 -0.00199 -0.00048 -0.00055
Ge4 -0.00163 0.00000 -0.00031
Ge5 -0.00079 -0.00055 0.00007
Ge6 0.00066 0.00015 0.00011
Ge7 -0.00022 -0.00009 0.00016
Ge8 -0.00036 -0.00075 0.00009
Ge9 -0.00096 0.00032 0.00168
Ge10 0.00095 0.00019 -0.00010
Ge11 0.01308 -0.00195 0.01772
Ge12 0.00686 -0.00043 -0.00640
Ge13 0.00283 -0.00076 0.00257
Ge14 0.00090 0.00031 -0.00005
Ge15 -0.00065 0.00084 0.00036
Ge16 0.00015 0.00083 -0.00077
Ge17 -0.00180 0.00030 -0.00096
Ge18 -0.00009 -0.00004 0.00002
Ge19 0.00855 -0.00134 -0.01213
Ge20 0.01334 -0.00092 0.00824
Ge21 0.00616 -0.00013 -0.00420
Ge22 0.00116 0.00018 0.00002
Ge23 -0.00111 -0.00062 -0.00025
Ge24 -0.00029 0.00148 0.00043
Ba1 0.00477 -0.00015 0.00840
Ba2 0.00026 0.00031 -0.00393
Ba3 -0.06299 0.00486 -0.00852

Ba3 moved by -0.01492 0.00153 0.00001
Ti1 0.00038 -0.00050 -0.00202
Ti2 -0.00046 0.00049 0.00000
Ti3 -0.00240 0.00022 0.00205
Ti4 0.00027 -0.00095 0.00024
Ti5 0.00013 -0.00103 0.00150
Ti6 -0.00099 0.00048 -0.00071
Ti7 -0.00185 0.00107 -0.00093
Ti8 -0.00070 -0.00084 0.00007
Ti9 -0.00197 -0.00009 -0.00087
Ti10 -0.00041 0.00028 0.00085
Ti11 -0.00325 0.00098 0.00129
Ti12 -0.00093 -0.00042 0.00022
Ge1 -0.00008 0.00010 0.00010
Ge2 0.00062 0.00022 -0.00008
Ge3 -0.00311 -0.00040 -0.00030
Ge4 0.00111 0.00003 0.00021
Ge5 0.00000 -0.00043 -0.00003
Ge6 0.00076 0.00015 -0.00022
Ge7 0.00015 -0.00012 0.00059
Ge8 0.00011 -0.00075 0.00034
Ge9 0.00013 -0.00004 -0.00070
Ge10 0.00022 0.00022 -0.00002
Ge11 -0.01607 0.00128 -0.01601
Ge12 -0.00460 0.00033 0.00370
Ge13 -0.00389 -0.00043 -0.00382
Ge14 0.00082 0.00027 0.00007
Ge15 -0.00010 0.00082 -0.00034
Ge16 0.00074 0.00076 -0.00026
Ge17 0.00025 0.00002 0.00081
Ge18 0.00057 0.00002 -0.00020
Ge19 -0.01300 0.00085 0.01161
Ge20 -0.01098 0.00055 -0.00568
Ge21 -0.00680 0.00030 0.00395
Ge22 0.00099 0.00006 0.00032
Ge23 0.00014 -0.00059 0.00024
Ge24 0.00110 0.00146 -0.00018
Ba1 0.00066 -0.00055 -0.00879
Ba2 0.00394 -0.00005 0.00583
Ba3 0.05849 -0.00381 0.00715

Ba3 moved by -0.00008 0.00000 0.01500
Ti1 0.00102 -0.00048 -0.00082
Ti2 -0.00034 0.00049 -0.00017
Ti3 -0.00136 0.00011 0.00263
Ti4 -0.00004 -0.00097 0.00011
Ti5 0.00078 -0.00106 0.00025
Ti6 -0.00127 0.00033 0.00077
Ti7 0.00313 0.00090 0.00248
Ti8 -0.00140 -0.00084 0.00033
Ti9 0.00097 -0.00016 -0.00015
Ti10 0.00025 0.00011 0.00058
Ti11 0.00010 0.00082 0.00174
Ti12 -0.00036 -0.00041 0.00057
Ge1 -0.00006 0.00012 -0.00047
Ge2 0.00091 0.00023 -0.00010
Ge3 -0.00370 -0.00045 -0.00188
Ge4 -0.00068 0.00001 -0.00086
Ge5 -0.00048 -0.00049 -0.00124
Ge6 0.00084 0.00015 -0.00005
Ge7 -0.00014 -0.00012 0.00024
Ge8 -0.00008 -0.00075 0.00022
Ge9 -0.00037 0.00015 0.00145
Ge10 0.00023 0.00021 -0.00006
Ge11 0.01997 -0.00039 0.02668
Ge12 -0.00273 -0.00003 -0.00055
Ge13 0.00008 -0.00060 0.00177
Ge14 0.00088 0.00029 -0.00001
Ge15 -0.00029 0.00085 -0.00023
Ge16 0.00068 0.00079 -0.00036
Ge17 -0.00073 0.00015 0.00108
Ge18 -0.00005 -0.00001 -0.00023
Ge19 -0.01689 -0.00028 0.02334
Ge20 0.00401 -0.00014 0.00174
Ge21 -0.00382 0.00008 0.00204
Ge22 0.00102 0.00012 -0.00033
Ge23 -0.00047 -0.00060 -0.00002
Ge24 0.00005 0.00148 0.00000
Ba1 0.01061 -0.00036 0.01350
Ba2 -0.00067 0.00013 0.01367
Ba3 -0.00962 0.00058 -0.08767

Ba3 moved by 0.00008 0.00000 -0.01500
Ti1 0.00104 -0.00050 -0.00026
Ti2 -0.00001 0.00050 0.00017
Ti3 0.00249 0.00010 -0.00254
Ti4 -0.00019 -0.00095 0.00030
Ti5 0.00034 -0.00103 0.00057
Ti6 0.00017 0.00031 0.00006
Ti7 -0.00201 0.00091 -0.00254
Ti8 -0.00053 -0.00086 -0.00020
Ti9 0.00073 -0.00014 -0.00108
Ti10 -0.00094 0.00009 -0.00041
Ti11 -0.00101 0.00082 -0.00154
Ti12 -0.00135 -0.00038 -0.00054
Ge1 -0.00011 0.00012 0.00021
Ge2 0.00095 0.00023 0.00003
Ge3 -0.00143 -0.00044 0.00105
Ge4 0.00013 0.00002 0.00077
Ge5 -0.00029 -0.00049 0.00128
Ge6 0.00058 0.00014 -0.00005
Ge7 0.00008 -0.00009 0.00052
Ge8 -0.00016 -0.00075 0.00022
Ge9 -0.00047 0.00013 -0.00049
Ge10 0.00095 0.00021 -0.00006
Ge11 -0.02343 -0.00038 -0.02515
Ge12 0.00481 -0.00004 -0.00194
Ge13 -0.00101 -0.00059 -0.00294
Ge14 0.00084 0.00029 0.00003
Ge15 -0.00045 0.00081 0.00024
Ge16 0.00021 0.00081 -0.00066
Ge17 -0.00077 0.00016 -0.00121
Ge18 0.00053 -0.00001 0.00005
Ge19 0.01203 -0.00028 -0.02351
Ge20 -0.00218 -0.00016 0.00052
Ge21 0.00342 0.00008 -0.00245
Ge22 0.00112 0.00012 0.00067
Ge23 -0.00050 -0.00061 0.00001
Ge24 0.00076 0.00145 0.00025
Ba1 -0.00497 -0.00036 -0.01369
Ba2 0.00500 0.00013 -0.01197
Ba3 0.00558 0.00059 0.08627
```

### The modes' shifts

Each relaxed mode's eigenvector was applied to the two cells' dynamical matrices, which gives its frequency in each to first order and keeps the modes paired. The bulk modulus from the two cells is 2.1621/0.02400 = 90.1 GPa. For the highest mode the slope is (318.60 − 309.62)/2.1621 = 4.16 cm⁻¹ per GPa, and its Grüneisen parameter, the modulus times the slope over the frequency, is 90.1 × 4.16/314.1 = 1.19. An error bar is half the difference between the slopes from squeezing and from stretching, so it holds both the noise and the curvature.

| cm⁻¹ | Symmetry | Squeezed | Stretched | Slope (cm⁻¹ per GPa) | Grüneisen parameter | Kinetic energy and motion |
| --- | --- | --- | --- | --- | --- | --- |
| 24.08 | A′ | 25.93 | 22.37 | 1.65 ± 0.02 | 6.16 | Ba 77%, Ge 21% |
| 40.94 | A′ | 41.70 | 40.25 | 0.67 ± 0.02 | 1.47 | Ge 64%, Ti 21%, Ba 15% |
| 43.76 | A″ | 45.23 | 42.35 | 1.33 ± 0.02 | 2.73 | Ge 63%, Ba 20%, Ti 18% |
| 46.85 | A′ | 47.84 | 45.93 | 0.88 ± 0.01 | 1.70 | Ge 57%, Ba 25%, Ti 18% |
| 52.96 | A″ | 54.32 | 51.64 | 1.24 ± 0.02 | 2.10 | Ba 45%, Ge 40% |
| 62.09 | A′ | 63.44 | 60.86 | 1.19 ± 0.02 | 1.73 | Ge 68%, Ba 16%, Ti 15% |
| 62.31 | A″ | 64.53 | 60.17 | 2.02 ± 0.02 | 2.92 | Ba 94% |
| 67.35 | A′ | 68.59 | 66.17 | 1.12 ± 0.01 | 1.50 | Ge 62%, Ba 21%, Ti 17% |
| 73.33 | A′ | 74.67 | 72.03 | 1.22 ± 0.02 | 1.50 | Ge 64%, Ba 25% |
| 73.98 | A″ | 75.45 | 72.53 | 1.35 ± 0.04 | 1.64 | Ba 57%, Ge 35% |
| 76.04 | A′ | 77.90 | 74.25 | 1.69 ± 0.02 | 2.00 | Ge 70%, Ba 19% |
| 76.95 | A′ | 77.67 | 76.23 | 0.66 ± 0.02 | 0.78 | Ge 62%, Ba 32% |
| 80.24 | A′ | 81.64 | 78.86 | 1.29 ± 0.03 | 1.44 | Ge 60%, Ba 32% |
| 81.79 | A′ | 83.39 | 80.24 | 1.46 ± 0.03 | 1.61 | Ge 81% |
| 83.17 | A′ | 85.41 | 80.97 | 2.05 ± 0.04 | 2.22 | Ba 61%, Ge 32% |
| 83.60 | A″ | 85.64 | 81.63 | 1.86 ± 0.02 | 2.00 | Ge 48%, Ba 40% |
| 85.88 | A′ | 87.38 | 84.41 | 1.37 ± 0.03 | 1.44 | Ge 74% |
| 96.14 | A″ | 98.46 | 93.87 | 2.12 ± 0.04 | 1.99 | Ge 90% |
| 97.09 | A′ | 99.03 | 95.17 | 1.78 ± 0.04 | 1.66 | Ge 73%, Ti 19% |
| 98.08 | A′ | 99.42 | 96.78 | 1.22 ± 0.02 | 1.12 | Ge 71%, Ti 16% |
| 102.27 | A′ | 104.11 | 100.46 | 1.69 ± 0.04 | 1.48 | Ge 84% |
| 107.50 | A′ | 109.64 | 105.43 | 1.95 ± 0.03 | 1.63 | Ge 58%, Ba 26%, Ti 16% |
| 107.61 | A″ | 109.81 | 105.46 | 2.01 ± 0.03 | 1.68 | Ge 89% |
| 109.34 | A″ | 111.75 | 107.01 | 2.19 ± 0.03 | 1.81 | Ge 84% |
| 110.49 | A″ | 112.66 | 108.36 | 1.99 ± 0.05 | 1.62 | Ge 80% |
| 111.92 | A′ | 113.54 | 110.35 | 1.48 ± 0.03 | 1.19 | Ge 75%, Ti 23% |
| 112.35 | A″ | 114.90 | 109.84 | 2.34 ± 0.05 | 1.88 | Ge 86% |
| 113.85 | A′ | 115.94 | 111.79 | 1.92 ± 0.05 | 1.52 | Ge 82% |
| 116.01 | A′ | 118.33 | 113.74 | 2.13 ± 0.04 | 1.65 | Ge 76% |
| 119.01 | A′ | 120.63 | 117.41 | 1.49 ± 0.03 | 1.13 | Ge 77%, Ti 19% |
| 121.33 | A′ | 123.97 | 118.75 | 2.42 ± 0.04 | 1.79 | Ge 68%, Ba 25% |
| 124.94 | A″ | 127.43 | 122.48 | 2.29 ± 0.06 | 1.65 | Ge 78%, Ti 22% |
| 125.77 | A′ | 127.97 | 123.61 | 2.01 ± 0.04 | 1.44 | Ge 75%, Ba 19% |
| 127.56 | A″ | 130.05 | 125.08 | 2.30 ± 0.07 | 1.62 | Ge 77%, Ti 23% |
| 134.17 | A′ | 136.49 | 131.91 | 2.12 ± 0.04 | 1.42 | Ge 67%, Ba 17%, Ti 16% |
| 137.71 | A′ | 140.40 | 135.07 | 2.47 ± 0.05 | 1.61 | Ge 70%, Ti 16% |
| 139.20 | A′ | 141.60 | 136.84 | 2.20 ± 0.05 | 1.42 | Ge 69%, Ba 16%, Ti 15% |
| 141.35 | A″ | 143.91 | 138.80 | 2.37 ± 0.06 | 1.51 | Ge 82%, Ti 18% |
| 143.05 | A″ | 145.74 | 140.37 | 2.48 ± 0.07 | 1.56 | Ge 52%, Ti 48% |
| 143.51 | A′ | 146.11 | 140.94 | 2.39 ± 0.06 | 1.50 | Ge 71%, Ba 18% |
| 145.48 | A″ | 148.02 | 142.97 | 2.33 ± 0.06 | 1.44 | Ge 89% |
| 145.88 | A′ | 147.95 | 143.82 | 1.91 ± 0.05 | 1.18 | Ge 82%, Ti 16% |
| 147.37 | A′ | 149.48 | 145.30 | 1.93 ± 0.05 | 1.18 | Ge 80% |
| 150.15 | A′ | 152.11 | 148.20 | 1.81 ± 0.05 | 1.09 | Ge 96% |
| 150.42 | A′ | 152.24 | 148.61 | 1.68 ± 0.05 | 1.01 | Ge 94% |
| 154.82 | A′ | 157.32 | 152.37 | 2.29 ± 0.05 | 1.33 | Ge 84% |
| 157.67 | A′ | 160.04 | 155.33 | 2.18 ± 0.05 | 1.24 | Ge 84%, Ti 15% |
| 160.00 | A′ | 162.46 | 157.59 | 2.25 ± 0.05 | 1.27 | Ge 83% |
| 162.41 | A′ | 164.64 | 160.21 | 2.05 ± 0.05 | 1.14 | Ge 89% |
| 162.98 | A′ | 165.37 | 160.61 | 2.21 ± 0.05 | 1.22 | Ge 84%, Ti 15% |
| 168.21 | A′ | 170.72 | 165.74 | 2.30 ± 0.05 | 1.23 | Ge 87% |
| 170.21 | A′ | 171.97 | 168.50 | 1.61 ± 0.03 | 0.85 | Ge 82% |
| 171.87 | A′ | 174.54 | 169.24 | 2.45 ± 0.06 | 1.28 | Ge 94% |
| 175.40 | A″ | 179.03 | 171.79 | 3.35 ± 0.09 | 1.72 | Ge 57%, Ti 43%; stretches Ge–Ge |
| 175.98 | A′ | 178.88 | 173.11 | 2.67 ± 0.06 | 1.37 | Ge 86% |
| 177.01 | A′ | 180.11 | 173.97 | 2.84 ± 0.06 | 1.44 | Ge 72%, Ti 28% |
| 177.92 | A′ | 180.58 | 175.30 | 2.45 ± 0.06 | 1.24 | Ge 87% |
| 181.96 | A″ | 185.59 | 178.38 | 3.34 ± 0.08 | 1.65 | Ge 56%, Ti 44%; stretches Ge–Ge and Ti–Ge |
| 182.63 | A′ | 185.90 | 179.41 | 3.00 ± 0.07 | 1.48 | Ge 75%, Ti 25% |
| 185.45 | A″ | 189.32 | 181.62 | 3.56 ± 0.08 | 1.73 | Ti 58%, Ge 42% |
| 187.68 | A′ | 190.97 | 184.43 | 3.02 ± 0.07 | 1.45 | Ge 74%, Ti 25% |
| 190.03 | A″ | 193.58 | 186.49 | 3.28 ± 0.09 | 1.55 | Ge 52%, Ti 48%; stretches Ge–Ge and Ti–Ge |
| 191.74 | A″ | 195.32 | 188.19 | 3.30 ± 0.08 | 1.55 | Ge 54%, Ti 45% |
| 194.61 | A″ | 198.39 | 190.85 | 3.48 ± 0.09 | 1.61 | Ge 55%, Ti 45% |
| 195.42 | A′ | 198.68 | 192.22 | 2.99 ± 0.06 | 1.38 | Ge 71%, Ti 28% |
| 198.24 | A″ | 201.94 | 194.58 | 3.40 ± 0.08 | 1.55 | Ge 82%, Ti 18%; stretches Ge–Ge |
| 199.32 | A′ | 202.62 | 196.05 | 3.04 ± 0.08 | 1.37 | Ge 91%; stretches Ge–Ge |
| 205.46 | A′ | 209.28 | 201.70 | 3.51 ± 0.08 | 1.54 | Ge 86%; stretches Ge–Ge |
| 206.42 | A″ | 210.41 | 202.43 | 3.69 ± 0.11 | 1.61 | Ti 64%, Ge 36% |
| 209.66 | A′ | 212.71 | 206.64 | 2.80 ± 0.07 | 1.21 | Ge 76%, Ti 24% |
| 209.74 | A″ | 213.87 | 205.65 | 3.80 ± 0.09 | 1.63 | Ge 84%, Ti 16%; stretches Ge–Ge |
| 212.86 | A′ | 217.37 | 208.39 | 4.15 ± 0.11 | 1.76 | Ge 95%; stretches Ge–Ge |
| 213.32 | A″ | 217.76 | 208.92 | 4.09 ± 0.09 | 1.73 | Ge 93%; stretches Ge–Ge |
| 213.40 | A′ | 217.15 | 209.67 | 3.46 ± 0.09 | 1.46 | Ge 64%, Ti 36% |
| 218.12 | A′ | 221.74 | 214.55 | 3.33 ± 0.07 | 1.37 | Ge 79%, Ti 21%; stretches Ge–Ge |
| 219.17 | A′ | 222.72 | 215.67 | 3.26 ± 0.08 | 1.34 | Ge 70%, Ti 29%; stretches Ge–Ge and Ti–Ge |
| 220.79 | A″ | 225.35 | 216.27 | 4.20 ± 0.10 | 1.71 | Ge 67%, Ti 33% |
| 224.43 | A′ | 228.26 | 220.63 | 3.53 ± 0.09 | 1.42 | Ge 51%, Ti 48%; stretches Ti–Ge |
| 226.35 | A′ | 230.81 | 221.95 | 4.10 ± 0.09 | 1.63 | Ti 69%, Ge 31%; stretches Ti–Ge |
| 231.27 | A′ | 235.73 | 226.86 | 4.10 ± 0.10 | 1.60 | Ge 60%, Ti 40%; stretches Ti–Ge |
| 232.44 | A″ | 237.41 | 227.49 | 4.59 ± 0.12 | 1.78 | Ti 68%, Ge 32%; stretches Ti–Ge |
| 234.06 | A′ | 238.50 | 229.68 | 4.08 ± 0.10 | 1.57 | Ti 57%, Ge 43%; stretches Ti–Ge |
| 234.49 | A″ | 239.38 | 229.62 | 4.51 ± 0.13 | 1.73 | Ti 68%, Ge 32%; stretches Ti–Ge |
| 237.63 | A′ | 242.12 | 233.18 | 4.14 ± 0.10 | 1.57 | Ti 55%, Ge 45%; stretches Ti–Ge |
| 237.86 | A″ | 243.25 | 232.52 | 4.96 ± 0.12 | 1.88 | Ge 64%, Ti 36%; stretches Ti–Ge |
| 239.99 | A′ | 244.45 | 235.58 | 4.10 ± 0.10 | 1.54 | Ti 65%, Ge 35%; stretches Ti–Ge |
| 240.51 | A′ | 245.04 | 236.04 | 4.16 ± 0.10 | 1.56 | Ti 68%, Ge 32%; stretches Ti–Ge |
| 242.23 | A′ | 246.58 | 237.93 | 4.00 ± 0.10 | 1.49 | Ti 65%, Ge 35%; stretches Ti–Ge |
| 242.76 | A″ | 247.57 | 237.98 | 4.44 ± 0.11 | 1.65 | Ge 64%, Ti 36%; stretches Ti–Ge |
| 247.72 | A′ | 252.03 | 243.48 | 3.95 ± 0.09 | 1.44 | Ti 61%, Ge 39%; stretches Ti–Ge |
| 248.70 | A′ | 253.04 | 244.41 | 3.99 ± 0.09 | 1.45 | Ti 68%, Ge 32%; stretches Ti–Ge |
| 249.89 | A′ | 254.73 | 245.11 | 4.45 ± 0.10 | 1.60 | Ti 73%, Ge 27%; stretches Ti–Ge |
| 250.01 | A′ | 254.52 | 245.55 | 4.15 ± 0.10 | 1.49 | Ti 72%, Ge 28%; stretches Ti–Ge |
| 252.50 | A″ | 257.65 | 247.37 | 4.75 ± 0.13 | 1.70 | Ge 55%, Ti 45%; stretches Ti–Ge |
| 253.30 | A′ | 257.89 | 248.78 | 4.22 ± 0.10 | 1.50 | Ti 70%, Ge 30%; stretches Ti–Ge |
| 254.40 | A′ | 258.92 | 249.94 | 4.15 ± 0.10 | 1.47 | Ti 65%, Ge 35%; stretches Ti–Ge |
| 254.43 | A″ | 258.87 | 250.01 | 4.10 ± 0.11 | 1.45 | Ge 71%, Ti 29%; stretches Ti–Ge |
| 256.93 | A″ | 262.06 | 251.83 | 4.73 ± 0.12 | 1.66 | Ge 55%, Ti 45%; stretches Ti–Ge |
| 257.67 | A′ | 262.14 | 253.26 | 4.11 ± 0.09 | 1.44 | Ti 70%, Ge 30%; stretches Ti–Ge |
| 258.60 | A″ | 263.88 | 253.34 | 4.88 ± 0.13 | 1.70 | Ti 55%, Ge 45%; stretches Ti–Ge |
| 261.90 | A′ | 266.72 | 257.17 | 4.42 ± 0.09 | 1.52 | Ti 71%, Ge 29%; stretches Ti–Ge |
| 262.89 | A′ | 267.23 | 258.60 | 3.99 ± 0.10 | 1.37 | Ti 62%, Ge 38%; stretches Ti–Ge |
| 263.21 | A″ | 268.58 | 257.87 | 4.95 ± 0.13 | 1.70 | Ti 55%, Ge 45%; stretches Ti–Ge |
| 265.33 | A′ | 269.67 | 261.04 | 3.99 ± 0.09 | 1.36 | Ti 68%, Ge 32%; stretches Ti–Ge |
| 266.64 | A′ | 271.10 | 262.23 | 4.11 ± 0.10 | 1.39 | Ti 69%, Ge 31%; stretches Ti–Ge |
| 269.72 | A″ | 275.14 | 264.30 | 5.01 ± 0.14 | 1.67 | Ge 61%, Ti 39%; stretches Ti–Ge |
| 271.13 | A′ | 276.14 | 266.18 | 4.61 ± 0.11 | 1.53 | Ti 71%, Ge 29%; stretches Ti–Ge |
| 273.14 | A′ | 277.36 | 268.96 | 3.89 ± 0.10 | 1.28 | Ti 61%, Ge 39%; stretches Ti–Ge |
| 275.85 | A″ | 280.15 | 271.58 | 3.96 ± 0.10 | 1.29 | Ge 87%; stretches Ti–Ge and Ge–Ge |
| 277.68 | A′ | 282.65 | 272.76 | 4.57 ± 0.11 | 1.48 | Ti 66%, Ge 34%; stretches Ti–Ge |
| 281.61 | A″ | 286.34 | 276.90 | 4.37 ± 0.12 | 1.40 | Ge 54%, Ti 46%; stretches Ti–Ge |
| 285.72 | A′ | 289.52 | 281.96 | 3.49 ± 0.09 | 1.10 | Ti 54%, Ge 46%; stretches Ti–Ge |
| 288.71 | A′ | 294.14 | 283.32 | 5.00 ± 0.13 | 1.56 | Ti 82%, Ge 18%; stretches Ti–Ge |
| 314.10 | A′ | 318.60 | 309.62 | 4.16 ± 0.12 | 1.19 | Ti 69%, Ge 31%; stretches Ti–Ge |

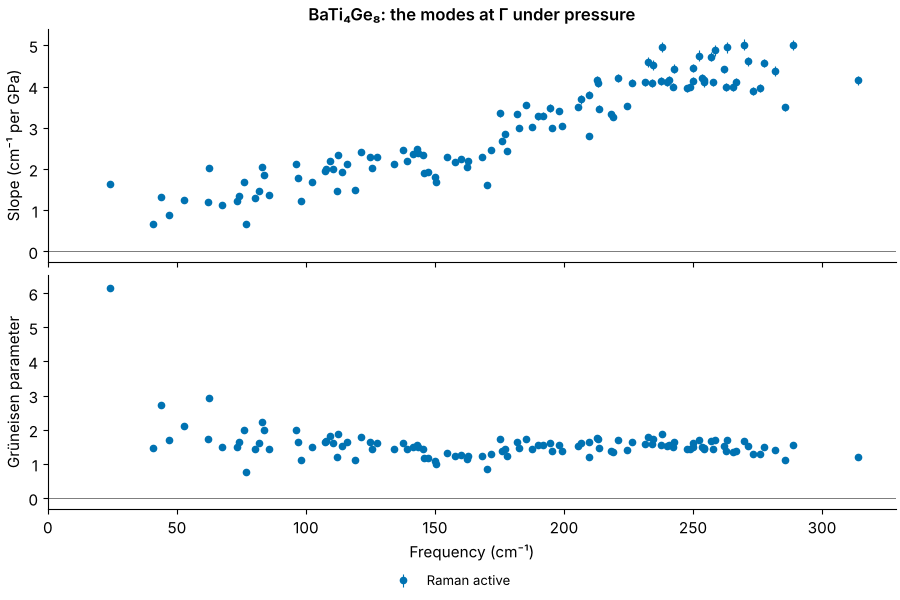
The slope with pressure (top) and the Grüneisen parameter (bottom) of each mode at Γ of polymorph S2 of BaTi4Ge8. An error bar is half the difference between the slopes from squeezing and from stretching.

The error bars are numerical, and rounded up. They leave out the functional's own error, which is usually the larger, and all effects of temperature.

```
Our DFT code, r²SCAN+rVV10, the stress and forces of a strained cell: 39 atoms (Cm at rest), 11×4×3 k-points, 500 eV, 24 s (median of 12 runs) on one NVIDIA H100 GPU
Our DFT code, r²SCAN+rVV10, the forces in the squeezed cell: 39 atoms (Cm at rest), 10×4×2 k-points, 500 eV, 6 s (median of 157 runs) on one NVIDIA H100 GPU
Our DFT code, r²SCAN+rVV10, the forces in the stretched cell: 39 atoms (Cm at rest), 10×4×2 k-points, 500 eV, 6 s (median of 157 runs) on one NVIDIA H100 GPU
```

## Thermal expansion and heat capacity of polymorph S2

The phonons here are calculated in the learned interatomic potential that was used for the structure search.

A harmonic crystal doesn't expand. A real one does because its frequencies change with strain, so that straining it can lower the phonons' free energy at the cost of some elastic energy. Two routes are taken. The first expands to first order about the static structure, which gives every direction. The second finds the least of the free energy over several volumes, which also gives the bulk modulus against temperature, but it keeps the static shape of the cell at each volume. Neither includes the change of frequency that the phonons' own amplitudes bring.

### Polymorph S2

The structure (Cm, 39 atoms) was taken from DFT and relaxed again in the learned potential, since phonons need a structure at rest in the forces that are used. Its volume went from 18.481 to 18.506 Å³ per atom, a change of 0.1%, and the furthest that an atom moved within the cell was 0.115 Å. The conventional cell is then a = 35.542, b = 3.705 and c = 10.961 Å, with α = 90.0°, β = 90.3° and γ = 90.0°.

The force constants come from moving each of the 39 atoms of the primitive cell by ±0.02 Å along three axes, in a supercell of 2184 atoms whose shortest repeat is 36.9 Å. On a mesh of 18×6×4 wave vectors, which avoids Γ, the frequencies reach 9.44 THz and average 5.26 THz. The lowest is 0.34 THz, so none is imaginary.

The mesh's modes are spread as follows, per atom of the crystal. Each mode is divided among the elements by their shares of its kinetic energy.

| Frequency (THz) | All | Ti | Ge | Ba |
| --- | --- | --- | --- | --- |
| 0.31 to 0.63 | 0.0076 | 0.0004 | 0.0021 | 0.0051 |
| 0.63 to 0.94 | 0.0247 | 0.0011 | 0.0065 | 0.0171 |
| 0.94 to 1.26 | 0.0112 | 0.0017 | 0.0067 | 0.0028 |
| 1.26 to 1.57 | 0.0222 | 0.0027 | 0.0126 | 0.0068 |
| 1.57 to 1.89 | 0.0602 | 0.0050 | 0.0336 | 0.0216 |
| 1.89 to 2.20 | 0.0914 | 0.0071 | 0.0480 | 0.0364 |
| 2.20 to 2.52 | 0.0995 | 0.0098 | 0.0614 | 0.0282 |
| 2.52 to 2.83 | 0.1142 | 0.0122 | 0.0702 | 0.0318 |
| 2.83 to 3.15 | 0.1321 | 0.0173 | 0.0952 | 0.0197 |
| 3.15 to 3.46 | 0.1354 | 0.0197 | 0.0986 | 0.0172 |
| 3.46 to 3.78 | 0.1511 | 0.0214 | 0.1139 | 0.0158 |
| 3.78 to 4.09 | 0.1404 | 0.0221 | 0.1099 | 0.0084 |
| 4.09 to 4.41 | 0.1712 | 0.0232 | 0.1401 | 0.0078 |
| 4.41 to 4.72 | 0.1629 | 0.0177 | 0.1400 | 0.0052 |
| 4.72 to 5.04 | 0.0938 | 0.0112 | 0.0795 | 0.0030 |
| 5.04 to 5.35 | 0.0959 | 0.0257 | 0.0692 | 0.0010 |
| 5.35 to 5.67 | 0.1226 | 0.0388 | 0.0831 | 0.0007 |
| 5.67 to 5.98 | 0.1320 | 0.0373 | 0.0942 | 0.0005 |
| 5.98 to 6.30 | 0.1396 | 0.0482 | 0.0909 | 0.0006 |
| 6.30 to 6.61 | 0.1471 | 0.0576 | 0.0890 | 0.0004 |
| 6.61 to 6.93 | 0.1273 | 0.0637 | 0.0633 | 0.0003 |
| 6.93 to 7.24 | 0.1649 | 0.0985 | 0.0662 | 0.0001 |
| 7.24 to 7.56 | 0.1524 | 0.0939 | 0.0585 | 0.0001 |
| 7.56 to 7.87 | 0.1474 | 0.0855 | 0.0619 | 0.0000 |
| 7.87 to 8.19 | 0.1231 | 0.0700 | 0.0531 | 0.0000 |
| 8.19 to 8.50 | 0.1216 | 0.0656 | 0.0559 | 0.0000 |
| 8.50 to 8.82 | 0.0664 | 0.0384 | 0.0279 | 0.0000 |
| 8.82 to 9.13 | 0.0163 | 0.0099 | 0.0064 | 0.0000 |
| 9.13 to 9.45 | 0.0256 | 0.0175 | 0.0082 | 0.0000 |

#### Heat capacity and entropy

With x = hν/kT, a mode adds k·x²eˣ/(eˣ − 1)² to the heat capacity, k[x/(eˣ − 1) − ln(1 − e⁻ˣ)] to the entropy, and hν/2 + kT ln(1 − e⁻ˣ) to the free energy. These are averaged over the mesh, and given per atom. The mean square frequency is 31.95 THz², which corresponds to a Debye temperature of (h/k)·√(5⟨ν²⟩/3) = 350 K.

| T (K) | Free energy (meV) | Energy (meV) | Entropy (k) | Cv (k) | Cv (J/(g K)) |
| --- | --- | --- | --- | --- | --- |
| 0 | 32.62 | 32.62 | 0.0000 | 0.0000 | 0.0000 |
| 30 | 32.54 | 32.83 | 0.1142 | 0.2829 | 0.0336 |
| 40 | 32.39 | 33.17 | 0.2266 | 0.5150 | 0.0612 |
| 50 | 32.14 | 33.72 | 0.3685 | 0.7678 | 0.0912 |
| 75 | 30.90 | 36.04 | 0.7962 | 1.3642 | 0.1621 |
| 100 | 28.69 | 39.50 | 1.2544 | 1.8168 | 0.2158 |
| 125 | 25.50 | 43.77 | 1.6956 | 2.1294 | 0.2530 |
| 150 | 21.40 | 48.60 | 2.1039 | 2.3425 | 0.2783 |
| 200 | 10.76 | 59.30 | 2.8165 | 2.5952 | 0.3083 |
| 250 | −2.70 | 70.80 | 3.4115 | 2.7292 | 0.3242 |
| 300 | −18.51 | 82.74 | 3.9166 | 2.8072 | 0.3335 |
| 350 | −36.35 | 94.95 | 4.3532 | 2.8562 | 0.3393 |
| 400 | −55.95 | 107.33 | 4.7369 | 2.8888 | 0.3432 |
| 450 | −77.11 | 119.83 | 5.0785 | 2.9115 | 0.3459 |
| 500 | −99.67 | 132.41 | 5.3862 | 2.9280 | 0.3478 |
| 600 | −148.46 | 157.74 | 5.9221 | 2.9497 | 0.3504 |
| 700 | −201.50 | 183.22 | 6.3779 | 2.9629 | 0.3520 |
| 800 | −258.21 | 208.79 | 6.7741 | 2.9715 | 0.3530 |
| 900 | −318.12 | 234.43 | 7.1245 | 2.9774 | 0.3537 |
| 1000 | −380.89 | 260.10 | 7.4384 | 2.9817 | 0.3542 |

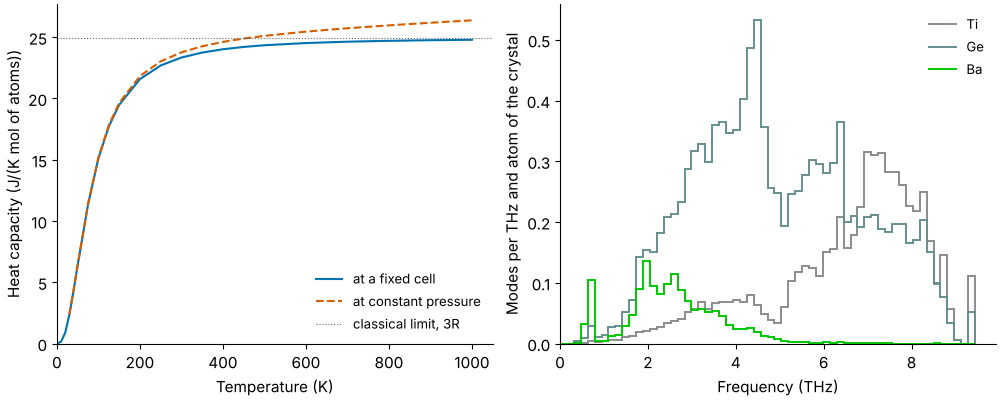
The lattice's heat capacity in S2 (left), and the density of the phonons from which it comes, divided among the elements by their shares of each mode's kinetic energy (right).

#### Stiffness

The cell was strained by ±0.6% in each of the six Voigt directions, with shears as engineering strains, and its atoms were relaxed each time. x, y and z are the Cartesian axes in which the conventional cell's unit vectors are a = (1.000, 0.000, 0.001), b = (0.000, 1.000, 0.000), c = (−0.006, 0.000, 1.000). Stresses are in GPa, and positive in tension.

| Strain | xx | yy | zz | yz | xz | xy | Energy (meV/atom) | Largest shift (Å) |
| --- | --- | --- | --- | --- | --- | --- | --- | --- |
| +xx | 0.819 | 0.295 | 0.280 | 0.000 | 0.011 | 0.000 | 0.286 | 0.015 |
| −xx | −0.851 | −0.310 | −0.295 | 0.000 | −0.012 | 0.000 | 0.291 | 0.016 |
| +yy | 0.298 | 1.082 | 0.380 | 0.000 | −0.008 | 0.000 | 0.377 | 0.008 |
| −yy | −0.309 | −1.119 | −0.401 | 0.000 | 0.009 | 0.000 | 0.385 | 0.008 |
| +zz | 0.282 | 0.381 | 0.838 | 0.000 | 0.001 | 0.000 | 0.292 | 0.010 |
| −zz | −0.292 | −0.400 | −0.867 | 0.000 | −0.001 | 0.000 | 0.299 | 0.010 |
| +yz | −0.002 | −0.009 | −0.007 | 0.530 | 0.000 | 0.000 | 0.184 | 0.002 |
| −yz | −0.002 | −0.009 | −0.007 | −0.530 | 0.000 | 0.000 | 0.184 | 0.002 |
| +xz | 0.013 | −0.009 | −0.001 | 0.000 | 0.249 | 0.000 | 0.087 | 0.024 |
| −xz | −0.015 | 0.008 | −0.004 | 0.000 | −0.254 | 0.000 | 0.088 | 0.015 |
| +xy | −0.005 | −0.004 | −0.004 | 0.000 | 0.000 | 0.291 | 0.101 | 0.021 |
| −xy | −0.005 | −0.004 | −0.004 | 0.000 | 0.000 | −0.291 | 0.101 | 0.021 |

Each column of the stiffness is the difference between two such stresses over 0.012. So C₁₁ = (0.819 − (−0.851))/0.012 = 139.1 GPa. Making the matrix symmetric and giving it the relaxed structure's symmetry changes no entry by more than 0.2 GPa.

| C (GPa) | xx | yy | zz | yz | xz | xy |
| --- | --- | --- | --- | --- | --- | --- |
| xx | 139.1 | 50.5 | 47.9 | 0.0 | 2.1 | 0.0 |
| yy | 50.5 | 183.4 | 65.1 | 0.0 | −1.4 | 0.0 |
| zz | 47.9 | 65.1 | 142.1 | 0.0 | 0.2 | 0.0 |
| yz | 0.0 | 0.0 | 0.0 | 88.3 | 0.0 | 0.0 |
| xz | 2.1 | −1.4 | 0.2 | 0.0 | 42.0 | 0.0 |
| xy | 0.0 | 0.0 | 0.0 | 0.0 | 0.0 | 48.5 |

Its least eigenvalue is 41.9 GPa, so it resists every strain. Its inverse is the compliance S, and one over the sum of S's upper left nine entries is the static bulk modulus under even pressure, 85.9 GPa.

#### Grüneisen parameters

The force constants were calculated again in each of the twelve strained cells. A mode with eigenvector e and angular frequency ω then has γᵢ = −⟨e|∂D/∂εᵢ|e⟩/(2ω²) = −∂ln ω/∂εᵢ, where D is the dynamical matrix, and its volume parameter is the mean of γ along x, y and z. The optical modes at Γ are these. Each tensor is given the relaxed structure's symmetry, since a supercell can have less. Modes within 0.005 THz share their mean.

| Mode | THz | Mostly | γ xx | γ yy | γ zz | γ volume |
| --- | --- | --- | --- | --- | --- | --- |
| 4 | 0.64 | Ba 76% | 19.31 | −14.06 | −7.61 | −0.79 |
| 5 | 1.24 | Ge 61% | 2.46 | −0.09 | 1.00 | 1.12 |
| 6 | 1.34 | Ge 61% | 4.15 | 2.59 | 2.12 | 2.95 |
| 7 | 1.39 | Ge 64% | 2.09 | 0.70 | 2.07 | 1.62 |
| 8 | 1.65 | Ba 44% | 2.43 | 2.09 | 1.35 | 1.96 |
| 9 | 1.79 | Ge 68% | 2.98 | 1.38 | 2.17 | 2.18 |
| 10 | 1.95 | Ba 94% | 3.90 | 1.90 | 2.17 | 2.66 |
| 11 | 2.06 | Ge 55% | 1.35 | 0.87 | 1.62 | 1.28 |
| 12 | 2.20 | Ba 54% | 1.92 | 1.44 | 1.85 | 1.74 |
| 13 | 2.20 | Ge 66% | 1.92 | 1.44 | 1.85 | 1.74 |
| 14 | 2.25 | Ge 69% | 2.00 | 0.61 | 1.80 | 1.47 |
| 15 | 2.31 | Ge 65% | 1.06 | 0.41 | 1.50 | 0.99 |
| 16 | 2.38 | Ge 54% | 2.49 | 0.97 | 1.44 | 1.63 |
| 17 | 2.43 | Ge 72% | 1.91 | 0.48 | 1.39 | 1.26 |
| 18 | 2.47 | Ge 48% | 3.60 | 1.52 | 1.17 | 2.10 |
| 19 | 2.56 | Ge 77% | 1.82 | 0.67 | 1.36 | 1.28 |
| 20 | 2.56 | Ge 50% | 2.21 | 1.60 | 1.89 | 1.90 |
| 21 | 2.89 | Ge 70% | 1.45 | 0.53 | 1.49 | 1.16 |
| 22 | 2.90 | Ge 90% | 1.88 | 2.41 | 1.60 | 1.96 |
| 23 | 2.95 | Ge 71% | 1.95 | 0.47 | 2.08 | 1.50 |
| 24 | 3.06 | Ge 83% | 2.20 | 0.46 | 1.37 | 1.34 |
| 25 | 3.20 | Ge 58% | 1.78 | 0.91 | 1.90 | 1.53 |
| 26 | 3.22 | Ge 92% | 1.29 | 1.95 | 1.95 | 1.73 |
| 27 | 3.29 | Ge 71% | 1.26 | 0.40 | 1.65 | 1.10 |
| 28 | 3.30 | Ge 81% | 1.43 | 2.13 | 1.91 | 1.82 |
| 29 | 3.31 | Ge 78% | 1.56 | 1.86 | 1.66 | 1.69 |
| 30 | 3.41 | Ge 80% | 1.04 | 1.17 | 2.23 | 1.48 |
| 31 | 3.43 | Ge 84% | 1.57 | 1.74 | 2.03 | 1.78 |
| 32 | 3.47 | Ge 87% | 1.33 | 0.70 | 2.50 | 1.51 |
| 33 | 3.51 | Ge 80% | 1.21 | 0.71 | 1.63 | 1.18 |
| 34 | 3.61 | Ge 62% | 1.55 | 1.30 | 1.83 | 1.56 |
| 35 | 3.71 | Ge 79% | 0.34 | 2.62 | 2.44 | 1.80 |
| 36 | 3.76 | Ge 70% | 2.54 | 1.24 | 1.46 | 1.75 |
| 37 | 3.81 | Ge 78% | 0.41 | 2.66 | 2.37 | 1.81 |
| 38 | 3.97 | Ge 72% | 1.41 | 0.99 | 1.85 | 1.42 |
| 39 | 4.11 | Ge 71% | 1.20 | 1.40 | 1.73 | 1.44 |
| 40 | 4.16 | Ge 72% | 1.67 | 1.31 | 1.53 | 1.50 |
| 41 | 4.21 | Ge 83% | 0.24 | 2.67 | 2.10 | 1.67 |
| 42 | 4.26 | Ge 75% | 0.47 | 1.55 | 2.09 | 1.37 |
| 43 | 4.31 | Ge 83% | 1.18 | 2.49 | 1.10 | 1.59 |
| 44 | 4.31 | Ge 58% | 1.18 | 2.49 | 1.10 | 1.59 |
| 45 | 4.33 | Ge 80% | 0.45 | 2.88 | 1.68 | 1.67 |
| 46 | 4.36 | Ge 76% | 1.31 | 0.96 | 1.33 | 1.20 |
| 47 | 4.39 | Ge 96% | 1.74 | 0.51 | 0.61 | 0.96 |
| 48 | 4.43 | Ge 91% | 1.58 | 0.63 | 1.01 | 1.07 |
| 49 | 4.51 | Ge 82% | 0.23 | 1.68 | 2.48 | 1.46 |
| 50 | 4.60 | Ge 86% | 0.44 | 1.24 | 1.75 | 1.14 |
| 51 | 4.66 | Ge 80% | 0.96 | 1.36 | 1.89 | 1.40 |
| 52 | 4.77 | Ge 84% | 0.58 | 1.54 | 1.93 | 1.35 |
| 53 | 4.78 | Ge 89% | 0.66 | 1.34 | 1.72 | 1.24 |
| 54 | 4.85 | Ge 84% | 0.51 | 1.66 | 1.53 | 1.23 |
| 55 | 5.01 | Ge 86% | 0.82 | 1.39 | 2.01 | 1.41 |
| 56 | 5.05 | Ge 94% | 0.85 | 1.35 | 2.14 | 1.45 |
| 57 | 5.26 | Ge 83% | 1.20 | 1.16 | 1.86 | 1.41 |
| 58 | 5.27 | Ge 71% | 1.26 | 1.28 | 1.03 | 1.19 |
| 59 | 5.28 | Ge 54% | 1.21 | 2.29 | 1.60 | 1.70 |
| 60 | 5.31 | Ge 81% | 1.31 | 1.23 | 1.49 | 1.34 |
| 61 | 5.42 | Ge 55% | 1.28 | 2.28 | 1.45 | 1.67 |
| 62 | 5.44 | Ge 77% | 1.55 | 1.45 | 1.44 | 1.48 |
| 63 | 5.45 | Ti 51% | 0.51 | 3.28 | 2.06 | 1.95 |
| 64 | 5.59 | Ge 74% | 1.58 | 1.40 | 1.17 | 1.39 |
| 65 | 5.61 | Ge 59% | 0.93 | 2.56 | 1.48 | 1.65 |
| 66 | 5.62 | Ge 55% | 0.45 | 3.16 | 1.81 | 1.81 |
| 67 | 5.73 | Ge 52% | 0.63 | 3.22 | 1.73 | 1.86 |
| 68 | 5.83 | Ge 74% | 0.35 | 2.87 | 1.97 | 1.73 |
| 69 | 5.84 | Ge 91% | 1.86 | 1.35 | 1.11 | 1.44 |
| 70 | 5.85 | Ge 75% | 1.85 | 1.11 | 0.86 | 1.27 |
| 71 | 6.02 | Ge 87% | 1.98 | 1.69 | 1.21 | 1.63 |
| 72 | 6.12 | Ti 67% | 0.62 | 2.26 | 1.92 | 1.60 |
| 73 | 6.19 | Ge 89% | 0.47 | 2.21 | 2.42 | 1.70 |
| 74 | 6.22 | Ge 87% | 0.91 | 1.85 | 1.82 | 1.53 |
| 75 | 6.23 | Ge 81% | 0.84 | 2.52 | 1.88 | 1.75 |
| 76 | 6.34 | Ge 95% | 0.85 | 2.19 | 1.96 | 1.67 |
| 77 | 6.35 | Ge 67% | 0.85 | 2.19 | 1.96 | 1.67 |
| 78 | 6.42 | Ge 81% | 0.79 | 1.75 | 1.65 | 1.40 |
| 79 | 6.47 | Ge 68% | 1.18 | 1.63 | 1.54 | 1.45 |
| 80 | 6.56 | Ge 61% | 1.34 | 2.37 | 1.72 | 1.81 |
| 81 | 6.66 | Ge 70% | 1.19 | 1.60 | 1.23 | 1.34 |
| 82 | 6.78 | Ti 67% | 1.41 | 1.68 | 1.92 | 1.67 |
| 83 | 6.88 | Ti 64% | 0.37 | 3.11 | 2.51 | 2.00 |
| 84 | 6.91 | Ti 55% | 0.95 | 1.81 | 2.16 | 1.64 |
| 85 | 6.92 | Ti 65% | 0.34 | 3.11 | 2.49 | 1.98 |
| 86 | 6.99 | Ti 62% | 0.99 | 1.82 | 2.02 | 1.61 |
| 87 | 7.10 | Ge 64% | 1.39 | 2.50 | 1.98 | 1.96 |
| 88 | 7.11 | Ti 69% | 1.20 | 1.74 | 2.13 | 1.69 |
| 89 | 7.16 | Ti 65% | 1.23 | 1.59 | 1.85 | 1.56 |
| 90 | 7.22 | Ti 61% | 1.28 | 1.51 | 1.90 | 1.56 |
| 91 | 7.25 | Ge 64% | 0.87 | 2.34 | 2.02 | 1.74 |
| 92 | 7.28 | Ti 68% | 1.28 | 1.64 | 1.75 | 1.56 |
| 93 | 7.37 | Ti 69% | 1.35 | 1.63 | 1.59 | 1.52 |
| 94 | 7.42 | Ti 67% | 0.95 | 1.80 | 1.95 | 1.57 |
| 95 | 7.47 | Ti 69% | 1.02 | 1.66 | 1.71 | 1.46 |
| 96 | 7.53 | Ti 69% | 1.06 | 1.68 | 1.94 | 1.56 |
| 97 | 7.54 | Ge 62% | 0.73 | 2.64 | 1.96 | 1.78 |
| 98 | 7.59 | Ge 66% | 0.69 | 2.48 | 1.84 | 1.67 |
| 99 | 7.61 | Ti 75% | 1.50 | 1.24 | 1.53 | 1.42 |
| 100 | 7.68 | Ti 61% | 1.20 | 1.60 | 1.72 | 1.51 |
| 101 | 7.69 | Ge 59% | 0.60 | 2.56 | 1.95 | 1.70 |
| 102 | 7.74 | Ti 70% | 0.88 | 2.00 | 1.61 | 1.50 |
| 103 | 7.80 | Ti 54% | 1.02 | 2.50 | 1.57 | 1.70 |
| 104 | 7.86 | Ti 59% | 0.43 | 2.82 | 2.33 | 1.86 |
| 105 | 7.87 | Ti 61% | 1.65 | 0.97 | 1.04 | 1.22 |
| 106 | 7.88 | Ti 71% | 1.37 | 1.41 | 1.63 | 1.47 |
| 107 | 7.94 | Ti 63% | 1.11 | 1.59 | 1.39 | 1.36 |
| 108 | 8.04 | Ti 75% | 0.82 | 2.16 | 1.94 | 1.64 |
| 109 | 8.05 | Ge 82% | 1.04 | 2.18 | 1.25 | 1.49 |
| 110 | 8.10 | Ti 76% | 1.40 | 1.33 | 1.96 | 1.57 |
| 111 | 8.13 | Ge 59% | 0.61 | 2.36 | 2.09 | 1.69 |
| 112 | 8.14 | Ti 63% | 1.28 | 0.87 | 1.13 | 1.09 |
| 113 | 8.40 | Ti 65% | 0.79 | 2.11 | 1.80 | 1.57 |
| 114 | 8.46 | Ge 55% | 0.56 | 2.19 | 1.95 | 1.57 |
| 115 | 8.53 | Ti 50% | 1.60 | 0.90 | 0.85 | 1.12 |
| 116 | 8.74 | Ti 82% | 2.27 | 0.67 | 1.07 | 1.33 |
| 117 | 9.39 | Ti 69% | 1.73 | 0.65 | 0.80 | 1.06 |

Over the whole mesh, with the branches numbered by frequency at each wave vector:

| Branch | Range (THz) | Mean γ | Its standard deviation | Heat capacity at 300 K (k) | Mostly |
| --- | --- | --- | --- | --- | --- |
| 1 | 0.34 to 0.79 | 5.78 | 3.92 | 0.999 | Ba 80% |
| 2 | 0.35 to 1.82 | 1.27 | 0.42 | 0.995 | Ge 59% |
| 3 | 0.63 to 1.91 | 1.21 | 0.37 | 0.995 | Ge 61% |
| 4 | 0.66 to 2.02 | 1.64 | 0.25 | 0.994 | Ge 49% |
| 5 | 1.01 to 2.23 | 1.56 | 0.35 | 0.993 | Ge 47% |
| 6 | 1.15 to 2.33 | 1.27 | 0.51 | 0.992 | Ge 56% |
| 7 | 1.48 to 2.37 | 1.14 | 0.46 | 0.991 | Ge 58% |
| 8 | 1.67 to 2.43 | 1.29 | 0.48 | 0.990 | Ge 60% |
| 9 | 1.80 to 2.59 | 1.55 | 0.28 | 0.989 | Ge 58% |
| 10 | 1.84 to 2.62 | 1.38 | 0.40 | 0.989 | Ge 55% |
| 11 | 1.91 to 2.63 | 1.32 | 0.40 | 0.988 | Ge 59% |
| 12 | 1.97 to 2.76 | 1.34 | 0.28 | 0.987 | Ge 57% |
| 13 | 2.06 to 2.85 | 1.35 | 0.32 | 0.986 | Ge 63% |
| 14 | 2.20 to 2.95 | 1.33 | 0.31 | 0.985 | Ge 65% |
| 15 | 2.26 to 3.00 | 1.28 | 0.29 | 0.985 | Ge 64% |
| 16 | 2.33 to 3.03 | 1.29 | 0.26 | 0.984 | Ge 68% |
| 17 | 2.43 to 3.08 | 1.30 | 0.22 | 0.983 | Ge 72% |
| 18 | 2.47 to 3.17 | 1.30 | 0.29 | 0.983 | Ge 69% |
| 19 | 2.56 to 3.25 | 1.29 | 0.23 | 0.982 | Ge 70% |
| 20 | 2.61 to 3.32 | 1.35 | 0.22 | 0.981 | Ge 70% |
| 21 | 2.71 to 3.34 | 1.32 | 0.21 | 0.980 | Ge 70% |
| 22 | 2.79 to 3.37 | 1.37 | 0.20 | 0.980 | Ge 70% |
| 23 | 2.87 to 3.44 | 1.29 | 0.19 | 0.979 | Ge 70% |
| 24 | 2.90 to 3.51 | 1.29 | 0.18 | 0.978 | Ge 72% |
| 25 | 2.96 to 3.57 | 1.36 | 0.19 | 0.977 | Ge 72% |
| 26 | 2.98 to 3.59 | 1.38 | 0.20 | 0.977 | Ge 71% |
| 27 | 3.06 to 3.67 | 1.39 | 0.14 | 0.976 | Ge 69% |
| 28 | 3.19 to 3.68 | 1.42 | 0.13 | 0.975 | Ge 73% |
| 29 | 3.22 to 3.76 | 1.45 | 0.14 | 0.974 | Ge 75% |
| 30 | 3.33 to 3.82 | 1.38 | 0.19 | 0.973 | Ge 76% |
| 31 | 3.40 to 3.86 | 1.41 | 0.14 | 0.972 | Ge 77% |
| 32 | 3.45 to 3.89 | 1.42 | 0.17 | 0.971 | Ge 78% |
| 33 | 3.52 to 3.95 | 1.40 | 0.15 | 0.971 | Ge 78% |
| 34 | 3.57 to 4.01 | 1.38 | 0.20 | 0.970 | Ge 78% |
| 35 | 3.61 to 4.05 | 1.44 | 0.16 | 0.969 | Ge 77% |
| 36 | 3.68 to 4.12 | 1.40 | 0.17 | 0.968 | Ge 78% |
| 37 | 3.73 to 4.14 | 1.36 | 0.16 | 0.967 | Ge 79% |
| 38 | 3.78 to 4.19 | 1.39 | 0.15 | 0.966 | Ge 80% |
| 39 | 3.91 to 4.23 | 1.40 | 0.11 | 0.965 | Ge 82% |
| 40 | 3.96 to 4.26 | 1.38 | 0.09 | 0.964 | Ge 81% |
| 41 | 4.05 to 4.29 | 1.35 | 0.11 | 0.963 | Ge 81% |
| 42 | 4.08 to 4.35 | 1.35 | 0.12 | 0.963 | Ge 81% |
| 43 | 4.18 to 4.37 | 1.34 | 0.10 | 0.962 | Ge 82% |
| 44 | 4.24 to 4.43 | 1.36 | 0.12 | 0.961 | Ge 82% |
| 45 | 4.30 to 4.47 | 1.31 | 0.11 | 0.960 | Ge 81% |
| 46 | 4.35 to 4.52 | 1.22 | 0.15 | 0.959 | Ge 86% |
| 47 | 4.39 to 4.54 | 1.29 | 0.14 | 0.959 | Ge 87% |
| 48 | 4.42 to 4.56 | 1.25 | 0.12 | 0.958 | Ge 88% |
| 49 | 4.48 to 4.61 | 1.33 | 0.11 | 0.957 | Ge 84% |
| 50 | 4.53 to 4.66 | 1.33 | 0.13 | 0.956 | Ge 84% |
| 51 | 4.58 to 4.74 | 1.32 | 0.11 | 0.955 | Ge 86% |
| 52 | 4.64 to 4.82 | 1.36 | 0.12 | 0.954 | Ge 86% |
| 53 | 4.70 to 4.88 | 1.36 | 0.12 | 0.953 | Ge 83% |
| 54 | 4.77 to 4.98 | 1.30 | 0.18 | 0.950 | Ge 85% |
| 55 | 4.83 to 5.10 | 1.30 | 0.17 | 0.949 | Ge 84% |
| 56 | 4.92 to 5.20 | 1.37 | 0.13 | 0.947 | Ge 83% |
| 57 | 4.94 to 5.29 | 1.45 | 0.11 | 0.945 | Ge 73% |
| 58 | 5.12 to 5.38 | 1.47 | 0.09 | 0.944 | Ge 70% |
| 59 | 5.22 to 5.42 | 1.52 | 0.08 | 0.942 | Ge 68% |
| 60 | 5.26 to 5.47 | 1.48 | 0.11 | 0.941 | Ge 69% |
| 61 | 5.39 to 5.53 | 1.50 | 0.05 | 0.939 | Ge 68% |
| 62 | 5.46 to 5.64 | 1.53 | 0.08 | 0.937 | Ge 69% |
| 63 | 5.47 to 5.68 | 1.58 | 0.07 | 0.936 | Ge 67% |
| 64 | 5.56 to 5.72 | 1.56 | 0.06 | 0.935 | Ge 68% |
| 65 | 5.59 to 5.80 | 1.56 | 0.04 | 0.933 | Ge 70% |
| 66 | 5.63 to 5.85 | 1.59 | 0.08 | 0.932 | Ge 67% |
| 67 | 5.73 to 5.90 | 1.57 | 0.07 | 0.931 | Ge 72% |
| 68 | 5.79 to 5.94 | 1.54 | 0.05 | 0.930 | Ge 75% |
| 69 | 5.82 to 6.01 | 1.53 | 0.08 | 0.928 | Ge 72% |
| 70 | 5.91 to 6.09 | 1.58 | 0.07 | 0.926 | Ge 71% |
| 71 | 5.99 to 6.15 | 1.60 | 0.08 | 0.925 | Ge 60% |
| 72 | 6.04 to 6.22 | 1.64 | 0.08 | 0.924 | Ge 63% |
| 73 | 6.15 to 6.27 | 1.61 | 0.08 | 0.922 | Ge 63% |
| 74 | 6.18 to 6.35 | 1.65 | 0.08 | 0.921 | Ge 60% |
| 75 | 6.22 to 6.38 | 1.61 | 0.07 | 0.919 | Ge 61% |
| 76 | 6.29 to 6.48 | 1.59 | 0.05 | 0.918 | Ge 61% |
| 77 | 6.33 to 6.52 | 1.62 | 0.08 | 0.917 | Ge 68% |
| 78 | 6.35 to 6.59 | 1.61 | 0.06 | 0.916 | Ge 66% |
| 79 | 6.42 to 6.60 | 1.62 | 0.07 | 0.915 | Ge 62% |
| 80 | 6.45 to 6.69 | 1.66 | 0.09 | 0.913 | Ge 52% |
| 81 | 6.51 to 6.71 | 1.63 | 0.08 | 0.911 | Ge 57% |
| 82 | 6.53 to 6.81 | 1.63 | 0.12 | 0.910 | Ge 53% |
| 83 | 6.66 to 6.88 | 1.62 | 0.08 | 0.908 | Ge 51% |
| 84 | 6.71 to 6.92 | 1.66 | 0.11 | 0.906 | Ti 51% |
| 85 | 6.77 to 6.96 | 1.70 | 0.10 | 0.905 | Ti 56% |
| 86 | 6.86 to 7.03 | 1.75 | 0.07 | 0.903 | Ti 60% |
| 87 | 6.93 to 7.09 | 1.73 | 0.09 | 0.902 | Ti 60% |
| 88 | 6.97 to 7.12 | 1.74 | 0.08 | 0.901 | Ti 60% |
| 89 | 7.04 to 7.17 | 1.70 | 0.08 | 0.899 | Ti 60% |
| 90 | 7.09 to 7.21 | 1.66 | 0.07 | 0.898 | Ti 58% |
| 91 | 7.13 to 7.25 | 1.65 | 0.07 | 0.897 | Ti 60% |
| 92 | 7.17 to 7.28 | 1.65 | 0.09 | 0.895 | Ti 62% |
| 93 | 7.23 to 7.37 | 1.64 | 0.08 | 0.894 | Ti 63% |
| 94 | 7.29 to 7.40 | 1.58 | 0.07 | 0.893 | Ti 61% |
| 95 | 7.34 to 7.47 | 1.56 | 0.07 | 0.891 | Ti 62% |
| 96 | 7.39 to 7.50 | 1.57 | 0.08 | 0.890 | Ti 64% |
| 97 | 7.41 to 7.57 | 1.55 | 0.11 | 0.888 | Ti 60% |
| 98 | 7.48 to 7.66 | 1.61 | 0.15 | 0.887 | Ti 57% |
| 99 | 7.55 to 7.74 | 1.64 | 0.09 | 0.885 | Ti 61% |
| 100 | 7.59 to 7.77 | 1.66 | 0.10 | 0.883 | Ti 57% |
| 101 | 7.67 to 7.82 | 1.61 | 0.05 | 0.882 | Ti 58% |
| 102 | 7.70 to 7.85 | 1.61 | 0.07 | 0.881 | Ti 56% |
| 103 | 7.73 to 7.92 | 1.56 | 0.10 | 0.879 | Ti 57% |
| 104 | 7.82 to 8.01 | 1.53 | 0.13 | 0.877 | Ti 56% |
| 105 | 7.87 to 8.13 | 1.59 | 0.09 | 0.875 | Ti 58% |
| 106 | 7.89 to 8.15 | 1.59 | 0.08 | 0.873 | Ti 56% |
| 107 | 7.95 to 8.25 | 1.66 | 0.07 | 0.871 | Ti 57% |
| 108 | 7.98 to 8.32 | 1.63 | 0.07 | 0.869 | Ti 54% |
| 109 | 8.01 to 8.35 | 1.63 | 0.10 | 0.868 | Ti 57% |
| 110 | 8.09 to 8.40 | 1.58 | 0.06 | 0.866 | Ti 55% |
| 111 | 8.12 to 8.46 | 1.53 | 0.06 | 0.865 | Ti 55% |
| 112 | 8.16 to 8.60 | 1.47 | 0.09 | 0.862 | Ti 52% |
| 113 | 8.29 to 8.75 | 1.55 | 0.06 | 0.860 | Ti 54% |
| 114 | 8.33 to 8.76 | 1.55 | 0.02 | 0.858 | Ge 53% |
| 115 | 8.53 to 8.86 | 1.32 | 0.15 | 0.853 | Ti 60% |
| 116 | 8.74 to 9.02 | 1.40 | 0.04 | 0.850 | Ti 69% |
| 117 | 9.39 to 9.44 | 1.11 | 0.04 | 0.830 | Ti 68% |

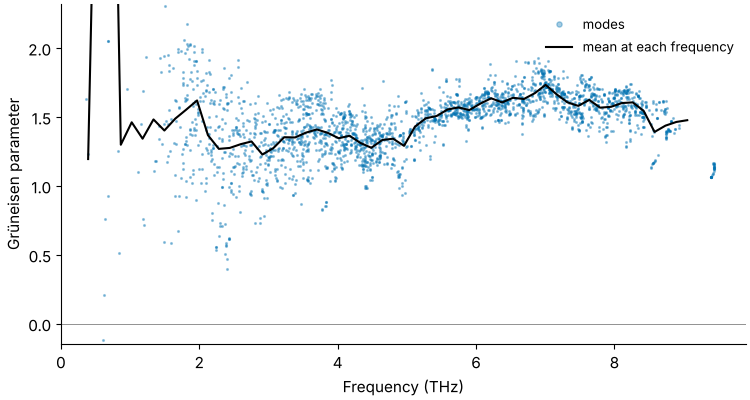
The volume Grüneisen parameters of 2,500 modes of S2 picked at random from the mesh, of which 26 lie outside the plot. A positive one softens as the crystal swells. Modes with a negative one hold 0.1% of the heat capacity at 300 K.

#### Expansion to first order

Warming at a fixed cell builds up a thermal pressure, positive in compression, whose slope with temperature is Σ c·γᵢ/V over the modes, where c is a mode's heat capacity. Letting the cell yield turns that into α = S·Σ c·γ/V. At 300 K, Cv = 2.8072 k per atom and V = 18.506 Å³ per atom, so Cv/V = 2.0944 MPa/K.

| Direction | γ, weighted by heat capacity | Thermal pressure's slope (MPa/K) | α (10⁻⁶/K) |
| --- | --- | --- | --- |
| xx | 1.422 | 2.977 | 12.86 |
| yy | 1.513 | 3.169 | 8.50 |
| zz | 1.586 | 3.321 | 15.12 |
| yz | 0.000 | 0.000 | 0.00 |
| xz | 0.346 | 0.725 | 16.83 |
| xy | 0.000 | 0.000 | 0.00 |

The first three add up to a volume coefficient of 36.5×10⁻⁶/K, and the shears are engineering strains. The tensor's principal values are 5.5, 8.5, 22.5×10⁻⁶/K. Zero-point motion alone swells the static cell by 0.48% in volume. The heat capacity at constant pressure adds T·V·α·C·α, which is 0.0513 k per atom at 300 K.

| T (K) | γ = αBV/Cv | α along a (10⁻⁶/K) | along b | along c | α volume | Volume over the static one (%) | Cp (J/(K mol of atoms)) |
| --- | --- | --- | --- | --- | --- | --- | --- |
| 30 | 2.016 | 5.50 | −1.73 | 1.11 | 4.95 | 0.485 | 2.357 |
| 40 | 1.749 | 6.73 | −1.34 | 2.35 | 7.82 | 0.491 | 4.290 |
| 50 | 1.637 | 7.74 | −0.63 | 3.72 | 10.91 | 0.501 | 6.397 |
| 75 | 1.543 | 9.53 | 1.68 | 6.98 | 18.27 | 0.537 | 11.377 |
| 100 | 1.518 | 10.65 | 3.72 | 9.48 | 23.94 | 0.591 | 15.174 |
| 125 | 1.508 | 11.37 | 5.20 | 11.22 | 27.88 | 0.656 | 17.815 |
| 150 | 1.503 | 11.85 | 6.23 | 12.41 | 30.58 | 0.729 | 19.632 |
| 200 | 1.499 | 12.40 | 7.46 | 13.83 | 33.78 | 0.891 | 21.825 |
| 250 | 1.498 | 12.69 | 8.12 | 14.59 | 35.48 | 1.064 | 23.030 |
| 300 | 1.497 | 12.86 | 8.50 | 15.02 | 36.48 | 1.244 | 23.767 |
| 350 | 1.496 | 12.97 | 8.74 | 15.30 | 37.10 | 1.428 | 24.261 |
| 400 | 1.496 | 13.04 | 8.90 | 15.48 | 37.51 | 1.615 | 24.618 |
| 450 | 1.495 | 13.09 | 9.01 | 15.61 | 37.80 | 1.803 | 24.891 |
| 500 | 1.495 | 13.13 | 9.09 | 15.70 | 38.01 | 1.993 | 25.112 |
| 600 | 1.495 | 13.17 | 9.20 | 15.83 | 38.29 | 2.375 | 25.458 |
| 700 | 1.495 | 13.20 | 9.27 | 15.90 | 38.46 | 2.758 | 25.733 |
| 800 | 1.495 | 13.22 | 9.31 | 15.95 | 38.57 | 3.143 | 25.968 |
| 900 | 1.495 | 13.23 | 9.34 | 15.98 | 38.64 | 3.529 | 26.180 |
| 1000 | 1.495 | 13.24 | 9.36 | 16.01 | 38.70 | 3.916 | 26.378 |

Under 30 K the mesh is too coarse for the few modes that count.

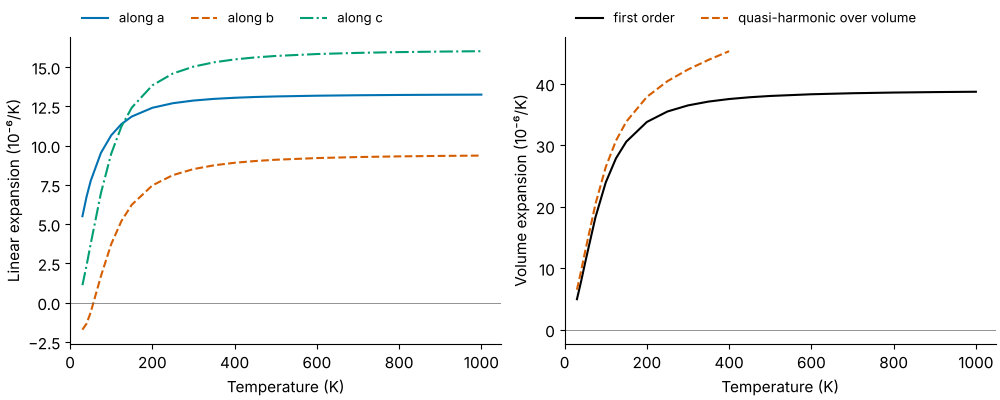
The coefficients of thermal expansion of S2, along the conventional cell's axes to first order (left) and of its volume (right). The quasi-harmonic curve ends where its least free energy leaves the volumes in the fit, or at 1,000 K.

#### The quasi-harmonic approximation over volume

At each of these volumes the cell's shape and the atoms were relaxed in the static potential, and the phonons were calculated again. Energies are in meV per atom, the static one being measured from the static minimum.

| Change (%) | Volume (Å³/atom) | Static energy | Static pressure (GPa) | Lowest mode (THz) | Mean (THz) | Phonons' free energy at 0 K | 300 K | 600 K | 900 K | In the fit |
| --- | --- | --- | --- | --- | --- | --- | --- | --- | --- | --- |
| −3.5 | 17.858 | 6.50 | 3.326 | 0.35 | 5.537 | 34.35 | −14.16 | −140.18 | −305.82 | yes |
| −2.0 | 18.136 | 2.06 | 1.821 | 0.34 | 5.417 | 33.60 | −15.94 | −143.54 | −310.81 | yes |
| −1.0 | 18.321 | 0.50 | 0.883 | 0.34 | 5.338 | 33.11 | −17.15 | −145.85 | −314.25 | yes |
| 0.0 | 18.506 | 0.00 | 0.000 | 0.34 | 5.258 | 32.62 | −18.51 | −148.46 | −318.12 | yes |
| 1.0 | 18.691 | 0.49 | −0.835 | 0.33 | 5.184 | 32.16 | −19.65 | −150.62 | −321.33 | yes |
| 2.0 | 18.876 | 1.91 | −1.623 | 0.29 | 5.109 | 31.69 | −21.01 | −153.24 | −325.24 | yes |
| 3.5 | 19.153 | 5.69 | −2.718 | 0.33i | 4.999 | 31.01 | −22.46 | −155.74 | −328.74 | no |
| 5.0 | 19.431 | 11.27 | −3.718 | 0.31 | 4.904 | 30.42 | −24.11 | −159.14 | −334.01 | no |
| 7.0 | 19.801 | 21.28 | −4.916 | 0.26 | 4.772 | 29.60 | −26.59 | −163.93 | −341.13 | no |
| 9.5 | 20.264 | 37.23 | −6.043 | 0.24 | 4.640 | 28.78 | −28.90 | −168.38 | −347.76 | no |

Modes that are imaginary or under 0.1 THz are left out of the sums, and take their entropy with them. So the fit uses the longest run of volumes round the static one in which a real lowest mode keeps a third of its frequency, the share that is left out changes by under 0.05%, the cell relaxed, and the results lie on smooth curves.

The static energy is fitted by a third-order Birch–Murnaghan curve, which gives the calculated pressures within 0.01 GPa, and the phonons' free energy by a parabola, which misses it at 300 K by at most 0.082 meV per atom. Their sum F is least at the equilibrium volume. There B = V·∂²F/∂V², α = (∂s/∂V)/B with s the entropy, and Cp = Cv + T·V·B·α².

| T (K) | Volume (Å³/atom) | B (GPa) | α volume (10⁻⁶/K) | The same to first order | Cp (J/(K mol of atoms)) |
| --- | --- | --- | --- | --- | --- |
| 0 | 18.5946 | 84.7 | 0.0 | 0.0 | 0.000 |
| 50 | 18.5999 | 84.2 | 12.7 | 10.9 | 6.464 |
| 75 | 18.6076 | 83.8 | 20.4 | 18.3 | 11.473 |
| 100 | 18.6185 | 83.3 | 26.4 | 23.9 | 15.278 |
| 125 | 18.6320 | 82.7 | 30.8 | 27.9 | 17.917 |
| 150 | 18.6470 | 82.2 | 33.8 | 30.6 | 19.730 |
| 200 | 18.6806 | 81.0 | 37.9 | 33.8 | 21.919 |
| 250 | 18.7172 | 79.8 | 40.4 | 35.5 | 23.126 |
| 300 | 18.7562 | 78.5 | 42.3 | 36.5 | 23.875 |
| 350 | 18.7966 | 77.3 | 43.9 | 37.1 | 24.388 |
| 400 | 18.8386 | 76.0 | 45.3 | 37.5 | 24.772 |

By 450 K the least free energy has left the volumes in the fit, and no value is given.

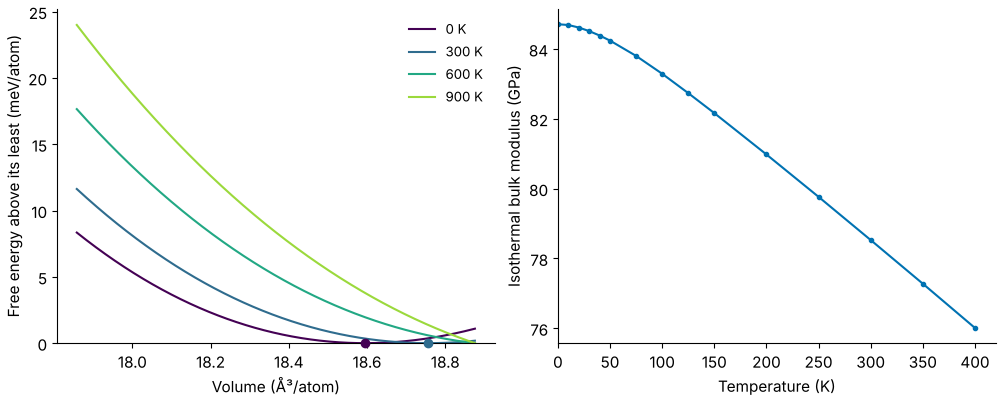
The fitted quasi-harmonic free energy of S2 against volume, each curve measured from its own lowest value, with a dot on each minimum that lies inside the range (left). The bulk modulus is the curvature at the minimum (right).

#### Error bars

The first-order calculation was repeated with a supercell of 936 atoms, a mesh of 14×4×2 and strains of ±1.0%. Its lowest mode is 0.53 THz. At 300 K the two runs give the following.

| Run | α along a (10⁻⁶/K) | along b | along c | α volume | γ = αBV/Cv | Static B (GPa) | Cp (J/(K mol of atoms)) | Entropy (J/(K mol of atoms)) |
| --- | --- | --- | --- | --- | --- | --- | --- | --- |
| Main | 12.86 | 8.50 | 15.02 | 36.48 | 1.50 | 85.93 | 23.77 | 32.56 |
| Repeated | 12.41 | 9.56 | 14.81 | 36.84 | 1.51 | 85.98 | 23.75 | 32.56 |

The fit over volume was repeated without an outer volume.

| Fit | B (GPa) | α volume (10⁻⁶/K) |
| --- | --- | --- |
| All volumes | 78.53 | 42.31 |
| Without the smallest | 79.66 | 41.21 |

The potential was tested against r²SCAN+rVV10 in a cell of 39 atoms of S2, at rest and with every atom moved at random by about 0.06 Å along each axis, one way and then the opposite way. The part of the forces that changes sign is harmonic, and the part that keeps its sign is anharmonic.

| Part | DFT's rms force (eV/Å) | The potential's over DFT's, by least squares | Rms miss |
| --- | --- | --- | --- |
| Harmonic | 0.5493 | 1.01 | 4% |
| Anharmonic | 0.0826 | 0.97 | 12% |

Scaling each set of constants to match DFT gives a further row. The expansion goes as the cubic constants over the square of the harmonic ones, γ as their plain ratio, B as the harmonic ones, and the entropy as −1.5R times their logarithm.

| Value | Source | Arithmetic | Change |
| --- | --- | --- | --- |
| Volume expansion, first order (10⁻⁶/K) | supercell, mesh and strain | 36.84 − 36.48 | 0.36 |
| Volume expansion, first order (10⁻⁶/K) | the two theories | 42.31 − 36.48 | 5.83 |
| Volume expansion, first order (10⁻⁶/K) | the overall force ratio to DFT | 36.48 × (1.01²/0.97 − 1) | 1.88 |
| Volume expansion, quasi-harmonic over volume (10⁻⁶/K) | the two theories | 36.48 − 42.31 | −5.83 |
| Volume expansion, quasi-harmonic over volume (10⁻⁶/K) | the fit's range | 41.21 − 42.31 | −1.10 |
| Volume expansion, quasi-harmonic over volume (10⁻⁶/K) | the overall force ratio to DFT | 42.31 × (1.01²/0.97 − 1) | 2.19 |
| Grüneisen parameter, αBV/Cv | supercell, mesh and strain | 1.51 − 1.50 | 0.01 |
| Grüneisen parameter, αBV/Cv | the two theories | 5.83 × 0.0410, which is BV/Cv in 10⁶ K | 0.24 |
| Grüneisen parameter, αBV/Cv | the overall force ratio to DFT | 1.50 × (1.01/0.97 − 1) | 0.06 |
| Cp (J/(K mol of atoms)) | supercell, mesh and strain | 23.75 − 23.77 | −0.02 |
| Cp (J/(K mol of atoms)) | the expansion's bar | 2 × 6.14/36.48 × 0.43, which is Cp − Cv | 0.14 |
| Vibrational entropy (J/(K mol of atoms)) | supercell, mesh and strain | 32.56 − 32.56 | 0.00 |
| Vibrational entropy (J/(K mol of atoms)) | the overall force ratio to DFT | 1.5R × ln 1.01 | 0.12 |
| Static bulk modulus (GPa) | supercell, mesh and strain | 85.98 − 85.93 | 0.05 |
| Static bulk modulus (GPa) | the overall force ratio to DFT | 85.93 × (1/1.01 − 1) | −0.85 |
| Bulk modulus, quasi-harmonic over volume (GPa) | the fit's range | 79.66 − 78.53 | 1.13 |
| Bulk modulus, quasi-harmonic over volume (GPa) | the overall force ratio to DFT | 78.53 × (1/1.01 − 1) | −0.78 |

A value's bar is the root of the sum of the squares of its changes, and at least one in the last place that is printed.

### The polymorph's values

| At 300 K | Value | Error bar | The bar covers |
| --- | --- | --- | --- |
| Volume expansion, first order (10⁻⁶/K) | 36.5 | ±6.1 | supercell, mesh and strain; the two theories; the overall force ratio to DFT |
| Volume expansion, quasi-harmonic over volume (10⁻⁶/K) | 42.3 | ±6.3 | the two theories; the fit's range; the overall force ratio to DFT |
| Grüneisen parameter, αBV/Cv | 1.50 | ±0.25 | supercell, mesh and strain; the two theories; the overall force ratio to DFT |
| Cp (J/(K mol of atoms)) | 23.77 | ±0.14 | supercell, mesh and strain; the expansion's bar |
| Vibrational entropy (J/(K mol of atoms)) | 32.56 | ±0.12 | supercell, mesh and strain; the overall force ratio to DFT |
| Static bulk modulus (GPa) | 85.9 | ±0.9 | supercell, mesh and strain; the overall force ratio to DFT |
| Bulk modulus, quasi-harmonic over volume (GPa) | 78.5 | ±1.4 | the fit's range; the overall force ratio to DFT |
| Cp (J/(g K)) | 0.340 | ±0.002 | supercell, mesh and strain; the expansion's bar |
| Debye temperature of the hot limit, from the mean square frequency (K) | 350 | not calculated | nothing |

The linear expansion of S2 at 300 K, to first order and in 10⁻⁶/K, is:

| Run | Along a | Along b | Along c | Least principal value | Middle | Greatest |
| --- | --- | --- | --- | --- | --- | --- |
| Main | 12.9 | 8.5 | 15.0 | 5.5 | 8.5 | 22.5 |
| Repeated with other settings | 12.4 | 9.6 | 14.8 | 8.0 | 9.6 | 19.3 |

As a test, six supercells were drawn from the harmonic phonons' own distribution of displacements, with zero-point motion. This is the rms force that the harmonic constants miss in them, as a share of the whole, at the first of 100, 300 and 600 K where it passes 40%. The test's supercell is smaller than the phonons', and has harmonic constants of its own. A large share need not shift an element's mean frequency much.

| T (K) | All atoms of S2 | Ti | Ge | Ba |
| --- | --- | --- | --- | --- |
| 600 | 29% | 26% | 28% | 49% |

No bar covers anharmonicity beyond the quasi-harmonic level or the functional's error. The test against DFT enters only as overall ratios of the forces in a fixed cell, and strains nothing, so the potential's error can be far over these bars, most of all in the bulk modulus. For Ba in S2 49% of the rms force isn't harmonic at 600 K, so that element's motion is rough from there. Values above room temperature assume that the phase survives. The electrons' heat capacity is left out.

## Powder patterns and thermal motion of polymorph S2

DFT here is VASP in r²SCAN+rVV10.

The phonons here are calculated in the learned interatomic potential that was used for the structure search.

A powder pattern is how a laboratory would recognise the phase. The lines' places follow from the cell by Bragg's law, λ = 2d sin θ, and their strengths from the structure factor F = Σ f·exp(−2π² g·U·g)·exp(2πi g·r), summed over the atoms. Here g is the reciprocal vector of length 1/d, r an atom's place, U its tensor of mean square displacements, and f its scattering strength. For X-rays f starts at the atomic number and falls with sin θ/λ, and for neutrons it's a fixed length, which doesn't grow with the atomic number. Both come from standard tables for neutral, natural atoms. The wavelength is set to λ = 1.5406 Å (copper Kα₁) throughout.

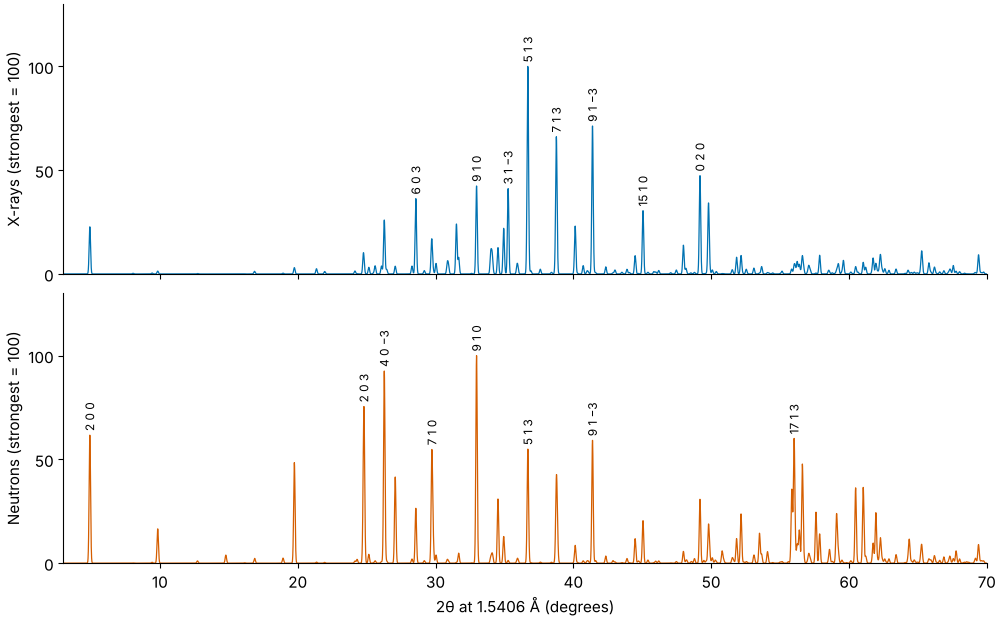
The calculated powder pattern of S2, for X-rays (top) and neutrons (bottom). Lines are given a full width of 0.12°, and some strong peaks are labelled, in the conventional cell of S2, by the reflection that adds the most at their top.

### Polymorph S2

DFT's static cell, in Cm, has a = 35.774, b = 3.690 and c = 10.920 Å, with α = 90.0°, β = 90.3° and γ = 90.0°. The thermal strain comes from the learned potential's phonons in twelve strained cells. To first order it is the elastic compliance times Σ E·γ/V, where E is a mode's energy with its zero-point part, γ its Grüneisen tensor and V the volume. At 300 K that gives 0.41%, 0.31% and 0.52% along a, b and c. The cell then has a = 35.921, b = 3.702 and c = 10.976 Å, with α = 90.0°, β = 90.0° and γ = 90.0°, which is 1.2% larger in volume. The fractional coordinates are left as DFT's.

#### Thermal motion

An atom of mass m has U = Σ E·e·e*/(m·ω²), averaged over the mesh's wave vectors and summed over the branches, where E is a mode's energy with its zero-point part and e the atom's part of its eigenvector. These come from the learned potential's harmonic phonons, on a mesh of 18×6×4. A finite mesh misses a little of the longest waves' motion. At 300 K the distinct sites have the following, in Å², with B = 8π²U for the mean.

| Element and Wyckoff letter | x | y | z | Least U | Middle | Greatest | Mean U | B |
| --- | --- | --- | --- | --- | --- | --- | --- | --- |
| Ti a | 0.2815 | 0.0000 | 0.9974 | 0.0053 | 0.0060 | 0.0063 | 0.0059 | 0.46 |
| Ti a | 0.4785 | 0.0000 | 0.1666 | 0.0053 | 0.0056 | 0.0067 | 0.0059 | 0.46 |
| Ti a | 0.0326 | 0.0000 | 0.0061 | 0.0048 | 0.0061 | 0.0067 | 0.0059 | 0.46 |
| Ti a | 0.3968 | 0.5000 | 0.1670 | 0.0048 | 0.0048 | 0.0051 | 0.0049 | 0.39 |
| Ti a | 0.2824 | 0.0000 | 0.3357 | 0.0047 | 0.0058 | 0.0060 | 0.0055 | 0.44 |
| Ti a | 0.4787 | 0.0000 | 0.4996 | 0.0056 | 0.0058 | 0.0062 | 0.0059 | 0.46 |
| Ti a | 0.0362 | 0.0000 | 0.3326 | 0.0060 | 0.0070 | 0.0086 | 0.0072 | 0.57 |
| Ti a | 0.3986 | 0.5000 | 0.4997 | 0.0049 | 0.0049 | 0.0052 | 0.0050 | 0.40 |
| Ti a | 0.2843 | 0.0000 | 0.6615 | 0.0041 | 0.0049 | 0.0052 | 0.0047 | 0.37 |
| Ti a | 0.4787 | 0.0000 | 0.8373 | 0.0054 | 0.0057 | 0.0062 | 0.0058 | 0.45 |
| Ti a | 0.0380 | 0.0000 | 0.6713 | 0.0064 | 0.0068 | 0.0085 | 0.0072 | 0.57 |
| Ti a | 0.3977 | 0.5000 | 0.8328 | 0.0047 | 0.0049 | 0.0052 | 0.0049 | 0.39 |
| Ge a | 0.2634 | 0.5000 | 0.1672 | 0.0049 | 0.0067 | 0.0099 | 0.0072 | 0.56 |
| Ge a | 0.4624 | 0.5000 | 0.0012 | 0.0047 | 0.0055 | 0.0062 | 0.0055 | 0.43 |
| Ge a | 0.0998 | 0.0000 | 0.1368 | 0.0062 | 0.0111 | 0.0180 | 0.0118 | 0.93 |
| Ge a | 0.2192 | 0.0000 | 0.1796 | 0.0062 | 0.0077 | 0.0177 | 0.0105 | 0.83 |
| Ge a | 0.0525 | 0.5000 | 0.1688 | 0.0053 | 0.0071 | 0.0096 | 0.0073 | 0.58 |
| Ge a | 0.4143 | 0.0000 | 0.0004 | 0.0043 | 0.0052 | 0.0071 | 0.0055 | 0.44 |
| Ge a | 0.3384 | 0.5000 | 0.9980 | 0.0052 | 0.0054 | 0.0064 | 0.0057 | 0.45 |
| Ge a | 0.3392 | 0.0000 | 0.1661 | 0.0053 | 0.0055 | 0.0061 | 0.0056 | 0.45 |
| Ge a | 0.2591 | 0.5000 | 0.4989 | 0.0052 | 0.0060 | 0.0114 | 0.0075 | 0.59 |
| Ge a | 0.4650 | 0.5000 | 0.3335 | 0.0046 | 0.0061 | 0.0072 | 0.0060 | 0.47 |
| Ge a | 0.0955 | 0.0000 | 0.4840 | 0.0055 | 0.0082 | 0.0144 | 0.0094 | 0.74 |
| Ge a | 0.2132 | 0.0000 | 0.5371 | 0.0071 | 0.0099 | 0.0178 | 0.0116 | 0.92 |
| Ge a | 0.0504 | 0.5000 | 0.5026 | 0.0050 | 0.0079 | 0.0081 | 0.0070 | 0.55 |
| Ge a | 0.4159 | 0.0000 | 0.3329 | 0.0045 | 0.0051 | 0.0073 | 0.0056 | 0.44 |
| Ge a | 0.3393 | 0.5000 | 0.3338 | 0.0051 | 0.0053 | 0.0063 | 0.0056 | 0.44 |
| Ge a | 0.3404 | 0.0000 | 0.4989 | 0.0050 | 0.0056 | 0.0059 | 0.0055 | 0.43 |
| Ge a | 0.2601 | 0.5000 | 0.8266 | 0.0057 | 0.0060 | 0.0089 | 0.0069 | 0.54 |
| Ge a | 0.4665 | 0.5000 | 0.6683 | 0.0047 | 0.0061 | 0.0070 | 0.0059 | 0.47 |
| Ge a | 0.0975 | 0.0000 | 0.8880 | 0.0056 | 0.0081 | 0.0151 | 0.0096 | 0.76 |
| Ge a | 0.2156 | 0.0000 | 0.7749 | 0.0061 | 0.0074 | 0.0144 | 0.0093 | 0.73 |
| Ge a | 0.0519 | 0.5000 | 0.8399 | 0.0057 | 0.0070 | 0.0077 | 0.0068 | 0.54 |
| Ge a | 0.4169 | 0.0000 | 0.6671 | 0.0046 | 0.0051 | 0.0070 | 0.0056 | 0.44 |
| Ge a | 0.3401 | 0.5000 | 0.6650 | 0.0049 | 0.0054 | 0.0060 | 0.0054 | 0.43 |
| Ge a | 0.3396 | 0.0000 | 0.8317 | 0.0051 | 0.0056 | 0.0061 | 0.0056 | 0.44 |
| Ba a | 0.1759 | 0.5000 | 0.9878 | 0.0082 | 0.0099 | 0.0106 | 0.0095 | 0.75 |
| Ba a | 0.1598 | 0.5000 | 0.3352 | 0.0086 | 0.0091 | 0.0832 | 0.0336 | 2.66 |
| Ba a | 0.1386 | 0.5000 | 0.6793 | 0.0083 | 0.0084 | 0.0106 | 0.0091 | 0.72 |

| T (K) | Mean U of Ti | Mean U of Ge | Mean U of Ba |
| --- | --- | --- | --- |
| 0 | 0.0019 | 0.0017 | 0.0019 |
| 100 | 0.0025 | 0.0028 | 0.0061 |
| 200 | 0.0040 | 0.0049 | 0.0117 |
| 300 | 0.0057 | 0.0072 | 0.0174 |
| 400 | 0.0075 | 0.0095 | 0.0232 |
| 600 | 0.0111 | 0.0141 | 0.0347 |
| 900 | 0.0165 | 0.0211 | 0.0520 |

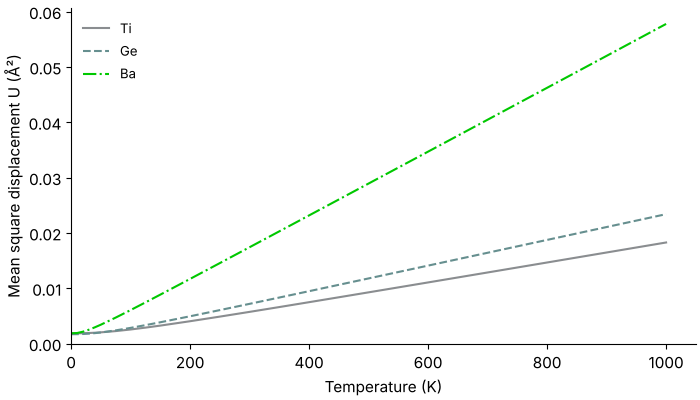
The harmonic mean square displacement along one direction in S2, averaged over directions and over each element's atoms. What remains at 0 K is zero-point motion.

#### The strongest X-ray line, worked through

For 0 2 0, d = 1.8509 Å, so 2θ = 49.19° and sin θ/λ = 0.2701 per Å. Each element's sum is over its atoms in the calculated cell of 39, and holds their phases and thermal factors.

| Element | f (electrons) | Sum, real part | Imaginary part |
| --- | --- | --- | --- |
| Ti | 14.00 | 11.608 | 0.000 |
| Ge | 23.13 | 23.189 | 0.000 |
| Ba | 40.26 | 2.850 | 0.000 |

Adding f times each sum gives |F| = 813.5 electrons. The line's strength is |F|² times the number of equivalent reflections, 2, times the Lorentz and polarisation factor (1 + cos²2θ)/(sin²θ·cos θ) = 9.1. Neutrons have the same form without the factor 1 + cos²2θ.

#### Lines

From 2θ = 3.1° to 70°, 228 distinct reflections reach 1% of the strongest for X-rays or for neutrons. These are the 150 strongest. Reflections that overlap are listed apart.

| h k l | d (Å) | 2θ (°) | Equivalents | X-ray F (electrons) | X-ray strength (strongest = 100) | Neutron F (fm) | Neutron strength (strongest = 100) |
| --- | --- | --- | --- | --- | --- | --- | --- |
| 2 0 0 | 17.9607 | 4.92 | 2 | 51.5 | 47.9 | 25.1 | 62.6 |
| 4 0 0 | 8.9803 | 9.84 | 2 | 25.4 | 2.9 | 26.0 | 16.8 |
| 6 0 0 | 5.9869 | 14.78 | 2 | 3.1 | 0.0 | 18.8 | 3.9 |
| 8 0 0 | 4.4902 | 19.76 | 2 | 77.1 | 6.4 | 88.5 | 49.2 |
| 8 0 1 | 4.1564 | 21.36 | 2 | 67.9 | 4.3 | 8.9 | 0.4 |
| 6 0 −2 | 4.0448 | 21.96 | 2 | 53.3 | 2.5 | 3.0 | 0.0 |
| 1 1 0 | 3.6823 | 24.15 | 4 | 46.0 | 3.0 | 10.9 | 1.0 |
| 10 0 0 | 3.5921 | 24.77 | 2 | 167.2 | 18.9 | 74.2 | 22.3 |
| 2 0 3 | 3.5854 | 24.81 | 2 | 55.6 | 2.1 | 90.1 | 32.8 |
| 2 0 −3 | 3.5848 | 24.82 | 2 | 54.6 | 2.0 | 83.8 | 28.4 |
| 3 1 0 | 3.5366 | 25.16 | 4 | 71.9 | 6.8 | 23.4 | 4.3 |
| 8 0 −2 | 3.4746 | 25.62 | 2 | 110.3 | 7.7 | 17.2 | 1.1 |
| 10 0 1 | 3.4143 | 26.08 | 2 | 103.8 | 6.5 | 12.6 | 0.6 |
| 4 0 3 | 3.3887 | 26.28 | 2 | 217.6 | 28.3 | 113.0 | 46.2 |
| 4 0 −3 | 3.3879 | 26.28 | 2 | 211.1 | 26.6 | 115.1 | 48.0 |
| 3 1 −1 | 3.3661 | 26.46 | 4 | 45.9 | 2.5 | 8.1 | 0.5 |
| 5 1 0 | 3.2906 | 27.08 | 4 | 83.8 | 7.9 | 78.5 | 42.1 |
| 5 1 1 | 3.1522 | 28.29 | 4 | 65.3 | 4.4 | 12.8 | 1.0 |
| 5 1 −1 | 3.1519 | 28.29 | 4 | 59.5 | 3.6 | 12.4 | 1.0 |
| 6 0 3 | 3.1224 | 28.56 | 2 | 289.7 | 42.0 | 69.7 | 15.0 |
| 6 0 −3 | 3.1214 | 28.57 | 2 | 264.0 | 34.9 | 62.2 | 11.9 |
| 1 1 −2 | 3.0577 | 29.18 | 4 | 58.9 | 3.3 | 14.3 | 1.2 |
| 10 0 −2 | 3.0050 | 29.71 | 2 | 157.3 | 11.4 | 25.2 | 1.8 |
| 7 1 0 | 3.0022 | 29.73 | 4 | 160.4 | 23.6 | 94.7 | 51.4 |
| 12 0 0 | 2.9934 | 29.82 | 2 | 86.6 | 3.4 | 61.9 | 10.9 |
| 3 1 −2 | 2.9727 | 30.04 | 4 | 97.0 | 8.5 | 23.1 | 3.0 |
| 7 1 1 | 2.8960 | 30.85 | 4 | 85.6 | 6.2 | 12.9 | 0.9 |
| 7 1 −1 | 2.8956 | 30.86 | 4 | 71.1 | 4.3 | 12.1 | 0.8 |
| 12 0 1 | 2.8882 | 30.94 | 2 | 124.8 | 6.6 | 14.9 | 0.6 |
| 8 0 3 | 2.8369 | 31.51 | 2 | 270.6 | 29.7 | 6.9 | 0.1 |
| 8 0 −3 | 2.8358 | 31.52 | 2 | 229.1 | 21.3 | 9.7 | 0.2 |
| 5 1 2 | 2.8224 | 31.68 | 4 | 88.1 | 6.2 | 21.4 | 2.3 |
| 5 1 −2 | 2.8220 | 31.68 | 4 | 113.7 | 10.4 | 22.5 | 2.6 |
| 9 1 0 | 2.7141 | 32.98 | 4 | 343.0 | 86.5 | 145.6 | 100.0 |
| 2 0 −4 | 2.7124 | 33.00 | 2 | 88.0 | 2.8 | 23.0 | 1.3 |
| 9 1 1 | 2.6349 | 34.00 | 4 | 95.5 | 6.3 | 12.5 | 0.7 |
| 9 1 −1 | 2.6346 | 34.00 | 4 | 69.2 | 3.3 | 9.1 | 0.4 |
| 7 1 2 | 2.6341 | 34.01 | 4 | 85.3 | 5.0 | 17.1 | 1.3 |
| 7 1 −2 | 2.6336 | 34.01 | 4 | 91.4 | 5.7 | 9.5 | 0.4 |
| 12 0 2 | 2.6284 | 34.08 | 2 | 96.3 | 3.2 | 15.3 | 0.5 |
| 12 0 −2 | 2.6275 | 34.10 | 2 | 187.3 | 12.0 | 30.2 | 2.0 |
| 4 0 −4 | 2.6240 | 34.14 | 2 | 112.3 | 4.3 | 25.3 | 1.4 |
| 1 1 3 | 2.5954 | 34.53 | 4 | 137.4 | 12.6 | 60.0 | 15.6 |
| 1 1 −3 | 2.5953 | 34.53 | 4 | 146.2 | 14.2 | 60.3 | 15.8 |
| 14 0 0 | 2.5658 | 34.94 | 2 | 360.6 | 42.2 | 73.0 | 11.3 |
| 10 0 3 | 2.5637 | 34.97 | 2 | 101.7 | 3.3 | 22.3 | 1.0 |
| 3 1 3 | 2.5430 | 35.27 | 4 | 258.5 | 42.5 | 11.8 | 0.6 |
| 3 1 −3 | 2.5427 | 35.27 | 4 | 264.6 | 44.5 | 13.4 | 0.8 |
| 14 0 1 | 2.4987 | 35.91 | 2 | 141.4 | 6.1 | 21.5 | 0.9 |
| 6 0 4 | 2.4949 | 35.97 | 2 | 98.1 | 2.9 | 23.2 | 1.1 |
| 11 1 0 | 2.4489 | 36.67 | 4 | 229.9 | 30.8 | 40.3 | 6.3 |
| 5 1 3 | 2.4469 | 36.70 | 4 | 411.2 | 98.5 | 81.8 | 25.9 |
| 5 1 −3 | 2.4464 | 36.71 | 4 | 388.5 | 87.9 | 80.1 | 24.8 |
| 11 1 1 | 2.3903 | 37.60 | 4 | 79.5 | 3.5 | 8.6 | 0.3 |
| 14 0 2 | 2.3247 | 38.70 | 2 | 104.5 | 2.8 | 24.4 | 1.0 |
| 14 0 −2 | 2.3240 | 38.71 | 2 | 157.7 | 6.4 | 29.8 | 1.6 |
| 7 1 3 | 2.3211 | 38.76 | 4 | 360.5 | 67.1 | 71.8 | 18.1 |
| 7 1 −3 | 2.3206 | 38.77 | 4 | 361.9 | 67.6 | 71.7 | 18.0 |
| 12 0 3 | 2.3172 | 38.83 | 2 | 42.1 | 0.5 | 63.3 | 7.0 |
| 12 0 −3 | 2.3164 | 38.85 | 2 | 59.3 | 0.9 | 63.2 | 7.0 |
| 16 0 0 | 2.2451 | 40.13 | 2 | 451.3 | 48.7 | 72.6 | 8.7 |
| 13 1 0 | 2.2143 | 40.71 | 4 | 135.2 | 8.5 | 18.8 | 1.1 |
| 16 0 1 | 2.1997 | 41.00 | 2 | 107.6 | 2.6 | 18.4 | 0.5 |
| 9 1 3 | 2.1801 | 41.38 | 4 | 393.7 | 69.2 | 94.1 | 27.6 |
| 9 1 −3 | 2.1796 | 41.39 | 4 | 410.5 | 75.2 | 97.8 | 29.8 |
| 2 0 −5 | 2.1789 | 41.41 | 2 | 174.9 | 6.8 | 43.3 | 2.9 |
| 4 0 −5 | 2.1323 | 42.36 | 2 | 161.8 | 5.5 | 39.0 | 2.3 |
| 11 1 3 | 2.0354 | 44.48 | 4 | 153.0 | 8.9 | 46.6 | 6.0 |
| 11 1 −3 | 2.0348 | 44.49 | 4 | 160.9 | 9.8 | 47.1 | 6.1 |
| 15 1 0 | 2.0107 | 45.05 | 4 | 418.0 | 64.4 | 88.0 | 20.8 |
| 18 0 1 | 1.9636 | 46.19 | 2 | 136.3 | 3.2 | 24.5 | 0.8 |
| 16 0 3 | 1.9139 | 47.47 | 2 | 127.9 | 2.7 | 20.9 | 0.5 |
| 13 1 3 | 1.8946 | 47.98 | 4 | 227.1 | 16.5 | 34.7 | 2.9 |
| 13 1 −3 | 1.8941 | 47.99 | 4 | 201.6 | 13.0 | 34.6 | 2.9 |
| 15 1 −2 | 1.8878 | 48.16 | 4 | 125.8 | 5.0 | 15.3 | 0.6 |
| 0 2 0 | 1.8509 | 49.19 | 2 | 813.5 | 100.0 | 164.3 | 31.2 |
| 0 0 6 | 1.8294 | 49.81 | 2 | 688.9 | 69.7 | 124.4 | 17.5 |
| 11 1 4 | 1.8274 | 49.86 | 4 | 101.2 | 3.0 | 22.6 | 1.2 |
| 2 0 −6 | 1.8199 | 50.08 | 2 | 135.5 | 2.7 | 33.3 | 1.2 |
| 20 0 0 | 1.7961 | 50.79 | 2 | 50.4 | 0.4 | 72.8 | 5.8 |
| 15 1 3 | 1.7624 | 51.84 | 4 | 188.3 | 9.5 | 54.2 | 6.2 |
| 15 1 −3 | 1.7619 | 51.85 | 4 | 168.7 | 7.6 | 52.8 | 5.9 |
| 18 0 3 | 1.7522 | 52.16 | 2 | 251.2 | 8.3 | 106.8 | 12.0 |
| 18 0 −3 | 1.7517 | 52.18 | 2 | 280.7 | 10.4 | 108.9 | 12.4 |
| 17 1 −2 | 1.7402 | 52.55 | 4 | 129.3 | 4.3 | 18.4 | 0.7 |
| 13 1 4 | 1.7235 | 53.10 | 4 | 140.7 | 5.0 | 36.8 | 2.8 |
| 8 2 0 | 1.7112 | 53.51 | 4 | 62.4 | 1.0 | 85.1 | 14.6 |
| 9 1 −5 | 1.7066 | 53.66 | 4 | 170.3 | 7.2 | 40.8 | 3.3 |
| 8 0 6 | 1.6944 | 54.08 | 2 | 84.1 | 0.9 | 57.6 | 3.3 |
| 19 1 1 | 1.6643 | 55.14 | 4 | 109.9 | 2.8 | 20.3 | 0.8 |
| 10 2 0 | 1.6453 | 55.83 | 4 | 132.1 | 4.0 | 72.5 | 9.9 |
| 2 2 3 | 1.6447 | 55.86 | 4 | 49.8 | 0.6 | 87.5 | 14.4 |
| 2 2 −3 | 1.6446 | 55.86 | 4 | 48.0 | 0.5 | 81.2 | 12.4 |
| 17 1 3 | 1.6405 | 56.01 | 4 | 139.6 | 4.4 | 131.0 | 32.1 |
| 17 1 −3 | 1.6401 | 56.02 | 4 | 114.4 | 2.9 | 119.9 | 26.9 |
| 1 1 6 | 1.6383 | 56.09 | 4 | 136.1 | 4.2 | 50.3 | 4.7 |
| 1 1 −6 | 1.6383 | 56.09 | 4 | 105.8 | 2.5 | 36.4 | 2.5 |
| 11 1 −5 | 1.6344 | 56.24 | 4 | 203.4 | 9.2 | 57.9 | 6.2 |
| 10 0 6 | 1.6304 | 56.39 | 2 | 242.2 | 6.5 | 96.6 | 8.6 |
| 10 0 −6 | 1.6299 | 56.41 | 2 | 169.1 | 3.2 | 89.2 | 7.4 |
| 3 1 6 | 1.6249 | 56.60 | 4 | 129.2 | 3.7 | 31.6 | 1.8 |
| 4 2 3 | 1.6244 | 56.62 | 4 | 174.7 | 6.7 | 109.2 | 21.9 |
| 4 2 −3 | 1.6243 | 56.62 | 4 | 170.8 | 6.4 | 111.6 | 22.9 |
| 15 1 4 | 1.6221 | 56.70 | 4 | 159.1 | 5.5 | 41.2 | 3.1 |
| 20 0 3 | 1.6125 | 57.07 | 2 | 194.5 | 4.1 | 50.5 | 2.3 |
| 20 0 −3 | 1.6120 | 57.09 | 2 | 195.7 | 4.1 | 48.8 | 2.2 |
| 19 1 −2 | 1.6095 | 57.19 | 4 | 131.1 | 3.7 | 34.4 | 2.1 |
| 5 1 6 | 1.5990 | 57.60 | 4 | 63.4 | 0.8 | 76.6 | 10.5 |
| 5 1 −6 | 1.5988 | 57.61 | 4 | 18.4 | 0.1 | 90.1 | 14.5 |
| 6 2 3 | 1.5922 | 57.87 | 4 | 223.0 | 10.4 | 66.8 | 7.9 |
| 6 2 −3 | 1.5920 | 57.87 | 4 | 203.5 | 8.6 | 59.9 | 6.4 |
| 10 2 −2 | 1.5759 | 58.52 | 4 | 119.8 | 2.9 | 23.8 | 1.0 |
| 12 2 0 | 1.5743 | 58.59 | 4 | 71.7 | 1.0 | 59.9 | 6.3 |
| 7 1 6 | 1.5623 | 59.08 | 4 | 74.6 | 1.1 | 73.4 | 9.3 |
| 7 1 −6 | 1.5620 | 59.09 | 4 | 41.1 | 0.3 | 71.3 | 8.8 |
| 12 0 6 | 1.5612 | 59.13 | 2 | 162.3 | 2.6 | 77.9 | 5.2 |
| 12 0 −6 | 1.5607 | 59.15 | 2 | 51.7 | 0.3 | 60.0 | 3.1 |
| 13 1 5 | 1.5592 | 59.21 | 4 | 111.7 | 2.5 | 32.9 | 1.9 |
| 13 1 −5 | 1.5587 | 59.23 | 4 | 168.2 | 5.6 | 40.4 | 2.8 |
| 8 2 3 | 1.5501 | 59.59 | 4 | 202.4 | 8.0 | 6.3 | 0.1 |
| 8 2 −3 | 1.5500 | 59.60 | 4 | 170.7 | 5.7 | 9.9 | 0.2 |
| 19 1 3 | 1.5297 | 60.47 | 4 | 123.1 | 2.9 | 100.1 | 16.7 |
| 19 1 −3 | 1.5293 | 60.49 | 4 | 142.9 | 3.9 | 109.0 | 19.8 |
| 9 1 6 | 1.5171 | 61.03 | 4 | 187.8 | 6.5 | 107.1 | 18.8 |
| 9 1 −6 | 1.5168 | 61.04 | 4 | 165.9 | 5.1 | 105.5 | 18.3 |
| 12 2 −2 | 1.5132 | 61.20 | 4 | 145.5 | 3.9 | 28.8 | 1.4 |
| 14 2 0 | 1.5011 | 61.75 | 4 | 283.1 | 14.5 | 71.4 | 8.2 |
| 24 0 0 | 1.4967 | 61.95 | 2 | 345.6 | 10.7 | 175.1 | 24.6 |
| 21 1 −2 | 1.4940 | 62.07 | 4 | 120.3 | 2.6 | 28.7 | 1.3 |
| 14 0 6 | 1.4898 | 62.27 | 2 | 278.9 | 6.9 | 71.8 | 4.1 |
| 14 0 −6 | 1.4893 | 62.29 | 2 | 357.0 | 11.3 | 98.0 | 7.6 |
| 18 0 −5 | 1.4764 | 62.90 | 2 | 202.6 | 3.6 | 51.3 | 2.1 |
| 11 1 6 | 1.4658 | 63.41 | 4 | 133.3 | 3.0 | 36.0 | 2.0 |
| 14 2 −2 | 1.4478 | 64.29 | 4 | 125.7 | 2.6 | 28.7 | 1.3 |
| 12 2 3 | 1.4462 | 64.37 | 4 | 26.9 | 0.1 | 61.2 | 5.7 |
| 12 2 −3 | 1.4460 | 64.38 | 4 | 39.9 | 0.3 | 60.9 | 5.6 |
| 21 1 3 | 1.4295 | 65.21 | 4 | 133.8 | 2.9 | 35.6 | 1.9 |
| 21 1 −3 | 1.4292 | 65.23 | 4 | 131.8 | 2.8 | 33.1 | 1.6 |
| 16 2 0 | 1.4281 | 65.28 | 4 | 354.8 | 20.1 | 69.8 | 7.3 |
| 16 0 6 | 1.4184 | 65.78 | 2 | 288.8 | 6.6 | 40.9 | 1.2 |
| 16 0 −6 | 1.4179 | 65.81 | 2 | 253.0 | 5.0 | 34.9 | 0.9 |
| 2 2 −5 | 1.4106 | 66.19 | 4 | 138.9 | 3.0 | 41.3 | 2.5 |
| 13 1 6 | 1.4105 | 66.20 | 4 | 129.5 | 2.6 | 20.5 | 0.6 |
| 4 2 −5 | 1.3977 | 66.89 | 4 | 129.1 | 2.5 | 37.2 | 2.0 |
| 20 0 −5 | 1.3898 | 67.32 | 2 | 185.3 | 2.6 | 48.0 | 1.6 |
| 24 0 3 | 1.3855 | 67.56 | 2 | 244.4 | 4.4 | 41.0 | 1.2 |
| 24 0 −3 | 1.3851 | 67.58 | 2 | 241.2 | 4.3 | 39.1 | 1.1 |
| 26 0 0 | 1.3816 | 67.77 | 2 | 165.1 | 2.0 | 90.4 | 5.8 |
| 15 1 6 | 1.3533 | 69.39 | 4 | 259.2 | 9.5 | 63.5 | 5.5 |
| 15 1 −6 | 1.3529 | 69.41 | 4 | 273.6 | 10.5 | 52.6 | 3.8 |

### Limits

As a test, six supercells were drawn from the harmonic phonons' own distribution of displacements, with zero-point motion. This is the rms force that the harmonic constants miss in them, as a share of the whole, at the first of 100, 300 and 600 K where it passes 40%. The test's supercell is smaller than the phonons', and has harmonic constants of its own. A large share need not shift an element's mean frequency much.

| T (K) | All atoms of S2 | Ti | Ge | Ba |
| --- | --- | --- | --- | --- |
| 600 | 29% | 26% | 28% | 49% |

Texture, absorption, anomalous scattering and diffuse scattering are left out. For Ba in S2 49% of the rms force isn't harmonic at 600 K, so that element's motion is rough from there.

DFT did not finish relaxing S2, so its peaks' angles, and their shifts in the learned potential's cell, are for a cell that isn't at DFT's minimum.

## Local structure and the atoms' vibrations of polymorph S2

The phonons here are calculated in the learned interatomic potential that was used for the structure search.

Total scattering and X-ray absorption fine structure see distances between atoms, blurred by vibration. Neighbours tend to move together, so the blur is less than their separate motions would give. For two atoms joined by the unit vector d, the mean square relative displacement is σ² = d·U₁·d + d·U₂·d − 2⟨(d·u₁)(d·u₂)⟩, where U is an atom's own mean square displacement and the last term is summed over all the phonons with their phases.

### Polymorph S2

The phonons are the learned potential's, from a supercell of 2184 atoms and a mesh of 18×6×4 wave vectors. Distances are those of its static structure, with no thermal expansion.

#### Near contacts

Each row is a set of contacts that symmetry makes equal, in the first shell of its two elements. Two elements are listed if their shortest distance is within 1.25 times the larger of their nearest-neighbour distances. A shell ends at the widest gap in their distances that begins within 1.35 times the shortest. σ² is in Å². The last column is the share of the two atoms' separate motion at 300 K that their moving together removes.

| Pair | Length (Å) | In the primitive cell | σ² at 20 K | σ² at 100 K | σ² at 200 K | σ² at 300 K | σ² at 450 K | σ² at 600 K | Correlation |
| --- | --- | --- | --- | --- | --- | --- | --- | --- | --- |
| Ti–Ge | 2.513 | 1 | 0.0020 | 0.0022 | 0.0028 | 0.0036 | 0.0051 | 0.0066 | 65% |
| Ti–Ge | 2.555 | 1 | 0.0023 | 0.0025 | 0.0034 | 0.0045 | 0.0064 | 0.0083 | 70% |
| Ti–Ge | 2.565 | 1 | 0.0023 | 0.0026 | 0.0035 | 0.0047 | 0.0067 | 0.0087 | 67% |
| Ti–Ge | 2.565 | 1 | 0.0024 | 0.0026 | 0.0034 | 0.0046 | 0.0066 | 0.0086 | 67% |
| Ti–Ge | 2.624 | 1 | 0.0025 | 0.0028 | 0.0039 | 0.0053 | 0.0076 | 0.0099 | 62% |
| Ti–Ge | 2.644 | 2 | 0.0025 | 0.0028 | 0.0040 | 0.0054 | 0.0077 | 0.0101 | 52% |
| Ti–Ge | 2.644 | 2 | 0.0026 | 0.0030 | 0.0042 | 0.0057 | 0.0082 | 0.0108 | 58% |
| Ti–Ge | 2.646 | 1 | 0.0026 | 0.0031 | 0.0044 | 0.0060 | 0.0087 | 0.0114 | 63% |
| Ti–Ge | 2.647 | 2 | 0.0025 | 0.0028 | 0.0039 | 0.0054 | 0.0077 | 0.0100 | 52% |
| Ti–Ge | 2.650 | 2 | 0.0025 | 0.0028 | 0.0039 | 0.0054 | 0.0077 | 0.0101 | 51% |
| Ti–Ge | 2.652 | 2 | 0.0025 | 0.0028 | 0.0040 | 0.0054 | 0.0077 | 0.0101 | 50% |
| Ti–Ge | 2.652 | 2 | 0.0026 | 0.0029 | 0.0040 | 0.0055 | 0.0079 | 0.0103 | 51% |
| Ti–Ge | 2.656 | 2 | 0.0026 | 0.0030 | 0.0043 | 0.0058 | 0.0084 | 0.0110 | 55% |
| Ti–Ge | 2.656 | 2 | 0.0026 | 0.0029 | 0.0040 | 0.0055 | 0.0079 | 0.0103 | 50% |
| Ti–Ge | 2.663 | 2 | 0.0025 | 0.0028 | 0.0039 | 0.0053 | 0.0075 | 0.0099 | 45% |
| Ti–Ge | 2.665 | 2 | 0.0025 | 0.0028 | 0.0039 | 0.0053 | 0.0076 | 0.0099 | 45% |
| Ti–Ge | 2.665 | 2 | 0.0027 | 0.0031 | 0.0045 | 0.0061 | 0.0088 | 0.0116 | 55% |
| Ti–Ge | 2.666 | 2 | 0.0027 | 0.0031 | 0.0044 | 0.0061 | 0.0088 | 0.0115 | 56% |
| Ti–Ge | 2.673 | 2 | 0.0026 | 0.0029 | 0.0040 | 0.0055 | 0.0078 | 0.0103 | 45% |
| Ti–Ge | 2.674 | 2 | 0.0025 | 0.0029 | 0.0040 | 0.0055 | 0.0078 | 0.0103 | 44% |
| Ti–Ge | 2.677 | 2 | 0.0026 | 0.0029 | 0.0041 | 0.0056 | 0.0080 | 0.0104 | 44% |
| Ti–Ge | 2.677 | 2 | 0.0026 | 0.0029 | 0.0041 | 0.0055 | 0.0079 | 0.0104 | 44% |
| Ti–Ge | 2.680 | 2 | 0.0027 | 0.0031 | 0.0045 | 0.0063 | 0.0090 | 0.0118 | 52% |
| Ti–Ge | 2.681 | 2 | 0.0026 | 0.0030 | 0.0044 | 0.0060 | 0.0087 | 0.0114 | 53% |
| Ti–Ge | 2.681 | 1 | 0.0026 | 0.0031 | 0.0046 | 0.0063 | 0.0091 | 0.0119 | 45% |
| Ti–Ge | 2.692 | 1 | 0.0025 | 0.0028 | 0.0040 | 0.0055 | 0.0078 | 0.0103 | 44% |
| Ti–Ge | 2.701 | 2 | 0.0027 | 0.0031 | 0.0046 | 0.0063 | 0.0091 | 0.0119 | 44% |
| Ti–Ge | 2.703 | 2 | 0.0027 | 0.0032 | 0.0047 | 0.0065 | 0.0093 | 0.0122 | 43% |
| Ti–Ge | 2.704 | 2 | 0.0027 | 0.0032 | 0.0047 | 0.0065 | 0.0093 | 0.0122 | 45% |
| Ti–Ge | 2.708 | 2 | 0.0028 | 0.0033 | 0.0048 | 0.0067 | 0.0096 | 0.0127 | 45% |
| Ti–Ge | 2.709 | 1 | 0.0026 | 0.0030 | 0.0042 | 0.0058 | 0.0083 | 0.0109 | 42% |
| Ti–Ge | 2.711 | 1 | 0.0028 | 0.0035 | 0.0052 | 0.0073 | 0.0106 | 0.0139 | 49% |
| Ti–Ge | 2.714 | 2 | 0.0027 | 0.0032 | 0.0046 | 0.0063 | 0.0091 | 0.0120 | 42% |
| Ti–Ge | 2.721 | 1 | 0.0026 | 0.0030 | 0.0043 | 0.0060 | 0.0086 | 0.0112 | 43% |
| Ti–Ge | 2.731 | 2 | 0.0027 | 0.0031 | 0.0045 | 0.0062 | 0.0089 | 0.0117 | 39% |
| Ti–Ge | 2.740 | 2 | 0.0029 | 0.0035 | 0.0052 | 0.0072 | 0.0104 | 0.0137 | 41% |
| Ti–Ge | 2.743 | 1 | 0.0028 | 0.0032 | 0.0046 | 0.0064 | 0.0092 | 0.0121 | 38% |
| Ti–Ge | 2.744 | 1 | 0.0028 | 0.0032 | 0.0047 | 0.0064 | 0.0093 | 0.0122 | 39% |
| Ti–Ge | 2.746 | 1 | 0.0029 | 0.0034 | 0.0050 | 0.0069 | 0.0100 | 0.0132 | 40% |
| Ti–Ge | 2.749 | 1 | 0.0026 | 0.0031 | 0.0045 | 0.0062 | 0.0090 | 0.0118 | 43% |
| Ti–Ge | 2.751 | 2 | 0.0029 | 0.0034 | 0.0051 | 0.0070 | 0.0102 | 0.0134 | 38% |
| Ti–Ge | 2.761 | 2 | 0.0030 | 0.0035 | 0.0052 | 0.0072 | 0.0105 | 0.0138 | 38% |
| Ti–Ge | 2.763 | 1 | 0.0028 | 0.0033 | 0.0049 | 0.0068 | 0.0098 | 0.0129 | 40% |
| Ti–Ge | 2.764 | 1 | 0.0030 | 0.0035 | 0.0053 | 0.0073 | 0.0106 | 0.0140 | 39% |
| Ti–Ge | 2.765 | 1 | 0.0029 | 0.0033 | 0.0049 | 0.0069 | 0.0099 | 0.0130 | 36% |
| Ti–Ge | 2.773 | 1 | 0.0029 | 0.0034 | 0.0051 | 0.0071 | 0.0102 | 0.0135 | 36% |
| Ti–Ge | 2.774 | 2 | 0.0029 | 0.0034 | 0.0050 | 0.0069 | 0.0100 | 0.0131 | 36% |
| Ti–Ge | 2.781 | 1 | 0.0029 | 0.0035 | 0.0052 | 0.0072 | 0.0104 | 0.0137 | 35% |
| Ti–Ge | 2.783 | 2 | 0.0029 | 0.0034 | 0.0051 | 0.0070 | 0.0102 | 0.0134 | 34% |
| Ti–Ge | 2.784 | 2 | 0.0029 | 0.0034 | 0.0051 | 0.0071 | 0.0103 | 0.0135 | 34% |
| Ti–Ge | 2.785 | 1 | 0.0030 | 0.0035 | 0.0052 | 0.0073 | 0.0106 | 0.0139 | 35% |
| Ti–Ge | 2.798 | 1 | 0.0030 | 0.0040 | 0.0063 | 0.0089 | 0.0129 | 0.0170 | 36% |
| Ti–Ge | 2.807 | 1 | 0.0029 | 0.0038 | 0.0058 | 0.0082 | 0.0119 | 0.0156 | 39% |
| Ti–Ge | 2.876 | 1 | 0.0031 | 0.0039 | 0.0059 | 0.0084 | 0.0122 | 0.0161 | 31% |
| Ti–Ge | 2.884 | 1 | 0.0031 | 0.0039 | 0.0061 | 0.0086 | 0.0125 | 0.0165 | 28% |
| Ti–Ge | 2.886 | 1 | 0.0031 | 0.0039 | 0.0060 | 0.0085 | 0.0124 | 0.0164 | 30% |
| Ti–Ge | 2.888 | 1 | 0.0036 | 0.0053 | 0.0088 | 0.0127 | 0.0187 | 0.0247 | 27% |
| Ti–Ge | 2.894 | 1 | 0.0030 | 0.0041 | 0.0064 | 0.0090 | 0.0132 | 0.0174 | 32% |
| Ti–Ge | 2.898 | 1 | 0.0032 | 0.0041 | 0.0064 | 0.0090 | 0.0131 | 0.0173 | 29% |
| Ti–Ge | 2.923 | 1 | 0.0029 | 0.0036 | 0.0055 | 0.0077 | 0.0112 | 0.0147 | 26% |
| Ti–Ge | 2.927 | 1 | 0.0032 | 0.0041 | 0.0065 | 0.0092 | 0.0134 | 0.0177 | 26% |
| Ti–Ge | 2.929 | 1 | 0.0033 | 0.0042 | 0.0066 | 0.0094 | 0.0137 | 0.0181 | 25% |
| Ti–Ge | 2.941 | 1 | 0.0030 | 0.0037 | 0.0057 | 0.0080 | 0.0115 | 0.0152 | 25% |
| Ti–Ge | 2.975 | 1 | 0.0031 | 0.0040 | 0.0063 | 0.0088 | 0.0129 | 0.0170 | 24% |
| Ti–Ge | 3.010 | 1 | 0.0032 | 0.0042 | 0.0066 | 0.0093 | 0.0135 | 0.0179 | 21% |
| Ti–Ge | 3.017 | 1 | 0.0032 | 0.0042 | 0.0067 | 0.0095 | 0.0139 | 0.0183 | 21% |
| Ti–Ge | 3.030 | 1 | 0.0038 | 0.0062 | 0.0106 | 0.0153 | 0.0226 | 0.0300 | 18% |
| Ti–Ge | 3.035 | 1 | 0.0033 | 0.0043 | 0.0068 | 0.0097 | 0.0142 | 0.0187 | 19% |
| Ti–Ge | 3.130 | 1 | 0.0044 | 0.0074 | 0.0130 | 0.0189 | 0.0279 | 0.0371 | 11% |
| Ti–Ge | 3.191 | 1 | 0.0047 | 0.0083 | 0.0147 | 0.0214 | 0.0318 | 0.0422 | −3% |
| Ti–Ge | 3.300 | 1 | 0.0042 | 0.0068 | 0.0118 | 0.0171 | 0.0252 | 0.0335 | 8% |
| Ti–Ge | 3.373 | 1 | 0.0043 | 0.0071 | 0.0124 | 0.0180 | 0.0266 | 0.0353 | 1% |
| Ge–Ge | 2.450 | 2 | 0.0020 | 0.0022 | 0.0030 | 0.0041 | 0.0059 | 0.0077 | 71% |
| Ge–Ge | 2.467 | 2 | 0.0020 | 0.0023 | 0.0032 | 0.0043 | 0.0062 | 0.0081 | 68% |
| Ge–Ge | 2.517 | 2 | 0.0023 | 0.0026 | 0.0037 | 0.0051 | 0.0074 | 0.0098 | 65% |
| Ge–Ge | 2.522 | 2 | 0.0023 | 0.0027 | 0.0040 | 0.0055 | 0.0079 | 0.0104 | 67% |
| Ge–Ge | 2.530 | 2 | 0.0021 | 0.0024 | 0.0034 | 0.0047 | 0.0067 | 0.0088 | 56% |
| Ge–Ge | 2.532 | 2 | 0.0023 | 0.0027 | 0.0040 | 0.0055 | 0.0080 | 0.0105 | 62% |
| Ge–Ge | 2.540 | 2 | 0.0024 | 0.0028 | 0.0042 | 0.0059 | 0.0085 | 0.0112 | 64% |
| Ge–Ge | 2.556 | 2 | 0.0022 | 0.0025 | 0.0037 | 0.0051 | 0.0074 | 0.0097 | 56% |
| Ge–Ge | 2.566 | 2 | 0.0022 | 0.0026 | 0.0038 | 0.0052 | 0.0075 | 0.0099 | 55% |
| Ge–Ge | 2.593 | 2 | 0.0023 | 0.0026 | 0.0038 | 0.0053 | 0.0077 | 0.0101 | 49% |
| Ge–Ge | 2.595 | 2 | 0.0023 | 0.0026 | 0.0038 | 0.0053 | 0.0077 | 0.0101 | 49% |
| Ge–Ge | 2.600 | 2 | 0.0023 | 0.0027 | 0.0039 | 0.0054 | 0.0078 | 0.0103 | 49% |
| Ge–Ge | 2.604 | 2 | 0.0023 | 0.0027 | 0.0039 | 0.0055 | 0.0079 | 0.0104 | 48% |
| Ge–Ge | 2.610 | 2 | 0.0023 | 0.0027 | 0.0040 | 0.0055 | 0.0080 | 0.0105 | 49% |
| Ge–Ge | 2.610 | 2 | 0.0023 | 0.0027 | 0.0040 | 0.0055 | 0.0080 | 0.0105 | 48% |
| Ge–Ge | 2.643 | 1 | 0.0033 | 0.0046 | 0.0076 | 0.0110 | 0.0162 | 0.0215 | 65% |
| Ge–Ge | 2.701 | 1 | 0.0036 | 0.0052 | 0.0090 | 0.0130 | 0.0192 | 0.0254 | 60% |
| Ba–Ge | 3.194 | 2 | 0.0025 | 0.0036 | 0.0060 | 0.0086 | 0.0127 | 0.0168 | 53% |
| Ba–Ge | 3.196 | 2 | 0.0026 | 0.0038 | 0.0065 | 0.0094 | 0.0138 | 0.0183 | 52% |
| Ba–Ge | 3.278 | 2 | 0.0028 | 0.0043 | 0.0074 | 0.0108 | 0.0159 | 0.0212 | 43% |
| Ba–Ge | 3.298 | 2 | 0.0028 | 0.0044 | 0.0077 | 0.0111 | 0.0165 | 0.0219 | 42% |
| Ba–Ge | 3.310 | 2 | 0.0033 | 0.0067 | 0.0122 | 0.0180 | 0.0267 | 0.0355 | 51% |
| Ba–Ge | 3.310 | 2 | 0.0032 | 0.0065 | 0.0118 | 0.0173 | 0.0257 | 0.0342 | 48% |
| Ba–Ge | 3.437 | 2 | 0.0030 | 0.0049 | 0.0086 | 0.0126 | 0.0186 | 0.0247 | 28% |
| Ba–Ge | 3.471 | 2 | 0.0050 | 0.0136 | 0.0260 | 0.0386 | 0.0577 | 0.0768 | 37% |
| Ba–Ge | 3.487 | 1 | 0.0032 | 0.0055 | 0.0098 | 0.0143 | 0.0212 | 0.0281 | 23% |
| Ba–Ge | 3.489 | 2 | 0.0050 | 0.0136 | 0.0259 | 0.0386 | 0.0576 | 0.0767 | 36% |
| Ba–Ge | 3.512 | 2 | 0.0031 | 0.0052 | 0.0092 | 0.0135 | 0.0201 | 0.0266 | 25% |
| Ba–Ge | 3.558 | 1 | 0.0032 | 0.0057 | 0.0102 | 0.0150 | 0.0223 | 0.0296 | 17% |
| Ba–Ge | 3.591 | 2 | 0.0034 | 0.0063 | 0.0114 | 0.0167 | 0.0249 | 0.0330 | 18% |
| Ba–Ge | 3.641 | 1 | 0.0034 | 0.0062 | 0.0112 | 0.0165 | 0.0245 | 0.0325 | 9% |
| Ba–Ge | 3.652 | 2 | 0.0035 | 0.0065 | 0.0118 | 0.0173 | 0.0258 | 0.0343 | 16% |
| Ba–Ge | 3.696 | 1 | 0.0033 | 0.0062 | 0.0113 | 0.0166 | 0.0246 | 0.0327 | 5% |
| Ba–Ba | 3.644 | 1 | 0.0024 | 0.0043 | 0.0077 | 0.0113 | 0.0168 | 0.0224 | 32% |
| Ba–Ba | 3.705 | 1 | 0.0028 | 0.0055 | 0.0102 | 0.0150 | 0.0224 | 0.0298 | 24% |
| Ba–Ba | 3.705 | 1 | 0.0026 | 0.0047 | 0.0085 | 0.0124 | 0.0185 | 0.0246 | 28% |
| Ba–Ba | 3.705 | 1 | 0.0026 | 0.0047 | 0.0086 | 0.0127 | 0.0189 | 0.0252 | 24% |
| Ba–Ba | 3.835 | 1 | 0.0026 | 0.0048 | 0.0087 | 0.0129 | 0.0191 | 0.0254 | 32% |
| Ba–Ba | 3.859 | 1 | 0.0027 | 0.0049 | 0.0090 | 0.0133 | 0.0198 | 0.0263 | 32% |

Where a shell is narrow, a measurement sees its thermal σ² and the static variance of its lengths added together. By kind, and split at any gap of over 0.2 Å, these are:

| Pair | Contacts in the primitive cell | Mean length (Å) | Static variance (Å²) | Thermal σ² at 20 K (Å²) | At 300 K | Range of lengths (Å) | Range of σ² at 300 K |
| --- | --- | --- | --- | --- | --- | --- | --- |
| Ti–Ge | 102 | 2.754 | 0.0210 | 0.0028 | 0.0071 | 2.513 to 3.373 | 0.0036 to 0.0214 |
| Ge–Ge | 32 | 2.560 | 0.0032 | 0.0023 | 0.0056 | 2.450 to 2.701 | 0.0041 to 0.0130 |
| Ba–Ge | 28 | 3.424 | 0.0238 | 0.0033 | 0.0174 | 3.194 to 3.696 | 0.0086 to 0.0386 |
| Ba–Ba | 6 | 3.742 | 0.0060 | 0.0026 | 0.0129 | 3.644 to 3.859 | 0.0113 to 0.0150 |

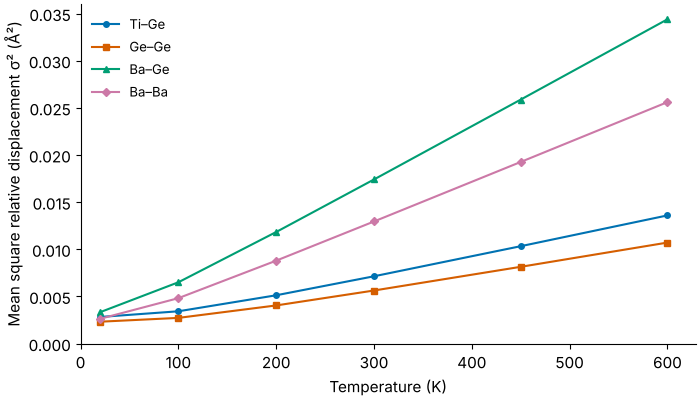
The mean σ² of each kind of near contact in S2. A stiff bond has a small value that rises slowly.

#### Pair distribution

Every pair within 13.5 Å adds a Gaussian of variance σ² at its distance. With ρᵢⱼ(r) the pairs of two elements per Å and per atom, each counted from both of its atoms, ρ the atoms per Å³ and w an element's weight, G(r) = Σ wᵢ·wⱼ·ρᵢⱼ(r)/(⟨w⟩²·r) − 4πr·ρ. Here ρ = 1/18.506. For X-rays w is taken as the atomic number, and for neutrons it is the natural element's scattering length in pymatgen's table. That length is negative for Ti, whose pairs with the other elements give negative peaks. At 300 K, in 1/Å²:

| r (Å) | X-rays | neutrons |
| --- | --- | --- |
| 1.20 | −0.81 | −0.81 |
| 1.30 | −0.88 | −0.88 |
| 1.40 | −0.95 | −0.95 |
| 1.50 | −1.02 | −1.02 |
| 1.60 | −1.09 | −1.09 |
| 1.70 | −1.15 | −1.15 |
| 1.80 | −1.22 | −1.22 |
| 1.90 | −1.29 | −1.29 |
| 2.00 | −1.36 | −1.36 |
| 2.10 | −1.43 | −1.43 |
| 2.20 | −1.49 | −1.49 |
| 2.30 | −1.52 | −1.42 |
| 2.40 | −0.85 | 0.68 |
| 2.50 | 1.48 | 5.14 |
| 2.60 | 4.05 | 0.71 |
| 2.70 | 3.92 | −8.86 |
| 2.80 | 1.06 | −7.19 |
| 2.90 | −0.72 | −4.30 |
| 3.00 | −1.21 | −3.01 |
| 3.10 | −0.77 | −0.76 |
| 3.20 | 0.55 | 2.79 |
| 3.30 | 1.05 | 4.05 |
| 3.40 | 0.46 | 2.53 |
| 3.50 | 0.29 | 2.25 |
| 3.60 | 1.51 | 5.60 |
| 3.70 | 2.11 | 7.54 |
| 3.80 | 0.33 | 3.41 |
| 3.90 | −1.09 | 0.47 |
| 4.00 | −1.35 | 0.37 |
| 4.10 | −1.46 | 0.33 |
| 4.20 | −1.76 | −0.38 |
| 4.30 | −1.77 | −0.82 |
| 4.40 | −1.02 | −1.14 |
| 4.50 | 0.27 | −3.63 |
| 4.60 | 1.03 | −6.93 |
| 4.70 | 0.49 | −6.46 |
| 4.80 | 0.02 | −1.59 |
| 4.90 | 0.45 | 4.12 |
| 5.00 | 0.43 | 5.60 |
| 5.10 | 0.54 | 6.10 |
| 5.20 | 0.95 | 6.98 |
| 5.30 | −0.33 | 3.00 |
| 5.40 | −1.51 | −0.90 |
| 5.50 | −1.54 | −2.35 |
| 5.60 | −0.99 | −2.39 |
| 5.70 | 0.53 | −1.66 |
| 5.80 | 2.73 | −2.72 |
| 5.90 | 2.71 | −5.22 |
| 6.00 | 0.98 | −3.69 |
| 6.10 | 0.38 | 0.09 |
| 6.20 | 0.17 | 1.63 |
| 6.30 | −0.48 | 1.10 |
| 6.40 | −1.03 | 0.57 |
| 6.50 | −1.32 | 0.56 |
| 6.60 | −1.50 | 0.35 |
| 6.70 | −1.60 | −0.47 |
| 6.80 | −1.09 | −1.16 |
| 6.90 | −0.11 | −2.66 |
| 7.00 | 0.36 | −2.97 |
| 7.10 | 0.79 | 1.57 |
| 7.20 | 1.15 | 6.22 |
| 7.30 | 0.76 | 6.91 |
| 7.40 | 0.01 | 4.40 |
| 7.50 | −0.93 | −0.32 |
| 7.60 | −1.27 | −4.00 |
| 7.70 | −0.61 | −5.36 |
| 7.80 | 0.71 | −6.14 |
| 7.90 | 1.39 | −4.65 |
| 8.00 | 1.44 | 0.79 |

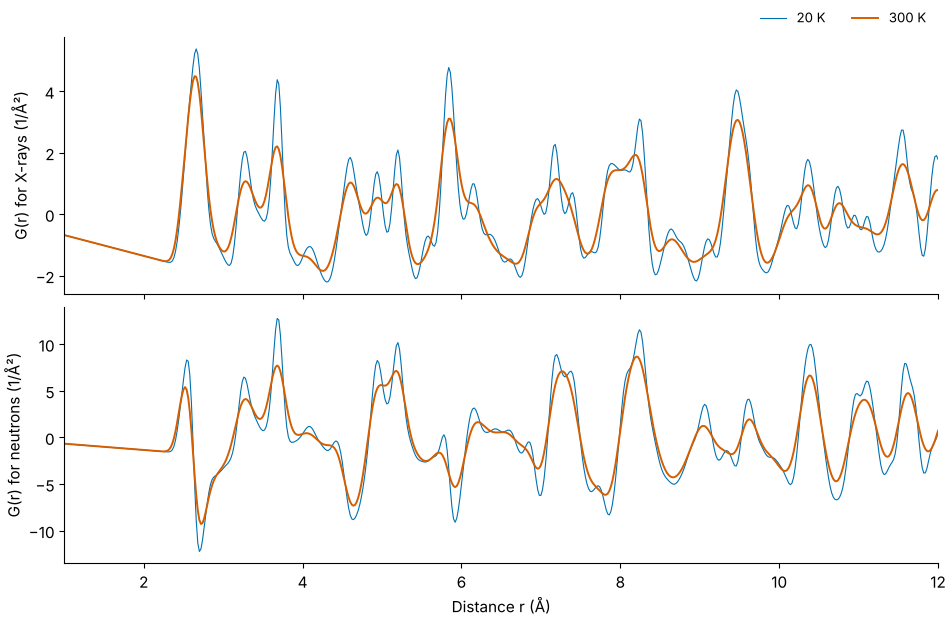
The reduced pair distribution function of S2 at 20 and 300 K, weighted for X-rays and for neutrons. The peaks' widths come from harmonic vibration alone, with no instrument's blur.

#### Kinetic energies and isotopes

An atom's kinetic energy K is half of its share of every mode's energy, and its mean force constant is its mass times its mean square angular frequency. K exceeds the classical 3kT/2 by an amount that, when hot, goes as the force constant over the mass, so among one element's sites the stiffest draws the heavy isotopes most. Modes too soft to count elsewhere are given their classical energy here. For a nominal isotope one unit heavier than the element's mean mass m, whether or not it has one, ln β = (K/kT − 3/2)/(m + 1), to first order in the mass. For the first site below at 300 K that is (41.940/25.852 − 1.5)/(47.87 + 1) = 2.50×10⁻³. Between two phases at equilibrium the difference of their 1000 ln β is the vibrational part of the fractionation, per thousand. In the heaviest elements the nucleus's size matters more.

| Element | Atoms | Nearest neighbour (Å) | K at 20 K (meV) | K at 300 K | K at 600 K | Force constant (N/m) | 1000 ln β at 300 K | At 600 K |
| --- | --- | --- | --- | --- | --- | --- | --- | --- |
| Ti | 1 | 2.708 | 18.846 | 41.940 | 79.159 | 122 | 2.50 | 0.63 |
| Ti | 1 | 2.646 | 19.948 | 42.362 | 79.377 | 139 | 2.84 | 0.72 |
| Ti | 1 | 2.513 | 21.257 | 42.915 | 79.667 | 161 | 3.27 | 0.84 |
| Ti | 1 | 2.665 | 20.860 | 42.619 | 79.509 | 149 | 3.04 | 0.77 |
| Ti | 1 | 2.701 | 20.197 | 42.420 | 79.407 | 141 | 2.88 | 0.73 |
| Ti | 1 | 2.565 | 20.280 | 42.508 | 79.454 | 145 | 2.95 | 0.75 |
| Ti | 1 | 2.555 | 19.187 | 42.184 | 79.288 | 132 | 2.70 | 0.69 |
| Ti | 1 | 2.673 | 20.424 | 42.462 | 79.428 | 143 | 2.92 | 0.74 |
| Ti | 1 | 2.692 | 22.271 | 43.165 | 79.792 | 171 | 3.47 | 0.89 |
| Ti | 1 | 2.624 | 19.971 | 42.374 | 79.384 | 139 | 2.85 | 0.72 |
| Ti | 1 | 2.565 | 18.531 | 41.943 | 79.163 | 123 | 2.51 | 0.64 |
| Ti | 1 | 2.663 | 20.662 | 42.550 | 79.473 | 146 | 2.99 | 0.76 |
| Ge | 1 | 2.450 | 15.666 | 41.194 | 78.782 | 142 | 1.27 | 0.32 |
| Ge | 1 | 2.513 | 17.406 | 41.707 | 79.046 | 173 | 1.54 | 0.39 |
| Ge | 1 | 2.540 | 12.449 | 40.295 | 78.321 | 88 | 0.80 | 0.20 |
| Ge | 1 | 2.450 | 14.459 | 40.877 | 78.619 | 123 | 1.10 | 0.28 |
| Ge | 1 | 2.540 | 16.127 | 41.336 | 78.854 | 150 | 1.34 | 0.34 |
| Ge | 1 | 2.530 | 16.314 | 41.296 | 78.833 | 148 | 1.32 | 0.34 |
| Ge | 1 | 2.600 | 15.525 | 41.001 | 78.680 | 130 | 1.17 | 0.30 |
| Ge | 1 | 2.610 | 15.556 | 41.003 | 78.681 | 130 | 1.17 | 0.30 |
| Ge | 1 | 2.522 | 15.027 | 40.971 | 78.666 | 128 | 1.15 | 0.29 |
| Ge | 1 | 2.555 | 16.858 | 41.532 | 78.955 | 162 | 1.45 | 0.37 |
| Ge | 1 | 2.467 | 14.908 | 40.952 | 78.657 | 127 | 1.14 | 0.29 |
| Ge | 1 | 2.522 | 12.643 | 40.347 | 78.348 | 91 | 0.82 | 0.21 |
| Ge | 1 | 2.467 | 16.671 | 41.539 | 78.959 | 163 | 1.45 | 0.37 |
| Ge | 1 | 2.556 | 16.181 | 41.238 | 78.802 | 144 | 1.29 | 0.33 |
| Ge | 1 | 2.593 | 15.724 | 41.055 | 78.707 | 133 | 1.20 | 0.30 |
| Ge | 1 | 2.593 | 15.866 | 41.100 | 78.731 | 136 | 1.22 | 0.31 |
| Ge | 1 | 2.517 | 15.050 | 40.942 | 78.651 | 127 | 1.14 | 0.29 |
| Ge | 1 | 2.565 | 16.580 | 41.438 | 78.906 | 156 | 1.40 | 0.35 |
| Ge | 1 | 2.532 | 13.577 | 40.569 | 78.461 | 105 | 0.94 | 0.24 |
| Ge | 1 | 2.517 | 13.890 | 40.649 | 78.502 | 109 | 0.98 | 0.25 |
| Ge | 1 | 2.532 | 16.159 | 41.316 | 78.843 | 149 | 1.33 | 0.34 |
| Ge | 1 | 2.566 | 16.147 | 41.221 | 78.793 | 143 | 1.28 | 0.33 |
| Ge | 1 | 2.595 | 15.879 | 41.097 | 78.729 | 136 | 1.22 | 0.31 |
| Ge | 1 | 2.600 | 15.629 | 41.030 | 78.695 | 132 | 1.18 | 0.30 |
| Ba | 1 | 3.196 | 8.483 | 39.458 | 77.897 | 74 | 0.19 | 0.05 |
| Ba | 1 | 3.310 | 7.108 | 39.287 | 77.812 | 56 | 0.14 | 0.04 |
| Ba | 1 | 3.194 | 8.740 | 39.500 | 77.919 | 79 | 0.20 | 0.05 |

### Limits

As a test, six supercells were drawn from the harmonic phonons' own distribution of displacements, with zero-point motion. This is the rms force that the harmonic constants miss in them, as a share of the whole, at the first of 100, 300 and 600 K where it passes 40%. The test's supercell is smaller than the phonons', and has harmonic constants of its own. A large share need not shift an element's mean frequency much.

| T (K) | All atoms of S2 | Ti | Ge | Ba |
| --- | --- | --- | --- | --- |
| 600 | 29% | 26% | 28% | 49% |

The motion is harmonic, so the peaks are symmetric. These values have no error bar of their own. For Ba in S2 49% of the rms force isn't harmonic at 600 K, so that element's motion is rough from there.

## Optical properties of BaTi4Ge8 in polymorph S2

It is one ordered structure, in space group Cm.

#### Set-up

The cell has 39 atoms, and these vectors in Å, which fix the axes x, y and z and all fractional coordinates: a₁ = (0.0000, 3.6902, 0.0000); a₂ = (-0.0601, 0.0000, 10.9195); a₃ = (17.8870, -1.8451, 0.0147). The ground state is that of r²SCAN+rVV10 in VASP, at 600 eV on a 9×3×2 mesh, with 510 valence electrons.

```
       N       E                     dE             d eps       ncg     rms          rms(c)
DAV:   1    -0.608791412919E+03   -0.60879E+03   -0.23403E+01 25656   0.402E+01    0.155E+01
DAV:   2    -0.644749364669E+03   -0.35958E+02   -0.12564E+02 27424   0.863E+01    0.388E+01
DAV:   3    -0.608943042814E+03    0.35806E+02   -0.80905E+01 26752   0.522E+01    0.199E+01
DAV:   4    -0.604076903746E+03    0.48661E+01   -0.26577E+01 28384   0.267E+01    0.921E+00
DAV:   5    -0.603315088761E+03    0.76181E+00   -0.52240E+00 27128   0.129E+01    0.651E+00
DAV:   6    -0.602828489100E+03    0.48660E+00   -0.21552E+00 27352   0.896E+00    0.446E+00
DAV:   7    -0.602630251975E+03    0.19824E+00   -0.16040E+00 28912   0.612E+00    0.232E+00
DAV:   8    -0.602667098571E+03   -0.36847E-01   -0.10965E+00 26344   0.551E+00    0.150E+00
DAV:   9    -0.602691090485E+03   -0.23992E-01   -0.32594E-01 28568   0.338E+00    0.125E+00
DAV:  10    -0.602692996638E+03   -0.19062E-02   -0.86453E-02 27248   0.225E+00    0.568E-01
DAV:  11    -0.602703433256E+03   -0.10437E-01   -0.60147E-02 28664   0.177E+00    0.677E-01
DAV:  12    -0.602698505586E+03    0.49277E-02   -0.20465E-02 27016   0.130E+00    0.431E-01
DAV:  13    -0.602696920848E+03    0.15847E-02   -0.13150E-02 29304   0.674E-01    0.247E-01
DAV:  14    -0.602696582184E+03    0.33866E-03   -0.83411E-03 26864   0.530E-01    0.953E-02
DAV:  15    -0.602696806716E+03   -0.22453E-03   -0.26969E-03 26632   0.353E-01    0.672E-02
DAV:  16    -0.602696885990E+03   -0.79275E-04   -0.10472E-03 28032   0.222E-01    0.516E-02
DAV:  17    -0.602696865890E+03    0.20100E-04   -0.41812E-04 22648   0.137E-01    0.230E-02
DAV:  18    -0.602696877727E+03   -0.11837E-04   -0.15023E-04 16632   0.749E-02    0.185E-02
DAV:  19    -0.602696878555E+03   -0.82831E-06   -0.64546E-05 13648   0.638E-02
   1 F= -.60269688E+03 E0= -.60265578E+03  d E =-.821884E-01
```

Its density was then held while many empty bands were found on other meshes. ε₂ is the sum of the squared dipoles of all the vertical transitions at each energy, broadened by Gaussians of 0.2 eV, and ε₁ follows from it by the Kramers–Kronig relation. This treats electrons and holes as independent, so it has no excitons, no local fields and no transitions that need a phonon. These are the optical run's main settings.

```
ENCUT = 600
NBANDS = 462
ISMEAR = 0
SIGMA = 0.2
METAGGA = R2SCAN
LUSE_VDW = True
BPARAM = 11.95
CPARAM = 0.0093
ICHARG = 11
LOPTICS = True
OMEGAMAX = 120
NEDOS = 12001
CSHIFT = 0.01
```

#### Convergence

Bands cross the Fermi level, so there is no gap, and the free electrons screen light with a plasma energy ωp, which their velocities at the Fermi level set. The run has no spin. Magnetic order or a larger cell, which it doesn't allow, could open a gap. A run is complete up to its top band's lowest level, measured from the Fermi level, and VASP rounds the number of bands up to suit its processors.

On the 4×2×2 mesh VASP gives this tensor of ωp², in eV²:

```
 plasma frequency squared (from intraband transitions)
       0.058      -0.000      -0.011
      -0.000       1.672      -0.000
      -0.011      -0.000       0.061
```

On the 5×2×2 mesh VASP gives this tensor of ωp², in eV²:

```
 plasma frequency squared (from intraband transitions)
       0.205      -0.000      -0.002
      -0.000       3.760      -0.000
      -0.002      -0.000       0.107
```

On the 6×2×2 mesh VASP gives this tensor of ωp², in eV²:

```
 plasma frequency squared (from intraband transitions)
       0.309      -0.000      -0.123
      -0.000       4.816      -0.000
      -0.123      -0.000       0.498
```

| Mesh | Distinct points | Bands | Complete to (eV) | ωp² along x (eV²) | Along y | Along z |
| --- | --- | --- | --- | --- | --- | --- |
| 4×2×2 | 10 | 464 | 15.84 | 0.06 | 1.67 | 0.06 |
| 5×2×2 | 12 | 464 | 15.83 | 0.20 | 3.76 | 0.11 |
| 6×2×2 | 14 | 464 | 15.87 | 0.31 | 4.82 | 0.50 |

A metal's sums are rough, so the meshes are averaged. The free electrons add −ωp² / (ω (ω + iγ)) to the tensor, with an assumed damping γ of 0.1 eV. VASP's mean ωp² is 1.276 eV², whose root is 1.13 eV. That is rough, and its filling is smeared by 0.2 eV. The calculation of the carriers, which interpolates the bands to a far denser mesh, gave principal plasma energies of 0.478, 1.645 and 2.239 eV. Those are used from here on, along their own axes: 0.478 eV along (1.00, 0.00, -0.01), 1.645 eV along (0.01, 0.00, 1.00) and 2.239 eV along (0.00, 1.00, 0.00).

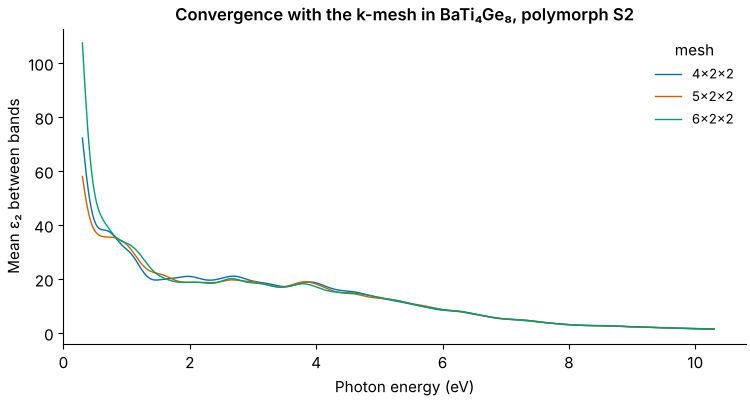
The mean ε₂ of transitions between bands on each k-mesh, as calculated, with no shift and no further smoothing.

#### The spectrum

 These are rows of VASP's imaginary part, every 0.1 eV and then every 0.5, on the 6×2×2 mesh, which has only the transitions between bands.

```
  frequency dependent IMAGINARY DIELECTRIC FUNCTION (independent particle, no local field effects) density-density
     E(ev)      X         Y         Z
    0.100000   23.705628  103.894676  192.366960
    0.200000   32.846261  147.042051  231.951466
    0.300000   29.363603  129.205158  163.950729
    0.400000   23.875683   91.777526   97.253480
    0.500000   22.439065   64.484821   65.907791
    0.600000   24.544818   49.505530   55.462573
    0.700000   27.780303   39.957005   50.306592
    0.800000   31.001158   33.259438   44.565285
    0.900000   33.659846   30.301274   38.925760
    1.000000   34.115557   30.786367   34.950100
    1.100000   31.198822   31.944571   32.534928
    1.200000   26.681847   31.278501   30.470870
    1.300000   23.216389   28.638858   27.451663
    1.400000   21.499372   25.474733   23.661380
    1.500000   20.853062   23.038110   20.607459
    1.600000   20.468574   21.519732   18.813844
    1.700000   19.834662   20.602185   17.856274
    1.800000   19.085218   19.941954   17.698283
    1.900000   18.839799   19.215953   18.193814
    2.000000   19.338459   18.320341   18.770292
    2.100000   20.000225   17.457328   19.077951
    2.200000   20.124501   16.788388   19.128867
    2.300000   19.779500   16.447004   19.092821
    2.400000   19.484333   16.814317   19.374951
    2.500000   19.370114   17.918503   20.417445
    2.600000   19.262054   18.869998   21.860270
    2.700000   19.079546   18.843202   22.396319
    2.800000   18.892047   18.193372   21.462957
    2.900000   18.767547   17.724144   20.142355
    3.000000   18.565989   17.644492   19.467666
    3.100000   18.171652   17.770545   19.175839
    3.200000   17.744775   17.826454   18.557778
    3.300000   17.380581   17.573151   17.595341
    3.400000   16.958463   17.298286   16.883621
    3.500000   16.539146   17.688303   16.784503
    3.600000   16.435286   18.942308   16.998713
    3.700000   16.804665   20.336099   16.989103
    3.800000   17.462814   20.766159   16.514051
    3.900000   18.050743   19.823825   15.713963
    4.000000   18.197777   18.188428   14.867563
    4.100000   17.783465   16.850323   14.097360
    4.200000   17.160068   16.227328   13.404950
    4.300000   16.796400   16.052850   12.842314
    4.400000   16.805460   15.884524   12.487216
    4.500000   16.960961   15.578554   12.357824
    4.600000   16.954327   15.167308   12.357841
    4.700000   16.525482   14.724574   12.346406
    4.800000   15.617847   14.396736   12.303338
    4.900000   14.582206   14.126804   12.234856
    5.000000   13.893464   13.735851   12.028070
    5.100000   13.596787   13.256353   11.632518
    5.200000   13.379655   12.753412   11.154374
    5.300000   13.059743   12.157679   10.662944
    5.400000   12.640354   11.449650   10.157467
    5.500000   12.092992   10.775506    9.659109
    5.600000   11.389037   10.329231    9.174581
    5.700000   10.626641   10.107116    8.717027
    5.800000    9.964339    9.850026    8.346907
    5.900000    9.524226    9.383500    8.072411
    6.000000    9.334943    8.886608    7.821865
    6.100000    9.266953    8.605749    7.520889
    6.200000    9.094420    8.488973    7.163733
    6.300000    8.689791    8.306827    6.804362
    6.400000    8.127207    7.954847    6.460330
    6.500000    7.559394    7.488831    6.112145
    6.600000    7.072836    6.970057    5.784261
    6.700000    6.669509    6.408241    5.495830
    6.800000    6.322534    5.861699    5.198855
    6.900000    6.009456    5.451991    4.883421
    7.000000    5.700361    5.239162    4.620875
    7.100000    5.402615    5.127899    4.436881
    7.200000    5.180457    4.934604    4.309887
    7.300000    5.017827    4.586148    4.242142
    7.400000    4.771198    4.211025    4.185402
    7.500000    4.363750    3.975591    4.076208
    7.600000    3.885394    3.864781    3.983347
    7.700000    3.452951    3.707902    3.994383
    7.800000    3.106780    3.420316    4.027408
    7.900000    2.863544    3.082883    3.936979
    8.000000    2.745397    2.797998    3.714425
    8.100000    2.724289    2.593588    3.493419
    8.200000    2.728518    2.444757    3.409468
    8.300000    2.704726    2.330434    3.465607
    8.400000    2.642282    2.269834    3.530964
    8.500000    2.569618    2.291475    3.476224
    8.600000    2.510571    2.356523    3.288978
    8.700000    2.453238    2.359932    3.057162
    8.800000    2.390051    2.249093    2.876265
    8.900000    2.337116    2.091634    2.787545
    9.000000    2.297641    1.977605    2.768316
    9.100000    2.249979    1.920248    2.753675
    9.200000    2.181065    1.873260    2.683783
    9.300000    2.106410    1.792050    2.545122
    9.400000    2.053076    1.683333    2.383155
    9.500000    2.027320    1.597184    2.262007
    9.600000    2.002055    1.560600    2.189234
    9.700000    1.951769    1.542835    2.111627
    9.800000    1.887076    1.498616    1.992936
    9.900000    1.836247    1.421088    1.855537
   10.000000    1.803930    1.339017    1.744543
   10.100000    1.767913    1.278569    1.690738
   10.200000    1.711975    1.234676    1.697746
   10.300000    1.633151    1.182243    1.725297
   10.500000    1.456284    1.067913    1.652687
   11.000000    1.255711    0.968468    1.600856
   11.500000    1.009439    0.965503    1.484079
   12.000000    0.835063    0.783547    1.137156
   12.500000    0.702461    0.661503    0.910608
   13.000000    0.606624    0.523577    0.711716
   13.500000    0.521356    0.466722    0.550849
   14.000000    0.469886    0.815545    0.624323
   14.500000    0.439506    0.619344    0.621322
   15.000000    0.447453    0.641725    0.687332
   15.500000    0.512916    0.757054    0.698907
```

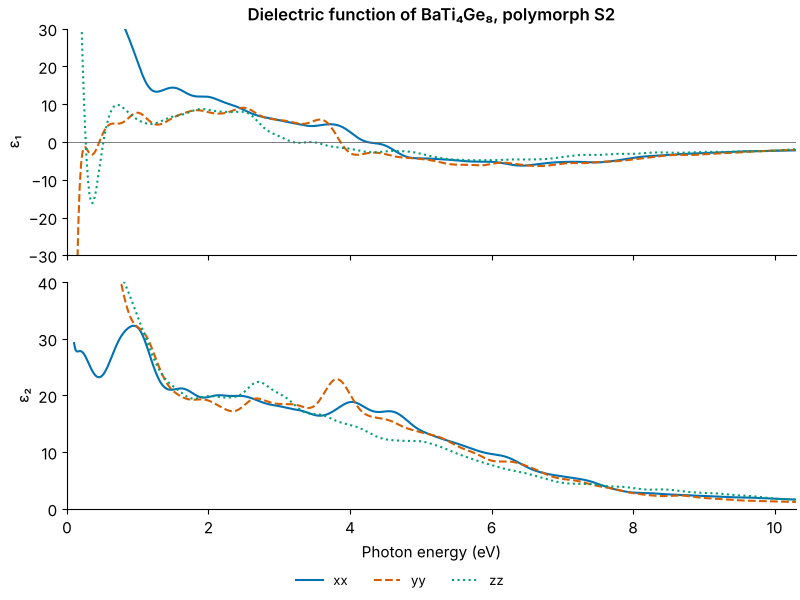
The real (top) and imaginary (bottom) diagonal parts of the dielectric tensor from independent transitions in r²SCAN+rVV10, with the free electrons' term. It is drawn from 0.1 eV, with the scales cut.

The table gives the tensor that results, in the axes above, each value as a mean over 0.02 eV. The complex index is n + ik = √ε, the absorption coefficient is α = 4πk/λ, and the reflectance face on is |(√ε − 1)/(√ε + 1)|². In the table n, k and α are those of the mean of the tensor's diagonal, and R is the mean over its three principal polarisations.

| Energy (eV) | ε₁ xx | ε₁ yy | ε₁ zz | ε₂ xx | ε₂ yy | ε₂ zz | n | k | α (1/µm) | R (%) |
| --- | --- | --- | --- | --- | --- | --- | --- | --- | --- | --- |
| 0.2 | 49.86 | -5.78 | 34.66 | 27.80 | 151.54 | 194.31 | 8.762 | 7.108 | 14.41 | 73.4 |
| 0.3 | 42.73 | -2.51 | -10.65 | 25.85 | 107.96 | 130.44 | 7.017 | 6.276 | 19.08 | 71.1 |
| 0.4 | 39.69 | -2.50 | -13.91 | 23.56 | 77.30 | 77.97 | 5.826 | 5.116 | 20.74 | 68.2 |
| 0.5 | 38.94 | 1.92 | -1.76 | 23.52 | 59.43 | 53.00 | 5.486 | 4.130 | 20.93 | 64.6 |
| 0.6 | 37.91 | 4.59 | 7.06 | 25.81 | 50.33 | 44.87 | 5.482 | 3.679 | 22.37 | 62.2 |
| 0.7 | 35.10 | 4.85 | 9.80 | 28.87 | 43.83 | 42.38 | 5.402 | 3.550 | 25.19 | 61.1 |
| 0.8 | 30.93 | 5.29 | 8.96 | 31.05 | 37.87 | 40.23 | 5.217 | 3.487 | 28.27 | 60.1 |
| 0.9 | 26.26 | 6.84 | 7.26 | 32.15 | 33.73 | 37.22 | 5.018 | 3.425 | 31.24 | 59.0 |
| 1.0 | 21.11 | 7.75 | 5.89 | 31.98 | 32.06 | 33.87 | 4.807 | 3.395 | 34.41 | 58.0 |
| 1.1 | 16.35 | 6.70 | 5.00 | 29.68 | 30.86 | 30.52 | 4.534 | 3.347 | 37.32 | 57.0 |
| 1.2 | 13.71 | 5.08 | 4.78 | 25.97 | 28.35 | 27.29 | 4.253 | 3.198 | 38.90 | 55.3 |
| 1.3 | 13.37 | 4.60 | 5.27 | 22.81 | 25.07 | 24.61 | 4.069 | 2.969 | 39.12 | 53.2 |
| 1.4 | 14.02 | 5.35 | 6.09 | 21.24 | 22.40 | 22.76 | 4.012 | 2.759 | 39.14 | 51.4 |
| 1.5 | 14.38 | 6.42 | 6.72 | 21.02 | 20.81 | 21.61 | 4.014 | 2.634 | 40.05 | 50.3 |
| 1.6 | 13.85 | 7.26 | 7.11 | 21.23 | 19.91 | 20.64 | 4.003 | 2.572 | 41.71 | 49.7 |
| 1.7 | 12.82 | 7.92 | 7.66 | 20.95 | 19.37 | 19.77 | 3.976 | 2.519 | 43.40 | 49.0 |
| 1.8 | 12.13 | 8.36 | 8.38 | 20.20 | 19.24 | 19.43 | 3.967 | 2.473 | 45.11 | 48.5 |
| 1.9 | 12.03 | 8.30 | 8.73 | 19.65 | 19.31 | 19.65 | 3.968 | 2.462 | 47.41 | 48.5 |
| 2.0 | 11.94 | 7.87 | 8.52 | 19.72 | 19.09 | 19.88 | 3.947 | 2.478 | 50.22 | 48.5 |
| 2.1 | 11.40 | 7.54 | 8.18 | 19.99 | 18.49 | 19.80 | 3.903 | 2.489 | 52.97 | 48.4 |
| 2.2 | 10.63 | 7.56 | 8.00 | 20.01 | 17.79 | 19.65 | 3.859 | 2.481 | 55.33 | 48.2 |
| 2.3 | 9.99 | 8.01 | 7.94 | 19.90 | 17.27 | 19.63 | 3.838 | 2.467 | 57.50 | 47.9 |
| 2.4 | 9.34 | 8.72 | 7.98 | 19.92 | 17.35 | 19.82 | 3.847 | 2.474 | 60.17 | 48.0 |
| 2.5 | 8.48 | 9.05 | 7.95 | 19.87 | 18.20 | 20.56 | 3.861 | 2.531 | 64.14 | 48.6 |
| 2.6 | 7.62 | 8.45 | 7.14 | 19.55 | 19.18 | 21.74 | 3.829 | 2.632 | 69.36 | 49.3 |
| 2.7 | 6.95 | 7.30 | 5.34 | 19.07 | 19.45 | 22.38 | 3.732 | 2.720 | 74.43 | 49.9 |
| 2.8 | 6.51 | 6.44 | 3.50 | 18.62 | 19.07 | 21.93 | 3.613 | 2.751 | 78.06 | 49.9 |
| 2.9 | 6.17 | 6.05 | 2.33 | 18.32 | 18.67 | 21.03 | 3.521 | 2.747 | 80.74 | 49.7 |
| 3.0 | 5.75 | 5.83 | 1.50 | 18.10 | 18.49 | 20.31 | 3.451 | 2.748 | 83.55 | 49.7 |
| 3.1 | 5.34 | 5.55 | 0.63 | 17.82 | 18.47 | 19.56 | 3.380 | 2.754 | 86.53 | 49.7 |
| 3.2 | 5.00 | 5.14 | -0.06 | 17.57 | 18.42 | 18.52 | 3.305 | 2.749 | 89.17 | 49.6 |
| 3.3 | 4.62 | 4.80 | -0.22 | 17.34 | 18.13 | 17.45 | 3.238 | 2.724 | 91.10 | 49.3 |
| 3.4 | 4.28 | 4.97 | -0.05 | 16.96 | 17.80 | 16.85 | 3.205 | 2.684 | 92.49 | 48.8 |
| 3.5 | 4.24 | 5.63 | -0.10 | 16.54 | 18.17 | 16.72 | 3.218 | 2.664 | 94.50 | 48.6 |
| 3.6 | 4.49 | 5.89 | -0.55 | 16.43 | 19.70 | 16.56 | 3.251 | 2.701 | 98.56 | 49.2 |
| 3.7 | 4.69 | 4.70 | -1.07 | 16.79 | 21.74 | 16.11 | 3.255 | 2.797 | 104.90 | 50.1 |
| 3.8 | 4.55 | 1.99 | -1.38 | 17.50 | 22.86 | 15.55 | 3.196 | 2.915 | 112.26 | 51.2 |
| 3.9 | 3.87 | -0.98 | -1.56 | 18.32 | 22.17 | 15.11 | 3.081 | 3.008 | 118.89 | 52.2 |
| 4.0 | 2.63 | -2.89 | -1.81 | 18.82 | 20.20 | 14.79 | 2.938 | 3.052 | 123.75 | 52.8 |
| 4.1 | 1.24 | -3.40 | -2.18 | 18.65 | 18.15 | 14.41 | 2.801 | 3.048 | 126.66 | 53.0 |
| 4.2 | 0.24 | -3.14 | -2.54 | 17.98 | 16.83 | 13.87 | 2.694 | 3.011 | 128.19 | 52.7 |
| 4.3 | -0.21 | -2.85 | -2.71 | 17.32 | 16.26 | 13.21 | 2.626 | 2.970 | 129.44 | 52.4 |
| 4.4 | -0.45 | -2.89 | -2.66 | 17.07 | 16.02 | 12.62 | 2.585 | 2.947 | 131.41 | 52.1 |
| 4.5 | -0.96 | -3.21 | -2.49 | 17.17 | 15.79 | 12.26 | 2.551 | 2.954 | 134.73 | 52.2 |
| 4.6 | -1.94 | -3.69 | -2.38 | 17.15 | 15.38 | 12.10 | 2.494 | 2.982 | 139.02 | 52.7 |
| 4.7 | -3.08 | -4.03 | -2.40 | 16.62 | 14.77 | 12.02 | 2.412 | 2.999 | 142.86 | 53.1 |
| 4.8 | -3.92 | -4.17 | -2.51 | 15.64 | 14.22 | 11.97 | 2.329 | 2.993 | 145.62 | 53.4 |
| 4.9 | -4.28 | -4.31 | -2.73 | 14.60 | 13.84 | 11.97 | 2.260 | 2.980 | 147.99 | 53.5 |
| 5.0 | -4.34 | -4.50 | -3.13 | 13.81 | 13.49 | 11.89 | 2.199 | 2.971 | 150.55 | 53.8 |
| 5.1 | -4.38 | -4.72 | -3.58 | 13.25 | 13.18 | 11.64 | 2.138 | 2.967 | 153.37 | 54.1 |
| 5.2 | -4.49 | -5.06 | -3.97 | 12.78 | 12.89 | 11.26 | 2.074 | 2.968 | 156.40 | 54.5 |
| 5.3 | -4.59 | -5.50 | -4.30 | 12.33 | 12.46 | 10.82 | 2.001 | 2.967 | 159.36 | 55.0 |
| 5.4 | -4.71 | -5.85 | -4.56 | 11.94 | 11.83 | 10.31 | 1.922 | 2.956 | 161.76 | 55.5 |
| 5.5 | -4.87 | -6.00 | -4.70 | 11.56 | 11.16 | 9.79 | 1.847 | 2.933 | 163.50 | 55.8 |
| 5.6 | -5.04 | -6.03 | -4.77 | 11.13 | 10.59 | 9.33 | 1.781 | 2.907 | 164.99 | 56.0 |
| 5.7 | -5.16 | -6.08 | -4.83 | 10.69 | 10.13 | 8.89 | 1.718 | 2.882 | 166.52 | 56.2 |
| 5.8 | -5.22 | -6.17 | -4.85 | 10.26 | 9.60 | 8.47 | 1.653 | 2.854 | 167.80 | 56.4 |
| 5.9 | -5.22 | -6.12 | -4.84 | 9.90 | 8.97 | 8.08 | 1.594 | 2.817 | 168.44 | 56.5 |
| 6.0 | -5.26 | -5.82 | -4.83 | 9.66 | 8.49 | 7.70 | 1.552 | 2.777 | 168.85 | 56.4 |
| 6.1 | -5.43 | -5.52 | -4.79 | 9.47 | 8.33 | 7.33 | 1.523 | 2.751 | 170.07 | 56.3 |
| 6.2 | -5.75 | -5.50 | -4.70 | 9.18 | 8.35 | 7.01 | 1.490 | 2.745 | 172.50 | 56.6 |
| 6.3 | -6.08 | -5.73 | -4.63 | 8.68 | 8.26 | 6.75 | 1.437 | 2.747 | 175.39 | 57.3 |
| 6.4 | -6.26 | -6.00 | -4.63 | 8.02 | 7.96 | 6.51 | 1.368 | 2.739 | 177.66 | 58.1 |
| 6.5 | -6.22 | -6.21 | -4.64 | 7.35 | 7.54 | 6.21 | 1.295 | 2.714 | 178.81 | 58.8 |
| 6.6 | -6.01 | -6.35 | -4.63 | 6.80 | 7.05 | 5.88 | 1.228 | 2.678 | 179.11 | 59.3 |
| 6.7 | -5.77 | -6.38 | -4.57 | 6.41 | 6.48 | 5.53 | 1.166 | 2.633 | 178.83 | 59.7 |
| 6.8 | -5.56 | -6.25 | -4.47 | 6.12 | 5.94 | 5.16 | 1.112 | 2.581 | 177.89 | 59.8 |
| 6.9 | -5.40 | -5.99 | -4.26 | 5.91 | 5.52 | 4.82 | 1.073 | 2.524 | 176.51 | 59.6 |
| 7.0 | -5.31 | -5.74 | -3.99 | 5.73 | 5.26 | 4.58 | 1.049 | 2.473 | 175.45 | 59.1 |
| 7.1 | -5.27 | -5.60 | -3.74 | 5.54 | 5.11 | 4.45 | 1.033 | 2.436 | 175.33 | 58.7 |
| 7.2 | -5.26 | -5.58 | -3.54 | 5.34 | 4.94 | 4.39 | 1.014 | 2.413 | 176.08 | 58.6 |
| 7.3 | -5.30 | -5.60 | -3.42 | 5.13 | 4.65 | 4.39 | 0.985 | 2.397 | 177.32 | 58.9 |
| 7.4 | -5.39 | -5.51 | -3.42 | 4.82 | 4.29 | 4.36 | 0.944 | 2.379 | 178.45 | 59.6 |
| 7.5 | -5.41 | -5.34 | -3.43 | 4.40 | 4.01 | 4.21 | 0.895 | 2.350 | 178.67 | 60.4 |
| 7.6 | -5.29 | -5.21 | -3.34 | 3.95 | 3.81 | 4.02 | 0.851 | 2.310 | 177.92 | 60.8 |
| 7.7 | -5.08 | -5.14 | -3.20 | 3.57 | 3.58 | 3.93 | 0.815 | 2.267 | 176.89 | 61.0 |
| 7.8 | -4.82 | -5.04 | -3.14 | 3.26 | 3.28 | 3.90 | 0.782 | 2.224 | 175.80 | 61.3 |
| 7.9 | -4.53 | -4.86 | -3.15 | 3.01 | 2.98 | 3.81 | 0.751 | 2.178 | 174.35 | 61.5 |
| 8.0 | -4.22 | -4.63 | -3.14 | 2.86 | 2.75 | 3.65 | 0.726 | 2.127 | 172.48 | 61.4 |
| 8.1 | -3.97 | -4.40 | -3.05 | 2.79 | 2.57 | 3.48 | 0.710 | 2.076 | 170.46 | 60.9 |
| 8.2 | -3.79 | -4.18 | -2.90 | 2.76 | 2.43 | 3.37 | 0.703 | 2.029 | 168.65 | 60.1 |
| 8.3 | -3.67 | -3.96 | -2.77 | 2.70 | 2.31 | 3.37 | 0.702 | 1.990 | 167.39 | 59.4 |
| 8.4 | -3.55 | -3.72 | -2.76 | 2.61 | 2.23 | 3.40 | 0.702 | 1.959 | 166.77 | 58.8 |
| 8.5 | -3.42 | -3.52 | -2.82 | 2.53 | 2.25 | 3.36 | 0.701 | 1.934 | 166.65 | 58.3 |
| 8.6 | -3.28 | -3.41 | -2.86 | 2.47 | 2.31 | 3.23 | 0.697 | 1.916 | 167.01 | 57.8 |
| 8.7 | -3.18 | -3.42 | -2.84 | 2.43 | 2.32 | 3.08 | 0.686 | 1.902 | 167.74 | 57.8 |
| 8.8 | -3.10 | -3.45 | -2.78 | 2.37 | 2.21 | 2.95 | 0.666 | 1.885 | 168.10 | 58.1 |
| 8.9 | -3.01 | -3.39 | -2.70 | 2.30 | 2.04 | 2.85 | 0.645 | 1.858 | 167.59 | 58.4 |
| 9.0 | -2.92 | -3.27 | -2.64 | 2.24 | 1.90 | 2.79 | 0.633 | 1.828 | 166.75 | 58.2 |
| 9.1 | -2.84 | -3.14 | -2.61 | 2.19 | 1.82 | 2.75 | 0.625 | 1.804 | 166.40 | 58.0 |
| 9.2 | -2.77 | -3.05 | -2.62 | 2.14 | 1.76 | 2.69 | 0.614 | 1.786 | 166.54 | 58.1 |
| 9.3 | -2.69 | -2.97 | -2.63 | 2.07 | 1.68 | 2.57 | 0.596 | 1.766 | 166.49 | 58.4 |
| 9.4 | -2.60 | -2.88 | -2.59 | 2.02 | 1.57 | 2.44 | 0.579 | 1.740 | 165.75 | 58.5 |
| 9.5 | -2.53 | -2.76 | -2.52 | 2.00 | 1.48 | 2.34 | 0.568 | 1.711 | 164.71 | 58.3 |
| 9.6 | -2.48 | -2.63 | -2.48 | 1.98 | 1.43 | 2.28 | 0.562 | 1.687 | 164.14 | 58.0 |
| 9.7 | -2.45 | -2.52 | -2.47 | 1.94 | 1.39 | 2.20 | 0.552 | 1.670 | 164.14 | 58.0 |
| 9.8 | -2.41 | -2.44 | -2.47 | 1.88 | 1.36 | 2.07 | 0.537 | 1.651 | 164.02 | 58.3 |
| 9.9 | -2.37 | -2.36 | -2.41 | 1.83 | 1.32 | 1.91 | 0.519 | 1.627 | 163.26 | 58.5 |
| 10.0 | -2.33 | -2.28 | -2.29 | 1.79 | 1.28 | 1.77 | 0.505 | 1.598 | 161.97 | 58.4 |
| 10.1 | -2.29 | -2.20 | -2.15 | 1.73 | 1.25 | 1.68 | 0.496 | 1.569 | 160.58 | 58.1 |
| 10.2 | -2.26 | -2.13 | -2.02 | 1.67 | 1.22 | 1.65 | 0.492 | 1.543 | 159.50 | 57.6 |
| 10.5 | -2.13 | -1.94 | -1.82 | 1.47 | 1.09 | 1.57 | 0.466 | 1.476 | 157.04 | 57.2 |
| 11.0 | -1.84 | -1.59 | -1.46 | 1.26 | 0.98 | 1.57 | 0.467 | 1.360 | 151.57 | 53.8 |
| 11.5 | -1.64 | -1.35 | -1.53 | 1.03 | 0.96 | 1.51 | 0.446 | 1.306 | 152.19 | 53.6 |
| 12.0 | -1.42 | -1.23 | -1.54 | 0.85 | 0.81 | 1.18 | 0.381 | 1.242 | 151.08 | 56.2 |
| 12.5 | -1.15 | -1.05 | -1.31 | 0.72 | 0.67 | 0.90 | 0.337 | 1.133 | 143.58 | 56.2 |
| 13.0 | -0.98 | -0.79 | -1.06 | 0.62 | 0.55 | 0.69 | 0.305 | 1.018 | 134.19 | 55.5 |
| 13.5 | -0.78 | -0.44 | -0.75 | 0.49 | 0.51 | 0.55 | 0.299 | 0.864 | 118.28 | 50.5 |
| 14.0 | -0.56 | -0.33 | -0.46 | 0.45 | 0.90 | 0.61 | 0.416 | 0.789 | 111.97 | 38.7 |
| 14.5 | -0.38 | -0.54 | -0.36 | 0.44 | 0.65 | 0.61 | 0.376 | 0.755 | 111.00 | 39.2 |
| 15.0 | -0.22 | -0.33 | -0.22 | 0.45 | 0.56 | 0.70 | 0.430 | 0.664 | 100.94 | 31.4 |
| 15.5 | -0.08 | -0.19 | -0.23 | 0.51 | 0.62 | 0.71 | 0.485 | 0.632 | 99.33 | 25.5 |

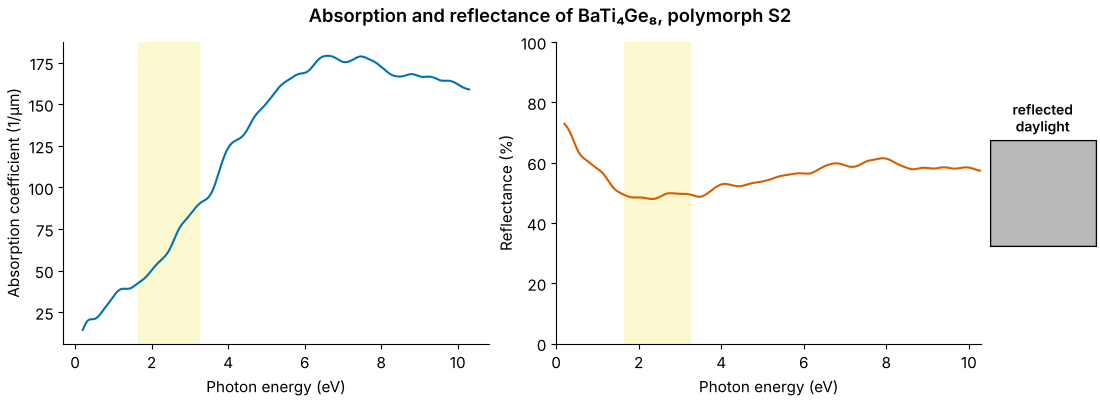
The absorption coefficient of the mean permittivity (left), and the reflectance face on as a mean over polarisations, smoothed by 0.05 eV (middle). Yellow marks the visible range. The square is the colour of reflected daylight.

Reflected daylight has the CIELAB coordinates L* 75, a* 1, b* -1, which is light grey.

#### Energy loss and films

A fast electron loses energy in proportion to −Im(1/ε), which peaks at a plasmon, where ε₁ passes through zero. A peak at which ε₁ stays far from zero comes from transitions between bands, and the main plasmon can lie above the range shown. Local fields, which are left out, move such peaks. The curve is highest near the end of its range, and isn't reliable there, since local fields can damp such a rise strongly and the calculated bands are running out.

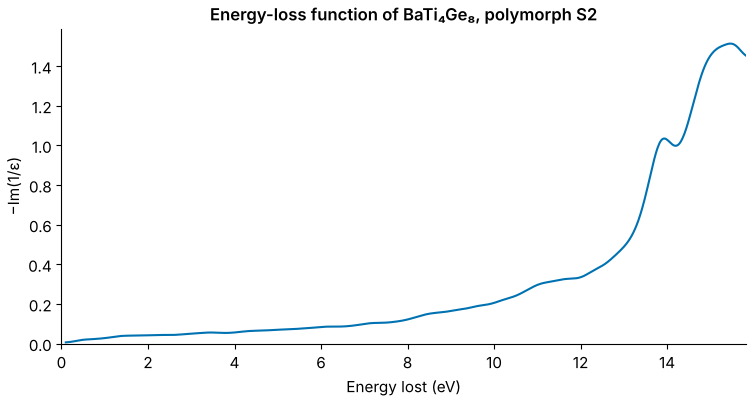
The loss function of the mean permittivity, as fast electrons would see it at small angles, smoothed by 0.1 eV.

A free-standing film of thickness d passes the share |(1 − r²) e^(iδ) / (1 − r² e^(2iδ))|² of the light, with r = (√ε − 1)/(√ε + 1) and δ = 2π √ε d/λ. The table gives it in %, for the mean permittivity.

| Wavelength (nm) | 5 nm | 20 nm | 50 nm |
| --- | --- | --- | --- |
| 193 | 33.7 | 2.4 | 0.0 |
| 248 | 28.5 | 2.8 | 0.0 |
| 355 | 32.4 | 6.0 | 0.4 |
| 405 | 33.5 | 6.5 | 0.6 |
| 486 | 36.6 | 8.1 | 1.4 |
| 589 | 42.7 | 10.7 | 2.6 |
| 656 | 45.7 | 12.1 | 3.4 |
| 1064 | 49.5 | 14.0 | 3.8 |
| 1550 | 52.9 | 15.9 | 4.8 |
| 2500 | 60.2 | 21.4 | 6.7 |

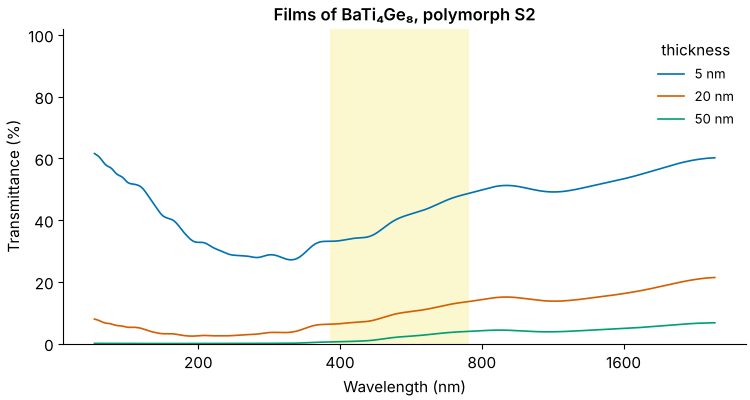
The transmittance of free-standing films of fine grains. Yellow marks the visible range.

#### Error bars

Each value was found again on each mesh alone. Its error bar is their standard deviation. The meshes are close to each other, and all have the same count along a₂ and a₃, so that covers only part of the sampling's error, and not the smearing, the functional or the assumed damping. Every mesh has the carriers' plasma energies, whose own error is left out.

|  | Value | 4×2×2 | 5×2×2 | 6×2×2 | ± |
| --- | --- | --- | --- | --- | --- |
| Plasma edge along y, where ε₁ first rises through zero (eV) | 0.46 | 0.23 | 0.29 | 0.15 | 0.07 |
| Reflectance at 193 nm (%) | 58.3 | 58.2 | 58.3 | 58.4 | 0.1 |
| Reflectance at 450 nm (%) | 49.9 | 50.7 | 49.2 | 49.9 | 0.8 |
| Reflectance at 589 nm (%) | 48.4 | 49.4 | 47.7 | 48.1 | 0.9 |
| Reflectance at 1550 nm (%) | 60.1 | 60.1 | 59.0 | 61.7 | 1.3 |

#### Limits

n, k, α, the loss function and the films use the plain mean of ε, which is rough wherever ε₁ has unlike signs along the axes.

## Fermi surface and conduction of BaTi4Ge8 (S2)

The bands are VASP's, in r²SCAN, with a Hubbard U where the polymorph has one.

The values are those of state S2, which stands for the polymorph.

The cell, in Å, is the one relaxed in r²SCAN+rVV10, with 39 atoms. Tensors are in its Cartesian frame.

```
    0.0000     3.6902     0.0000
   -0.0601     0.0000    10.9195
   17.8870    -1.8451     0.0147
```

The density was found in r²SCAN without spin polarisation or U, in VASP, with plane waves to 500 eV on a 9×3×9 mesh. The levels were then calculated on a 16×6×16 mesh, at 418 distinct points, and BoltzTraP2's Fourier series carried them to a 135×45×27 one. These are the levels of the 8 bands that come nearest to the Fermi level, in eV from VASP's value of it, at the 120 points where one is nearest.

| k | Band 251 | Band 252 | Band 253 | Band 254 | Band 255 | Band 256 | Band 257 | Band 258 |
| --- | --- | --- | --- | --- | --- | --- | --- | --- |
| (0.188, 0, 0) | −0.457 | −0.382 | −0.329 | −0.280 | −0.229 | 0.000 | 0.269 | 0.388 |
| (0, −0.167, 0.062) | 0.000 | 0.064 | 0.197 | 0.232 | 0.240 | 0.283 | 0.299 | 0.401 |
| (0.375, −0.333, 0.25) | −0.998 | −0.930 | −0.767 | −0.659 | −0.424 | −0.172 | 0.000 | 0.158 |
| (0.062, 0.333, 0.438) | −0.075 | −0.026 | 0.000 | 0.066 | 0.221 | 0.275 | 0.390 | 0.469 |
| (0, 0.167, 0) | 0.001 | 0.072 | 0.183 | 0.232 | 0.240 | 0.284 | 0.296 | 0.402 |
| (0.312, 0.5, 0) | −0.771 | −0.714 | −0.627 | −0.534 | −0.217 | −0.166 | −0.001 | 0.247 |
| (0, 0.167, 0.062) | −0.001 | 0.081 | 0.176 | 0.232 | 0.240 | 0.284 | 0.297 | 0.403 |
| (0.312, 0.333, 0.062) | −0.818 | −0.765 | −0.609 | −0.475 | −0.374 | −0.191 | 0.001 | 0.333 |
| (−0.25, 0.333, 0.062) | −0.598 | −0.564 | −0.465 | −0.275 | −0.253 | −0.028 | 0.001 | 0.440 |
| (0.125, 0.5, 0.125) | −0.174 | −0.140 | −0.095 | −0.052 | 0.001 | 0.033 | 0.118 | 0.502 |
| (0.188, 0.167, 0.25) | −0.458 | −0.327 | −0.261 | −0.235 | −0.083 | 0.001 | 0.168 | 0.476 |
| (0.062, −0.333, 0.25) | −0.078 | −0.027 | −0.001 | 0.071 | 0.211 | 0.266 | 0.377 | 0.461 |
| (0.5, 0.167, 0) | −1.045 | −0.954 | −0.800 | −0.743 | −0.488 | −0.217 | −0.070 | 0.002 |
| (−0.188, 0, 0.062) | −0.456 | −0.384 | −0.326 | −0.284 | −0.235 | 0.002 | 0.269 | 0.388 |
| (0.5, −0.167, 0.062) | −1.046 | −0.955 | −0.798 | −0.744 | −0.488 | −0.216 | −0.072 | 0.002 |
| (0.188, −0.167, 0.188) | −0.450 | −0.349 | −0.277 | −0.219 | −0.073 | −0.002 | 0.165 | 0.474 |
| (0.375, 0.333, 0.25) | −1.005 | −0.939 | −0.775 | −0.634 | −0.417 | −0.185 | 0.002 | 0.166 |
| (0.062, 0.5, 0) | −0.155 | −0.045 | −0.003 | 0.143 | 0.190 | 0.223 | 0.370 | 0.414 |
| (0.188, 0, 0.062) | −0.458 | −0.381 | −0.333 | −0.273 | −0.219 | −0.003 | 0.269 | 0.388 |
| (−0.438, 0.167, 0.188) | −1.023 | −0.931 | −0.872 | −0.679 | −0.465 | −0.360 | 0.003 | 0.144 |
| (0.25, 0.333, 0.312) | −0.669 | −0.578 | −0.361 | −0.307 | −0.252 | −0.063 | 0.003 | 0.424 |
| (0.375, 0.333, 0.312) | −1.002 | −0.935 | −0.770 | −0.651 | −0.418 | −0.178 | 0.003 | 0.159 |
| (0.062, −0.333, 0.438) | −0.076 | −0.026 | −0.003 | 0.066 | 0.225 | 0.272 | 0.392 | 0.471 |
| (−0.25, 0.333, 0) | −0.605 | −0.568 | −0.457 | −0.267 | −0.248 | −0.031 | −0.004 | 0.432 |
| (0.125, 0.333, 0.188) | −0.220 | −0.165 | −0.133 | −0.004 | 0.043 | 0.099 | 0.270 | 0.493 |
| (0.375, 0.333, 0.188) | −1.009 | −0.939 | −0.779 | −0.611 | −0.422 | −0.193 | −0.004 | 0.177 |
| (0.062, −0.333, 0.188) | −0.077 | −0.029 | 0.004 | 0.074 | 0.200 | 0.266 | 0.367 | 0.457 |
| (0.125, −0.333, 0.25) | −0.217 | −0.166 | −0.140 | −0.004 | 0.048 | 0.108 | 0.269 | 0.503 |
| (0.312, −0.333, 0.25) | −0.853 | −0.800 | −0.620 | −0.517 | −0.312 | −0.182 | −0.004 | 0.297 |
| (0.062, 0.167, 0.375) | −0.070 | 0.004 | 0.119 | 0.127 | 0.195 | 0.310 | 0.357 | 0.427 |
| (0.25, 0.333, 0.375) | −0.668 | −0.576 | −0.368 | −0.301 | −0.240 | −0.061 | −0.004 | 0.417 |
| (0.5, 0, 0) | −0.996 | −0.972 | −0.889 | −0.691 | −0.420 | −0.247 | −0.015 | 0.005 |
| (0.5, 0, 0.062) | −0.996 | −0.973 | −0.889 | −0.690 | −0.420 | −0.247 | −0.015 | 0.005 |
| (0.5, 0, 0.125) | −0.997 | −0.976 | −0.889 | −0.689 | −0.421 | −0.247 | −0.015 | 0.005 |
| (0.5, 0, 0.188) | −0.997 | −0.980 | −0.889 | −0.687 | −0.422 | −0.247 | −0.015 | 0.005 |
| (−0.438, −0.167, 0.188) | −1.024 | −0.932 | −0.872 | −0.675 | −0.459 | −0.363 | 0.005 | 0.142 |
| (0.5, 0, 0.25) | −0.997 | −0.981 | −0.889 | −0.686 | −0.422 | −0.247 | −0.015 | 0.005 |
| (0, 0, 0.312) | −0.005 | 0.081 | 0.222 | 0.249 | 0.293 | 0.321 | 0.342 | 0.404 |
| (0.062, 0.167, 0.312) | −0.067 | 0.005 | 0.117 | 0.122 | 0.200 | 0.308 | 0.352 | 0.427 |
| (0.062, −0.333, 0.312) | −0.078 | −0.026 | −0.005 | 0.069 | 0.220 | 0.266 | 0.385 | 0.467 |
| (0.125, −0.333, 0.312) | −0.224 | −0.166 | −0.129 | 0.005 | 0.053 | 0.109 | 0.268 | 0.502 |
| (0.062, −0.333, 0.375) | −0.077 | −0.026 | −0.005 | 0.067 | 0.225 | 0.268 | 0.390 | 0.471 |
| (0.062, 0.167, 0.438) | −0.073 | 0.005 | 0.118 | 0.125 | 0.197 | 0.311 | 0.360 | 0.427 |
| (−0.438, 0.167, 0.125) | −1.023 | −0.929 | −0.870 | −0.688 | −0.482 | −0.347 | 0.006 | 0.142 |
| (0.062, 0.333, 0.375) | −0.073 | −0.026 | 0.006 | 0.066 | 0.214 | 0.278 | 0.385 | 0.466 |
| (0.062, 0, 0.438) | −0.082 | 0.006 | 0.119 | 0.261 | 0.289 | 0.303 | 0.335 | 0.374 |
| (0.312, 0.333, 0) | −0.805 | −0.751 | −0.606 | −0.483 | −0.369 | −0.191 | −0.007 | 0.346 |
| (0.5, 0.167, 0.062) | −1.045 | −0.954 | −0.801 | −0.743 | −0.488 | −0.214 | −0.078 | 0.007 |
| (0.25, −0.333, 0.062) | −0.615 | −0.571 | −0.445 | −0.267 | −0.237 | −0.038 | −0.007 | 0.425 |
| (0.188, 0, 0.125) | −0.458 | −0.382 | −0.338 | −0.261 | −0.207 | −0.007 | 0.270 | 0.388 |
| (0, 0.167, 0.125) | −0.007 | 0.088 | 0.181 | 0.230 | 0.240 | 0.284 | 0.300 | 0.405 |
| (0, −0.167, 0.125) | −0.007 | 0.063 | 0.214 | 0.231 | 0.240 | 0.283 | 0.303 | 0.401 |
| (0.188, −0.167, 0.125) | −0.453 | −0.360 | −0.299 | −0.231 | −0.068 | 0.007 | 0.167 | 0.478 |
| (0.5, −0.167, 0.125) | −1.047 | −0.955 | −0.797 | −0.744 | −0.488 | −0.212 | −0.081 | 0.007 |
| (0.188, 0.333, 0.188) | −0.402 | −0.350 | −0.272 | −0.235 | −0.007 | 0.015 | 0.160 | 0.396 |
| (0.062, 0.167, 0.25) | −0.064 | 0.007 | 0.108 | 0.119 | 0.210 | 0.306 | 0.345 | 0.427 |
| (0.188, 0.333, 0.25) | −0.398 | −0.335 | −0.261 | −0.225 | −0.007 | 0.012 | 0.152 | 0.392 |
| (0.312, −0.333, 0.312) | −0.860 | −0.806 | −0.623 | −0.511 | −0.303 | −0.202 | 0.007 | 0.294 |
| (0.062, 0, 0.375) | −0.080 | 0.007 | 0.117 | 0.260 | 0.289 | 0.304 | 0.335 | 0.372 |
| (0.125, −0.167, 0.375) | −0.246 | −0.170 | −0.127 | −0.007 | 0.072 | 0.215 | 0.258 | 0.470 |
| (0.125, 0.167, 0.438) | −0.240 | −0.170 | −0.126 | −0.007 | 0.071 | 0.216 | 0.257 | 0.470 |
| (0.062, −0.167, 0.438) | −0.075 | 0.007 | 0.112 | 0.122 | 0.205 | 0.310 | 0.360 | 0.428 |
| (0.062, 0.5, 0.062) | −0.155 | −0.047 | −0.008 | 0.143 | 0.189 | 0.230 | 0.372 | 0.418 |
| (−0.312, 0.5, 0.062) | −0.763 | −0.697 | −0.621 | −0.545 | −0.221 | −0.174 | 0.008 | 0.267 |
| (0.312, 0.333, 0.125) | −0.830 | −0.782 | −0.613 | −0.478 | −0.364 | −0.195 | 0.008 | 0.320 |
| (0.188, 0.167, 0.188) | −0.464 | −0.336 | −0.278 | −0.249 | −0.078 | 0.008 | 0.170 | 0.482 |
| (0.375, −0.333, 0.188) | −0.993 | −0.924 | −0.766 | −0.657 | −0.435 | −0.166 | −0.008 | 0.161 |
| (0.125, 0.333, 0.25) | −0.223 | −0.167 | −0.125 | 0.008 | 0.049 | 0.099 | 0.269 | 0.493 |
| (0.188, 0.167, 0.312) | −0.453 | −0.321 | −0.249 | −0.223 | −0.085 | −0.008 | 0.165 | 0.471 |
| (0.188, 0.333, 0.125) | −0.409 | −0.368 | −0.286 | −0.242 | −0.009 | 0.021 | 0.167 | 0.399 |
| (−0.25, 0.333, 0.125) | −0.596 | −0.563 | −0.465 | −0.285 | −0.254 | −0.031 | 0.009 | 0.447 |
| (0.062, 0, 0.312) | −0.075 | 0.009 | 0.112 | 0.260 | 0.289 | 0.306 | 0.334 | 0.370 |
| (0.188, 0.333, 0.312) | −0.395 | −0.325 | −0.256 | −0.214 | −0.009 | 0.012 | 0.146 | 0.389 |
| (0.062, −0.167, 0.375) | −0.076 | 0.009 | 0.101 | 0.120 | 0.216 | 0.307 | 0.357 | 0.428 |
| (0.125, 0.5, 0.062) | −0.173 | −0.133 | −0.092 | −0.063 | −0.010 | 0.021 | 0.121 | 0.502 |
| (−0.125, 0.5, 0.062) | −0.176 | −0.121 | −0.095 | −0.077 | −0.018 | 0.010 | 0.124 | 0.502 |
| (0.25, −0.333, 0.125) | −0.628 | −0.572 | −0.430 | −0.272 | −0.226 | −0.046 | −0.010 | 0.419 |
| (0.25, −0.333, 0.312) | −0.662 | −0.575 | −0.382 | −0.293 | −0.228 | −0.059 | −0.010 | 0.413 |
| (0.125, −0.167, 0.312) | −0.252 | −0.169 | −0.128 | −0.010 | 0.073 | 0.215 | 0.262 | 0.470 |
| (0.125, 0.167, 0.375) | −0.236 | −0.168 | −0.126 | −0.010 | 0.071 | 0.216 | 0.258 | 0.470 |
| (−0.438, 0.167, 0.062) | −1.023 | −0.926 | −0.867 | −0.701 | −0.505 | −0.330 | 0.011 | 0.139 |
| (0.062, −0.333, 0.125) | −0.075 | −0.030 | 0.011 | 0.076 | 0.188 | 0.267 | 0.358 | 0.454 |
| (−0.438, −0.167, 0.125) | −1.024 | −0.933 | −0.872 | −0.677 | −0.470 | −0.353 | 0.011 | 0.139 |
| (0.062, 0.167, 0.188) | −0.061 | 0.011 | 0.095 | 0.117 | 0.221 | 0.303 | 0.338 | 0.427 |
| (0, 0, 0.25) | 0.011 | 0.082 | 0.205 | 0.250 | 0.280 | 0.321 | 0.342 | 0.418 |
| (0.062, 0, 0.25) | −0.068 | 0.011 | 0.105 | 0.259 | 0.291 | 0.308 | 0.334 | 0.367 |
| (0.25, 0.333, 0.25) | −0.663 | −0.580 | −0.365 | −0.307 | −0.261 | −0.064 | 0.011 | 0.433 |
| (0.188, −0.167, 0.25) | −0.448 | −0.337 | −0.259 | −0.211 | −0.076 | −0.011 | 0.164 | 0.470 |
| (0.125, 0, 0.375) | −0.247 | −0.093 | −0.058 | 0.011 | 0.034 | 0.074 | 0.341 | 0.355 |
| (0.125, −0.333, 0.375) | −0.228 | −0.166 | −0.121 | 0.011 | 0.058 | 0.108 | 0.267 | 0.500 |
| (0.125, 0, 0.438) | −0.247 | −0.093 | −0.055 | 0.011 | 0.029 | 0.072 | 0.341 | 0.355 |
| (0.125, 0.5, 0) | −0.175 | −0.125 | −0.093 | −0.073 | −0.016 | 0.012 | 0.123 | 0.502 |
| (0.188, 0.333, 0.062) | −0.418 | −0.388 | −0.300 | −0.246 | −0.012 | 0.027 | 0.173 | 0.401 |
| (0.312, 0.5, 0.062) | −0.782 | −0.734 | −0.633 | −0.523 | −0.212 | −0.153 | −0.012 | 0.221 |
| (0.5, 0.167, 0.125) | −1.046 | −0.953 | −0.800 | −0.743 | −0.488 | −0.208 | −0.089 | 0.012 |
| (0.375, 0.333, 0.125) | −1.013 | −0.935 | −0.784 | −0.585 | −0.432 | −0.201 | −0.012 | 0.192 |
| (−0.312, 0.5, 0.125) | −0.760 | −0.687 | −0.616 | −0.553 | −0.223 | −0.178 | 0.012 | 0.278 |
| (0.188, 0, 0.188) | −0.459 | −0.385 | −0.347 | −0.247 | −0.194 | −0.012 | 0.271 | 0.388 |
| (0.25, −0.333, 0.188) | −0.641 | −0.573 | −0.414 | −0.278 | −0.220 | −0.053 | −0.012 | 0.415 |
| (0.5, −0.167, 0.188) | −1.048 | −0.954 | −0.797 | −0.745 | −0.488 | −0.205 | −0.092 | 0.012 |
| (0.125, 0, 0.312) | −0.247 | −0.093 | −0.066 | 0.012 | 0.044 | 0.078 | 0.340 | 0.355 |
| (0.062, 0.333, 0.312) | −0.071 | −0.026 | 0.012 | 0.067 | 0.205 | 0.278 | 0.378 | 0.463 |
| (0.062, −0.167, 0.312) | −0.075 | 0.012 | 0.090 | 0.119 | 0.228 | 0.304 | 0.351 | 0.428 |
| (0.188, 0.333, 0.375) | −0.395 | −0.320 | −0.256 | −0.202 | −0.012 | 0.014 | 0.141 | 0.387 |
| (0.062, −0.167, 0.125) | −0.059 | 0.013 | 0.065 | 0.116 | 0.250 | 0.298 | 0.331 | 0.430 |
| (0.312, 0.333, 0.188) | −0.841 | −0.797 | −0.618 | −0.486 | −0.344 | −0.201 | 0.013 | 0.309 |
| (0.125, 0.5, 0.188) | −0.178 | −0.141 | −0.099 | −0.044 | 0.013 | 0.046 | 0.116 | 0.501 |
| (0.062, −0.167, 0.188) | −0.065 | 0.013 | 0.071 | 0.117 | 0.246 | 0.299 | 0.337 | 0.429 |
| (0.188, −0.333, 0.25) | −0.402 | −0.340 | −0.280 | −0.190 | −0.013 | 0.019 | 0.144 | 0.390 |
| (0.25, −0.333, 0.25) | −0.653 | −0.574 | −0.398 | −0.285 | −0.221 | −0.057 | −0.013 | 0.412 |
| (0.062, −0.167, 0.25) | −0.071 | 0.013 | 0.079 | 0.118 | 0.238 | 0.301 | 0.344 | 0.429 |
| (0.312, 0.333, 0.312) | −0.859 | −0.809 | −0.624 | −0.504 | −0.306 | −0.211 | 0.013 | 0.295 |
| (0.188, −0.333, 0.375) | −0.396 | −0.321 | −0.260 | −0.193 | −0.013 | 0.015 | 0.138 | 0.387 |
| (0.062, −0.167, 0.062) | −0.054 | 0.014 | 0.061 | 0.115 | 0.251 | 0.298 | 0.327 | 0.430 |
| (0.188, 0.167, 0.125) | −0.467 | −0.347 | −0.297 | −0.264 | −0.071 | 0.014 | 0.172 | 0.487 |
| (0.062, 0, 0.188) | −0.060 | 0.014 | 0.096 | 0.259 | 0.293 | 0.310 | 0.334 | 0.364 |
| (0, 0.167, 0.188) | −0.014 | 0.089 | 0.197 | 0.228 | 0.240 | 0.283 | 0.305 | 0.406 |
| (0.188, −0.333, 0.188) | −0.406 | −0.357 | −0.293 | −0.196 | −0.014 | 0.023 | 0.151 | 0.393 |
| (0.125, 0.333, 0.312) | −0.227 | −0.167 | −0.119 | 0.014 | 0.055 | 0.100 | 0.267 | 0.494 |
| (0.188, −0.333, 0.312) | −0.398 | −0.328 | −0.269 | −0.189 | −0.014 | 0.017 | 0.140 | 0.388 |

For the density VASP printed:

```
       N       E                     dE             d eps       ncg     rms          rms(c)
DAV:   1    -0.623888571687E+03   -0.62389E+03   -0.23546E+01 61395   0.376E+01    0.249E+01
DAV:   2    -0.651882522963E+03   -0.27994E+02   -0.34802E+02 66480   0.106E+02    0.334E+01
DAV:   3    -0.629520568070E+03    0.22362E+02   -0.87811E+01 72180   0.491E+01    0.194E+01
DAV:   4    -0.621948310670E+03    0.75723E+01   -0.17799E+01 69045   0.270E+01    0.135E+01
DAV:   5    -0.619896032223E+03    0.20523E+01   -0.47158E+00 69840   0.106E+01    0.112E+01
DAV:   6    -0.618414435236E+03    0.14816E+01   -0.18105E+00 77475   0.559E+00    0.979E+00
DAV:   7    -0.616940126273E+03    0.14743E+01   -0.18103E+00 71370   0.669E+00    0.751E+00
DAV:   8    -0.615871375957E+03    0.10688E+01   -0.33522E+00 71010   0.552E+00    0.349E+00
DAV:   9    -0.615860340806E+03    0.11035E-01   -0.15196E+00 74280   0.496E+00    0.159E+00
DAV:  10    -0.615909804361E+03   -0.49464E-01   -0.55134E-01 71760   0.310E+00    0.862E-01
DAV:  11    -0.615929303801E+03   -0.19499E-01   -0.16542E-01 67560   0.186E+00    0.674E-01
DAV:  12    -0.615947614058E+03   -0.18310E-01   -0.45978E-02 68040   0.135E+00    0.940E-01
DAV:  13    -0.615942753960E+03    0.48601E-02   -0.19098E-02 66570   0.892E-01    0.769E-01
DAV:  14    -0.615937339180E+03    0.54148E-02   -0.73071E-02 70965   0.114E+00    0.319E-01
DAV:  15    -0.615937314384E+03    0.24795E-04   -0.16394E-02 68040   0.548E-01    0.146E-01
DAV:  16    -0.615937843708E+03   -0.52932E-03   -0.25847E-03 53100   0.321E-01    0.180E-01
DAV:  17    -0.615937314541E+03    0.52917E-03   -0.19910E-03 51675   0.293E-01    0.376E-02
DAV:  18    -0.615937382360E+03   -0.67819E-04   -0.48194E-04 42330   0.136E-01    0.323E-02
DAV:  19    -0.615937384733E+03   -0.23730E-05   -0.23282E-04 35400   0.126E-01    0.276E-02
DAV:  20    -0.615937376700E+03    0.80326E-05   -0.64121E-05 31215   0.869E-02    0.899E-03
DAV:  21    -0.615937378884E+03   -0.21843E-05   -0.41444E-05 31125   0.519E-02
   1 F= -.61593738E+03 E0= -.61589676E+03  d E =-.812460E-01
```

### The Fermi surface

Counting the electrons on the fine mesh at 300 K puts the Fermi level −2 meV from VASP's. The sheets are:

| Band | Share of the zone filled | States per eV and cell | Speed (10⁶ m/s) | Width (eV) |
| --- | --- | --- | --- | --- |
| 251 | 0.977 | 1.09 | 0.14 | 1.24 |
| 252 | 0.902 | 1.94 | 0.20 | 1.24 |
| 253 | 0.859 | 1.85 | 0.25 | 1.19 |
| 254 | 0.769 | 1.53 | 0.27 | 1.10 |
| 255 | 0.685 | 2.13 | 0.22 | 0.99 |
| 256 | 0.596 | 2.39 | 0.19 | 0.86 |
| 257 | 0.201 | 4.55 | 0.21 | 0.50 |
| 258 | 0.011 | 0.612 | 0.17 | 0.52 |

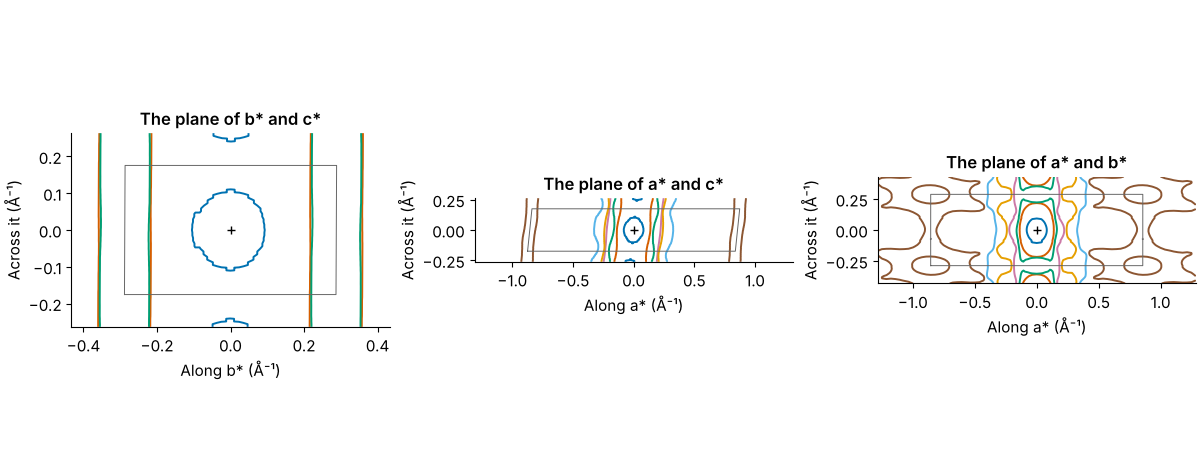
The Fermi surface of BaTi4Ge8 (S2), cut by three planes through Γ, which the cross marks. The grey outline is one cell of the reciprocal lattice, whose a*, b* and c* lie along the Cartesian directions (0.10, 0.99, 0.00), (0.00, 0.00, 1.00) and (1.00, 0.00, 0.01). Colours tell the bands apart.

### Conduction

With one time τ between collisions, σ/τ = e² ∑ vv (−∂f/∂E) over a unit volume. At 300 K, in 10¹⁹ S/(m s), it is:

```
    0.468     0.000     0.039
    0.000    10.245     0.000
    0.039     0.000     5.533
```

Each principal value gives a plasma energy ħ√(σ/τε₀). With one free path λ instead, σ/λ is the same sum with each term over its speed. In 10¹⁴ S/m² it is:

```
    0.288     0.000     0.027
    0.000     4.342     0.000
    0.027     0.000     2.309
```

8 bands cross the Fermi level, with 0.41 states per eV and atom and a root mean square speed of 0.21×10⁶ m/s. The unscreened plasma energies along the principal axes are 0.48, 1.6 and 2.2 eV. The product of the resistivity and the free path is 43×10⁻¹⁶ Ω m², the inverse of the mean σ/λ, which is for grains side by side.

| T (K) | Fermi level (meV) | States per eV and atom | σ/τ (S/(m s)) | σ/τ on the coarser mesh | S (μV/K) | S on the coarser mesh |
| --- | --- | --- | --- | --- | --- | --- |
| 300 | −2 | 0.414 | 5.42×10¹⁹ | 4.10×10¹⁹ | −3.9 | +2.8 |
| 600 | −1 | 0.385 | 5.51×10¹⁹ | 4.06×10¹⁹ | +1.5 | +13.0 |
| 900 | +1 | 0.374 | 5.58×10¹⁹ | 4.05×10¹⁹ | +14.1 | +28.4 |

### Limits

Two bands touch within 0.1 eV of the Fermi level. The Fourier series rounds that crossing, which tends to make the density of states too high and the speeds too low. A mesh twice as coarse, on the same density, changes the mean σ/τ by 24%, and a Fourier series smooths the places where bands cross. Spin–orbit coupling is left out. The time between collisions wasn't calculated, since that needs the coupling to phonons, so no resistivity is predicted. One time for all carriers often gives a metal's Seebeck coefficient the wrong sign.

## Electron–phonon coupling and superconductivity of BaTi4Ge8 in polymorph S2

Structure: S2 (Cm), 39 atoms

Phonons scatter a metal's electrons between states at the Fermi level, and the strength λ of that scattering sets their extra mass and whether they pair. It is λ = N Σ ⟨|∂H/∂q|²⟩/ω², summed over the modes of a supercell, where N is its density of states for one spin, q is a mode's mass-weighted amplitude, and the mean is over pairs of states at the Fermi level.

The modes are sorted by frequency into groups. A group's modes are displaced together, each by A/ω with a random sign, so that the mean square change ΔH of the Hamiltonian is A² times the group's sum, apart from cross terms that average out over patterns of signs. A is set so that no atom moves by more than 0.04 Å. VASP calculates each arrangement forward and reversed. Its Hamiltonian is rebuilt among the states at rest within 2 eV of the Fermi level, from its levels and the overlaps of the smooth orbitals, and ΔH is half the difference of the two.

Gaussians stand for the Fermi surface, and their width is their standard deviation. S is the weighted sum of |ΔH|² over pairs of different states, and P their weight. Pairs that lie too close in wave vector for the supercell to tell apart have the rest of the weight, n² − P, where n is the mesh's own density of states. They take D, the variance of the states' own shifts. So the mean square is [S + (n² − P) D]/n², or S/P where P exceeds n².

The modes are those of the learned potential PET-MAD. The same runs correct their stiffness: r is DFT's restoring work on a group, −Σ F·u over the atoms' forces and displacements, over the potential's, which is A² for each mode. A group's coupling is then λ = N × mean square/(A² r), and its frequency is the potential's times √r.

### The density of states

The electron density of the primitive cell of 39 atoms was converged on a mesh of 7×3×2, in r²SCAN+rVV10:

```
ENCUT = 500
EDIFF = 3.9e-06
NBANDS = 291
ISMEAR = 0
SIGMA = 0.15
METAGGA = R2SCAN
LUSE_VDW = True
BPARAM = 11.95
CPARAM = 0.0093
ISYM = -1
```

```
       N       E                     dE             d eps       ncg     rms          rms(c)
DAV:   1    -0.608345511888E+03   -0.60835E+03   -0.21243E+01 17890   0.340E+01    0.198E+01
DAV:   2    -0.628502424738E+03   -0.20157E+02   -0.23583E+02 19230   0.843E+01    0.323E+01
DAV:   3    -0.612999359814E+03    0.15503E+02   -0.11240E+02 19590   0.504E+01    0.176E+01
DAV:   4    -0.605887988073E+03    0.71114E+01   -0.33997E+01 21080   0.223E+01    0.115E+01
DAV:   5    -0.604511139442E+03    0.13768E+01   -0.48804E+00 21170   0.115E+01    0.905E+00
DAV:   6    -0.603639425443E+03    0.87171E+00   -0.17041E+00 21930   0.567E+00    0.756E+00
DAV:   7    -0.602842912598E+03    0.79651E+00   -0.15071E+00 21670   0.507E+00    0.528E+00
DAV:   8    -0.602416557972E+03    0.42635E+00   -0.26955E+00 20960   0.601E+00    0.162E+00
DAV:   9    -0.602505168963E+03   -0.88611E-01   -0.10876E+00 21760   0.454E+00    0.913E-01
DAV:  10    -0.602528117119E+03   -0.22948E-01   -0.23840E-01 18740   0.292E+00    0.828E-01
DAV:  11    -0.602532056645E+03   -0.39395E-02   -0.70933E-02 20160   0.151E+00    0.630E-01
DAV:  12    -0.602544743991E+03   -0.12687E-01   -0.30748E-02 19940   0.135E+00    0.858E-01
DAV:  13    -0.602532937941E+03    0.11806E-01   -0.29273E-02 20440   0.104E+00    0.351E-01
DAV:  14    -0.602534106503E+03   -0.11686E-02   -0.36419E-02 21610   0.767E-01    0.209E-01
DAV:  15    -0.602534051519E+03    0.54984E-04   -0.85459E-03 20130   0.468E-01    0.798E-02
DAV:  16    -0.602534329903E+03   -0.27838E-03   -0.19935E-03 20980   0.219E-01    0.103E-01
DAV:  17    -0.602534177999E+03    0.15190E-03   -0.96200E-04 20340   0.182E-01    0.342E-02
DAV:  18    -0.602534204093E+03   -0.26094E-04   -0.37321E-04 18540   0.827E-02    0.186E-02
DAV:  19    -0.602534217609E+03   -0.13516E-04   -0.16981E-04 16950   0.661E-02    0.237E-02
DAV:  20    -0.602534209163E+03    0.84463E-05   -0.56553E-05 12750   0.492E-02    0.733E-03
DAV:  21    -0.602534209655E+03   -0.49244E-06   -0.21175E-05 10080   0.241E-02
   1 F= -.60253421E+03 E0= -.60245122E+03  d E =-.165977E+00
 E-fermi :   6.2385
```

With that density and the kinetic-energy density held, the levels were found again on a mesh of 13×5×3, where the electrons fill them to 6.2538 eV. That mesh gives:

| Gaussians' width (eV) | States per eV, spin and cell at the Fermi level |
| --- | --- |
| 0.05 | 8.0454 |
| 0.1 | 7.3719 |
| 0.15 | 7.2295 |
| 0.2 | 7.2708 |
| 0.3 | 7.5569 |

With Gaussians of 0.1 eV, from −1 to +1 eV about the Fermi level in steps of 0.05 eV, it is:

```
10.264 10.282 10.166 9.895 9.550 9.208 8.874 8.571 8.405 8.441 8.580 8.648 8.579 8.435 8.266 8.059 7.831 7.666 7.606 7.556 7.372 7.027 6.665 6.461 6.465 6.582 6.710 6.898 7.320 8.098 9.137 10.158 10.897 11.275 11.382 11.370 11.386 11.566 11.991 12.648 13.451
```

λ and the Sommerfeld coefficient take the density of states at 0.05 eV, 0.413 per eV and atom, the narrowest width that agrees within a tenth with the 0.414 of the carriers' calculation, which interpolates the bands and smears them as at 300 K. Their difference is taken as its error, which that choice keeps under a tenth.

### The main supercell, of 39 atoms

Its vectors are 3.69, 10.92 and 17.98 Å long. The potential's phonons, in THz, are:

```
0.89 1.22 1.27 1.36 1.66 1.76 1.89 2.04 2.09 2.11 2.17 2.20 2.27 2.35 2.41 2.42
2.58 2.75 2.79 2.86 2.90 3.07 3.12 3.13 3.25 3.25 3.32 3.35 3.37 3.42 3.50 3.58
3.63 3.71 3.90 4.00 4.09 4.13 4.16 4.17 4.20 4.26 4.32 4.33 4.39 4.51 4.52 4.61
4.73 4.77 4.94 5.03 5.07 5.21 5.22 5.26 5.32 5.43 5.48 5.50 5.55 5.63 5.69 5.70
5.75 5.90 6.04 6.10 6.21 6.23 6.31 6.32 6.34 6.40 6.43 6.45 6.46 6.66 6.66 6.70
6.74 6.86 6.92 7.00 7.03 7.13 7.16 7.22 7.25 7.32 7.33 7.39 7.42 7.44 7.46 7.48
7.53 7.56 7.59 7.62 7.64 7.70 7.77 7.93 7.95 8.04 8.06 8.07 8.15 8.16 8.29 8.65
8.97 9.26
```

| Group | Modes | From (THz) | To (THz) | Geometric mean (THz) | Share on Ti | Share on Ge | Share on Ba |
| --- | --- | --- | --- | --- | --- | --- | --- |
| 1 | 6 | 0.89 | 1.76 | 1.32 | 0.12 | 0.52 | 0.36 |
| 2 | 15 | 1.89 | 2.90 | 2.37 | 0.12 | 0.61 | 0.27 |
| 3 | 27 | 3.07 | 4.61 | 3.80 | 0.14 | 0.78 | 0.08 |
| 4 | 29 | 4.73 | 6.46 | 5.68 | 0.27 | 0.72 | 0.01 |
| 5 | 37 | 6.66 | 9.26 | 7.55 | 0.57 | 0.43 | 0.00 |

At rest, on a 7×3×2 mesh of 21 distinct wave vectors, VASP gave the lines below. Each batch of displaced runs had its own run at rest, so n and P can differ in their last digits from those shown.

```
       N       E                     dE             d eps       ncg     rms          rms(c)
DAV:   1    -0.608310154909E+03   -0.60831E+03   -0.21199E+01 17930   0.339E+01    0.197E+01
DAV:   2    -0.628363077853E+03   -0.20053E+02   -0.23293E+02 19340   0.837E+01    0.323E+01
DAV:   3    -0.612931452385E+03    0.15432E+02   -0.11218E+02 19690   0.515E+01    0.175E+01
DAV:   4    -0.605833087253E+03    0.70984E+01   -0.33892E+01 20860   0.222E+01    0.114E+01
DAV:   5    -0.604474727230E+03    0.13584E+01   -0.48521E+00 20930   0.115E+01    0.900E+00
DAV:   6    -0.603614661378E+03    0.86007E+00   -0.17080E+00 22070   0.566E+00    0.750E+00
DAV:   7    -0.602839538501E+03    0.77512E+00   -0.14785E+00 21370   0.502E+00    0.525E+00
DAV:   8    -0.602418564328E+03    0.42097E+00   -0.26562E+00 21090   0.608E+00    0.163E+00
DAV:   9    -0.602505469292E+03   -0.86905E-01   -0.10891E+00 21270   0.453E+00    0.918E-01
DAV:  10    -0.602527431650E+03   -0.21962E-01   -0.24096E-01 18750   0.294E+00    0.807E-01
DAV:  11    -0.602531820660E+03   -0.43890E-02   -0.70690E-02 19930   0.151E+00    0.616E-01
DAV:  12    -0.602545069863E+03   -0.13249E-01   -0.31998E-02 19790   0.137E+00    0.863E-01
DAV:  13    -0.602533150743E+03    0.11919E-01   -0.28084E-02 20780   0.103E+00    0.365E-01
DAV:  14    -0.602534008217E+03   -0.85747E-03   -0.36238E-02 21760   0.773E-01    0.198E-01
DAV:  15    -0.602534040748E+03   -0.32531E-04   -0.84776E-03 19870   0.467E-01    0.749E-02
DAV:  16    -0.602534316536E+03   -0.27579E-03   -0.20191E-03 20810   0.219E-01    0.983E-02
DAV:  17    -0.602534183084E+03    0.13345E-03   -0.89218E-04 20640   0.176E-01    0.361E-02
DAV:  18    -0.602534203399E+03   -0.20315E-04   -0.35716E-04 18790   0.798E-02    0.186E-02
DAV:  19    -0.602534215081E+03   -0.11681E-04   -0.16170E-04 16900   0.643E-02    0.216E-02
DAV:  20    -0.602534208763E+03    0.63179E-05   -0.56537E-05 12570   0.504E-02    0.568E-03
DAV:  21    -0.602534209510E+03   -0.74702E-06   -0.19774E-05  9840   0.228E-02
   1 F= -.60253421E+03 E0= -.60245122E+03  d E =-.165976E+00
 E-fermi :   6.2385
```

The root mean square force is 0.024 eV/Å. The levels within 0.45 eV of the Fermi level, measured from it, are:

```
(0, 0, 0.25): −0.383 −0.203 0.027 0.099 0.224 0.268 0.293 0.340 0.355 0.432
(0, 0.333, −0.25): −0.371 −0.337 −0.179 −0.148 −0.092 0.071 0.104 0.219 0.256 0.305 0.345
(0, 0.333, 0.25): −0.371 −0.337 −0.195 −0.120 −0.080 0.071 0.104 0.225 0.256 0.282 0.327
(0.143, −0.333, −0.25): −0.441 −0.347 −0.334 −0.263 −0.189 −0.178 −0.089 0.022 0.087 0.291
(0.143, −0.333, 0.25): −0.388 −0.312 −0.274 −0.179 −0.157 −0.059 0.027 0.091 0.279
(0.143, 0, −0.25): −0.363 −0.346 −0.274 −0.184 −0.137 −0.029 0.002 0.069 0.336 0.366
(0.143, 0, 0.25): −0.363 −0.343 −0.235 −0.184 −0.117 −0.047 −0.020 0.051 0.337 0.367
(0.143, 0.333, −0.25): −0.445 −0.360 −0.315 −0.257 −0.206 −0.175 −0.098 0.023 0.094 0.287
(0.143, 0.333, 0.25): −0.450 −0.384 −0.327 −0.268 −0.183 −0.147 −0.047 0.025 0.081 0.283
(0.286, −0.333, −0.25): −0.413 −0.305 −0.112 0.008 0.424
(0.286, −0.333, 0.25): −0.428 −0.249 −0.128 0.003 0.377
(0.286, 0, −0.25): −0.449 −0.303 0.302 0.419
(0.286, 0, 0.25): −0.389 −0.378 −0.245 0.307 0.416
(0.286, 0.333, −0.25): −0.417 −0.277 −0.078 −0.029 0.408
(0.286, 0.333, 0.25): −0.406 −0.285 −0.143 0.026 0.387
(0.429, −0.333, −0.25): −0.216 −0.051 0.172 0.385
(0.429, −0.333, 0.25): −0.155 −0.048 0.149 0.354
(0.429, 0, −0.25): 0.076 0.260
(0.429, 0, 0.25): −0.439 0.084 0.252
(0.429, 0.333, −0.25): −0.214 −0.048 0.166 0.390
(0.429, 0.333, 0.25): −0.159 −0.049 0.154 0.349
```

With Gaussians of 0.15 eV this mesh has n = 7.2775 states per eV and spin, and its pairs of different states have the weight P = 53.8003 per eV².

As an example of the elements, these are the sizes in meV of pattern 1's ΔH among the levels nearest the Fermi level at (0, 0.333, 0.25), which lie at −0.195, −0.120, −0.080, 0.071, 0.104 and 0.225 eV:

```
Group 1
   1.11    4.54    3.96   11.96    1.92    0.79
   4.54    0.98    2.82    4.48    0.86    3.88
   3.96    2.82    0.08    6.76    1.07    3.66
  11.96    4.48    6.76    1.50    0.89    1.76
   1.92    0.86    1.07    0.89    0.21    0.51
   0.79    3.88    3.66    1.76    0.51    0.28
Group 2
   0.85    3.89    1.44    6.48    0.35    4.52
   3.89    5.67    4.66    1.81    1.53    2.16
   1.44    4.66    5.26    3.82    1.17    2.83
   6.48    1.81    3.82    4.81    2.41    1.59
   0.35    1.53    1.17    2.41    4.50    1.23
   4.52    2.16    2.83    1.59    1.23    5.25
Group 3
   7.34    3.75    4.99    1.33    0.33    7.76
   3.75    2.46    6.75    5.00    2.54    4.84
   4.99    6.75    0.20    4.54    2.64    7.69
   1.33    5.00    4.54    1.81    0.24    1.52
   0.33    2.54    2.64    0.24   13.65    0.90
   7.76    4.84    7.69    1.52    0.90    7.06
Group 4
  11.65    4.52    4.74    3.43    3.45    5.93
   4.52    3.16    9.90    3.89   12.32    2.08
   4.74    9.90   10.25    3.37    2.20    1.67
   3.43    3.89    3.37    0.99    3.68    4.13
   3.45   12.32    2.20    3.68    0.19    7.95
   5.93    2.08    1.67    4.13    7.95    6.67
Group 5
  15.50    7.32   16.46   21.48    1.24    7.36
   7.32    1.89    7.99   12.78    6.50    9.63
  16.46    7.99    4.73   21.75    9.36    6.72
  21.48   12.78   21.75    7.83    4.33    2.18
   1.24    6.50    9.36    4.33    6.46    2.26
   7.36    9.63    6.72    2.18    2.26    3.24
```

Pattern 1. VASP's last line for each group, forward and then reversed:

```
   1 F= -.60252930E+03 E0= -.60244672E+03  d E =-.165152E+00
   1 F= -.60253131E+03 E0= -.60244799E+03  d E =-.166647E+00
   1 F= -.60252080E+03 E0= -.60243654E+03  d E =-.168531E+00
   1 F= -.60252338E+03 E0= -.60244153E+03  d E =-.163697E+00
   1 F= -.60250430E+03 E0= -.60242161E+03  d E =-.165382E+00
   1 F= -.60249758E+03 E0= -.60241431E+03  d E =-.166528E+00
   1 F= -.60247735E+03 E0= -.60239518E+03  d E =-.164346E+00
   1 F= -.60247328E+03 E0= -.60238958E+03  d E =-.167389E+00
   1 F= -.60245896E+03 E0= -.60237693E+03  d E =-.164073E+00
   1 F= -.60245904E+03 E0= -.60237530E+03  d E =-.167479E+00
```

| Group | A² (meV) | DFT's work (meV) | S (meV²/eV²) | D (meV²) | Mean square (meV²) | Its λ |
| --- | --- | --- | --- | --- | --- | --- |
| 1 | 1.1441 | 8.20 | 726.690 | 10.834 | 13.507 | 0.0824 |
| 2 | 1.4483 | 24.63 | 591.354 | 20.500 | 10.992 | 0.0561 |
| 3 | 2.4129 | 66.44 | 1378.264 | 57.814 | 25.618 | 0.0815 |
| 4 | 3.9549 | 117.79 | 1570.229 | 34.027 | 29.186 | 0.0580 |
| 5 | 3.9709 | 149.97 | 3130.552 | 39.924 | 58.188 | 0.1151 |

Pattern 2. VASP's last line for each group, forward and then reversed:

```
   1 F= -.60252988E+03 E0= -.60244715E+03  d E =-.165456E+00
   1 F= -.60253092E+03 E0= -.60244772E+03  d E =-.166399E+00
   1 F= -.60252199E+03 E0= -.60243903E+03  d E =-.165933E+00
   1 F= -.60252345E+03 E0= -.60244049E+03  d E =-.165918E+00
   1 F= -.60250156E+03 E0= -.60241805E+03  d E =-.167006E+00
   1 F= -.60250926E+03 E0= -.60242687E+03  d E =-.164787E+00
   1 F= -.60247719E+03 E0= -.60239424E+03  d E =-.165899E+00
   1 F= -.60248162E+03 E0= -.60239872E+03  d E =-.165788E+00
   1 F= -.60243321E+03 E0= -.60235112E+03  d E =-.164175E+00
   1 F= -.60243848E+03 E0= -.60235425E+03  d E =-.168459E+00
```

| Group | A² (meV) | DFT's work (meV) | S (meV²/eV²) | D (meV²) | Mean square (meV²) | Its λ |
| --- | --- | --- | --- | --- | --- | --- |
| 1 | 1.2134 | 8.08 | 547.051 | 5.682 | 10.168 | 0.0585 |
| 2 | 1.4632 | 23.52 | 488.732 | 11.630 | 9.084 | 0.0459 |
| 3 | 2.0015 | 58.19 | 1249.827 | 57.929 | 23.231 | 0.0891 |
| 4 | 3.6384 | 109.47 | 1637.362 | 49.544 | 30.434 | 0.0657 |
| 5 | 5.2367 | 197.65 | 2245.523 | 92.063 | 41.738 | 0.0626 |

Pattern 3. VASP's last line for each group, forward and then reversed:

```
   1 F= -.60253023E+03 E0= -.60244755E+03  d E =-.165367E+00
   1 F= -.60253039E+03 E0= -.60244714E+03  d E =-.166505E+00
   1 F= -.60251446E+03 E0= -.60243017E+03  d E =-.168585E+00
   1 F= -.60251800E+03 E0= -.60243616E+03  d E =-.163691E+00
   1 F= -.60248752E+03 E0= -.60240524E+03  d E =-.164560E+00
   1 F= -.60248949E+03 E0= -.60240562E+03  d E =-.167748E+00
   1 F= -.60247497E+03 E0= -.60239315E+03  d E =-.163648E+00
   1 F= -.60247829E+03 E0= -.60239422E+03  d E =-.168152E+00
   1 F= -.60242628E+03 E0= -.60234369E+03  d E =-.165186E+00
   1 F= -.60242649E+03 E0= -.60234317E+03  d E =-.166637E+00
```

| Group | A² (meV) | DFT's work (meV) | S (meV²/eV²) | D (meV²) | Mean square (meV²) | Its λ |
| --- | --- | --- | --- | --- | --- | --- |
| 1 | 1.1982 | 8.29 | 536.657 | 5.028 | 9.975 | 0.0581 |
| 2 | 2.2369 | 35.59 | 940.745 | 24.283 | 17.486 | 0.0578 |
| 3 | 3.2141 | 90.85 | 2047.331 | 67.573 | 38.054 | 0.0909 |
| 4 | 3.9240 | 114.79 | 2044.986 | 47.658 | 38.011 | 0.0761 |
| 5 | 5.6715 | 216.42 | 3057.587 | 69.637 | 56.832 | 0.0787 |

Here N = 1 × 8.0454 = 8.0454 per eV, which is kept at every width. Averaged over the patterns:

| Group | r | Frequency times √r (THz) | λ at 0.05 eV | λ at 0.1 eV | λ at 0.15 eV | λ at 0.2 eV | λ at 0.3 eV |
| --- | --- | --- | --- | --- | --- | --- | --- |
| 1 | 1.153 | 1.42 | 0.0441 | 0.0638 | 0.0663 | 0.0624 | 0.0606 |
| 2 | 1.089 | 2.47 | 0.0371 | 0.0489 | 0.0532 | 0.0546 | 0.0571 |
| 3 | 1.048 | 3.88 | 0.1104 | 0.1026 | 0.0872 | 0.0841 | 0.0847 |
| 4 | 1.024 | 5.75 | 0.0863 | 0.0725 | 0.0666 | 0.0655 | 0.0655 |
| 5 | 1.024 | 7.64 | 0.0884 | 0.0901 | 0.0855 | 0.0843 | 0.0858 |
| Sum |  |  | 0.3662 | 0.3780 | 0.3588 | 0.3509 | 0.3536 |

### The coupling and the temperature

| Gaussians' width (eV) | States per eV and atom at the Fermi level | λ in 39 atoms, at a fixed density of states |
| --- | --- | --- |
| 0.05 | 0.4126 | 0.366 |
| 0.1 | 0.3780 | 0.378 |
| 0.15 | 0.3707 | 0.359 |
| 0.2 | 0.3729 | 0.351 |
| 0.3 | 0.3875 | 0.354 |

The main supercell's patterns give 0.393, 0.322 and 0.362 at 0.15 eV, and their mean is λ = 0.359. Each group's standard deviation over the patterns, as a share of its mean, is 0.21, 0.12, 0.06, 0.14 and 0.31. Times its part of λ and over √3, these give 0.0080, 0.0037, 0.0029, 0.0052 and 0.0155, which in quadrature are the sampling error. The other errors are the average's largest change over the widths at which its mesh keeps half its density of states, and the density of states' error, given above:

| Sampling | Difference from the smaller cell, its sampling included | Gaussians' width in the average | In the density of states | In quadrature |
| --- | --- | --- | --- | --- |
| 0.019 | not tested | 0.019 | 0.001 | 0.027 |

At 47.99 K for each THz the groups' frequencies are 68, 119, 186, 276 and 367 K. Weighted by their parts of λ, their logarithmic mean is ω_log = 183 K and their root mean square is ω₂ = 240 K.

Allen and Dynes's formula is Tc = f₁ f₂ (ω_log/1.2) exp[−1.04 (1 + λ)/(λ − μ* (1 + 0.62 λ))], with f₁ = [1 + (λ/(2.46 (1 + 3.8 μ*)))^(3/2)]^(1/3) and f₂ = 1 + (ω₂/ω_log − 1) λ²/(λ² + (1.82 (1 + 6.3 μ*) ω₂/ω_log)²). It is zero where the denominator isn't positive. For μ* = 0.1 the denominator is 0.237, f₁ = 1.011 and f₂ = 1.003. In K, at λ and at the two ends of its bar:

| Coulomb repulsion μ*, a setting | At λ = 0.36 | At λ = 0.33 | At λ = 0.39 |
| --- | --- | --- | --- |
| 0 | 3.0 | 2.4 | 3.7 |
| 0.1 | 0.39 | 0.22 | 0.63 |
| 0.13 | 0.13 | 0.06 | 0.25 |
| 0.16 | 0.03 | under 0.01 | 0.07 |

The electrons' heat capacity is γT, with γ = (π²k²/3) × 0.4126 per eV and atom × (1 + λ) = 1.321 mJ/K² for a mole of atoms.

The density's relative error, 0.004, moves both factors, and λ's other errors come to 0.027, so γ's bar is 0.973 × √(0.027² + [0.004 × (1 + 2λ)]²) = 0.027 mJ/K².

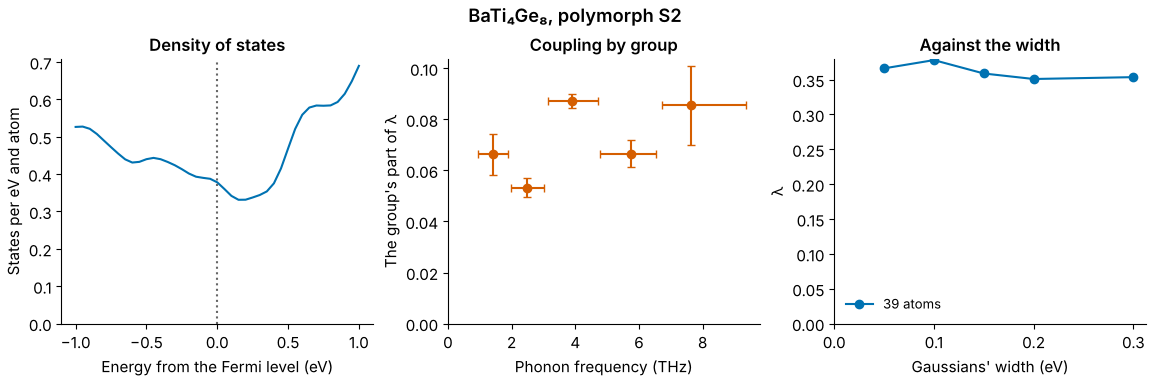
The density of states of both spins, with Gaussians of 0.1 eV (left). Each group of phonons' part of the coupling λ in the main supercell, with its range of frequencies and its sampling error (middle). The whole of λ against the width of the Gaussians that stand for the Fermi surface, at a fixed density of states (right).

### Limits

On this mesh pairs of different states have all the weight, so the states' own shifts add nothing to λ, which no bar covers.

The supercell is the primitive cell, so only the phonons at Γ are sampled, and no acoustic ones. No bar covers that, and it may be the largest error.

A supercell of 117 atoms was begun, but no pattern of it ended, so λ's change with the cell's size is untested.

The Coulomb repulsion μ* wasn't calculated, so the temperature is given for several settings, and always with the same mean phonon.

Every mode takes its group's mean correction to the stiffness, though the coupling itself softens the modes that couple most. Using the mean therefore tends to underestimate λ, which no bar covers.

The theory is isotropic and harmonic. Spin polarisation, spin fluctuations and spin–orbit coupling are left out, and no bar covers those or the functional's error.

Relaxed in PET-MAD the atoms moved by up to 0.17 Å, so its curvatures were taken at DFT's positions.

### Wall time and hardware

Phonons by finite displacements in PET-MAD, supercells of 117 and 39 atoms: 81 s of wall time on 16 virtual x86-64 CPUs (Intel(R) Xeon(R) Processor), loading included

## Molecular dynamics of BaTi4Ge8, polymorph S2

Classical molecular dynamics in a learned interatomic potential, by velocity Verlet with stochastic rescaling of the velocities and of the cell, which sample the constant-temperature, constant-pressure ensemble. It asks whether the structure survives heat, where it melts, and how its atoms move. The nuclei are classical, which overstates the heat capacity and the expansion of light or stiffly bound atoms near room temperature, and understates their motion. The potential has no explicit electrons. The runs last tens of picoseconds in small boxes, so surviving them shows that nothing happens quickly, and says nothing of slow decomposition.

### The box

Relaxed again in the learned potential, the cell has 39 atoms, with a = 3.705, b = 10.961 and c = 17.867 Å, α = 90.3°, β = 96.0° and γ = 90.0°. Its volume is 18.506 Å³ per atom, 0.1% more than in r²SCAN+rVV10. This is the smallest cell with its shortest edges, and all directions below refer to it.

| Atom | Element | x | y | z |
| --- | --- | --- | --- | --- |
| 1 | Ti | 0.2810 | 0.9973 | 0.5619 |
| 2 | Ti | 0.4784 | 0.1662 | 0.9568 |
| 3 | Ti | 0.0327 | 0.0050 | 0.0653 |
| 4 | Ti | 0.8971 | 0.1669 | 0.7941 |
| 5 | Ti | 0.2826 | 0.3367 | 0.5652 |
| 6 | Ti | 0.4783 | 0.5002 | 0.9566 |
| 7 | Ti | 0.0368 | 0.3299 | 0.0736 |
| 8 | Ti | 0.8991 | 0.5003 | 0.7982 |
| 9 | Ti | 0.2840 | 0.6613 | 0.5680 |
| 10 | Ti | 0.4785 | 0.8379 | 0.9570 |
| 11 | Ti | 0.0384 | 0.6713 | 0.0769 |
| 12 | Ti | 0.8979 | 0.8334 | 0.7957 |
| 13 | Ge | 0.7635 | 0.1680 | 0.5270 |
| 14 | Ge | 0.9619 | 0.0015 | 0.9239 |
| 15 | Ge | 0.1007 | 0.1348 | 0.2014 |
| 16 | Ge | 0.2187 | 0.1850 | 0.4374 |
| 17 | Ge | 0.5528 | 0.1662 | 0.1057 |
| 18 | Ge | 0.4135 | 0.0007 | 0.8269 |
| 19 | Ge | 0.8386 | 0.9984 | 0.6771 |
| 20 | Ge | 0.3390 | 0.1662 | 0.6779 |
| 21 | Ge | 0.7596 | 0.4997 | 0.5192 |
| 22 | Ge | 0.9649 | 0.3334 | 0.9298 |
| 23 | Ge | 0.0961 | 0.4866 | 0.1921 |
| 24 | Ge | 0.2126 | 0.5334 | 0.4252 |
| 25 | Ge | 0.5505 | 0.5011 | 0.1009 |
| 26 | Ge | 0.4154 | 0.3329 | 0.8307 |
| 27 | Ge | 0.8398 | 0.3339 | 0.6796 |
| 28 | Ge | 0.3407 | 0.4993 | 0.6814 |
| 29 | Ge | 0.7606 | 0.8250 | 0.5211 |
| 30 | Ge | 0.9663 | 0.6687 | 0.9325 |
| 31 | Ge | 0.0987 | 0.8883 | 0.1974 |
| 32 | Ge | 0.2152 | 0.7744 | 0.4303 |
| 33 | Ge | 0.5523 | 0.8405 | 0.1047 |
| 34 | Ge | 0.4163 | 0.6678 | 0.8326 |
| 35 | Ge | 0.8405 | 0.6651 | 0.6809 |
| 36 | Ge | 0.3394 | 0.8320 | 0.6788 |
| 37 | Ba | 0.6768 | 0.9894 | 0.3536 |
| 38 | Ba | 0.6567 | 0.3327 | 0.3134 |
| 39 | Ba | 0.6390 | 0.6797 | 0.2780 |

It was repeated 4×2×1 times, which gives 312 atoms and a box 14.7 Å wide at its narrowest. The time step was 3 fs, set by the lightest atom.

### Heating until it flows

Three independent runs began at 100 K and were heated at 20 K/ps at zero pressure, with the cell free to change size and shape. The first run's table has every element. Each row is a mean over 2 ps. An element's order is the projection of its 20 strongest Bragg amplitudes on those of the crystal at rest, Re Σ F(hkl) F₀(hkl)* / Σ |F₀(hkl)|². Vibration lowers it gently, and melting takes it to 0. Its move is the mean squared shift, in Å², of its atoms' mean positions since two rows before. The order counts as lost from where its mean over the atoms stays under 0.25, which sliding layers or turning groups can bring about too. The box flows from where every element's move stays over 1.5 Å².

| T (K) | Enthalpy (meV/atom) | V (Å³/atom) | Ti order | Ge order | Ba order | Mean order | Ti move | Ge move | Ba move |
| --- | --- | --- | --- | --- | --- | --- | --- | --- | --- |
| 120 | 0.0 | 18.560 | 0.99 | 0.99 | 0.99 | 0.99 | 0.00 | 0.00 | 0.00 |
| 160 | 11.5 | 18.573 | 0.99 | 0.99 | 0.99 | 0.99 | 0.00 | 0.00 | 0.00 |
| 199 | 21.1 | 18.613 | 0.99 | 0.99 | 0.99 | 0.99 | 0.00 | 0.00 | 0.00 |
| 239 | 31.1 | 18.674 | 0.99 | 0.98 | 0.99 | 0.98 | 0.00 | 0.00 | 0.00 |
| 279 | 42.7 | 18.744 | 0.99 | 0.98 | 0.98 | 0.98 | 0.00 | 0.00 | 0.00 |
| 319 | 51.7 | 18.729 | 0.98 | 0.98 | 0.98 | 0.98 | 0.00 | 0.00 | 0.00 |
| 358 | 65.6 | 18.781 | 0.98 | 0.97 | 0.98 | 0.98 | 0.00 | 0.00 | 0.00 |
| 398 | 75.1 | 18.795 | 0.98 | 0.97 | 0.98 | 0.97 | 0.00 | 0.00 | 0.00 |
| 438 | 84.4 | 18.828 | 0.98 | 0.97 | 0.98 | 0.97 | 0.00 | 0.00 | 0.00 |
| 478 | 98.1 | 18.860 | 0.97 | 0.96 | 0.97 | 0.97 | 0.00 | 0.00 | 0.00 |
| 518 | 105.0 | 18.895 | 0.97 | 0.96 | 0.98 | 0.96 | 0.00 | 0.00 | 0.00 |
| 557 | 121.7 | 18.997 | 0.97 | 0.95 | 0.97 | 0.96 | 0.00 | 0.00 | 0.00 |
| 597 | 128.3 | 18.922 | 0.97 | 0.95 | 0.96 | 0.96 | 0.00 | 0.00 | 0.01 |
| 637 | 135.4 | 18.929 | 0.97 | 0.95 | 0.96 | 0.96 | 0.00 | 0.00 | 0.01 |
| 677 | 145.1 | 19.011 | 0.96 | 0.94 | 0.96 | 0.95 | 0.00 | 0.00 | 0.01 |
| 716 | 160.7 | 19.088 | 0.96 | 0.94 | 0.94 | 0.94 | 0.00 | 0.05 | 0.26 |
| 756 | 172.4 | 19.068 | 0.95 | 0.93 | 0.94 | 0.94 | 0.00 | 0.04 | 0.25 |
| 796 | 183.4 | 19.123 | 0.95 | 0.93 | 0.94 | 0.94 | 0.00 | 0.00 | 0.01 |
| 836 | 184.4 | 19.146 | 0.95 | 0.93 | 0.94 | 0.94 | 0.00 | 0.00 | 0.01 |
| 876 | 200.9 | 19.232 | 0.95 | 0.93 | 0.93 | 0.93 | 0.00 | 0.00 | 0.01 |
| 915 | 214.6 | 19.159 | 0.94 | 0.93 | 0.95 | 0.93 | 0.00 | 0.03 | 0.15 |
| 955 | 219.2 | 19.238 | 0.94 | 0.92 | 0.94 | 0.93 | 0.00 | 0.04 | 0.23 |
| 995 | 246.1 | 19.280 | 0.93 | 0.91 | 0.95 | 0.92 | 0.00 | 0.00 | 0.01 |
| 1035 | 253.3 | 19.331 | 0.93 | 0.91 | 0.94 | 0.92 | 0.00 | 0.00 | 0.01 |
| 1074 | 266.1 | 19.368 | 0.93 | 0.91 | 0.93 | 0.92 | 0.01 | 0.09 | 0.52 |
| 1114 | 288.0 | 19.583 | 0.92 | 0.89 | 0.92 | 0.90 | 0.01 | 0.18 | 1.08 |
| 1154 | 287.4 | 19.474 | 0.93 | 0.90 | 0.92 | 0.91 | 0.00 | 0.04 | 0.21 |
| 1194 | 300.6 | 19.502 | 0.92 | 0.89 | 0.91 | 0.90 | 0.00 | 0.01 | 0.02 |
| 1234 | 302.1 | 19.502 | 0.92 | 0.89 | 0.91 | 0.90 | 0.00 | 0.04 | 0.28 |
| 1273 | 313.7 | 19.565 | 0.92 | 0.88 | 0.91 | 0.89 | 0.01 | 0.10 | 0.63 |
| 1313 | 329.9 | 19.678 | 0.91 | 0.87 | 0.91 | 0.88 | 0.00 | 0.02 | 0.12 |
| 1353 | 355.7 | 19.699 | 0.91 | 0.86 | 0.90 | 0.88 | 0.00 | 0.00 | 0.01 |
| 1393 | 356.7 | 19.709 | 0.90 | 0.85 | 0.90 | 0.87 | 0.00 | 0.00 | 0.01 |
| 1433 | 377.0 | 19.885 | 0.89 | 0.85 | 0.89 | 0.86 | 0.00 | 0.01 | 0.02 |
| 1472 | 390.8 | 19.813 | 0.89 | 0.83 | 0.87 | 0.85 | 0.00 | 0.01 | 0.02 |
| 1512 | 394.9 | 19.757 | 0.89 | 0.83 | 0.89 | 0.85 | 0.00 | 0.01 | 0.01 |
| 1552 | 404.7 | 19.917 | 0.89 | 0.84 | 0.89 | 0.86 | 0.00 | 0.01 | 0.02 |
| 1592 | 420.0 | 19.966 | 0.88 | 0.83 | 0.89 | 0.85 | 0.01 | 0.05 | 0.23 |
| 1631 | 444.8 | 20.108 | 0.86 | 0.81 | 0.89 | 0.83 | 0.01 | 0.08 | 0.47 |
| 1671 | 460.0 | 20.159 | 0.86 | 0.81 | 0.87 | 0.83 | 0.02 | 0.16 | 0.55 |
| 1711 | 489.2 | 20.300 | 0.84 | 0.78 | 0.85 | 0.80 | 0.01 | 0.06 | 0.11 |
| 1751 | 511.1 | 20.400 | 0.81 | 0.72 | 0.81 | 0.75 | 0.03 | 0.16 | 0.37 |
| 1791 | 517.1 | 20.429 | 0.80 | 0.70 | 0.81 | 0.74 | 0.07 | 0.78 | 0.59 |
| 1830 | 577.2 | 20.734 | 0.75 | 0.63 | 0.74 | 0.67 | 0.27 | 1.45 | 1.05 |
| 1870 | 629.3 | 21.206 | 0.59 | 0.47 | 0.56 | 0.51 | 0.60 | 2.17 | 2.41 |
| 1910 | 687.0 | 21.800 | 0.28 | 0.16 | 0.31 | 0.21 | 1.92 | 4.99 | 2.37 |
| 1950 | 736.8 | 22.182 | 0.04 | 0.01 | 0.08 | 0.03 | 4.89 | 8.71 | 4.25 |
| 1989 | 750.9 | 22.425 | 0.02 | 0.02 | 0.07 | 0.02 | 7.97 | 12.97 | 5.23 |
| 2029 | 778.6 | 22.433 | 0.03 | 0.00 | 0.10 | 0.02 | 8.60 | 13.22 | 6.63 |
| 2069 | 786.8 | 22.707 | 0.01 | -0.01 | 0.05 | 0.00 | 9.49 | 13.55 | 8.52 |
| 2109 | 802.5 | 22.782 | 0.03 | 0.01 | -0.03 | 0.01 | 8.75 | 15.87 | 11.56 |

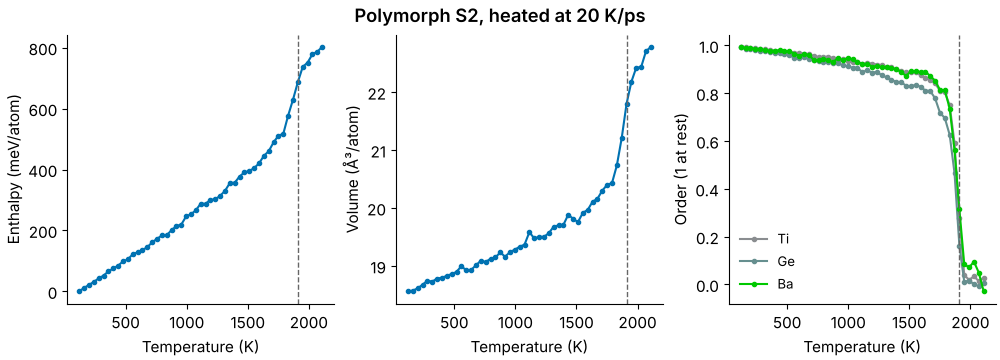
The enthalpy (from the first point), volume and each element's order as polymorph S2 is heated at 20 K/ps in the learned potential. The dashed line, at 1910 K, is where the order's mean over the atoms falls under 0.25 for good.

Heated at 20 K/ps, the crystal lost its order at about 1910 K and flowed from there. A perfect crystal with no surface superheats at this rate, so it would melt below where it flowed.

Another run, with the order's mean over the atoms, and the least move among the elements:

| T (K) | Enthalpy (meV/atom) | V (Å³/atom) | Mean order | Move |
| --- | --- | --- | --- | --- |
| 120 | 0.0 | 18.584 | 0.99 | 0.00 |
| 160 | 9.8 | 18.611 | 0.99 | 0.00 |
| 199 | 20.4 | 18.654 | 0.99 | 0.00 |
| 239 | 31.2 | 18.645 | 0.98 | 0.00 |
| 279 | 40.7 | 18.680 | 0.98 | 0.00 |
| 319 | 52.0 | 18.773 | 0.98 | 0.00 |
| 358 | 61.8 | 18.771 | 0.98 | 0.00 |
| 398 | 76.3 | 18.805 | 0.97 | 0.00 |
| 438 | 84.6 | 18.799 | 0.97 | 0.00 |
| 478 | 94.3 | 18.839 | 0.97 | 0.00 |
| 518 | 109.3 | 18.863 | 0.96 | 0.00 |
| 557 | 119.2 | 18.912 | 0.96 | 0.00 |
| 597 | 129.8 | 18.929 | 0.96 | 0.00 |
| 637 | 141.9 | 19.027 | 0.95 | 0.00 |
| 677 | 149.2 | 19.001 | 0.95 | 0.00 |
| 716 | 165.7 | 19.048 | 0.94 | 0.00 |
| 756 | 171.1 | 19.119 | 0.94 | 0.00 |
| 796 | 185.8 | 19.116 | 0.94 | 0.00 |
| 836 | 199.3 | 19.177 | 0.94 | 0.00 |
| 876 | 207.3 | 19.175 | 0.94 | 0.00 |
| 915 | 218.4 | 19.228 | 0.93 | 0.00 |
| 955 | 227.3 | 19.235 | 0.92 | 0.01 |
| 995 | 229.8 | 19.216 | 0.91 | 0.01 |
| 1035 | 250.2 | 19.323 | 0.91 | 0.00 |
| 1074 | 266.4 | 19.406 | 0.91 | 0.00 |
| 1114 | 260.9 | 19.438 | 0.90 | 0.00 |
| 1154 | 276.7 | 19.460 | 0.90 | 0.00 |
| 1194 | 294.1 | 19.569 | 0.90 | 0.00 |
| 1234 | 306.2 | 19.601 | 0.89 | 0.00 |
| 1273 | 320.7 | 19.593 | 0.88 | 0.00 |
| 1313 | 340.6 | 19.590 | 0.88 | 0.00 |
| 1353 | 346.5 | 19.682 | 0.89 | 0.00 |
| 1393 | 363.1 | 19.826 | 0.87 | 0.00 |
| 1433 | 363.8 | 19.779 | 0.87 | 0.00 |
| 1472 | 391.4 | 19.890 | 0.86 | 0.00 |
| 1512 | 383.2 | 19.791 | 0.87 | 0.00 |
| 1552 | 412.7 | 19.845 | 0.85 | 0.01 |
| 1592 | 434.8 | 20.016 | 0.83 | 0.00 |
| 1631 | 453.7 | 20.162 | 0.83 | 0.01 |
| 1671 | 459.2 | 20.048 | 0.83 | 0.01 |
| 1711 | 477.1 | 20.314 | 0.82 | 0.01 |
| 1751 | 514.0 | 20.542 | 0.77 | 0.03 |
| 1791 | 534.5 | 20.661 | 0.73 | 0.05 |
| 1830 | 598.9 | 21.089 | 0.62 | 0.15 |
| 1870 | 656.7 | 21.569 | 0.34 | 0.89 |
| 1910 | 697.1 | 21.875 | 0.08 | 3.65 |
| 1950 | 739.8 | 22.368 | 0.04 | 5.01 |
| 1989 | 749.2 | 22.278 | 0.02 | 6.30 |
| 2029 | 745.9 | 22.273 | 0.00 | 6.68 |
| 2069 | 773.5 | 22.340 | 0.02 | 5.32 |

Another run, with the order's mean over the atoms, and the least move among the elements:

| T (K) | Enthalpy (meV/atom) | V (Å³/atom) | Mean order | Move |
| --- | --- | --- | --- | --- |
| 120 | 0.0 | 18.571 | 0.99 | 0.00 |
| 160 | 9.0 | 18.600 | 0.99 | 0.00 |
| 199 | 21.0 | 18.634 | 0.99 | 0.00 |
| 239 | 30.8 | 18.682 | 0.99 | 0.00 |
| 279 | 41.8 | 18.709 | 0.98 | 0.00 |
| 319 | 52.1 | 18.713 | 0.98 | 0.00 |
| 358 | 64.1 | 18.745 | 0.98 | 0.00 |
| 398 | 72.6 | 18.820 | 0.97 | 0.00 |
| 438 | 82.9 | 18.800 | 0.97 | 0.00 |
| 478 | 94.8 | 18.894 | 0.96 | 0.00 |
| 518 | 107.5 | 18.924 | 0.96 | 0.00 |
| 557 | 115.8 | 18.915 | 0.96 | 0.00 |
| 597 | 128.0 | 18.984 | 0.96 | 0.00 |
| 637 | 136.8 | 18.983 | 0.96 | 0.00 |
| 677 | 151.1 | 19.045 | 0.95 | 0.00 |
| 716 | 162.1 | 19.088 | 0.95 | 0.00 |
| 756 | 169.2 | 19.065 | 0.94 | 0.01 |
| 796 | 181.1 | 19.061 | 0.93 | 0.01 |
| 836 | 185.1 | 19.063 | 0.93 | 0.00 |
| 876 | 194.2 | 19.175 | 0.93 | 0.00 |
| 915 | 206.4 | 19.123 | 0.92 | 0.00 |
| 955 | 219.3 | 19.164 | 0.92 | 0.00 |
| 995 | 231.6 | 19.332 | 0.92 | 0.00 |
| 1035 | 248.0 | 19.362 | 0.91 | 0.00 |
| 1074 | 262.7 | 19.375 | 0.91 | 0.00 |
| 1114 | 266.9 | 19.283 | 0.90 | 0.00 |
| 1154 | 285.1 | 19.539 | 0.89 | 0.00 |
| 1194 | 293.2 | 19.484 | 0.89 | 0.00 |
| 1234 | 294.8 | 19.525 | 0.90 | 0.00 |
| 1273 | 325.6 | 19.681 | 0.88 | 0.00 |
| 1313 | 332.7 | 19.627 | 0.88 | 0.00 |
| 1353 | 324.7 | 19.464 | 0.89 | 0.00 |
| 1393 | 348.9 | 19.734 | 0.88 | 0.00 |
| 1433 | 368.6 | 19.716 | 0.87 | 0.00 |
| 1472 | 399.3 | 19.904 | 0.85 | 0.01 |
| 1512 | 403.7 | 20.045 | 0.85 | 0.00 |
| 1552 | 413.2 | 19.860 | 0.85 | 0.01 |
| 1592 | 447.4 | 20.090 | 0.83 | 0.01 |
| 1631 | 432.4 | 20.104 | 0.84 | 0.01 |
| 1671 | 456.2 | 20.120 | 0.82 | 0.01 |
| 1711 | 480.0 | 20.273 | 0.81 | 0.01 |
| 1751 | 503.2 | 20.513 | 0.71 | 0.05 |
| 1791 | 544.1 | 20.730 | 0.67 | 0.07 |
| 1830 | 571.4 | 21.206 | 0.61 | 0.15 |
| 1870 | 597.5 | 21.212 | 0.54 | 0.21 |
| 1910 | 634.4 | 21.372 | 0.40 | 0.45 |
| 1950 | 735.6 | 22.289 | 0.12 | 2.41 |
| 1989 | 745.9 | 22.488 | 0.01 | 5.42 |
| 2029 | 773.6 | 22.709 | 0.02 | 6.73 |
| 2069 | 799.9 | 22.964 | 0.00 | 8.86 |
| 2109 | 812.2 | 22.916 | 0.02 | 8.91 |

Read in the same way, the runs give:

| Run | Order lost (K) | Flows (K) |
| --- | --- | --- |
| 1 | 1910 | 1910 |
| 2 | 1910 | 1910 |
| 3 | 1950 | 1950 |

Over 3 independent heating runs the order was lost at 1923 ± 20 K. That error is the runs' scatter, and leaves out the potential's own. It is the standard error of the mean, or half the step between rows if that is larger.

### The crystal beside its own melt

A second copy of the box was melted, and cooled to 1350 K. That melt and the crystal were each followed there for 8 ps at zero pressure. The enthalpy is from the crystal at rest. Errors are from five blocks, and are doubled, since blocks so short are correlated.

|  | Enthalpy (meV/atom) | V (Å³/atom) |
| --- | --- | --- |
| Crystal | 368.8 ± 4.4 | 19.636 ± 0.053 |
| Melt | 513.5 ± 9.4 | 21.134 ± 0.143 |

So the heat of melting at that temperature is 513.5 − 368.8 = 145 ± 10 meV per atom, and the volume changes by 21.134/19.636 − 1 = 8%. A melt that is thick at that temperature may not have had time to settle, which those errors leave out.

A surface takes away the barrier to melting, so such a melt was stacked on a slab of the crystal 36.2 Å thick, cut across the c axis where that leaves the least dipole. That gave 936 atoms, 56.6 Å long, with two interfaces of 340 Å². Copies settled for 4 ps at each temperature and then ran for 40 ps at zero pressure. Melting takes up heat and freezing gives it out, so the enthalpy shows which side grows. The table has it in meV per atom, from the mean of each run's first three values.

| Time (ps) | 1090 K | 1230 K | 1360 K | 1500 K | 1640 K | 1770 K |
| --- | --- | --- | --- | --- | --- | --- |
| 1 | -0.9 | -2.9 | -6.5 | 4.9 | 0.4 | 1.9 |
| 3 | -3.1 | 1.3 | 1.4 | -5.9 | -0.3 | -4.9 |
| 5 | 4.0 | 1.6 | 5.1 | 1.0 | -0.1 | 3.0 |
| 7 | 5.0 | 1.4 | -3.8 | -9.2 | 1.2 | 6.5 |
| 9 | -1.0 | -6.2 | -9.1 | -3.1 | -16.0 | 15.6 |
| 11 | -1.0 | -3.1 | 3.4 | 3.3 | -22.0 | 27.1 |
| 13 | 2.7 | 0.2 | -3.4 | -2.4 | -0.2 | 23.3 |
| 15 | 8.2 | 7.1 | 1.9 | -5.2 | 15.4 | 30.8 |
| 17 | -0.9 | 2.6 | -5.1 | -7.8 | 10.8 | 33.8 |
| 19 | -5.9 | 1.4 | -3.5 | -1.6 | 0.0 | 27.9 |
| 21 | -3.5 | 1.5 | -3.3 | -11.5 | 20.0 | 34.0 |
| 23 | -0.8 | -2.3 | -7.9 | -6.1 | 14.5 | 27.6 |
| 25 | -8.2 | 0.7 | -6.4 | -0.8 | 13.7 | 30.4 |
| 27 | -5.9 | -2.0 | -11.0 | -5.3 | 15.9 | 8.7 |
| 29 | -2.7 | 2.9 | -4.7 | -0.8 | 28.6 | 3.1 |
| 31 | 1.9 | -5.9 | -9.7 | 3.1 | 23.0 | 14.8 |
| 33 | -6.1 | -4.1 | -6.0 | -12.4 | 17.6 | 26.6 |
| 35 | -12.2 | -1.5 | -11.7 | -10.8 | 24.5 | 26.3 |
| 37 | -6.2 | -8.2 | -7.5 | -10.3 | 29.2 | 28.9 |
| 39 | -4.1 | -15.2 | -7.7 | -4.7 | 32.5 | 32.2 |

The mean of the last three values, over the heat of melting of 145 meV per atom, is the run's rise, which is about the share of the box that melted between those times. It misses what melted sooner, so it can be small in a hot run whose slab has gone. Its error is from the scatter between successive values, taken 1.6 times since they are correlated. The table also gives the share of each element's atoms in the slab that ended within 1.5 Å of where they began, and the share of the melt's atoms within 0.7 Å of the crystal's lattice, carried on beyond its faces, at the start and at the end. A run melts if its rise is over 6% and over twice its error. If instead no element kept 30% of its places, its slab counts as gone, by melting while it settled, provided that a colder run melted. Otherwise it has only left its places, as sliding would do too. It grows if half the melt ends on the lattice, or if the enthalpy fell by 6% and the share on the lattice rose by 10 points, since a cold melt also gives out heat by relaxing.

| T (K) | Rise (%) | Ti kept (%) | Ge kept (%) | Ba kept (%) | Melt on the lattice (%) | Verdict |
| --- | --- | --- | --- | --- | --- | --- |
| 1090 | -5 ± 3 | 93 | 78 | 83 | 8 to 6 | steady |
| 1230 | -6 ± 3 | 88 | 72 | 60 | 10 to 9 | steady |
| 1360 | -6 ± 4 | 86 | 67 | 46 | 5 to 7 | steady |
| 1500 | -6 ± 4 | 86 | 68 | 50 | 8 to 6 | steady |
| 1640 | 20 ± 6 | 45 | 24 | 4 | 6 to 4 | melts |
| 1770 | 20 ± 5 | 2 | 1 | 2 | 2 to 4 | melts |

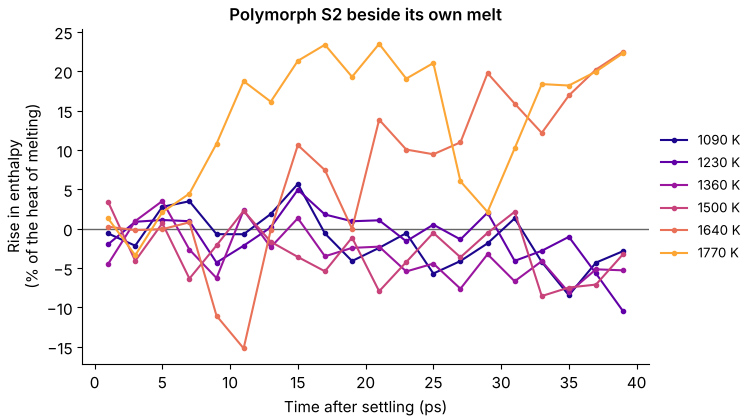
The enthalpy of a box of polymorph S2 and its melt against time, at 6 temperatures, from each run's start and as a share of the heat of melting. A rising line is melting, and a falling one is growth or a relaxing melt. A level line is a slab that neither melts nor grows, or one that has already gone.

Beside its own melt it melted from 1640 K, and at 1500 K did not clearly melt in 40 ps. It was never seen to grow, so the melting point may be well below 1640 K, and below runs in which the slab stood. A complex crystal grows far more slowly than it melts, and a slab this thin can melt a little below the bulk. This is melting to a liquid of the same composition, and a real sample may first split into other compounds, which takes longer than any of these runs.

### Runs at fixed temperatures

Independent runs began from the crystal at rest. Each settled for 10 ps and was measured for 20 ps at zero pressure, and then ran for 20 ps in its mean cell with a weak thermostat, so that the vibrations are undisturbed. The temperatures were chosen from the runs above. The enthalpy is measured from the crystal at rest, and errors are from five blocks.

| T set (K) | T found (K) | Enthalpy (meV/atom) | V (Å³/atom) | a (Å) | b (Å) | c (Å) | α (°) | β (°) | γ (°) |
| --- | --- | --- | --- | --- | --- | --- | --- | --- | --- |
| 300 | 305 | 79.9 ± 0.9 | 18.731 ± 0.010 | 3.718 ± 0.002 | 11.021 ± 0.006 | 17.926 ± 0.017 | 90.20 ± 0.03 | 95.96 ± 0.08 | 90.02 ± 0.04 |
| 600 | 595 | 158.3 ± 0.9 | 18.957 ± 0.008 | 3.736 ± 0.002 | 11.060 ± 0.008 | 17.993 ± 0.012 | 90.01 ± 0.14 | 96.06 ± 0.05 | 90.02 ± 0.03 |
| 900 | 891 | 237.3 ± 1.5 | 19.209 ± 0.010 | 3.742 ± 0.003 | 11.120 ± 0.011 | 18.102 ± 0.026 | 89.86 ± 0.05 | 95.98 ± 0.07 | 89.95 ± 0.04 |
| 1200 | 1180 | 321.0 ± 2.8 | 19.476 ± 0.018 | 3.767 ± 0.003 | 11.168 ± 0.021 | 18.159 ± 0.016 | 90.08 ± 0.12 | 96.07 ± 0.09 | 90.06 ± 0.10 |
| 1500 | 1515 | 438.1 ± 10.6 | 19.969 ± 0.068 | 3.807 ± 0.011 | 11.246 ± 0.036 | 18.307 ± 0.052 | 89.55 ± 0.21 | 96.30 ± 0.20 | 90.22 ± 0.09 |

A run that is still changing shows a drift. These are successive tenths of each measured stretch, as the enthalpy in meV per atom and V in Å³ per atom.

| Tenth | 300 K | 600 K | 900 K | 1200 K | 1500 K |
| --- | --- | --- | --- | --- | --- |
| 1 | 78.9, 18.774 | 161.8, 18.964 | 238.4, 19.192 | 333.4, 19.488 | 433.0, 19.891 |
| 2 | 80.3, 18.738 | 151.3, 18.919 | 244.3, 19.275 | 329.6, 19.564 | 449.5, 20.051 |
| 3 | 81.7, 18.707 | 155.7, 18.999 | 245.7, 19.201 | 317.4, 19.507 | 479.0, 20.227 |
| 4 | 80.3, 18.694 | 161.7, 18.954 | 231.1, 19.235 | 322.3, 19.467 | 476.4, 20.226 |
| 5 | 78.7, 18.706 | 162.1, 18.939 | 234.3, 19.204 | 310.1, 19.407 | 439.2, 20.055 |
| 6 | 77.8, 18.758 | 155.9, 18.949 | 230.0, 19.161 | 322.8, 19.465 | 421.7, 19.808 |
| 7 | 79.0, 18.747 | 155.8, 18.974 | 235.5, 19.228 | 327.7, 19.559 | 415.1, 19.888 |
| 8 | 76.4, 18.742 | 156.6, 18.927 | 236.6, 19.222 | 314.3, 19.431 | 424.6, 19.774 |
| 9 | 83.7, 18.750 | 161.9, 18.967 | 236.2, 19.174 | 310.6, 19.338 | 421.2, 19.842 |
| 10 | 82.1, 18.692 | 159.9, 18.982 | 241.0, 19.201 | 321.7, 19.536 | 421.1, 19.930 |

Straight lines were put through the runs at 300 and 600 K. They take the two coldest runs, and further ones for as long as the framework stands, no element diffuses and the relaxed frame stays within 3 meV per atom of the coldest's (below). A line's slope is Σ (T − T̄) y / Σ (T − T̄)², where T is the temperature found and Σ (T − T̄)² = 42050 K². With y = ln V, the volume's expansion is 1.744/42050 = 41 ± 2 × 10⁻⁶/K. The same for a, b and c gives 17 ± 3, 12 ± 3 and 13 ± 4 × 10⁻⁶/K. With y the enthalpy in meV, the heat capacity is 11365/42050 = 0.2703 meV/K per atom, or 3.14 ± 0.05 k. The errors are from the blocks' errors, or from the points' scatter about the line where that is larger. These are means over that range with classical nuclei, and a classical harmonic crystal has exactly 3 k.

### Whether it survives

The last frame of each run was relaxed at 0 K, cell and all. A crystal that only vibrated returns to its starting energy, one that gathered defects ends above it, and an end below it is a lower structure or distortion that this box can hold. The framework counts as standing if the order's mean over the atoms is over 0.2 and some element's is over 0.3.

| T (K) | Ti order | Ge order | Ba order | Mean order | Relaxed energy (meV/atom) | Relaxed V (Å³/atom) | Atoms off their sites |
| --- | --- | --- | --- | --- | --- | --- | --- |
| 300 | 0.98 | 0.98 | 0.98 | 0.98 | 0.0 | 18.506 | 0 |
| 600 | 0.96 | 0.95 | 0.95 | 0.96 | 0.0 | 18.506 | 8 Ge |
| 900 | 0.95 | 0.91 | 0.93 | 0.92 | -6.1 | 18.479 | 20 Ge, 8 Ba |
| 1200 | 0.92 | 0.88 | 0.91 | 0.90 | -6.1 | 18.480 | 20 Ge, 8 Ba |
| 1500 | 0.89 | 0.84 | 0.89 | 0.86 | -6.1 | 18.479 | 20 Ge, 8 Ba |

The framework stood for 50 ps at 300, 600, 900, 1200 and 1500 K. Relaxed at 0 K, the last frame from 300 K returned to the starting structure. That from 1200 K ended 6.1 meV per atom below the starting structure, with 28 atoms more than 0.7 Å from any starting site of their element, and 900 and 1500 K gave a lower state too. That from 600 K ended level with the starting structure, with 8 atoms more than 0.7 Å from any starting site of their element. Most Ba atoms were at some time over 1 Å from their first site at 1500 K, though no D was resolved. Wide swings, groups that turn or tilt, and a few hops can each do that. No element's own diffusion was resolved while the framework stood.

### Thermal motion

The atoms' paths were followed over the last 40 ps of each run.

The mean squared displacement of Ti, in Å²:

| Time (ps) | 300 K | 600 K | 900 K | 1200 K | 1500 K |
| --- | --- | --- | --- | --- | --- |
| 0.05 | 0.028 | 0.056 | 0.086 | 0.115 | 0.148 |
| 0.10 | 0.038 | 0.081 | 0.130 | 0.188 | 0.267 |
| 0.15 | 0.033 | 0.069 | 0.112 | 0.169 | 0.262 |
| 0.26 | 0.033 | 0.072 | 0.116 | 0.180 | 0.284 |
| 0.46 | 0.034 | 0.068 | 0.104 | 0.155 | 0.241 |
| 0.77 | 0.030 | 0.064 | 0.100 | 0.154 | 0.243 |
| 1.33 | 0.032 | 0.067 | 0.107 | 0.165 | 0.250 |
| 2.29 | 0.031 | 0.067 | 0.105 | 0.163 | 0.245 |
| 3.98 | 0.031 | 0.067 | 0.106 | 0.156 | 0.242 |
| 6.02 | 0.033 | 0.071 | 0.104 | 0.161 | 0.239 |
| 8.01 | 0.031 | 0.067 | 0.104 | 0.160 | 0.238 |
| 10.00 | 0.035 | 0.068 | 0.108 | 0.161 | 0.236 |
| 11.98 | 0.031 | 0.070 | 0.106 | 0.159 | 0.246 |
| 13.97 | 0.034 | 0.066 | 0.109 | 0.154 | 0.243 |
| 16.01 | 0.033 | 0.067 | 0.109 | 0.155 | 0.244 |

The mean squared displacement of Ge, in Å²:

| Time (ps) | 300 K | 600 K | 900 K | 1200 K | 1500 K |
| --- | --- | --- | --- | --- | --- |
| 0.05 | 0.022 | 0.043 | 0.065 | 0.087 | 0.111 |
| 0.10 | 0.047 | 0.097 | 0.149 | 0.207 | 0.278 |
| 0.15 | 0.053 | 0.111 | 0.172 | 0.250 | 0.358 |
| 0.26 | 0.046 | 0.100 | 0.157 | 0.238 | 0.374 |
| 0.46 | 0.040 | 0.087 | 0.130 | 0.195 | 0.331 |
| 0.77 | 0.042 | 0.090 | 0.131 | 0.191 | 0.331 |
| 1.33 | 0.041 | 0.094 | 0.137 | 0.203 | 0.353 |
| 2.29 | 0.040 | 0.098 | 0.142 | 0.207 | 0.360 |
| 3.98 | 0.041 | 0.103 | 0.145 | 0.199 | 0.364 |
| 6.02 | 0.042 | 0.113 | 0.150 | 0.201 | 0.368 |
| 8.01 | 0.040 | 0.110 | 0.152 | 0.204 | 0.361 |
| 10.00 | 0.044 | 0.102 | 0.154 | 0.204 | 0.358 |
| 11.98 | 0.041 | 0.101 | 0.156 | 0.205 | 0.359 |
| 13.97 | 0.043 | 0.104 | 0.159 | 0.204 | 0.357 |
| 16.01 | 0.043 | 0.107 | 0.162 | 0.206 | 0.366 |

The mean squared displacement of Ba, in Å²:

| Time (ps) | 300 K | 600 K | 900 K | 1200 K | 1500 K |
| --- | --- | --- | --- | --- | --- |
| 0.05 | 0.014 | 0.026 | 0.040 | 0.054 | 0.068 |
| 0.10 | 0.047 | 0.088 | 0.132 | 0.179 | 0.228 |
| 0.15 | 0.079 | 0.149 | 0.225 | 0.308 | 0.402 |
| 0.26 | 0.107 | 0.205 | 0.296 | 0.418 | 0.597 |
| 0.46 | 0.091 | 0.190 | 0.209 | 0.297 | 0.573 |
| 0.77 | 0.097 | 0.192 | 0.200 | 0.258 | 0.484 |
| 1.33 | 0.079 | 0.190 | 0.211 | 0.277 | 0.576 |
| 2.29 | 0.077 | 0.217 | 0.246 | 0.302 | 0.599 |
| 3.98 | 0.083 | 0.251 | 0.285 | 0.287 | 0.612 |
| 6.02 | 0.077 | 0.299 | 0.298 | 0.293 | 0.655 |
| 8.01 | 0.084 | 0.289 | 0.347 | 0.291 | 0.656 |
| 10.00 | 0.089 | 0.232 | 0.366 | 0.284 | 0.642 |
| 11.98 | 0.086 | 0.238 | 0.375 | 0.293 | 0.630 |
| 13.97 | 0.082 | 0.261 | 0.374 | 0.282 | 0.662 |
| 16.01 | 0.091 | 0.272 | 0.405 | 0.275 | 0.617 |

U is the variance of an atom's position along one direction, for the atoms that kept to one site, with their mean position over each picosecond within 1 Å of it, and B = 8π²U is the thermal factor that diffraction would measure. Their errors are from the scatter among copies of one site, and from how far the run was off its temperature, and are doubled, since the copies don't move independently. The counts and the furthest move compare an atom's mean position in the last picosecond with that in the first, so they leave out vibration and fast turning. D is a sixth of the slope of the mean squared displacement, between a tenth and four tenths of the run. It is resolved if it's over three times its error, from resampling the atoms, and ten atoms went beyond 2 Å, or if it's over twice its error and five went beyond 6 Å. The element then diffuses if two went beyond 6 Å, and otherwise D is an upper limit. Short of that, it changes place if any atom went beyond 2 Å, and strays if over a quarter of its atoms didn't keep to one site. Otherwise it vibrates, off its site if half its atoms ended over 0.5 Å from any.

| T (K) | Element | Atoms | Kept one site | Median from a site (Å) | U (Å²) | B (Å²) | Over 2 Å | Over 6 Å | Furthest (Å) | D (cm²/s) | Verdict |
| --- | --- | --- | --- | --- | --- | --- | --- | --- | --- | --- | --- |
| 300 | Ti | 96 | 96 | 0.01 | 0.0053 ± 0.0002 | 0.42 ± 0.01 | 0 | 0 | 0.0 | not resolved | vibrates |
| 300 | Ge | 192 | 192 | 0.01 | 0.0068 ± 0.0002 | 0.54 ± 0.02 | 0 | 0 | 0.1 | not resolved | vibrates |
| 300 | Ba | 24 | 24 | 0.03 | 0.0136 ± 0.0009 | 1.07 ± 0.07 | 0 | 0 | 0.1 | not resolved | vibrates |
| 600 | Ti | 96 | 96 | 0.04 | 0.0112 ± 0.0002 | 0.89 ± 0.02 | 0 | 0 | 0.1 | not resolved | vibrates |
| 600 | Ge | 192 | 192 | 0.04 | 0.0172 ± 0.0003 | 1.36 ± 0.03 | 0 | 0 | 0.3 | not resolved | vibrates |
| 600 | Ba | 24 | 23 | 0.61 | 0.0413 ± 0.0013 | 3.26 ± 0.10 | 0 | 0 | 0.3 | not resolved | vibrates off its site |
| 900 | Ti | 96 | 96 | 0.06 | 0.0179 ± 0.0005 | 1.41 ± 0.04 | 0 | 0 | 0.3 | not resolved | vibrates |
| 900 | Ge | 192 | 183 | 0.08 | 0.0252 ± 0.0013 | 1.99 ± 0.11 | 0 | 0 | 1.2 | not resolved | vibrates |
| 900 | Ba | 24 | 15 | 0.61 | 0.0533 ± 0.0145 | 4.21 ± 1.15 | 0 | 0 | 1.4 | not resolved | strays |
| 1200 | Ti | 96 | 96 | 0.07 | 0.0262 ± 0.0011 | 2.07 ± 0.08 | 0 | 0 | 0.1 | not resolved | vibrates |
| 1200 | Ge | 192 | 179 | 0.09 | 0.0321 ± 0.0011 | 2.54 ± 0.09 | 0 | 0 | 0.3 | not resolved | vibrates |
| 1200 | Ba | 24 | 16 | 0.64 | 0.0476 ± 0.0026 | 3.76 ± 0.21 | 0 | 0 | 0.3 | not resolved | strays |
| 1500 | Ti | 96 | 96 | 0.09 | 0.0409 ± 0.0012 | 3.23 ± 0.09 | 0 | 0 | 0.3 | not resolved | vibrates |
| 1500 | Ge | 192 | 167 | 0.11 | 0.0495 ± 0.0014 | 3.91 ± 0.11 | 2 | 0 | 2.4 | not resolved | changes place |
| 1500 | Ba | 24 | 10 | 0.63 | 0.0791 ± 0.0031 | 6.25 ± 0.24 | 0 | 0 | 1.4 | not resolved | strays |

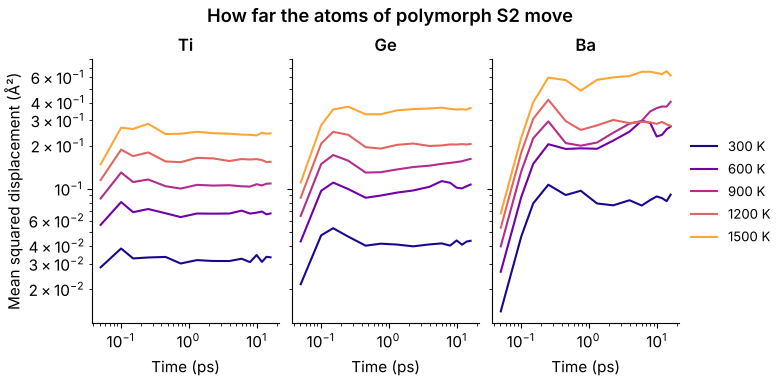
Each element's mean squared displacement against time in polymorph S2, with no defects put in. A level line is bounded motion, such as vibration or a group's turning, and one that keeps rising is hopping, diffusion or the sliding of layers or chains.

### Radial distributions

g(r) is the density of one element's atoms at a distance r from another's, over their mean density. It was gathered in the mean cell in steps of 0.05 Å, and is printed in steps of 0.1 Å from the first that isn't empty.

At 300 K:

| r (Å) | Ti–Ti | Ti–Ge | Ti–Ba | Ge–Ge | Ge–Ba | Ba–Ba |
| --- | --- | --- | --- | --- | --- | --- |
| 2.35 | 0 | 0 | 0 | 0.26 | 0 | 0 |
| 2.45 | 0 | 0.36 | 0 | 1.94 | 0 | 0 |
| 2.55 | 0 | 2.91 | 0 | 4.04 | 0 | 0 |
| 2.65 | 0 | 8.36 | 0 | 2.76 | 0 | 0 |
| 2.75 | 0 | 8.05 | 0 | 0.65 | 0 | 0 |
| 2.85 | 0 | 3.92 | 0 | 0.08 | 0 | 0 |
| 2.95 | 0.04 | 1.78 | 0 | 0.03 | 0.03 | 0 |
| 3.05 | 0.26 | 0.87 | 0 | 0.16 | 0.48 | 0 |
| 3.15 | 1.26 | 0.40 | 0 | 0.75 | 2.03 | 0 |
| 3.25 | 2.85 | 0.22 | 0 | 1.42 | 3.35 | 0 |
| 3.35 | 4.21 | 0.15 | 0 | 1.32 | 3.39 | 0.09 |
| 3.45 | 3.61 | 0.09 | 0 | 0.79 | 3.16 | 1.32 |
| 3.55 | 3.36 | 0.03 | 0 | 1.10 | 2.80 | 5.16 |
| 3.65 | 4.83 | 0.01 | 0 | 2.18 | 2.12 | 12.60 |
| 3.75 | 4.51 | 0 | 0.03 | 2.14 | 1.25 | 16.19 |
| 3.85 | 1.88 | 0 | 0.21 | 1.19 | 0.65 | 11.15 |
| 3.95 | 0.33 | 0 | 0.59 | 0.81 | 0.39 | 6.04 |
| 4.05 | 0.02 | 0 | 1.02 | 0.84 | 0.30 | 1.94 |
| 4.15 | 0 | 0.01 | 1.08 | 0.74 | 0.30 | 0.37 |
| 4.25 | 0 | 0.09 | 0.72 | 0.60 | 0.28 | 0.02 |
| 4.35 | 0 | 0.43 | 0.38 | 0.71 | 0.27 | 0 |
| 4.45 | 0 | 1.31 | 0.33 | 0.85 | 0.24 | 0 |
| 4.55 | 0 | 2.86 | 0.41 | 0.77 | 0.27 | 0 |
| 4.65 | 0.06 | 3.60 | 0.38 | 0.50 | 0.33 | 0 |
| 4.75 | 0.73 | 2.65 | 0.37 | 0.55 | 0.37 | 0.01 |
| 4.85 | 2.13 | 1.25 | 0.36 | 1.24 | 0.31 | 0.07 |
| 4.95 | 2.74 | 0.54 | 0.34 | 1.92 | 0.32 | 0.47 |
| 5.05 | 2.62 | 0.25 | 0.24 | 1.88 | 0.46 | 1.72 |
| 5.15 | 3.07 | 0.09 | 0.17 | 1.91 | 0.71 | 4.23 |
| 5.25 | 3.34 | 0.05 | 0.23 | 1.76 | 0.83 | 6.37 |
| 5.35 | 1.66 | 0.08 | 0.57 | 0.91 | 0.77 | 6.73 |
| 5.45 | 0.39 | 0.23 | 1.20 | 0.42 | 0.88 | 4.87 |
| 5.55 | 0.06 | 0.49 | 1.79 | 0.38 | 0.94 | 2.21 |
| 5.65 | 0 | 1.00 | 1.70 | 0.67 | 0.87 | 0.65 |
| 5.75 | 0 | 2.08 | 1.08 | 1.24 | 0.74 | 0.11 |
| 5.85 | 0.04 | 3.42 | 0.89 | 1.45 | 0.66 | 0.02 |
| 5.95 | 0.24 | 3.29 | 0.88 | 1.06 | 0.82 | 0 |

At 600 K:

| r (Å) | Ti–Ti | Ti–Ge | Ti–Ba | Ge–Ge | Ge–Ba | Ba–Ba |
| --- | --- | --- | --- | --- | --- | --- |
| 2.25 | 0 | 0 | 0 | 0.02 | 0 | 0 |
| 2.35 | 0 | 0.05 | 0 | 0.49 | 0 | 0 |
| 2.45 | 0 | 0.76 | 0 | 2.01 | 0 | 0 |
| 2.55 | 0 | 3.54 | 0 | 3.24 | 0 | 0 |
| 2.65 | 0 | 7.00 | 0 | 2.46 | 0 | 0 |
| 2.75 | 0 | 6.85 | 0 | 1.10 | 0 | 0 |
| 2.85 | 0.02 | 4.48 | 0 | 0.35 | 0.03 | 0 |
| 2.95 | 0.12 | 2.31 | 0 | 0.18 | 0.17 | 0 |
| 3.05 | 0.61 | 1.14 | 0 | 0.36 | 0.83 | 0 |
| 3.15 | 1.50 | 0.53 | 0 | 0.73 | 1.92 | 0 |
| 3.25 | 2.47 | 0.28 | 0 | 1.09 | 2.97 | 0.09 |
| 3.35 | 3.36 | 0.16 | 0 | 1.15 | 3.02 | 0.71 |
| 3.45 | 3.58 | 0.10 | 0 | 1.07 | 3.14 | 2.59 |
| 3.55 | 3.91 | 0.06 | 0 | 1.30 | 2.62 | 5.94 |
| 3.65 | 4.16 | 0.03 | 0.02 | 1.77 | 2.01 | 10.12 |
| 3.75 | 3.86 | 0.01 | 0.09 | 1.87 | 1.45 | 12.00 |
| 3.85 | 2.29 | 0 | 0.34 | 1.38 | 0.85 | 10.85 |
| 3.95 | 1.03 | 0 | 0.49 | 1.00 | 0.59 | 7.70 |
| 4.05 | 0.28 | 0.01 | 0.85 | 0.81 | 0.39 | 3.29 |
| 4.15 | 0.05 | 0.05 | 0.95 | 0.74 | 0.30 | 1.34 |
| 4.25 | 0.01 | 0.18 | 0.76 | 0.71 | 0.27 | 0.37 |
| 4.35 | 0 | 0.58 | 0.56 | 0.73 | 0.23 | 0.07 |
| 4.45 | 0 | 1.37 | 0.42 | 0.77 | 0.27 | 0 |
| 4.55 | 0.03 | 2.35 | 0.36 | 0.73 | 0.31 | 0 |
| 4.65 | 0.22 | 2.92 | 0.30 | 0.62 | 0.34 | 0.03 |
| 4.75 | 0.83 | 2.57 | 0.32 | 0.78 | 0.33 | 0.06 |
| 4.85 | 1.78 | 1.66 | 0.32 | 1.14 | 0.32 | 0.24 |
| 4.95 | 2.42 | 0.85 | 0.30 | 1.60 | 0.37 | 0.98 |
| 5.05 | 2.65 | 0.39 | 0.25 | 1.80 | 0.48 | 1.76 |
| 5.15 | 2.99 | 0.18 | 0.25 | 1.84 | 0.67 | 3.79 |
| 5.25 | 2.77 | 0.11 | 0.39 | 1.64 | 0.76 | 5.14 |
| 5.35 | 1.88 | 0.14 | 0.66 | 1.11 | 0.84 | 5.76 |
| 5.45 | 0.91 | 0.25 | 1.07 | 0.68 | 0.78 | 4.52 |
| 5.55 | 0.31 | 0.55 | 1.52 | 0.53 | 0.81 | 3.18 |
| 5.65 | 0.07 | 1.07 | 1.57 | 0.70 | 0.76 | 1.44 |
| 5.75 | 0.04 | 1.88 | 1.29 | 1.04 | 0.78 | 0.48 |
| 5.85 | 0.13 | 2.75 | 1.01 | 1.22 | 0.81 | 0.18 |
| 5.95 | 0.35 | 2.83 | 0.87 | 1.14 | 0.99 | 0.02 |

At 900 K:

| r (Å) | Ti–Ti | Ti–Ge | Ti–Ba | Ge–Ge | Ge–Ba | Ba–Ba |
| --- | --- | --- | --- | --- | --- | --- |
| 2.25 | 0 | 0.01 | 0 | 0.07 | 0 | 0 |
| 2.35 | 0 | 0.16 | 0 | 0.55 | 0 | 0 |
| 2.45 | 0 | 1.24 | 0 | 1.85 | 0 | 0 |
| 2.55 | 0 | 3.72 | 0 | 2.78 | 0 | 0 |
| 2.65 | 0 | 6.00 | 0 | 2.40 | 0 | 0 |
| 2.75 | 0.03 | 6.06 | 0 | 1.41 | 0 | 0 |
| 2.85 | 0.11 | 4.44 | 0 | 0.66 | 0.03 | 0 |
| 2.95 | 0.28 | 2.63 | 0 | 0.38 | 0.19 | 0 |
| 3.05 | 0.81 | 1.45 | 0 | 0.46 | 0.78 | 0 |
| 3.15 | 1.50 | 0.70 | 0 | 0.69 | 1.67 | 0.13 |
| 3.25 | 2.38 | 0.38 | 0 | 0.94 | 2.57 | 0.19 |
| 3.35 | 2.99 | 0.23 | 0 | 1.08 | 3.01 | 1.26 |
| 3.45 | 3.63 | 0.16 | 0.01 | 1.20 | 3.15 | 2.46 |
| 3.55 | 3.76 | 0.10 | 0.03 | 1.34 | 2.71 | 5.11 |
| 3.65 | 3.77 | 0.06 | 0.08 | 1.55 | 2.31 | 7.29 |
| 3.75 | 3.49 | 0.04 | 0.24 | 1.63 | 1.68 | 8.54 |
| 3.85 | 2.56 | 0.01 | 0.41 | 1.41 | 1.12 | 9.56 |
| 3.95 | 1.38 | 0.01 | 0.65 | 1.15 | 0.62 | 7.73 |
| 4.05 | 0.57 | 0.03 | 0.89 | 0.91 | 0.34 | 5.57 |
| 4.15 | 0.20 | 0.11 | 1.03 | 0.77 | 0.16 | 3.56 |
| 4.25 | 0.05 | 0.29 | 0.83 | 0.68 | 0.10 | 1.80 |
| 4.35 | 0.01 | 0.70 | 0.64 | 0.67 | 0.11 | 0.68 |
| 4.45 | 0.01 | 1.32 | 0.42 | 0.67 | 0.15 | 0.17 |
| 4.55 | 0.06 | 2.00 | 0.26 | 0.70 | 0.23 | 0.15 |
| 4.65 | 0.31 | 2.45 | 0.14 | 0.71 | 0.31 | 0.03 |
| 4.75 | 0.81 | 2.34 | 0.07 | 0.85 | 0.42 | 0.15 |
| 4.85 | 1.70 | 1.76 | 0.05 | 1.15 | 0.50 | 0.30 |
| 4.95 | 2.16 | 1.11 | 0.05 | 1.45 | 0.57 | 0.74 |
| 5.05 | 2.66 | 0.60 | 0.11 | 1.67 | 0.72 | 1.30 |
| 5.15 | 2.74 | 0.32 | 0.23 | 1.75 | 0.86 | 2.30 |
| 5.25 | 2.57 | 0.20 | 0.42 | 1.55 | 0.94 | 3.71 |
| 5.35 | 1.92 | 0.20 | 0.75 | 1.21 | 0.93 | 4.36 |
| 5.45 | 1.18 | 0.34 | 1.25 | 0.86 | 0.88 | 4.55 |
| 5.55 | 0.55 | 0.62 | 1.64 | 0.67 | 0.75 | 3.85 |
| 5.65 | 0.23 | 1.10 | 1.79 | 0.75 | 0.75 | 2.67 |
| 5.75 | 0.12 | 1.74 | 1.46 | 0.92 | 0.73 | 1.69 |
| 5.85 | 0.20 | 2.30 | 1.10 | 1.08 | 0.81 | 0.89 |
| 5.95 | 0.43 | 2.46 | 0.82 | 1.08 | 0.99 | 0.32 |

At 1200 K:

| r (Å) | Ti–Ti | Ti–Ge | Ti–Ba | Ge–Ge | Ge–Ba | Ba–Ba |
| --- | --- | --- | --- | --- | --- | --- |
| 2.15 | 0 | 0 | 0 | 0.01 | 0 | 0 |
| 2.25 | 0 | 0.03 | 0 | 0.14 | 0 | 0 |
| 2.35 | 0 | 0.30 | 0 | 0.69 | 0 | 0 |
| 2.45 | 0 | 1.61 | 0 | 1.71 | 0 | 0 |
| 2.55 | 0 | 3.70 | 0 | 2.43 | 0 | 0 |
| 2.65 | 0.01 | 5.38 | 0 | 2.15 | 0 | 0 |
| 2.75 | 0.06 | 5.38 | 0 | 1.45 | 0.01 | 0 |
| 2.85 | 0.18 | 4.31 | 0 | 0.89 | 0.10 | 0 |
| 2.95 | 0.44 | 2.90 | 0 | 0.63 | 0.39 | 0 |
| 3.05 | 0.89 | 1.69 | 0 | 0.58 | 0.90 | 0 |
| 3.15 | 1.52 | 0.94 | 0 | 0.73 | 1.73 | 0.07 |
| 3.25 | 2.32 | 0.52 | 0 | 0.91 | 2.26 | 0.52 |
| 3.35 | 2.79 | 0.31 | 0 | 1.02 | 2.81 | 1.37 |
| 3.45 | 3.34 | 0.19 | 0.03 | 1.19 | 2.83 | 2.74 |
| 3.55 | 3.66 | 0.11 | 0.09 | 1.27 | 2.56 | 4.47 |
| 3.65 | 3.48 | 0.06 | 0.15 | 1.39 | 2.18 | 6.77 |
| 3.75 | 3.16 | 0.05 | 0.26 | 1.50 | 1.60 | 8.01 |
| 3.85 | 2.47 | 0.04 | 0.43 | 1.38 | 1.25 | 8.53 |
| 3.95 | 1.67 | 0.03 | 0.60 | 1.21 | 0.82 | 7.96 |
| 4.05 | 0.90 | 0.09 | 0.73 | 1.03 | 0.50 | 5.71 |
| 4.15 | 0.44 | 0.18 | 0.77 | 0.82 | 0.33 | 3.97 |
| 4.25 | 0.20 | 0.36 | 0.77 | 0.75 | 0.22 | 2.23 |
| 4.35 | 0.09 | 0.72 | 0.64 | 0.69 | 0.19 | 1.25 |
| 4.45 | 0.04 | 1.27 | 0.43 | 0.68 | 0.19 | 0.57 |
| 4.55 | 0.14 | 1.74 | 0.38 | 0.70 | 0.25 | 0.18 |
| 4.65 | 0.36 | 2.14 | 0.23 | 0.78 | 0.32 | 0.17 |
| 4.75 | 0.85 | 2.08 | 0.14 | 0.92 | 0.38 | 0.20 |
| 4.85 | 1.46 | 1.75 | 0.11 | 1.11 | 0.44 | 0.41 |
| 4.95 | 2.08 | 1.29 | 0.13 | 1.33 | 0.55 | 0.88 |
| 5.05 | 2.47 | 0.81 | 0.16 | 1.52 | 0.65 | 1.52 |
| 5.15 | 2.52 | 0.50 | 0.32 | 1.62 | 0.75 | 2.56 |
| 5.25 | 2.38 | 0.32 | 0.52 | 1.53 | 0.84 | 3.03 |
| 5.35 | 1.89 | 0.31 | 0.76 | 1.27 | 0.87 | 3.54 |
| 5.45 | 1.37 | 0.41 | 1.12 | 1.01 | 0.84 | 3.95 |
| 5.55 | 0.81 | 0.69 | 1.38 | 0.82 | 0.86 | 3.66 |
| 5.65 | 0.44 | 1.09 | 1.50 | 0.80 | 0.80 | 2.74 |
| 5.75 | 0.30 | 1.54 | 1.35 | 0.88 | 0.82 | 2.04 |
| 5.85 | 0.30 | 1.95 | 1.16 | 1.00 | 0.88 | 1.30 |
| 5.95 | 0.48 | 2.12 | 0.96 | 1.02 | 0.99 | 0.63 |

At 1500 K:

| r (Å) | Ti–Ti | Ti–Ge | Ti–Ba | Ge–Ge | Ge–Ba | Ba–Ba |
| --- | --- | --- | --- | --- | --- | --- |
| 2.15 | 0 | 0.01 | 0 | 0.02 | 0 | 0 |
| 2.25 | 0 | 0.07 | 0 | 0.19 | 0 | 0 |
| 2.35 | 0 | 0.47 | 0 | 0.68 | 0 | 0 |
| 2.45 | 0 | 1.72 | 0 | 1.52 | 0 | 0 |
| 2.55 | 0.01 | 3.54 | 0 | 2.06 | 0 | 0 |
| 2.65 | 0.03 | 4.83 | 0 | 2.01 | 0 | 0 |
| 2.75 | 0.07 | 4.94 | 0 | 1.55 | 0.03 | 0 |
| 2.85 | 0.28 | 4.20 | 0 | 1.16 | 0.17 | 0 |
| 2.95 | 0.61 | 2.99 | 0 | 0.86 | 0.48 | 0 |
| 3.05 | 1.04 | 1.95 | 0 | 0.70 | 1.03 | 0.04 |
| 3.15 | 1.53 | 1.25 | 0 | 0.76 | 1.70 | 0.18 |
| 3.25 | 2.19 | 0.74 | 0.01 | 0.90 | 2.11 | 0.93 |
| 3.35 | 2.69 | 0.43 | 0.02 | 0.98 | 2.52 | 1.65 |
| 3.45 | 2.99 | 0.25 | 0.04 | 1.13 | 2.48 | 2.79 |
| 3.55 | 3.14 | 0.15 | 0.09 | 1.21 | 2.40 | 4.32 |
| 3.65 | 3.23 | 0.10 | 0.15 | 1.29 | 1.99 | 6.20 |
| 3.75 | 2.84 | 0.07 | 0.27 | 1.38 | 1.61 | 7.07 |
| 3.85 | 2.54 | 0.07 | 0.36 | 1.34 | 1.28 | 6.83 |
| 3.95 | 1.80 | 0.08 | 0.55 | 1.18 | 0.92 | 6.67 |
| 4.05 | 1.28 | 0.12 | 0.61 | 1.08 | 0.74 | 6.19 |
| 4.15 | 0.80 | 0.22 | 0.63 | 0.96 | 0.54 | 4.74 |
| 4.25 | 0.46 | 0.43 | 0.68 | 0.82 | 0.39 | 3.27 |
| 4.35 | 0.25 | 0.73 | 0.60 | 0.75 | 0.31 | 2.11 |
| 4.45 | 0.16 | 1.11 | 0.50 | 0.75 | 0.27 | 1.01 |
| 4.55 | 0.21 | 1.48 | 0.44 | 0.76 | 0.30 | 0.61 |
| 4.65 | 0.38 | 1.80 | 0.38 | 0.81 | 0.30 | 0.37 |
| 4.75 | 0.81 | 1.85 | 0.28 | 0.91 | 0.34 | 0.51 |
| 4.85 | 1.29 | 1.72 | 0.20 | 1.06 | 0.41 | 0.57 |
| 4.95 | 1.91 | 1.37 | 0.20 | 1.22 | 0.48 | 1.23 |
| 5.05 | 2.17 | 1.04 | 0.30 | 1.39 | 0.55 | 1.83 |
| 5.15 | 2.32 | 0.73 | 0.33 | 1.47 | 0.71 | 1.85 |
| 5.25 | 2.24 | 0.55 | 0.52 | 1.45 | 0.73 | 2.54 |
| 5.35 | 1.92 | 0.44 | 0.70 | 1.30 | 0.79 | 3.17 |
| 5.45 | 1.47 | 0.52 | 0.91 | 1.12 | 0.87 | 3.30 |
| 5.55 | 1.09 | 0.71 | 1.14 | 0.99 | 0.84 | 3.03 |
| 5.65 | 0.73 | 1.00 | 1.20 | 0.91 | 0.85 | 2.82 |
| 5.75 | 0.49 | 1.30 | 1.28 | 0.90 | 0.86 | 2.29 |
| 5.85 | 0.43 | 1.64 | 1.21 | 0.94 | 0.88 | 1.60 |
| 5.95 | 0.50 | 1.89 | 1.07 | 0.98 | 1.00 | 1.19 |

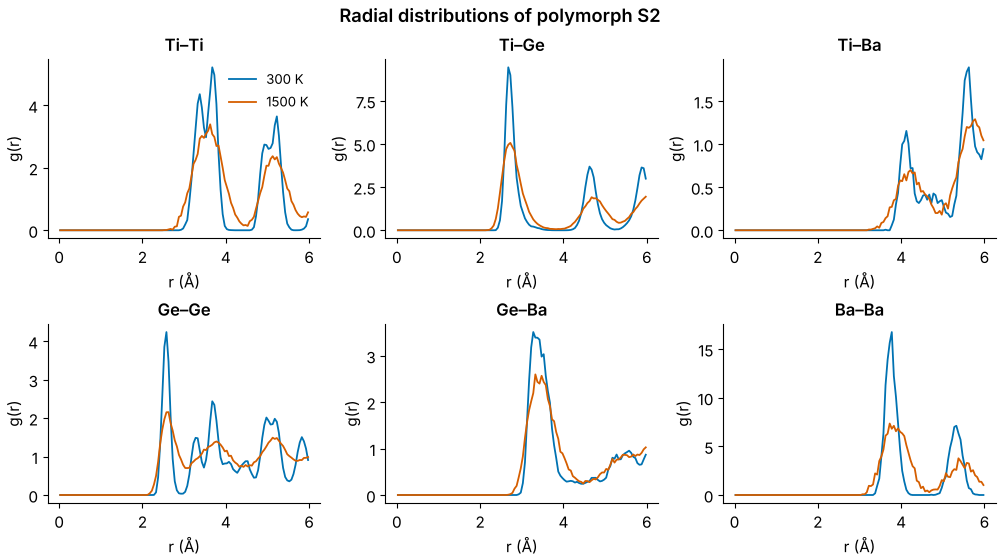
The radial distribution of each pair of elements in polymorph S2, at 300 and 1500 K.

The number of neighbours is the integral of 4πr²ρ g(r) out to the minimum after the first peak, on the finer steps. A peak under 0.8 doesn't count, and a pair is left out unless g(r), smoothed, then falls to under 1 and under 0.6 of the peak within the range gathered.

| T (K) | Pair | Peak (Å) | Height | Minimum (Å) | Of the second round the first | Of the first round the second |
| --- | --- | --- | --- | --- | --- | --- |
| 300 | Ti–Ti | 3.68 | 5.2 | 4.35 | 7.00 | 7.00 |
| 600 | Ti–Ti | 3.68 | 4.2 | 4.40 | 7.00 | 7.00 |
| 900 | Ti–Ti | 3.68 | 3.9 | 4.40 | 7.00 | 7.00 |
| 1200 | Ti–Ti | 3.58 | 3.7 | 4.45 | 7.00 | 7.00 |
| 1500 | Ti–Ti | 3.62 | 3.4 | 4.50 | 7.00 | 7.00 |
| 300 | Ti–Ge | 2.68 | 9.4 | 3.95 | 8.50 | 4.25 |
| 600 | Ti–Ge | 2.68 | 7.5 | 3.95 | 8.50 | 4.25 |
| 900 | Ti–Ge | 2.68 | 6.4 | 3.95 | 8.50 | 4.25 |
| 1200 | Ti–Ge | 2.68 | 5.6 | 3.90 | 8.49 | 4.25 |
| 1500 | Ti–Ge | 2.73 | 5.1 | 3.85 | 8.46 | 4.23 |
| 300 | Ti–Ba | 4.12 | 1.2 | 5.20 | 0.66 | 2.63 |
| 600 | Ti–Ba | 4.17 | 1.0 | 5.10 | 0.61 | 2.44 |
| 900 | Ti–Ba | 4.17 | 1.1 | 4.90 | 0.50 | 2.01 |
| 300 | Ge–Ge | 2.58 | 4.2 | 2.95 | 2.66 | 2.66 |
| 600 | Ge–Ge | 2.58 | 3.3 | 2.95 | 2.66 | 2.66 |
| 900 | Ge–Ge | 2.58 | 2.9 | 3.00 | 2.77 | 2.77 |
| 1200 | Ge–Ge | 2.58 | 2.5 | 3.05 | 2.86 | 2.86 |
| 1500 | Ge–Ge | 2.62 | 2.2 | 3.10 | 2.96 | 2.96 |
| 300 | Ge–Ba | 3.28 | 3.5 | 4.45 | 1.32 | 10.55 |
| 600 | Ge–Ba | 3.43 | 3.2 | 4.35 | 1.28 | 10.26 |
| 900 | Ge–Ba | 3.43 | 3.2 | 4.30 | 1.25 | 10.03 |
| 1200 | Ge–Ba | 3.38 | 3.0 | 4.40 | 1.27 | 10.14 |
| 1500 | Ge–Ba | 3.33 | 2.6 | 4.50 | 1.28 | 10.25 |
| 300 | Ba–Ba | 3.78 | 16.7 | 4.40 | 4.00 | 4.00 |
| 600 | Ba–Ba | 3.73 | 12.2 | 4.50 | 4.00 | 4.00 |
| 900 | Ba–Ba | 3.83 | 10.2 | 4.65 | 4.00 | 4.00 |
| 1200 | Ba–Ba | 3.88 | 8.9 | 4.65 | 4.00 | 4.00 |
| 1500 | Ba–Ba | 3.73 | 7.3 | 4.70 | 4.01 | 4.01 |

### Vibrational spectra

Each element's spectrum is the power of the Fourier transform of its velocities, in overlapping windows of 4 ps, with the frequencies corrected for the time step. For comparison the 936 harmonic modes of the same box were found at 0 K by finite displacements, up to 9.4 THz, and none is imaginary beyond 0.3i THz. The difference between the two is from expansion and anharmonic motion.

The spectrum of Ti in 1/THz, smoothed by a Gaussian of σ = 0.15 THz, up to 10.6 THz and without the empty rows:

| THz | Harmonic | 300 K | 600 K | 900 K | 1200 K | 1500 K |
| --- | --- | --- | --- | --- | --- | --- |
| 0.12 | 0.004 | 0.000 | 0.000 | 0.000 | 0.000 | 0.000 |
| 0.38 | 0.000 | 0.000 | 0.000 | 0.000 | 0.000 | 0.001 |
| 0.62 | 0.000 | 0.000 | 0.001 | 0.001 | 0.001 | 0.002 |
| 0.88 | 0.001 | 0.003 | 0.003 | 0.003 | 0.004 | 0.007 |
| 1.12 | 0.005 | 0.009 | 0.009 | 0.007 | 0.010 | 0.014 |
| 1.38 | 0.009 | 0.012 | 0.013 | 0.012 | 0.015 | 0.022 |
| 1.62 | 0.010 | 0.014 | 0.016 | 0.018 | 0.023 | 0.034 |
| 1.88 | 0.017 | 0.023 | 0.024 | 0.028 | 0.036 | 0.047 |
| 2.12 | 0.032 | 0.033 | 0.034 | 0.039 | 0.048 | 0.063 |
| 2.38 | 0.033 | 0.042 | 0.041 | 0.050 | 0.060 | 0.082 |
| 2.62 | 0.042 | 0.053 | 0.053 | 0.063 | 0.074 | 0.096 |
| 2.88 | 0.059 | 0.067 | 0.065 | 0.072 | 0.081 | 0.104 |
| 3.12 | 0.069 | 0.074 | 0.069 | 0.071 | 0.085 | 0.112 |
| 3.38 | 0.065 | 0.069 | 0.068 | 0.076 | 0.094 | 0.112 |
| 3.62 | 0.060 | 0.069 | 0.080 | 0.093 | 0.100 | 0.103 |
| 3.88 | 0.075 | 0.078 | 0.091 | 0.095 | 0.091 | 0.098 |
| 4.12 | 0.087 | 0.079 | 0.080 | 0.082 | 0.085 | 0.104 |
| 4.38 | 0.073 | 0.066 | 0.068 | 0.080 | 0.096 | 0.116 |
| 4.62 | 0.055 | 0.060 | 0.072 | 0.094 | 0.112 | 0.127 |
| 4.88 | 0.051 | 0.071 | 0.090 | 0.113 | 0.123 | 0.135 |
| 5.12 | 0.066 | 0.099 | 0.115 | 0.126 | 0.132 | 0.144 |
| 5.38 | 0.112 | 0.127 | 0.131 | 0.129 | 0.142 | 0.159 |
| 5.62 | 0.143 | 0.138 | 0.150 | 0.140 | 0.161 | 0.182 |
| 5.88 | 0.142 | 0.151 | 0.175 | 0.163 | 0.190 | 0.210 |
| 6.12 | 0.170 | 0.167 | 0.196 | 0.203 | 0.228 | 0.231 |
| 6.38 | 0.172 | 0.192 | 0.222 | 0.265 | 0.260 | 0.241 |
| 6.62 | 0.192 | 0.249 | 0.263 | 0.297 | 0.267 | 0.241 |
| 6.88 | 0.288 | 0.291 | 0.292 | 0.291 | 0.261 | 0.223 |
| 7.12 | 0.324 | 0.299 | 0.290 | 0.269 | 0.242 | 0.193 |
| 7.38 | 0.329 | 0.285 | 0.269 | 0.242 | 0.206 | 0.154 |
| 7.62 | 0.301 | 0.262 | 0.248 | 0.213 | 0.162 | 0.116 |
| 7.88 | 0.256 | 0.246 | 0.219 | 0.168 | 0.123 | 0.090 |
| 8.12 | 0.249 | 0.216 | 0.168 | 0.114 | 0.093 | 0.074 |
| 8.38 | 0.210 | 0.156 | 0.110 | 0.075 | 0.074 | 0.061 |
| 8.62 | 0.128 | 0.090 | 0.065 | 0.060 | 0.060 | 0.048 |
| 8.88 | 0.078 | 0.050 | 0.049 | 0.054 | 0.046 | 0.037 |
| 9.12 | 0.019 | 0.051 | 0.041 | 0.040 | 0.033 | 0.030 |
| 9.38 | 0.048 | 0.041 | 0.024 | 0.025 | 0.025 | 0.024 |
| 9.62 | 0.020 | 0.017 | 0.014 | 0.018 | 0.020 | 0.021 |
| 9.88 | 0.001 | 0.007 | 0.010 | 0.014 | 0.017 | 0.018 |
| 10.12 | 0.000 | 0.005 | 0.009 | 0.012 | 0.015 | 0.015 |
| 10.38 | 0.000 | 0.004 | 0.008 | 0.010 | 0.012 | 0.013 |
| 10.62 | 0.000 | 0.004 | 0.007 | 0.009 | 0.010 | 0.011 |

The spectrum of Ge in 1/THz, smoothed by a Gaussian of σ = 0.15 THz, up to 10.6 THz and without the empty rows:

| THz | Harmonic | 300 K | 600 K | 900 K | 1200 K | 1500 K |
| --- | --- | --- | --- | --- | --- | --- |
| 0.12 | 0.007 | 0.000 | 0.001 | 0.000 | 0.000 | 0.001 |
| 0.38 | 0.001 | 0.001 | 0.001 | 0.001 | 0.001 | 0.003 |
| 0.62 | 0.003 | 0.003 | 0.004 | 0.002 | 0.003 | 0.008 |
| 0.88 | 0.006 | 0.009 | 0.009 | 0.006 | 0.011 | 0.022 |
| 1.12 | 0.009 | 0.020 | 0.021 | 0.019 | 0.027 | 0.046 |
| 1.38 | 0.021 | 0.033 | 0.037 | 0.040 | 0.049 | 0.073 |
| 1.62 | 0.041 | 0.051 | 0.054 | 0.065 | 0.077 | 0.102 |
| 1.88 | 0.067 | 0.079 | 0.080 | 0.090 | 0.107 | 0.131 |
| 2.12 | 0.097 | 0.107 | 0.104 | 0.116 | 0.134 | 0.155 |
| 2.38 | 0.104 | 0.129 | 0.121 | 0.139 | 0.157 | 0.175 |
| 2.62 | 0.120 | 0.150 | 0.145 | 0.159 | 0.177 | 0.189 |
| 2.88 | 0.153 | 0.169 | 0.164 | 0.173 | 0.183 | 0.202 |
| 3.12 | 0.172 | 0.179 | 0.173 | 0.175 | 0.184 | 0.214 |
| 3.38 | 0.177 | 0.181 | 0.178 | 0.181 | 0.197 | 0.217 |
| 3.62 | 0.175 | 0.180 | 0.196 | 0.202 | 0.208 | 0.211 |
| 3.88 | 0.193 | 0.195 | 0.222 | 0.216 | 0.210 | 0.199 |
| 4.12 | 0.227 | 0.218 | 0.229 | 0.211 | 0.202 | 0.189 |
| 4.38 | 0.250 | 0.211 | 0.208 | 0.197 | 0.192 | 0.183 |
| 4.62 | 0.207 | 0.169 | 0.180 | 0.185 | 0.187 | 0.176 |
| 4.88 | 0.152 | 0.139 | 0.163 | 0.174 | 0.174 | 0.167 |
| 5.12 | 0.133 | 0.133 | 0.151 | 0.169 | 0.166 | 0.155 |
| 5.38 | 0.122 | 0.140 | 0.153 | 0.168 | 0.160 | 0.140 |
| 5.62 | 0.146 | 0.155 | 0.161 | 0.159 | 0.150 | 0.126 |
| 5.88 | 0.166 | 0.164 | 0.160 | 0.146 | 0.136 | 0.115 |
| 6.12 | 0.167 | 0.156 | 0.145 | 0.129 | 0.120 | 0.107 |
| 6.38 | 0.151 | 0.137 | 0.122 | 0.121 | 0.110 | 0.100 |
| 6.62 | 0.112 | 0.124 | 0.109 | 0.117 | 0.103 | 0.092 |
| 6.88 | 0.120 | 0.112 | 0.104 | 0.110 | 0.096 | 0.085 |
| 7.12 | 0.111 | 0.102 | 0.101 | 0.101 | 0.089 | 0.075 |
| 7.38 | 0.102 | 0.098 | 0.098 | 0.091 | 0.078 | 0.060 |
| 7.62 | 0.106 | 0.098 | 0.094 | 0.080 | 0.062 | 0.046 |
| 7.88 | 0.095 | 0.097 | 0.086 | 0.062 | 0.046 | 0.036 |
| 8.12 | 0.098 | 0.089 | 0.067 | 0.040 | 0.034 | 0.030 |
| 8.38 | 0.090 | 0.063 | 0.042 | 0.025 | 0.026 | 0.025 |
| 8.62 | 0.051 | 0.033 | 0.024 | 0.020 | 0.022 | 0.020 |
| 8.88 | 0.022 | 0.016 | 0.017 | 0.018 | 0.018 | 0.017 |
| 9.12 | 0.006 | 0.014 | 0.013 | 0.014 | 0.014 | 0.014 |
| 9.38 | 0.011 | 0.012 | 0.009 | 0.010 | 0.011 | 0.011 |
| 9.62 | 0.005 | 0.005 | 0.006 | 0.008 | 0.010 | 0.010 |
| 9.88 | 0.000 | 0.003 | 0.005 | 0.007 | 0.008 | 0.008 |
| 10.12 | 0.000 | 0.002 | 0.004 | 0.006 | 0.007 | 0.007 |
| 10.38 | 0.000 | 0.002 | 0.004 | 0.005 | 0.006 | 0.006 |
| 10.62 | 0.000 | 0.002 | 0.003 | 0.005 | 0.005 | 0.005 |

The spectrum of Ba in 1/THz, smoothed by a Gaussian of σ = 0.15 THz, up to 10.6 THz and without the empty rows:

| THz | Harmonic | 300 K | 600 K | 900 K | 1200 K | 1500 K |
| --- | --- | --- | --- | --- | --- | --- |
| 0.12 | 0.012 | 0.002 | 0.006 | 0.001 | 0.001 | 0.005 |
| 0.38 | 0.007 | 0.012 | 0.020 | 0.003 | 0.005 | 0.015 |
| 0.62 | 0.118 | 0.066 | 0.067 | 0.009 | 0.015 | 0.046 |
| 0.88 | 0.202 | 0.142 | 0.127 | 0.031 | 0.052 | 0.129 |
| 1.12 | 0.056 | 0.150 | 0.159 | 0.105 | 0.147 | 0.267 |
| 1.38 | 0.089 | 0.175 | 0.214 | 0.257 | 0.304 | 0.374 |
| 1.62 | 0.257 | 0.335 | 0.299 | 0.388 | 0.422 | 0.402 |
| 1.88 | 0.444 | 0.466 | 0.361 | 0.402 | 0.448 | 0.391 |
| 2.12 | 0.413 | 0.440 | 0.373 | 0.408 | 0.443 | 0.377 |
| 2.38 | 0.392 | 0.398 | 0.374 | 0.448 | 0.420 | 0.385 |
| 2.62 | 0.405 | 0.373 | 0.384 | 0.445 | 0.394 | 0.367 |
| 2.88 | 0.369 | 0.314 | 0.346 | 0.407 | 0.348 | 0.303 |
| 3.12 | 0.282 | 0.258 | 0.287 | 0.320 | 0.258 | 0.236 |
| 3.38 | 0.215 | 0.215 | 0.238 | 0.203 | 0.172 | 0.171 |
| 3.62 | 0.204 | 0.170 | 0.186 | 0.127 | 0.124 | 0.123 |
| 3.88 | 0.141 | 0.127 | 0.143 | 0.096 | 0.103 | 0.096 |
| 4.12 | 0.105 | 0.097 | 0.114 | 0.085 | 0.085 | 0.073 |
| 4.38 | 0.087 | 0.075 | 0.088 | 0.071 | 0.063 | 0.054 |
| 4.62 | 0.067 | 0.056 | 0.061 | 0.052 | 0.047 | 0.040 |
| 4.88 | 0.046 | 0.036 | 0.038 | 0.035 | 0.036 | 0.030 |
| 5.12 | 0.023 | 0.021 | 0.023 | 0.025 | 0.027 | 0.023 |
| 5.38 | 0.010 | 0.014 | 0.017 | 0.018 | 0.019 | 0.018 |
| 5.62 | 0.008 | 0.011 | 0.014 | 0.013 | 0.013 | 0.013 |
| 5.88 | 0.008 | 0.009 | 0.012 | 0.010 | 0.009 | 0.011 |
| 6.12 | 0.008 | 0.008 | 0.010 | 0.007 | 0.008 | 0.008 |
| 6.38 | 0.006 | 0.006 | 0.007 | 0.005 | 0.006 | 0.007 |
| 6.62 | 0.004 | 0.004 | 0.005 | 0.004 | 0.005 | 0.006 |
| 6.88 | 0.003 | 0.003 | 0.004 | 0.003 | 0.004 | 0.004 |
| 7.12 | 0.002 | 0.002 | 0.003 | 0.003 | 0.003 | 0.004 |
| 7.38 | 0.001 | 0.002 | 0.002 | 0.002 | 0.003 | 0.003 |
| 7.62 | 0.001 | 0.001 | 0.002 | 0.002 | 0.002 | 0.002 |
| 7.88 | 0.000 | 0.001 | 0.002 | 0.002 | 0.002 | 0.002 |
| 8.12 | 0.000 | 0.001 | 0.001 | 0.001 | 0.001 | 0.002 |
| 8.38 | 0.000 | 0.001 | 0.001 | 0.001 | 0.001 | 0.001 |
| 8.62 | 0.000 | 0.000 | 0.001 | 0.001 | 0.001 | 0.001 |
| 8.88 | 0.000 | 0.000 | 0.001 | 0.001 | 0.001 | 0.001 |
| 9.12 | 0.000 | 0.000 | 0.000 | 0.001 | 0.001 | 0.001 |
| 9.38 | 0.000 | 0.000 | 0.000 | 0.000 | 0.000 | 0.001 |

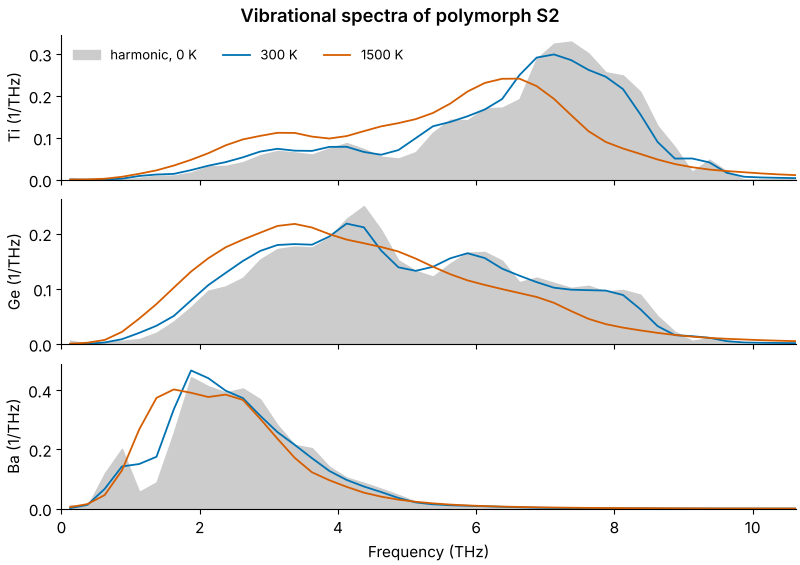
Each element's vibrational spectrum in polymorph S2, from its velocities at 300 and 1500 K, over the harmonic spectrum of the same box at 0 K (grey). Each curve has an area of 1.

Each element's mean frequency is the first moment of its spectrum before smoothing, from 0.2 THz to a quarter above the highest harmonic mode. Broad tails count in it, so it can rise while the peaks fall. The table has it in THz, with the error from the scatter between parts of the run, and its change from the harmonic one.

| Element | Harmonic | 300 K | 600 K | 900 K | 1200 K | 1500 K |
| --- | --- | --- | --- | --- | --- | --- |
| Ti | 6.51 | 6.38 ± 0.02 (−2.0%) | 6.26 ± 0.01 (−3.8%) | 6.12 ± 0.05 (−5.9%) | 5.94 ± 0.01 (−8.7%) | 5.64 ± 0.03 (−13.3%) |
| Ge | 4.96 | 4.86 ± 0.02 (−2.2%) | 4.79 ± 0.01 (−3.5%) | 4.70 ± 0.04 (−5.4%) | 4.55 ± 0.02 (−8.3%) | 4.32 ± 0.03 (−13.0%) |
| Ba | 2.58 | 2.52 ± 0.02 (−2.1%) | 2.60 ± 0.02 (+0.9%) | 2.59 ± 0.03 (+0.6%) | 2.51 ± 0.03 (−2.4%) | 2.40 ± 0.03 (−6.9%) |

## Field gradients at the nuclei of BaTi4Ge8, polymorph S2

A nucleus with a spin above 1/2 isn't spherical, so its energy depends on its direction in the gradient of the electric field at its site. That gradient is a traceless tensor, zero at a cubic site, and comes mostly from the atom's own p and d electrons close to the nucleus. It is therefore a sensitive mark of how a site is bonded. Its principal values are ordered so that |Vxx| ≤ |Vyy| ≤ |Vzz|, and it is described by Vzz and the asymmetry η = |Vxx − Vyy|/|Vzz|. The sign of Vzz means little where η is near 1.

VASP finds the tensor from the all-electron density that the PAW method rebuilds inside each atom. The structures are held as they were relaxed in r²SCAN+rVV10, and the dispersion term, which hardly touches the density, is left out here. Each run is made in r²SCAN and again in LAK, a meta-GGA of another design, and the difference is the error bar. Each functional has its own zero of total energy, so the two energies can't be compared. The bar shows how far a value hangs on the functional, and leaves out the error of the structure, vibrations and spin–orbit coupling. Like atoms' values are averaged. A gradient under 0.005×10²¹ V/m² is within the numerical noise, and gets no η or coupling.

The coupling C_Q = eQVzz/h sets the levels of H = h C_Q [3Iz² − I(I + 1) + η(Ix² − Iy²)]/(4I(2I − 1)), whose transitions in no magnetic field are the lines of quadrupole resonance. Nuclear constants, which are inputs: ⁴⁹Ti, spin 7/2, Q = 247 mb; ⁷³Ge, spin 9/2, Q = -196 mb; ¹³⁷Ba, spin 3/2, Q = 236 mb.

Polymorph S2 has the space group Cm and 39 atoms in its cell. Taken as metals: BaTi4Ge8, TiGe2, Ti5Ge4.

For reference, TiGe2, BaGe2 and Ti5Ge4 are relaxed in the same way and put through the same calculation. They made up the lowest mixture of competing phases at 0 K in the learned potential of the structure search. DFT may favour another mixture, so a sample that split could hold other phases, with other spectra.

### BaTi4Ge8, polymorph S2

Within 0.02 Å its space group is Cm, and its cell of 39 atoms has these vectors in Å, which fix x, y and z: a₁ = (0.0000, 3.6902, 0.0000); a₂ = (-0.0601, 0.0000, 10.9195); a₃ = (17.8870, -1.8451, 0.0147). Each atom's number in VASP's tables for this cell (a supercell has its own), its site and its fractional coordinates are:

```
  1 Ti1   0.28150 0.99739 0.56300
  2 Ti2   0.47853 0.16658 0.95705
  3 Ti3   0.03260 0.00610 0.06520
  4 Ti4   0.89679 0.16700 0.79358
  5 Ti5   0.28243 0.33570 0.56485
  6 Ti6   0.47869 0.49965 0.95737
  7 Ti7   0.03619 0.33256 0.07238
  8 Ti8   0.89863 0.49975 0.79727
  9 Ti9   0.28430 0.66147 0.56860
 10 Ti10  0.47872 0.83725 0.95743
 11 Ti11  0.03800 0.67132 0.07600
 12 Ti12  0.89770 0.83277 0.79540
 13 Ge1   0.76340 0.16717 0.52680
 14 Ge2   0.96245 0.00123 0.92490
 15 Ge3   0.09977 0.13682 0.19953
 16 Ge4   0.21921 0.17961 0.43842
 17 Ge5   0.55246 0.16876 0.10491
 18 Ge6   0.41430 0.00042 0.82860
 19 Ge7   0.83845 0.99800 0.67689
 20 Ge8   0.33923 0.16606 0.67846
 21 Ge9   0.75912 0.49892 0.51825
 22 Ge10  0.96500 0.33348 0.93001
 23 Ge11  0.09555 0.48400 0.19110
 24 Ge12  0.21324 0.53714 0.42649
 25 Ge13  0.55042 0.50261 0.10084
 26 Ge14  0.41586 0.33289 0.83173
 27 Ge15  0.83925 0.33382 0.67850
 28 Ge16  0.34043 0.49891 0.68087
 29 Ge17  0.76008 0.82661 0.52016
 30 Ge18  0.96650 0.66826 0.93301
 31 Ge19  0.09745 0.88801 0.19491
 32 Ge20  0.21557 0.77487 0.43114
 33 Ge21  0.55188 0.83992 0.10377
 34 Ge22  0.41687 0.66713 0.83375
 35 Ge23  0.84015 0.66503 0.68030
 36 Ge24  0.33958 0.83166 0.67917
 37 Ba1   0.67587 0.98785 0.35175
 38 Ba2   0.65979 0.33521 0.31957
 39 Ba3   0.63861 0.67926 0.27722
```

| Site | Atoms in the cell | Neighbours (within 1.2 times either atom's nearest, as they are or scaled by covalent radii, with no atom but hydrogen between; a cation among anions lists only those) |
| --- | --- | --- |
| Ti1 | 1 | 9 Ge at 2.70–2.99 Å; 4 Ti at 3.67–3.69 Å; 2 Ba at 4.21 Å |
| Ti2 | 1 | 7 Ge at 2.64–2.92 Å; 7 Ti at 3.20–3.60 Å |
| Ti3 | 1 | 7 Ge at 2.51–2.79 Å; 4 Ti at 3.20–3.24 Å |
| Ti4 | 1 | 10 Ge at 2.67–3.04 Å; 4 Ti at 3.46–3.65 Å |
| Ti5 | 1 | 9 Ge at 2.69–2.83 Å; 1 Ge at 3.32 Å; 4 Ti at 3.56–3.69 Å |
| Ti6 | 1 | 7 Ge at 2.57–2.89 Å; 6 Ti at 3.32–3.41 Å |
| Ti7 | 1 | 6 Ge at 2.55–2.69 Å; 1 Ge at 3.13 Å; 4 Ti at 3.30–3.32 Å |
| Ti8 | 1 | 10 Ge at 2.67–3.04 Å; 4 Ti at 3.41–3.64 Å |
| Ti9 | 1 | 10 Ge at 2.69–2.88 Å; 2 Ti at 3.56–3.67 Å |
| Ti10 | 1 | 7 Ge at 2.62–2.92 Å; 7 Ti at 3.24–3.60 Å |
| Ti11 | 1 | 7 Ge at 2.56–3.17 Å; 4 Ti at 3.35–3.37 Å; 2 Ba at 4.05 Å |
| Ti12 | 1 | 10 Ge at 2.66–3.05 Å; 4 Ti at 3.44–3.65 Å |
| Ge1 | 1 | 2 Ge at 2.43 Å; 4 Ti at 2.69–2.70 Å; 1 Ba at 3.69 Å |
| Ge2 | 1 | 7 Ti at 2.51–2.97 Å; 2 Ge at 2.52 Å |
| Ge3 | 1 | 3 Ge at 2.53–2.72 Å; 2 Ti at 2.79–3.13 Å; 4 Ba at 3.56–3.67 Å |
| Ge4 | 1 | 2 Ge at 2.43 Å; 2 Ti at 2.83–2.99 Å; 4 Ba at 3.19–3.29 Å |
| Ge5 | 1 | 2 Ge at 2.53 Å; 5 Ti at 2.64–2.66 Å |
| Ge6 | 1 | 2 Ge at 2.52 Å; 6 Ti at 2.66–2.92 Å |
| Ge7 | 1 | 4 Ge at 2.59–2.60 Å; 4 Ti at 2.75–2.79 Å |
| Ge8 | 1 | 4 Ge at 2.60 Å; 4 Ti at 2.76–2.76 Å |
| Ge9 | 1 | 2 Ge at 2.51 Å; 4 Ti at 2.70–2.71 Å |
| Ge10 | 1 | 5 Ti at 2.55–2.64 Å; 2 Ge at 2.55 Å; 2 Ti at 3.00–3.04 Å |
| Ge11 | 1 | 2 Ge at 2.46 Å; 2 Ti at 2.69–2.91 Å; 4 Ba at 3.21–3.37 Å |
| Ge12 | 1 | 3 Ge at 2.51–2.60 Å; 1 Ti at 2.88 Å; 1 Ti at 3.32 Å; 4 Ba at 3.45–3.60 Å |
| Ge13 | 1 | 2 Ge at 2.46 Å; 5 Ti at 2.57–2.67 Å; 1 Ba at 3.69 Å |
| Ge14 | 1 | 2 Ge at 2.55 Å; 6 Ti at 2.67–2.89 Å |
| Ge15 | 1 | 4 Ge at 2.58–2.60 Å; 4 Ti at 2.75–2.79 Å |
| Ge16 | 1 | 4 Ge at 2.58–2.59 Å; 4 Ti at 2.69–2.78 Å |
| Ge17 | 1 | 2 Ge at 2.50 Å; 4 Ti at 2.72–2.73 Å; 1 Ba at 3.50 Å |
| Ge18 | 1 | 5 Ti at 2.56–2.64 Å; 2 Ge at 2.56 Å; 2 Ti at 3.04–3.05 Å |
| Ge19 | 1 | 3 Ge at 2.52–2.72 Å; 1 Ti at 2.66 Å; 1 Ti at 3.17 Å; 4 Ba at 3.29–3.53 Å |
| Ge20 | 1 | 3 Ge at 2.50–2.60 Å; 1 Ti at 2.76 Å; 4 Ba at 3.30–3.47 Å |
| Ge21 | 1 | 2 Ge at 2.52 Å; 5 Ti at 2.62–2.68 Å; 1 Ba at 3.57 Å |
| Ge22 | 1 | 2 Ge at 2.56 Å; 6 Ti at 2.68–2.88 Å |
| Ge23 | 1 | 4 Ge at 2.59 Å; 4 Ti at 2.72–2.77 Å |
| Ge24 | 1 | 4 Ge at 2.59 Å; 4 Ti at 2.71–2.78 Å |
| Ba1 | 1 | 10 Ge at 3.19–3.69 Å; 4 Ba at 3.62–3.84 Å; 2 Ti at 4.21 Å |
| Ba2 | 1 | 8 Ge at 3.29–3.56 Å; 4 Ba at 3.69–3.84 Å |
| Ba3 | 1 | 10 Ge at 3.21–3.69 Å; 4 Ba at 3.62–3.84 Å; 2 Ti at 4.05 Å |

The main run is in r²SCAN, on a 11×4×3 mesh of k-points. Its settings, its last cycles and its gradients are:

```
ENCUT = 600
LASPH = True
EDIFF = 7.8e-06
ISMEAR = 0
SIGMA = 0.1
METAGGA = R2SCAN
LEFG = True

       N       E                     dE             d eps       ncg     rms          rms(c)
DAV:  17    -0.616186155527E+03   -0.11427E-04   -0.40564E-04 64224   0.162E-01    0.341E-02
DAV:  18    -0.616186192988E+03   -0.37461E-04   -0.20921E-04 60872   0.847E-02    0.249E-02
DAV:  19    -0.616186196189E+03   -0.32013E-05   -0.54597E-05 40336   0.678E-02
   1 F= -.61618620E+03 E0= -.61614820E+03  d E =-.760005E-01

Electric field gradients (V/A^2)
---------------------------------------------------------------------
 ion       V_xx      V_yy      V_zz      V_xy      V_xz      V_yz
---------------------------------------------------------------------
   1      -4.866    -6.776    11.642     0.001     9.256    -0.000
   2       1.578    -0.515    -1.063    -0.000     3.170    -0.000
   3     -26.721    13.692    13.029     0.003     7.334    -0.000
   4      -6.282     5.528     0.754     0.002     2.030    -0.000
   5      -2.914    -5.989     8.902     0.003   -16.133    -0.000
   6      -7.426     2.345     5.081     0.000     0.665    -0.000
   7      -5.963    -0.857     6.821     0.002   -20.835    -0.000
   8      -7.705     6.270     1.435     0.002     1.814     0.000
   9     -17.306     5.149    12.157     0.000     5.704    -0.000
  10      -2.237     0.664     1.573    -0.001    -2.907    -0.000
  11      -3.187    -4.989     8.177     0.002    10.948     0.000
  12      -7.492     6.089     1.403     0.002    -4.007     0.000
  13      79.285   -21.521   -57.764    -0.002   -10.344    -0.000
  14      44.524    -4.245   -40.279    -0.004    -0.954    -0.000
  15     -85.520    36.882    48.639     0.000   -59.198    -0.000
  16      15.925    32.480   -48.405    -0.002   -29.305     0.000
  17      45.096    12.740   -57.837    -0.001    -9.502    -0.000
  18      87.684   -11.964   -75.720     0.000     1.110     0.000
  19     -86.420    38.162    48.258    -0.000    -5.010    -0.000
  20     -86.025    46.028    39.996     0.000    -0.647    -0.000
  21      90.587   -14.483   -76.104    -0.002    -4.028     0.000
  22      58.247   -12.034   -46.214    -0.002     1.695     0.000
  23     -32.383    92.819   -60.436    -0.001   -50.982     0.000
  24     -31.898    -4.293    36.190    -0.000   -55.497    -0.000
  25      26.594    14.372   -40.966    -0.001   -12.509    -0.000
  26      87.845   -11.036   -76.809    -0.000    -0.256     0.000
  27     -90.438    39.348    51.090    -0.000     9.327     0.000
  28     -89.952    49.747    40.204     0.000     8.377     0.000
  29      79.819    -0.559   -79.260    -0.002    25.229    -0.000
  30      60.805   -13.426   -47.379    -0.003    -0.334    -0.000
  31     -85.524    56.245    29.278    -0.001    90.316     0.000
  32     -39.665    13.047    26.618     0.000    76.338     0.000
  33      30.450    20.641   -51.090    -0.002    25.228    -0.000
  34      87.986    -8.899   -79.087    -0.000     1.628     0.000
  35     -98.943    42.199    56.745     0.000    -6.704    -0.000
  36     -85.558    47.638    37.921     0.000   -10.434     0.000
  37     -73.195    41.259    31.936    -0.000     5.255     0.000
  38     -77.922    52.750    25.172    -0.000     5.195     0.000
  39     -79.827    33.388    46.440    -0.000     5.135     0.000
```

The run in LAK gave nothing, since it ran out of time.

At Ge19, atom 31 of the table, the tensor's principal values are 56.24, 78.89 and -135.14 V/Å². As 1 V/Å² is 10²⁰ V/m², Vzz = -13.514×10²¹ V/m², and η = |5.624 − (7.889)|/13.514 = 0.17. Its coupling is C_Q = eQVzz/h = 0.02418 × (-196) × (-13.514) = 64.045 MHz.

| Site | Atoms | Vzz (10²¹ V/m²) | η |
| --- | --- | --- | --- |
| Ti1 | 1 | +1.579 | 0.14 |
| Ti2 | 1 | +0.369 | 0.72 |
| Ti3 | 1 | -2.803 | 0.02 |
| Ti4 | 1 | -0.683 | 0.62 |
| Ti5 | 1 | +2.017 | 0.41 |
| Ti6 | 1 | -0.746 | 0.37 |
| Ti7 | 1 | +2.222 | 0.92 |
| Ti8 | 1 | -0.805 | 0.56 |
| Ti9 | 1 | -1.837 | 0.44 |
| Ti10 | 1 | -0.381 | 0.65 |
| Ti11 | 1 | +1.483 | 0.33 |
| Ti12 | 1 | -0.903 | 0.35 |
| Ge1 | 1 | +8.006 | 0.46 |
| Ge2 | 1 | +4.453 | 0.81 |
| Ge3 | 1 | -10.791 | 0.32 |
| Ge4 | 1 | -5.975 | 0.09 |
| Ge5 | 1 | -5.871 | 0.57 |
| Ge6 | 1 | +8.769 | 0.73 |
| Ge7 | 1 | -8.661 | 0.12 |
| Ge8 | 1 | -8.603 | 0.07 |
| Ge9 | 1 | +9.068 | 0.68 |
| Ge10 | 1 | +5.827 | 0.59 |
| Ge11 | 1 | -9.929 | 0.87 |
| Ge12 | 1 | +6.725 | 0.87 |
| Ge13 | 1 | -4.321 | 0.33 |
| Ge14 | 1 | +8.785 | 0.75 |
| Ge15 | 1 | -9.105 | 0.14 |
| Ge16 | 1 | -9.049 | 0.10 |
| Ge17 | 1 | +8.372 | 0.99 |
| Ge18 | 1 | +6.081 | 0.56 |
| Ge19 | 1 | -13.514 | 0.17 |
| Ge20 | 1 | -8.975 | 0.71 |
| Ge21 | 1 | -5.826 | 0.29 |
| Ge22 | 1 | +8.800 | 0.80 |
| Ge23 | 1 | -9.923 | 0.15 |
| Ge24 | 1 | -8.643 | 0.10 |
| Ba1 | 1 | -7.346 | 0.12 |
| Ba2 | 1 | -7.818 | 0.35 |
| Ba3 | 1 | -8.004 | 0.17 |

| Site | Nucleus | C_Q (MHz) | Lines with no applied or hyperfine field (MHz) |
| --- | --- | --- | --- |
| Ti1 | ⁴⁹Ti | +9.43 | 0.72, 1.33, 2.02 |
| Ti2 | ⁴⁹Ti | +2.20 | 0.33, 0.29, 0.45 |
| Ti3 | ⁴⁹Ti | -16.74 | 1.20, 2.39, 3.59 |
| Ti4 | ⁴⁹Ti | -4.08 | 0.55, 0.53, 0.84 |
| Ti5 | ⁴⁹Ti | +12.05 | 1.27, 1.62, 2.54 |
| Ti6 | ⁴⁹Ti | -4.46 | 0.45, 0.60, 0.94 |
| Ti7 | ⁴⁹Ti | +13.27 | 2.39, 1.76, 2.58 |
| Ti8 | ⁴⁹Ti | -4.81 | 0.61, 0.63, 1.00 |
| Ti9 | ⁴⁹Ti | -10.97 | 1.20, 1.46, 2.30 |
| Ti10 | ⁴⁹Ti | -2.27 | 0.32, 0.30, 0.47 |
| Ti11 | ⁴⁹Ti | +8.86 | 0.84, 1.21, 1.88 |
| Ti12 | ⁴⁹Ti | -5.39 | 0.53, 0.73, 1.14 |
| Ge1 | ⁷³Ge | -37.9 | 3.3, 2.9, 4.5, 6.2 |
| Ge2 | ⁷³Ge | -21.11 | 2.77, 1.91, 2.31, 3.32 |
| Ge3 | ⁷³Ge | +51.1 | 3.5, 4.0, 6.3, 8.5 |
| Ge4 | ⁷³Ge | +28.32 | 1.26, 2.34, 3.53, 4.72 |
| Ge5 | ⁷³Ge | +27.82 | 2.83, 2.20, 3.25, 4.51 |
| Ge6 | ⁷³Ge | -41.6 | 5.1, 3.6, 4.7, 6.6 |
| Ge7 | ⁷³Ge | +41.0 | 1.9, 3.4, 5.1, 6.8 |
| Ge8 | ⁷³Ge | +40.8 | 1.8, 3.4, 5.1, 6.8 |
| Ge9 | ⁷³Ge | -43.0 | 5.0, 3.6, 4.9, 6.9 |
| Ge10 | ⁷³Ge | -27.62 | 2.88, 2.20, 3.21, 4.47 |
| Ge11 | ⁷³Ge | +47.1 | 6.5, 4.4, 5.1, 7.3 |
| Ge12 | ⁷³Ge | -31.9 | 4.4, 3.0, 3.4, 5.0 |
| Ge13 | ⁷³Ge | +20.48 | 1.46, 1.59, 2.50, 3.38 |
| Ge14 | ⁷³Ge | -41.6 | 5.2, 3.6, 4.6, 6.6 |
| Ge15 | ⁷³Ge | +43.2 | 2.1, 3.5, 5.4, 7.2 |
| Ge16 | ⁷³Ge | +42.9 | 1.9, 3.5, 5.4, 7.1 |
| Ge17 | ⁷³Ge | -39.7 | 6.0, 4.1, 4.1, 6.1 |
| Ge18 | ⁷³Ge | -28.82 | 2.90, 2.28, 3.37, 4.68 |
| Ge19 | ⁷³Ge | +64.0 | 3.3, 5.2, 8.0, 10.6 |
| Ge20 | ⁷³Ge | +42.5 | 5.1, 3.6, 4.8, 6.8 |
| Ge21 | ⁷³Ge | +27.61 | 1.81, 2.16, 3.39, 4.57 |
| Ge22 | ⁷³Ge | -41.7 | 5.4, 3.7, 4.6, 6.6 |
| Ge23 | ⁷³Ge | +47.0 | 2.3, 3.8, 5.9, 7.8 |
| Ge24 | ⁷³Ge | +41.0 | 1.9, 3.4, 5.1, 6.8 |
| Ba1 | ¹³⁷Ba | -41.9 | 21.0 |
| Ba2 | ¹³⁷Ba | -44.6 | 22.8 |
| Ba3 | ¹³⁷Ba | -45.7 | 22.9 |

### TiGe2, a competing phase

Within 0.02 Å its space group is Fddd, and its cell of 6 atoms has these vectors in Å, which fix x, y and z: a₁ = (2.5003, 4.2906, 0.0000); a₂ = (-2.5003, 4.2906, 0.0000); a₃ = (-2.5003, 0.0000, 4.3792). Each atom's number in VASP's tables for this cell (a supercell has its own), its site and its fractional coordinates are:

```
  1 Ti1   0.25000 0.25000 0.50000
  2 Ti1   0.50000 0.50000 0.00000
  3 Ge1   0.91740 0.91740 0.50000
  4 Ge1   0.83260 0.83260 0.00000
  5 Ge1   0.16740 0.16740 0.00000
  6 Ge1   0.58260 0.58260 0.50000
```

| Site | Atoms in the cell | Neighbours (within 1.2 times either atom's nearest, as they are or scaled by covalent radii, with no atom but hydrogen between; a cation among anions lists only those) |
| --- | --- | --- |
| Ti1 | 2 | 10 Ge at 2.62–2.88 Å; 4 Ti at 3.31 Å |
| Ge1 | 4 | 5 Ti at 2.62–2.88 Å; 5 Ge at 2.62–2.87 Å |

The main run is in r²SCAN, on a 11×11×10 mesh of k-points. Its settings, its last cycles and its gradients are:

```
ENCUT = 600
LASPH = True
EDIFF = 1.2e-06
ISMEAR = 0
SIGMA = 0.1
METAGGA = R2SCAN
LEFG = True

       N       E                     dE             d eps       ncg     rms          rms(c)
DAV:  12    -0.882268047555E+02   -0.92827E-05   -0.12852E-04 51584   0.124E-01    0.130E-02
DAV:  13    -0.882268054002E+02   -0.64475E-06   -0.18561E-05 32659   0.389E-02    0.694E-03
DAV:  14    -0.882268058056E+02   -0.40536E-06   -0.98863E-06 34832   0.338E-02
   1 F= -.88226806E+02 E0= -.88221916E+02  d E =-.978012E-02

Electric field gradients (V/A^2)
---------------------------------------------------------------------
 ion       V_xx      V_yy      V_zz      V_xy      V_xz      V_yz
---------------------------------------------------------------------
   1       4.086    12.356   -16.442     0.000     0.008    -0.000
   2       4.086    12.356   -16.442    -0.000     0.008    -0.000
   3      10.439    26.398   -36.836     0.000   -79.257     0.000
   4      10.439    26.398   -36.836    -0.000   -79.257     0.000
   5      10.439    26.398   -36.836     0.000    79.244     0.000
   6      10.439    26.398   -36.836     0.000    79.244    -0.000
```

For an error bar it is repeated in LAK, on a 11×11×10 mesh of k-points. Its settings, its last cycles and its gradients are:

```
ENCUT = 600
LASPH = True
EDIFF = 1.2e-06
ISMEAR = 0
SIGMA = 0.1
METAGGA = LAK
LEFG = True

       N       E                     dE             d eps       ncg     rms          rms(c)
DAV:  14     0.410158957885E+02    0.11026E-04   -0.52343E-07 22848   0.220E-02    0.235E-03
DAV:  15     0.410159094534E+02    0.13665E-04   -0.42132E-07 22841   0.168E-02    0.107E-03
DAV:  16     0.410159102476E+02    0.79418E-06   -0.37490E-07 22848   0.157E-02
   1 F= 0.41015910E+02 E0= 0.41020814E+02  d E =-.980849E-02

Electric field gradients (V/A^2)
---------------------------------------------------------------------
 ion       V_xx      V_yy      V_zz      V_xy      V_xz      V_yz
---------------------------------------------------------------------
   1       3.878    12.384   -16.262     0.000     0.010    -0.000
   2       3.878    12.384   -16.262     0.000     0.010    -0.000
   3      10.594    25.604   -36.198     0.000   -73.913    -0.000
   4      10.594    25.604   -36.198    -0.000   -73.913     0.000
   5      10.594    25.604   -36.198     0.000    73.899    -0.000
   6      10.594    25.604   -36.198     0.000    73.899    -0.000
```

At Ge1, atom 3 of the table, the tensor's principal values are 26.40, 69.50 and -95.90 V/Å². As 1 V/Å² is 10²⁰ V/m², Vzz = -9.590×10²¹ V/m², and η = |2.640 − (6.950)|/9.590 = 0.45. Its coupling is C_Q = eQVzz/h = 0.02418 × (-196) × (-9.590) = 45.449 MHz.

| Site | Atoms | Vzz (10²¹ V/m²) | η |
| --- | --- | --- | --- |
| Ti1 | 2 | -1.644 ± 0.018 | 0.50 ± 0.02 |
| Ge1 | 4 | -9.590 ± 0.558 | 0.45 ± 0.02 |

| Site | Nucleus | C_Q (MHz) | Lines with no applied or hyperfine field (MHz) |
| --- | --- | --- | --- |
| Ti1 | ⁴⁹Ti | -9.82 ± 0.11 | 1.16, 1.30, 2.05 |
| Ge1 | ⁷³Ge | +45.4 ± 2.6 | 3.9, 3.5, 5.5, 7.4 |

### BaGe2, a competing phase

Within 0.02 Å its space group is Pnma, and its cell of 24 atoms has these vectors in Å, which fix x, y and z: a₁ = (0.0000, -6.8160, 0.0000); a₂ = (-9.1077, 0.0000, 0.0000); a₃ = (0.0000, 0.0000, -11.6567). Each atom's number in VASP's tables for this cell (a supercell has its own), its site and its fractional coordinates are:

```
  1 Ge1   0.43597 0.69236 0.35200
  2 Ge1   0.93597 0.30764 0.64800
  3 Ge1   0.06403 0.19236 0.14800
  4 Ge1   0.56403 0.80764 0.85200
  5 Ge1   0.56403 0.30764 0.64800
  6 Ge1   0.06403 0.69236 0.35200
  7 Ge1   0.93597 0.80764 0.85200
  8 Ge1   0.43597 0.19236 0.14800
  9 Ge2   0.25000 0.42323 0.09074
 10 Ge2   0.75000 0.57677 0.90926
 11 Ge2   0.25000 0.92323 0.40926
 12 Ge2   0.75000 0.07677 0.59074
 13 Ge3   0.25000 0.19474 0.95993
 14 Ge3   0.75000 0.80526 0.04007
 15 Ge3   0.25000 0.69474 0.54007
 16 Ge3   0.75000 0.30526 0.45993
 17 Ba1   0.75000 0.65670 0.59424
 18 Ba1   0.25000 0.34330 0.40576
 19 Ba1   0.75000 0.15670 0.90576
 20 Ba1   0.25000 0.84330 0.09424
 21 Ba2   0.75000 0.48557 0.19206
 22 Ba2   0.25000 0.51443 0.80794
 23 Ba2   0.75000 0.98557 0.30794
 24 Ba2   0.25000 0.01443 0.69206
```

| Site | Atoms in the cell | Neighbours (within 1.2 times either atom's nearest, as they are or scaled by covalent radii, with no atom but hydrogen between; a cation among anions lists only those) |
| --- | --- | --- |
| Ge1 | 8 | 3 Ge at 2.53–2.54 Å; 5 Ba at 3.41–3.56 Å |
| Ge2 | 4 | 3 Ge at 2.54–2.58 Å; 5 Ba at 3.40–3.83 Å |
| Ge3 | 4 | 3 Ge at 2.53–2.58 Å; 5 Ba at 3.41–3.56 Å |
| Ba1 | 4 | 11 Ge at 3.48–3.83 Å; 3 Ba at 4.42–4.48 Å; 4 Ba at 4.85–4.96 Å |
| Ba2 | 4 | 9 Ge at 3.40–3.65 Å; 7 Ba at 4.42–4.85 Å |

The main run is in r²SCAN, on a 4×3×2 mesh of k-points. Its settings, its last cycles and its gradients are:

```
ENCUT = 600
LASPH = True
EDIFF = 4.8e-06
ISMEAR = 0
SIGMA = 0.03
METAGGA = R2SCAN
LEFG = True

       N       E                     dE             d eps       ncg     rms          rms(c)
DAV:   8    -0.459274417379E+03    0.32895E-04   -0.68949E-04  6080   0.362E-01    0.134E-01
DAV:   9    -0.459274424062E+03   -0.66835E-05   -0.23760E-04  6136   0.989E-02    0.149E-01
DAV:  10    -0.459274421314E+03    0.27485E-05   -0.72424E-06  2648   0.199E-02
   1 F= -.45927442E+03 E0= -.45927442E+03  d E =-.924012E-17

Electric field gradients (V/A^2)
---------------------------------------------------------------------
 ion       V_xx      V_yy      V_zz      V_xy      V_xz      V_yz
---------------------------------------------------------------------
   1     -18.399    10.490     7.909    -5.931     4.447     0.591
   2     -18.399    10.490     7.909     5.931     4.447    -0.591
   3     -18.399    10.490     7.909     5.931    -4.447     0.591
   4     -18.399    10.490     7.909    -5.931    -4.447    -0.591
   5     -18.399    10.490     7.909    -5.931     4.447     0.591
   6     -18.399    10.490     7.909     5.931     4.447    -0.591
   7     -18.399    10.490     7.909     5.931    -4.447     0.591
   8     -18.399    10.490     7.909    -5.931    -4.447    -0.591
   9     -12.025    12.923    -0.899     0.000    19.897    -0.000
  10     -12.025    12.923    -0.899    -0.000    19.897     0.000
  11     -12.025    12.923    -0.899    -0.000   -19.897     0.000
  12     -12.025    12.923    -0.899     0.000   -19.897    -0.000
  13     -32.279    17.613    14.666     0.000    12.710     0.000
  14     -32.279    17.613    14.666     0.000    12.710     0.000
  15     -32.279    17.613    14.666     0.000   -12.710     0.000
  16     -32.279    17.613    14.666     0.000   -12.710     0.000
  17      12.493   -11.653    -0.840     0.000   -27.930    -0.000
  18      12.493   -11.653    -0.840    -0.000   -27.930    -0.000
  19      12.493   -11.653    -0.840     0.000    27.930     0.000
  20      12.493   -11.653    -0.840     0.000    27.930    -0.000
  21      -3.368    -7.362    10.730     0.000    21.290     0.000
  22      -3.368    -7.362    10.730    -0.000    21.290     0.000
  23      -3.368    -7.362    10.730     0.000   -21.290    -0.000
  24      -3.368    -7.362    10.730    -0.000   -21.290     0.000
```

For an error bar it is repeated in LAK, on a 4×3×2 mesh of k-points. Its settings, its last cycles and its gradients are:

```
ENCUT = 600
LASPH = True
EDIFF = 4.8e-06
ISMEAR = 0
SIGMA = 0.03
METAGGA = LAK
LEFG = True

       N       E                     dE             d eps       ncg     rms          rms(c)
DAV:  24     0.471744100657E+03    0.48520E-05   -0.24757E-06  2376   0.200E-02    0.504E-03
DAV:  25     0.471744132148E+03    0.31491E-04   -0.16787E-06  2360   0.201E-02    0.313E-03
DAV:  26     0.471744130220E+03   -0.19282E-05   -0.11059E-06  2352   0.180E-02
   1 F= 0.47174413E+03 E0= 0.47174413E+03  d E =-.137051E-12

Electric field gradients (V/A^2)
---------------------------------------------------------------------
 ion       V_xx      V_yy      V_zz      V_xy      V_xz      V_yz
---------------------------------------------------------------------
   1     -14.666     4.687     9.980    -1.808     1.214     6.520
   2     -14.666     4.687     9.980     1.808     1.214    -6.520
   3     -14.666     4.687     9.980     1.808    -1.214     6.520
   4     -14.666     4.687     9.980    -1.808    -1.214    -6.520
   5     -14.666     4.687     9.980    -1.808     1.214     6.520
   6     -14.666     4.687     9.980     1.808     1.214    -6.520
   7     -14.666     4.687     9.980     1.808    -1.214     6.520
   8     -14.666     4.687     9.980    -1.808    -1.214    -6.520
   9     -23.118    17.155     5.963    -0.000    22.002    -0.000
  10     -23.118    17.155     5.963     0.000    22.002    -0.000
  11     -23.118    17.155     5.963    -0.000   -22.002     0.000
  12     -23.118    17.155     5.963    -0.000   -22.002    -0.000
  13     -29.203    23.073     6.130     0.000     9.177    -0.000
  14     -29.203    23.073     6.130     0.000     9.177    -0.000
  15     -29.203    23.073     6.130     0.000    -9.177     0.000
  16     -29.203    23.073     6.130     0.000    -9.177     0.000
  17      12.935   -11.525    -1.410     0.000   -28.872    -0.000
  18      12.935   -11.525    -1.410     0.000   -28.872    -0.000
  19      12.935   -11.525    -1.410     0.000    28.872     0.000
  20      12.935   -11.525    -1.410    -0.000    28.872     0.000
  21      -4.547    -5.903    10.450     0.000    20.978     0.000
  22      -4.547    -5.903    10.450     0.000    20.978     0.000
  23      -4.547    -5.903    10.450     0.000   -20.978    -0.000
  24      -4.547    -5.903    10.450    -0.000   -20.978     0.000
```

At Ba1, atom 17 of the table, the tensor's principal values are -11.65, -22.89 and 34.54 V/Å². As 1 V/Å² is 10²⁰ V/m², Vzz = 3.454×10²¹ V/m², and η = |-1.165 − (-2.289)|/3.454 = 0.33. Its coupling is C_Q = eQVzz/h = 0.02418 × (236) × (3.454) = 19.711 MHz.

| Site | Atoms | Vzz (10²¹ V/m²) | η |
| --- | --- | --- | --- |
| Ge1 | 8 | -2.028 ± 0.530 | 0.15 ± 0.77 |
| Ge2 | 4 | -2.712 ± 0.783 | 0.05 ± 0.03 |
| Ge3 | 4 | -3.550 ± 0.405 | 0.01 ± 0.46 |
| Ba1 | 4 | +3.454 ± 0.097 | 0.33 ± 0.03 |
| Ba2 | 4 | +2.611 ± 0.088 | 0.44 ± 0.10 |

| Site | Nucleus | C_Q (MHz) | Lines with no applied or hyperfine field (MHz) |
| --- | --- | --- | --- |
| Ge1 | ⁷³Ge | +9.61 ± 2.51 | 0.48, 0.78, 1.20, 1.60 |
| Ge2 | ⁷³Ge | +12.85 ± 3.71 | 0.55, 1.07, 1.61, 2.14 |
| Ge3 | ⁷³Ge | +16.82 ± 1.92 | 0.70, 1.40, 2.10, 2.80 |
| Ba1 | ¹³⁷Ba | +19.71 ± 0.55 | 10.03 |
| Ba2 | ¹³⁷Ba | +14.90 ± 0.50 | 7.68 |

### Ti5Ge4, a competing phase

Within 0.02 Å its space group is Pnma, and its cell of 36 atoms has these vectors in Å, which fix x, y and z: a₁ = (-6.6346, 0.0000, 0.0000); a₂ = (0.0000, 0.0000, -6.7391); a₃ = (0.0000, -12.7575, 0.0000). Each atom's number in VASP's tables for this cell (a supercell has its own), its site and its fractional coordinates are:

```
  1 Ti1   0.67378 0.00349 0.75000
  2 Ti1   0.17378 0.49651 0.75000
  3 Ti1   0.32622 0.99651 0.25000
  4 Ti1   0.82622 0.50349 0.25000
  5 Ti2   0.85080 0.33391 0.87436
  6 Ti2   0.35080 0.16610 0.62564
  7 Ti2   0.14920 0.66610 0.37436
  8 Ti2   0.64920 0.83391 0.12564
  9 Ti2   0.14920 0.66610 0.12564
 10 Ti2   0.64920 0.83391 0.37436
 11 Ti2   0.85080 0.33391 0.62564
 12 Ti2   0.35080 0.16610 0.87436
 13 Ti3   0.01428 0.82176 0.90615
 14 Ti3   0.51428 0.67824 0.59385
 15 Ti3   0.98572 0.17824 0.40615
 16 Ti3   0.48572 0.32176 0.09385
 17 Ti3   0.98572 0.17824 0.09385
 18 Ti3   0.48572 0.32176 0.40615
 19 Ti3   0.01428 0.82176 0.59385
 20 Ti3   0.51428 0.67824 0.90615
 21 Ge1   0.81758 0.65147 0.75000
 22 Ge1   0.31758 0.84853 0.75000
 23 Ge1   0.18242 0.34853 0.25000
 24 Ge1   0.68242 0.15147 0.25000
 25 Ge2   0.04672 0.11114 0.75000
 26 Ge2   0.54672 0.38886 0.75000
 27 Ge2   0.95328 0.88886 0.25000
 28 Ge2   0.45328 0.61114 0.25000
 29 Ge3   0.80689 0.53701 0.03966
 30 Ge3   0.30689 0.96299 0.46034
 31 Ge3   0.19311 0.46299 0.53966
 32 Ge3   0.69311 0.03701 0.96034
 33 Ge3   0.19311 0.46299 0.96034
 34 Ge3   0.69311 0.03701 0.53966
 35 Ge3   0.80689 0.53701 0.46034
 36 Ge3   0.30689 0.96299 0.03966
```

| Site | Atoms in the cell | Neighbours (within 1.2 times either atom's nearest, as they are or scaled by covalent radii, with no atom but hydrogen between; a cation among anions lists only those) |
| --- | --- | --- |
| Ti1 | 4 | 6 Ge at 2.56–2.73 Å; 8 Ti at 2.88–3.25 Å |
| Ti2 | 8 | 6 Ge at 2.51–2.67 Å; 6 Ti at 2.88–3.49 Å |
| Ti3 | 8 | 7 Ge at 2.64–2.91 Å; 8 Ti at 3.12–3.49 Å |
| Ge1 | 4 | 1 Ge at 2.52 Å; 8 Ti at 2.56–2.84 Å |
| Ge2 | 4 | 1 Ge at 2.52 Å; 8 Ti at 2.54–2.80 Å |
| Ge3 | 8 | 8 Ti at 2.51–2.91 Å; 1 Ge at 2.80 Å |

The main run is in r²SCAN, on a 6×6×4 mesh of k-points. Its settings, its last cycles and its gradients are:

```
ENCUT = 600
LASPH = True
EDIFF = 7.2e-06
ISMEAR = 0
SIGMA = 0.1
METAGGA = R2SCAN
LEFG = True

       N       E                     dE             d eps       ncg     rms          rms(c)
DAV:  19    -0.552207056063E+03   -0.34962E-04   -0.16851E-04 33844   0.178E-01    0.668E-02
DAV:  20    -0.552207041197E+03    0.14866E-04   -0.44072E-05 21752   0.461E-02    0.562E-02
DAV:  21    -0.552207044723E+03   -0.35254E-05   -0.21088E-05 19316   0.318E-02
   1 F= -.55220704E+03 E0= -.55216080E+03  d E =-.924992E-01

Electric field gradients (V/A^2)
---------------------------------------------------------------------
 ion       V_xx      V_yy      V_zz      V_xy      V_xz      V_yz
---------------------------------------------------------------------
   1     -13.330    16.246    -2.915    -0.000    -4.882     0.000
   2     -13.330    16.246    -2.915    -0.000     4.882    -0.000
   3     -13.330    16.246    -2.915     0.000    -4.882    -0.000
   4     -13.330    16.246    -2.915    -0.000     4.882     0.000
   5      13.153   -20.739     7.586    -0.295    -8.802    -3.070
   6      13.153   -20.739     7.586     0.295     8.802    -3.070
   7      13.153   -20.739     7.586     0.295    -8.802     3.070
   8      13.153   -20.739     7.586    -0.295     8.802     3.070
   9      13.153   -20.739     7.586    -0.295    -8.802    -3.070
  10      13.153   -20.739     7.586     0.295     8.802    -3.070
  11      13.153   -20.739     7.586     0.295    -8.802     3.070
  12      13.153   -20.739     7.586    -0.295     8.802     3.070
  13       5.648    -1.635    -4.013   -14.273     5.855    -3.501
  14       5.648    -1.635    -4.013    14.273    -5.855    -3.501
  15       5.648    -1.635    -4.013    14.273     5.855     3.501
  16       5.648    -1.635    -4.013   -14.273    -5.855     3.501
  17       5.648    -1.635    -4.013   -14.273     5.855    -3.501
  18       5.648    -1.635    -4.013    14.273    -5.855    -3.501
  19       5.648    -1.635    -4.013    14.273     5.855     3.501
  20       5.648    -1.635    -4.013   -14.273    -5.855     3.501
  21      23.063   -11.164   -11.899     0.000    77.154    -0.000
  22      23.063   -11.164   -11.899    -0.000   -77.154     0.000
  23      23.063   -11.164   -11.899     0.000    77.154    -0.000
  24      23.063   -11.164   -11.899    -0.000   -77.154     0.000
  25     -27.292   -24.737    52.029     0.000   -25.592     0.000
  26     -27.292   -24.737    52.029    -0.000    25.592    -0.000
  27     -27.292   -24.737    52.029    -0.000   -25.592    -0.000
  28     -27.292   -24.737    52.029     0.000    25.592    -0.000
  29      54.601   -39.100   -15.502   -31.014     0.696   -47.607
  30      54.601   -39.100   -15.502    31.014    -0.696   -47.607
  31      54.601   -39.100   -15.502    31.014     0.696    47.607
  32      54.601   -39.100   -15.502   -31.014    -0.696    47.607
  33      54.601   -39.100   -15.502   -31.014     0.696   -47.607
  34      54.601   -39.100   -15.502    31.014    -0.696   -47.607
  35      54.601   -39.100   -15.502    31.014     0.696    47.607
  36      54.601   -39.100   -15.502   -31.014    -0.696    47.607
```

For an error bar it is repeated in LAK, on a 6×6×4 mesh of k-points. Its settings, its last cycles and its gradients are:

```
ENCUT = 600
LASPH = True
EDIFF = 7.2e-06
ISMEAR = 0
SIGMA = 0.1
METAGGA = LAK
LEFG = True

       N       E                     dE             d eps       ncg     rms          rms(c)
DAV:  49     0.105260494958E+03    0.53915E-04   -0.77138E-06 17232   0.348E-02    0.225E-01
DAV:  50     0.105260570081E+03    0.75123E-04   -0.51991E-05 23448   0.522E-02    0.207E-01
DAV:  51     0.105260567946E+03   -0.21344E-05   -0.22940E-05 20000   0.309E-02
   1 F= 0.10526057E+03 E0= 0.10530417E+03  d E =-.872123E-01

Electric field gradients (V/A^2)
---------------------------------------------------------------------
 ion       V_xx      V_yy      V_zz      V_xy      V_xz      V_yz
---------------------------------------------------------------------
   1     -13.043    15.811    -2.768    -0.000    -4.976     0.000
   2     -13.043    15.811    -2.768    -0.000     4.976     0.000
   3     -13.043    15.811    -2.768     0.000    -4.976    -0.000
   4     -13.043    15.811    -2.768    -0.000     4.976     0.000
   5      13.320   -20.722     7.402    -0.647    -8.704    -2.862
   6      13.320   -20.722     7.402     0.647     8.704    -2.862
   7      13.320   -20.722     7.402     0.647    -8.704     2.862
   8      13.320   -20.722     7.402    -0.647     8.704     2.862
   9      13.320   -20.722     7.402    -0.647    -8.704    -2.862
  10      13.320   -20.722     7.402     0.647     8.704    -2.862
  11      13.320   -20.722     7.402     0.647    -8.704     2.862
  12      13.320   -20.722     7.402    -0.647     8.704     2.862
  13       5.303    -1.507    -3.796   -14.477     5.877    -3.317
  14       5.303    -1.507    -3.796    14.477    -5.877    -3.317
  15       5.303    -1.507    -3.796    14.477     5.877     3.317
  16       5.303    -1.507    -3.796   -14.477    -5.877     3.317
  17       5.303    -1.507    -3.796   -14.477     5.877    -3.317
  18       5.303    -1.507    -3.796    14.477    -5.877    -3.317
  19       5.303    -1.507    -3.796    14.477     5.877     3.317
  20       5.303    -1.507    -3.796   -14.477    -5.877     3.317
  21      21.506    -6.467   -15.039    -0.000    73.060    -0.000
  22      21.506    -6.467   -15.039    -0.000   -73.060     0.000
  23      21.506    -6.467   -15.039    -0.000    73.060    -0.000
  24      21.506    -6.467   -15.039     0.000   -73.060     0.000
  25     -29.821   -19.835    49.656    -0.000   -21.633     0.000
  26     -29.821   -19.835    49.656    -0.000    21.633    -0.000
  27     -29.821   -19.835    49.656    -0.000   -21.633     0.000
  28     -29.821   -19.835    49.656     0.000    21.633     0.000
  29      51.329   -38.723   -12.606   -30.125     2.046   -48.864
  30      51.329   -38.723   -12.606    30.125    -2.046   -48.864
  31      51.329   -38.723   -12.606    30.125     2.046    48.864
  32      51.329   -38.723   -12.606   -30.125    -2.046    48.864
  33      51.329   -38.723   -12.606   -30.125     2.046   -48.864
  34      51.329   -38.723   -12.606    30.125    -2.046   -48.864
  35      51.329   -38.723   -12.606    30.125     2.046    48.864
  36      51.329   -38.723   -12.606   -30.125    -2.046    48.864
```

At Ge1, atom 21 of the table, the tensor's principal values are -11.16, -73.53 and 84.69 V/Å². As 1 V/Å² is 10²⁰ V/m², Vzz = 8.469×10²¹ V/m², and η = |-1.116 − (-7.353)|/8.469 = 0.74. Its coupling is C_Q = eQVzz/h = 0.02418 × (-196) × (8.469) = -40.138 MHz.

| Site | Atoms | Vzz (10²¹ V/m²) | η |
| --- | --- | --- | --- |
| Ti1 | 4 | +1.625 ± 0.044 | 0.88 ± 0.03 |
| Ti2 | 8 | -2.112 ± 0.003 | 0.86 ± <0.01 |
| Ti3 | 8 | +1.875 ± 0.001 | 0.37 ± 0.03 |
| Ge1 | 4 | +8.469 ± 0.615 | 0.74 ± 0.10 |
| Ge2 | 4 | +5.957 ± 0.441 | 0.17 ± 0.11 |
| Ge3 | 8 | -8.073 ± 0.047 | 0.66 ± 0.05 |

| Site | Nucleus | C_Q (MHz) | Lines with no applied or hyperfine field (MHz) |
| --- | --- | --- | --- |
| Ti1 | ⁴⁹Ti | +9.70 ± 0.26 | 1.69, 1.28, 1.91 |
| Ti2 | ⁴⁹Ti | -12.61 ± 0.02 | 2.16, 1.65, 2.49 |
| Ti3 | ⁴⁹Ti | +11.20 ± <0.01 | 1.12, 1.52, 2.37 |
| Ge1 | ⁷³Ge | -40.1 ± 2.9 | 4.9, 3.5, 4.5, 6.4 |
| Ge2 | ⁷³Ge | -28.23 ± 2.09 | 1.45, 2.28, 3.51, 4.69 |
| Ge3 | ⁷³Ge | +38.3 ± 0.2 | 4.4, 3.2, 4.4, 6.1 |

### Mössbauer parameters from our DFT code

A Mössbauer spectrum senses three things at a nucleus. The electrons' density there moves the centre of the lines, which is the isomer shift. An electric field gradient splits them through the nucleus's quadrupole moment, and a magnetic field splits them through its magnetic moment.

The VASP runs don't give the electrons' total density at a nucleus, so a second plane-wave program, our DFT code, was given the same cell and atomic positions for S2, TiGe2, BaGe2 and Ti5Ge4. It was set to use r²SCAN and HSE06, a cutoff of 500 eV, Gaussian smearing and no spin–orbit coupling, with the atoms held still. Its PAW datasets are its own defaults, not VASP's. It was given no Hubbard U. HSE06 wasn't run for S2 and Ti5Ge4, as this study leaves it out for a phase that is taken as a metal and has more than 12 atoms in its cell.

Our DFT code returns values at every nucleus. Those at Ge, which this study treats as a Mössbauer element, are listed below, rounded and with the atoms numbered as in VASP's tables. The column 'density' is the electrons' density at the nucleus in e/Å³. The last six columns are the Cartesian components of the electric field gradient in 10²¹ V/m².

```
S2, r²SCAN, 9×3×2 k-points, smearing of 0.1 eV
warnings on these values: symmetry_narrowed_by_mesh, gradients_without_spin_orbit
atom site       density       xx       yy       zz       xy       xz       yz
  13 Ge1     210070.307    8.460   -2.356   -6.104    0.001   -1.026   -0.001
  14 Ge2     210063.763    4.796   -0.393   -4.403   -0.001   -0.103    0.000
  15 Ge3     210079.582   -9.168    4.111    5.057    0.000   -6.227   -0.006
  16 Ge4     210072.701    1.770    3.299   -5.069    0.002   -3.042    0.005
  17 Ge5     210064.410    4.713    1.323   -6.036    0.000   -0.970    0.000
  18 Ge6     210070.771    9.311   -1.210   -8.101    0.000    0.125    0.000
  19 Ge7     210069.202   -9.301    4.215    5.087    0.006   -0.597    0.001
  20 Ge8     210069.791   -9.353    5.066    4.287    0.003   -0.084    0.002
  21 Ge9     210071.011    9.573   -1.658   -7.915   -0.002   -0.371    0.001
  22 Ge10    210064.771    6.197   -1.178   -5.019   -0.002    0.189    0.000
  23 Ge11    210073.094   -3.615   10.169   -6.554    0.006   -5.343   -0.001
  24 Ge12    210077.316   -3.423   -0.381    3.804   -0.001   -5.909   -0.003
  25 Ge13    210063.845    2.885    1.514   -4.399    0.000   -1.338    0.000
  26 Ge14    210070.600    9.318   -1.101   -8.217    0.001   -0.043    0.000
  27 Ge15    210069.022   -9.691    4.298    5.393    0.005    1.082    0.007
  28 Ge16    210068.784   -9.757    5.339    4.418   -0.002    0.893   -0.001
  29 Ge17    210070.663    8.398   -0.130   -8.268    0.001    2.618    0.000
  30 Ge18    210065.254    6.461   -1.314   -5.148    0.000   -0.043    0.001
  31 Ge19    210075.237   -9.171    6.211    2.959    0.001    9.443    0.001
  32 Ge20    210074.389   -4.152    1.307    2.845    0.000    8.100    0.008
  33 Ge21    210064.010    3.214    2.163   -5.377   -0.001    2.644    0.001
  34 Ge22    210070.562    9.339   -0.924   -8.415   -0.001    0.179   -0.001
  35 Ge23    210068.670  -10.655    4.816    5.839    0.009   -0.717    0.004
  36 Ge24    210069.016   -9.307    5.141    4.166   -0.001   -1.091    0.001
```

```
TiGe2, r²SCAN, 8×8×7 k-points, smearing of 0.1 eV
warnings on these values: symmetry_narrowed_by_mesh
atom site       density       xx       yy       zz       xy       xz       yz
   3 Ge1     210073.200    1.046    2.752   -3.798    0.000   -8.441    0.000
   4 Ge1     210073.200    1.046    2.752   -3.798    0.000   -8.441    0.000
   5 Ge1     210073.272    1.041    2.907   -3.948    0.000    8.340    0.000
   6 Ge1     210073.272    1.041    2.907   -3.948    0.000    8.340    0.000

TiGe2, HSE06, 6×6×5 k-points, smearing of 0.1 eV
warnings on these values: symmetry_narrowed_by_mesh, filled_band_counts_differ_across_k_points
atom site       density       xx       yy       zz       xy       xz       yz
   3 Ge1     210006.164    1.170    3.059   -4.229    0.000   -8.364    0.000
   4 Ge1     210006.164    1.170    3.059   -4.229    0.000   -8.364    0.000
   5 Ge1     210006.290    1.301    2.910   -4.211    0.000    8.530    0.000
   6 Ge1     210006.290    1.301    2.910   -4.211    0.000    8.530    0.000
```

```
BaGe2, r²SCAN, 3×2×2 k-points, smearing of 0.03 eV
warnings on these values: gradients_without_spin_orbit
atom site       density       xx       yy       zz       xy       xz       yz
   1 Ge1     210078.233   -2.218    1.369    0.849   -0.608    0.493    0.079
   2 Ge1     210078.233   -2.218    1.369    0.849    0.608    0.493   -0.079
   3 Ge1     210078.233   -2.218    1.369    0.849    0.608   -0.493    0.079
   4 Ge1     210078.233   -2.218    1.369    0.849   -0.608   -0.493   -0.079
   5 Ge1     210078.233   -2.218    1.369    0.849   -0.608    0.493    0.079
   6 Ge1     210078.233   -2.218    1.369    0.849    0.608    0.493   -0.079
   7 Ge1     210078.233   -2.218    1.369    0.849    0.608   -0.493    0.079
   8 Ge1     210078.233   -2.218    1.369    0.849   -0.608   -0.493   -0.079
   9 Ge2     210083.252   -1.408    1.372    0.036    0.000    2.142    0.000
  10 Ge2     210083.252   -1.408    1.372    0.036    0.000    2.142    0.000
  11 Ge2     210083.252   -1.408    1.372    0.036    0.000   -2.142    0.000
  12 Ge2     210083.252   -1.408    1.372    0.036    0.000   -2.142    0.000
  13 Ge3     210077.524   -3.527    1.919    1.608    0.000    1.352    0.000
  14 Ge3     210077.524   -3.527    1.919    1.608    0.000    1.352    0.000
  15 Ge3     210077.524   -3.527    1.919    1.608    0.000   -1.352    0.000
  16 Ge3     210077.524   -3.527    1.919    1.608    0.000   -1.352    0.000

BaGe2, HSE06, 3×2×2 k-points, smearing of 0.03 eV
warnings on these values: gradients_without_spin_orbit
atom site       density       xx       yy       zz       xy       xz       yz
   1 Ge1     210013.117   -2.071    1.088    0.982   -0.322    0.299    0.474
   2 Ge1     210013.117   -2.071    1.088    0.982    0.322    0.299   -0.474
   3 Ge1     210013.117   -2.071    1.088    0.982    0.322   -0.299    0.474
   4 Ge1     210013.117   -2.071    1.088    0.982   -0.322   -0.299   -0.474
   5 Ge1     210013.117   -2.071    1.088    0.982   -0.322    0.299    0.474
   6 Ge1     210013.117   -2.071    1.088    0.982    0.322    0.299   -0.474
   7 Ge1     210013.117   -2.071    1.088    0.982    0.322   -0.299    0.474
   8 Ge1     210013.117   -2.071    1.088    0.982   -0.322   -0.299   -0.474
   9 Ge2     210018.613   -2.202    1.713    0.489    0.000    2.281    0.000
  10 Ge2     210018.613   -2.202    1.713    0.489    0.000    2.281    0.000
  11 Ge2     210018.613   -2.202    1.713    0.489    0.000   -2.281    0.000
  12 Ge2     210018.613   -2.202    1.713    0.489    0.000   -2.281    0.000
  13 Ge3     210012.377   -3.400    2.335    1.065    0.000    1.054    0.000
  14 Ge3     210012.377   -3.400    2.335    1.065    0.000    1.054    0.000
  15 Ge3     210012.377   -3.400    2.335    1.065    0.000   -1.054    0.000
  16 Ge3     210012.377   -3.400    2.335    1.065    0.000   -1.054    0.000
```

```
Ti5Ge4, r²SCAN, 5×5×3 k-points, smearing of 0.1 eV
warnings on these values: none
atom site       density       xx       yy       zz       xy       xz       yz
  21 Ge1     210063.388    2.493   -1.340   -1.153    0.000    8.205    0.000
  22 Ge1     210063.388    2.493   -1.340   -1.153    0.000   -8.205    0.000
  23 Ge1     210063.388    2.493   -1.340   -1.153    0.000    8.205    0.000
  24 Ge1     210063.388    2.493   -1.340   -1.153    0.000   -8.205    0.000
  25 Ge2     210062.810   -2.759   -2.645    5.404    0.000   -2.743    0.000
  26 Ge2     210062.810   -2.759   -2.645    5.404    0.000    2.743    0.000
  27 Ge2     210062.810   -2.759   -2.645    5.404    0.000   -2.743    0.000
  28 Ge2     210062.810   -2.759   -2.645    5.404    0.000    2.743    0.000
  29 Ge3     210064.695    5.701   -4.135   -1.566   -3.423    0.019   -4.811
  30 Ge3     210064.695    5.701   -4.135   -1.566    3.423   -0.019   -4.811
  31 Ge3     210064.695    5.701   -4.135   -1.566    3.423    0.019    4.811
  32 Ge3     210064.695    5.701   -4.135   -1.566   -3.423   -0.019    4.811
  33 Ge3     210064.695    5.701   -4.135   -1.566   -3.423    0.019   -4.811
  34 Ge3     210064.695    5.701   -4.135   -1.566    3.423   -0.019   -4.811
  35 Ge3     210064.695    5.701   -4.135   -1.566    3.423    0.019    4.811
  36 Ge3     210064.695    5.701   -4.135   -1.566   -3.423   -0.019    4.811
```

The warning gradients_without_spin_orbit means that spin–orbit coupling, which was left out, can change the field gradients at and near heavy atoms. The warning filled_band_counts_differ_across_k_points means that more bands are filled at some k-points than at others, as in a metal. The warning symmetry_narrowed_by_mesh means that the k-mesh has less symmetry than the crystal and the electrons take the mesh's, so like atoms can differ and a gradient can gain parts that the crystal's symmetry forbids.

Where a site has several atoms, its value is their mean. Where r²SCAN gives a and HSE06 gives b, the result is (a + b)/2 ± |a − b|/2. That ± shows how much the choice of functional matters, together with the k-mesh where the two runs' meshes differ. It leaves out any error that both runs share, such as from the structure or from the atoms' vibrations. A value that rests on one functional names it and has no ±, which doesn't make it more certain.

The isomer shift between two sites of one isotope is δ = α Δρ, where Δρ is the difference between the electrons' densities at their nuclei. The factor α depends on how the nucleus's size changes when it is excited, and can have either sign. These runs don't give α, so no shift is stated in mm/s, and whether a spectrometer would resolve two sites is left open. The ratios between one element's differences in density are still those between its differences in isomer shift. A measured line also moves with the atoms' vibrations (the second-order Doppler shift), which isn't included.

Nearly all of the density at a nucleus comes from the innermost shells, which bonding hardly changes, and its total depends on the functional. So a difference is only taken within one functional, from a calculated site that serves as the element's zero. The zero for Ge is Ge1 of TiGe2. There r²SCAN's total minus HSE06's is 210073.236 − 210006.227 = +67.009 e/Å³.

| Phase | Site | Atoms | r²SCAN | HSE06 | Density difference Δρ (e/Å³) |
| --- | --- | --- | --- | --- | --- |
| S2 | Ge1 | 1 | 210070.307 − 210073.236 = -2.929 | none | -2.93 (r²SCAN) |
| S2 | Ge2 | 1 | 210063.763 − 210073.236 = -9.473 | none | -9.47 (r²SCAN) |
| S2 | Ge3 | 1 | 210079.582 − 210073.236 = +6.346 | none | +6.35 (r²SCAN) |
| S2 | Ge4 | 1 | 210072.701 − 210073.236 = -0.535 | none | -0.54 (r²SCAN) |
| S2 | Ge5 | 1 | 210064.410 − 210073.236 = -8.826 | none | -8.83 (r²SCAN) |
| S2 | Ge6 | 1 | 210070.771 − 210073.236 = -2.465 | none | -2.46 (r²SCAN) |
| S2 | Ge7 | 1 | 210069.202 − 210073.236 = -4.034 | none | -4.03 (r²SCAN) |
| S2 | Ge8 | 1 | 210069.791 − 210073.236 = -3.445 | none | -3.44 (r²SCAN) |
| S2 | Ge9 | 1 | 210071.011 − 210073.236 = -2.225 | none | -2.23 (r²SCAN) |
| S2 | Ge10 | 1 | 210064.771 − 210073.236 = -8.465 | none | -8.46 (r²SCAN) |
| S2 | Ge11 | 1 | 210073.094 − 210073.236 = -0.142 | none | -0.14 (r²SCAN) |
| S2 | Ge12 | 1 | 210077.316 − 210073.236 = +4.080 | none | +4.08 (r²SCAN) |
| S2 | Ge13 | 1 | 210063.845 − 210073.236 = -9.391 | none | -9.39 (r²SCAN) |
| S2 | Ge14 | 1 | 210070.600 − 210073.236 = -2.636 | none | -2.64 (r²SCAN) |
| S2 | Ge15 | 1 | 210069.022 − 210073.236 = -4.214 | none | -4.21 (r²SCAN) |
| S2 | Ge16 | 1 | 210068.784 − 210073.236 = -4.452 | none | -4.45 (r²SCAN) |
| S2 | Ge17 | 1 | 210070.663 − 210073.236 = -2.573 | none | -2.57 (r²SCAN) |
| S2 | Ge18 | 1 | 210065.254 − 210073.236 = -7.982 | none | -7.98 (r²SCAN) |
| S2 | Ge19 | 1 | 210075.237 − 210073.236 = +2.001 | none | +2.00 (r²SCAN) |
| S2 | Ge20 | 1 | 210074.389 − 210073.236 = +1.153 | none | +1.15 (r²SCAN) |
| S2 | Ge21 | 1 | 210064.010 − 210073.236 = -9.226 | none | -9.23 (r²SCAN) |
| S2 | Ge22 | 1 | 210070.562 − 210073.236 = -2.674 | none | -2.67 (r²SCAN) |
| S2 | Ge23 | 1 | 210068.670 − 210073.236 = -4.566 | none | -4.57 (r²SCAN) |
| S2 | Ge24 | 1 | 210069.016 − 210073.236 = -4.220 | none | -4.22 (r²SCAN) |
| TiGe2 | Ge1 | 4 | 210073.236 − 210073.236 = +0.000 | 210006.227 − 210006.227 = +0.000 | 0 (by definition) |
| BaGe2 | Ge1 | 8 | 210078.233 − 210073.236 = +4.997 | 210013.117 − 210006.227 = +6.890 | +5.94 ± 0.95 |
| BaGe2 | Ge2 | 4 | 210083.252 − 210073.236 = +10.016 | 210018.613 − 210006.227 = +12.386 | +11.20 ± 1.18 |
| BaGe2 | Ge3 | 4 | 210077.524 − 210073.236 = +4.288 | 210012.377 − 210006.227 = +6.150 | +5.22 ± 0.93 |
| Ti5Ge4 | Ge1 | 4 | 210063.388 − 210073.236 = -9.848 | none | -9.85 (r²SCAN) |
| Ti5Ge4 | Ge2 | 4 | 210062.810 − 210073.236 = -10.426 | none | -10.43 (r²SCAN) |
| Ti5Ge4 | Ge3 | 8 | 210064.695 − 210073.236 = -8.541 | none | -8.54 (r²SCAN) |

Among the sites of Ge in S2, Ge2 and Ge3 lie farthest apart in density, and so in isomer shift. Their difference is 210063.763 − 210079.582 = -15.819 e/Å³ in r²SCAN. Between S2 and a competing phase, the two sites of Ge in the table that an isomer shift would separate least are Ge10 of S2 and Ge3 of Ti5Ge4. Their difference is 210064.771 − 210064.695 = +0.076 e/Å³ in r²SCAN.

The field gradient sets the quadrupole splitting, and our DFT code's is a second program's value to set beside VASP's. Each atom's tensor above is diagonalised by itself, and the site's eigenvalues are named so that |Vzz| ≥ |Vyy| ≥ |Vxx|. The asymmetry is η = (Vxx − Vyy)/Vzz. The eigenvalues are in 10²¹ V/m².

| Phase | Site | Functional | Vxx | Vyy | Vzz | η |
| --- | --- | --- | --- | --- | --- | --- |
| S2 | Ge1 | r²SCAN | -2.356 | -6.176 | +8.532 | (-2.356 − (-6.176))/8.532 = 0.448 |
| S2 | Ge2 | r²SCAN | -0.393 | -4.404 | +4.797 | (-0.393 − (-4.404))/4.797 = 0.836 |
| S2 | Ge3 | r²SCAN | +4.111 | +7.398 | -11.509 | (4.111 − 7.398)/(-11.509) = 0.286 |
| S2 | Ge4 | r²SCAN | +2.927 | +3.299 | -6.226 | (2.927 − 3.299)/(-6.226) = 0.060 |
| S2 | Ge5 | r²SCAN | +1.323 | +4.800 | -6.123 | (1.323 − 4.800)/(-6.123) = 0.568 |
| S2 | Ge6 | r²SCAN | -1.210 | -8.102 | +9.312 | (-1.210 − (-8.102))/9.312 = 0.740 |
| S2 | Ge7 | r²SCAN | +4.215 | +5.112 | -9.326 | (4.215 − 5.112)/(-9.326) = 0.096 |
| S2 | Ge8 | r²SCAN | +4.288 | +5.066 | -9.354 | (4.288 − 5.066)/(-9.354) = 0.083 |
| S2 | Ge9 | r²SCAN | -1.658 | -7.923 | +9.581 | (-1.658 − (-7.923))/9.581 = 0.654 |
| S2 | Ge10 | r²SCAN | -1.178 | -5.022 | +6.200 | (-1.178 − (-5.022))/6.200 = 0.620 |
| S2 | Ge11 | r²SCAN | +0.457 | +10.169 | -10.626 | (0.457 − 10.169)/(-10.626) = 0.914 |
| S2 | Ge12 | r²SCAN | -0.381 | -6.736 | +7.117 | (-0.381 − (-6.736))/7.117 = 0.893 |
| S2 | Ge13 | r²SCAN | +1.514 | +3.123 | -4.637 | (1.514 − 3.123)/(-4.637) = 0.347 |
| S2 | Ge14 | r²SCAN | -1.101 | -8.217 | +9.318 | (-1.101 − (-8.217))/9.318 = 0.764 |
| S2 | Ge15 | r²SCAN | +4.298 | +5.470 | -9.768 | (4.298 − 5.470)/(-9.768) = 0.120 |
| S2 | Ge16 | r²SCAN | +4.474 | +5.339 | -9.813 | (4.474 − 5.339)/(-9.813) = 0.088 |
| S2 | Ge17 | r²SCAN | -0.130 | -8.670 | +8.800 | (-0.130 − (-8.670))/8.800 = 0.970 |
| S2 | Ge18 | r²SCAN | -1.314 | -5.148 | +6.461 | (-1.314 − (-5.148))/6.461 = 0.593 |
| S2 | Ge19 | r²SCAN | +6.211 | +8.117 | -14.329 | (6.211 − 8.117)/(-14.329) = 0.133 |
| S2 | Ge20 | r²SCAN | +1.307 | +8.170 | -9.477 | (1.307 − 8.170)/(-9.477) = 0.724 |
| S2 | Ge21 | r²SCAN | +2.163 | +3.963 | -6.126 | (2.163 − 3.963)/(-6.126) = 0.294 |
| S2 | Ge22 | r²SCAN | -0.924 | -8.417 | +9.341 | (-0.924 − (-8.417))/9.341 = 0.802 |
| S2 | Ge23 | r²SCAN | +4.816 | +5.870 | -10.686 | (4.816 − 5.870)/(-10.686) = 0.099 |
| S2 | Ge24 | r²SCAN | +4.254 | +5.141 | -9.395 | (4.254 − 5.141)/(-9.395) = 0.094 |
| TiGe2 | Ge1 | r²SCAN | +2.830 | +7.329 | -10.158 | (2.830 − 7.329)/(-10.158) = 0.443 |
| TiGe2 | Ge1 | HSE06 | +2.984 | +7.384 | -10.369 | (2.984 − 7.384)/(-10.369) = 0.424 |
| BaGe2 | Ge1 | r²SCAN | +0.926 | +1.469 | -2.395 | (0.926 − 1.469)/(-2.395) = 0.227 |
| BaGe2 | Ge1 | HSE06 | +0.629 | +1.512 | -2.142 | (0.629 − 1.512)/(-2.142) = 0.412 |
| BaGe2 | Ge2 | r²SCAN | +1.372 | +1.574 | -2.946 | (1.372 − 1.574)/(-2.946) = 0.069 |
| BaGe2 | Ge2 | HSE06 | +1.713 | +1.792 | -3.505 | (1.713 − 1.792)/(-3.505) = 0.023 |
| BaGe2 | Ge3 | r²SCAN | +1.919 | +1.942 | -3.861 | (1.919 − 1.942)/(-3.861) = 0.006 |
| BaGe2 | Ge3 | HSE06 | +1.301 | +2.335 | -3.636 | (1.301 − 2.335)/(-3.636) = 0.284 |
| Ti5Ge4 | Ge1 | r²SCAN | -1.340 | -7.735 | +9.075 | (-1.340 − (-7.735))/9.075 = 0.705 |
| Ti5Ge4 | Ge2 | r²SCAN | -2.645 | -3.595 | +6.240 | (-2.645 − (-3.595))/6.240 = 0.152 |
| Ti5Ge4 | Ge3 | r²SCAN | +1.284 | +7.082 | -8.365 | (1.284 − 7.082)/(-8.365) = 0.693 |

Taken together, the runs give these gradients.

| Phase | Site | Atoms | Vzz (10²¹ V/m²) | η |
| --- | --- | --- | --- | --- |
| S2 | Ge1 | 1 | +8.53 (r²SCAN) | 0.45 (r²SCAN) |
| S2 | Ge2 | 1 | +4.80 (r²SCAN) | 0.84 (r²SCAN) |
| S2 | Ge3 | 1 | -11.51 (r²SCAN) | 0.29 (r²SCAN) |
| S2 | Ge4 | 1 | -6.23 (r²SCAN) | 0.06 (r²SCAN) |
| S2 | Ge5 | 1 | -6.12 (r²SCAN) | 0.57 (r²SCAN) |
| S2 | Ge6 | 1 | +9.31 (r²SCAN) | 0.74 (r²SCAN) |
| S2 | Ge7 | 1 | -9.33 (r²SCAN) | 0.10 (r²SCAN) |
| S2 | Ge8 | 1 | -9.35 (r²SCAN) | 0.08 (r²SCAN) |
| S2 | Ge9 | 1 | +9.58 (r²SCAN) | 0.65 (r²SCAN) |
| S2 | Ge10 | 1 | +6.20 (r²SCAN) | 0.62 (r²SCAN) |
| S2 | Ge11 | 1 | -10.63 (r²SCAN) | 0.91 (r²SCAN) |
| S2 | Ge12 | 1 | +7.12 (r²SCAN) | 0.89 (r²SCAN) |
| S2 | Ge13 | 1 | -4.64 (r²SCAN) | 0.35 (r²SCAN) |
| S2 | Ge14 | 1 | +9.32 (r²SCAN) | 0.76 (r²SCAN) |
| S2 | Ge15 | 1 | -9.77 (r²SCAN) | 0.12 (r²SCAN) |
| S2 | Ge16 | 1 | -9.81 (r²SCAN) | 0.09 (r²SCAN) |
| S2 | Ge17 | 1 | +8.80 (r²SCAN) | 0.97 (r²SCAN) |
| S2 | Ge18 | 1 | +6.46 (r²SCAN) | 0.59 (r²SCAN) |
| S2 | Ge19 | 1 | -14.33 (r²SCAN) | 0.13 (r²SCAN) |
| S2 | Ge20 | 1 | -9.48 (r²SCAN) | 0.72 (r²SCAN) |
| S2 | Ge21 | 1 | -6.13 (r²SCAN) | 0.29 (r²SCAN) |
| S2 | Ge22 | 1 | +9.34 (r²SCAN) | 0.80 (r²SCAN) |
| S2 | Ge23 | 1 | -10.69 (r²SCAN) | 0.10 (r²SCAN) |
| S2 | Ge24 | 1 | -9.39 (r²SCAN) | 0.09 (r²SCAN) |
| TiGe2 | Ge1 | 4 | -10.26 ± 0.11 | 0.43 ± 0.01 |
| BaGe2 | Ge1 | 8 | -2.27 ± 0.13 | 0.32 ± 0.09 |
| BaGe2 | Ge2 | 4 | -3.23 ± 0.28 | 0.05 ± 0.02 |
| BaGe2 | Ge3 | 4 | -3.75 ± 0.11 | 0.14 ± 0.14 |
| Ti5Ge4 | Ge1 | 4 | +9.07 (r²SCAN) | 0.70 (r²SCAN) |
| Ti5Ge4 | Ge2 | 4 | +6.24 (r²SCAN) | 0.15 (r²SCAN) |
| Ti5Ge4 | Ge3 | 8 | -8.37 (r²SCAN) | 0.69 (r²SCAN) |

The DFT code runs printed above had no spin, so they give no magnetic field at a nucleus.

### Pictures

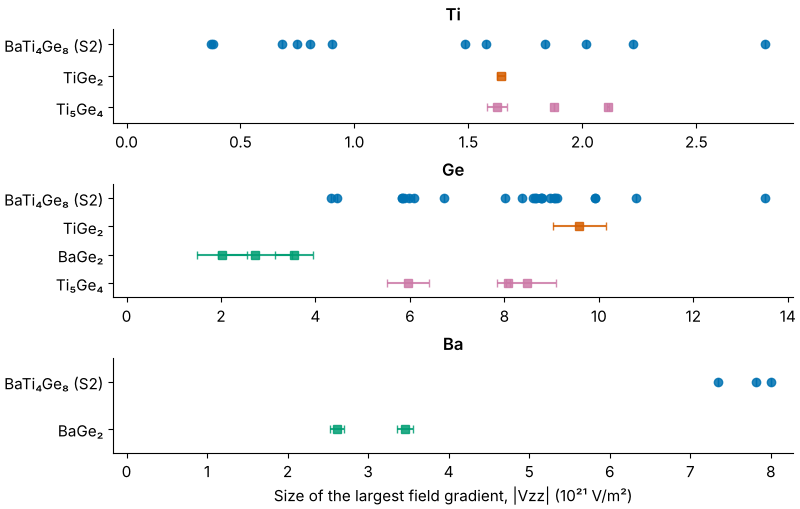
The size of the largest principal field gradient, |Vzz|, at each site of BaTi4Ge8 (S2), as circles, and of its competing phases, as squares, in VASP's r²SCAN. A bar is the change to LAK. Each element has its own scale.

Each is the whole time from the start to the converged result. Like runs can differ several times over from one machine to another.

```
Our DFT code, r²SCAN, densities at the nuclei, BaTi4Ge8 (S2), 39 atoms, 500 eV, 9×3×2 k-points: 3.0 min on 16 virtual CPU cores (Intel(R) Xeon(R) Processor @ 2.30GHz)
Our DFT code, r²SCAN, densities at the nuclei, TiGe2, 6 atoms, 500 eV, 8×8×7 k-points: 0.15 min on 16 virtual CPU cores (Intel(R) Xeon(R) Processor @ 2.50GHz)
Our DFT code, HSE06, densities at the nuclei, TiGe2, 6 atoms, 500 eV, 6×6×5 k-points: 1.2 min on 16 virtual CPU cores (Intel(R) Xeon(R) Processor @ 2.50GHz)
Our DFT code, r²SCAN, densities at the nuclei, BaGe2, 24 atoms, 500 eV, 3×2×2 k-points: 0.37 min on 16 virtual CPU cores (Intel(R) Xeon(R) Processor @ 2.50GHz)
Our DFT code, HSE06, densities at the nuclei, BaGe2, 24 atoms, 500 eV, 3×2×2 k-points: 8.3 min on 16 virtual CPU cores (Intel(R) Xeon(R) Processor @ 2.50GHz)
Our DFT code, r²SCAN, densities at the nuclei, Ti5Ge4, 36 atoms, 500 eV, 5×5×3 k-points: 0.72 min on 16 virtual CPU cores (Intel(R) Xeon(R) Processor @ 2.30GHz)
```

Further known sources of error: the mesh of k-points or wave vectors; the PAW files or their frozen cores.

## Core-level photoemission of BaTi4Ge8, polymorph S2

A core electron's binding energy is the cost of taking it out, and has two parts. The first is the depth of its level in the ground state, which follows the electrostatic potential at the atom. The second is the energy that the other electrons gain as they screen the hole. The second's change between crystals can outweigh the first's, so both are calculated. What the hole adds to the depth is E(hole) − E(ground) + the level in that supercell + the images' correction, or in a metal less the Fermi level in place of that correction. Softer PAW files move the zero of all levels, so a supercell's level differs from that in the crystal's own cell.

The depths come from the crystal's own cell, in r²SCAN at a cutoff of 500 eV, on the structure that r²SCAN+rVV10 relaxed. They are repeated in LAK, a meta-GGA of another design, for an error bar. A level includes exchange and correlation, and feels the potential over its own shell, so its shifts differ from shell to shell, and from those of the electrostatic potential at the core. The holes are made one at a time in supercells, in the same functional at 450 eV with the atoms held, and with softer PAW files for the atoms that only screen. They are made on sites that are picked to differ in depth and in neighbours, and each other site takes the screening of the one that is most like it in both.

Every energy with a hole holds a constant of that atom's PAW file, so the sums below aren't binding energies, and only their differences between crystals or sites have meaning. Each crystal's energies are counted from its own valence top, or from its Fermi level if it has no gap. A spectrometer counts from the Fermi level, whose place in a gap depends on the sample, so a measurement would shift all of one insulator's lines together, and their spacings are the safer test. Spin–orbit partners, multiplets and satellites aren't calculated.

Polymorph S2 has the space group Cm and 39 atoms in its cell. Taken as metals: BaTi4Ge8, TiGe2, Ti5Ge4.

For reference, TiGe2, BaGe2 and Ti5Ge4 are relaxed in the same way and put through the same calculation. They made up the lowest mixture of competing phases at 0 K in the learned potential of the structure search. DFT may favour another mixture, so a sample that split could hold other phases, with other spectra.

### BaTi4Ge8, polymorph S2

Within 0.02 Å its space group is Cm, and its cell of 39 atoms has these vectors in Å, which fix x, y and z: a₁ = (0.0000, 3.6902, 0.0000); a₂ = (-0.0601, 0.0000, 10.9195); a₃ = (17.8870, -1.8451, 0.0147). Each atom's number in VASP's tables for this cell (a supercell has its own), its site and its fractional coordinates are:

(This output is printed above, under “Field gradients at the nuclei of BaTi4Ge8, polymorph S2”.)

(This table is printed above, under “Field gradients at the nuclei of BaTi4Ge8, polymorph S2”.)

The ground state in r²SCAN, on a 9×3×2 mesh, where the Fermi level is at 6.8987 eV. Its core levels, by atom, are:

```
       N       E                     dE             d eps       ncg     rms          rms(c)
DAV:  18    -0.615356207189E+03   -0.72313E-06   -0.23769E-05  8712   0.403E-02
   1 F= -.61535621E+03 E0= -.61531483E+03  d E =-.827618E-01

the core state eigenenergies are
   1-  1s  -4902.3554  2s   -539.3480  2p   -447.2668
   2-  1s  -4902.2306  2s   -539.2582  2p   -447.1736
   3-  1s  -4902.0180  2s   -539.0865  2p   -446.9981
   4-  1s  -4902.2642  2s   -539.2624  2p   -447.1808
   5-  1s  -4902.2172  2s   -539.2267  2p   -447.1440
   6-  1s  -4902.2342  2s   -539.2592  2p   -447.1748
   7-  1s  -4902.2386  2s   -539.2836  2p   -447.1973
   8-  1s  -4902.2627  2s   -539.2647  2p   -447.1827
   9-  1s  -4901.9735  2s   -539.0055  2p   -446.9208
  10-  1s  -4902.2458  2s   -539.2716  2p   -447.1872
  11-  1s  -4902.3631  2s   -539.3821  2p   -447.2982
  12-  1s  -4902.2554  2s   -539.2550  2p   -447.1731
  13-  1s -11017.1002  2s  -1382.5541  2p  -1210.8141  3s   -166.1482  3p   -112.4944
       3d    -24.1241
  14-  1s -11016.9815  2s  -1382.4671  2p  -1210.7211  3s   -166.1753  3p   -112.5258
       3d    -24.1747
  15-  1s -11017.7039  2s  -1383.1047  2p  -1211.3742  3s   -166.5287  3p   -112.8684
       3d    -24.4685
  16-  1s -11016.8966  2s  -1382.3635  2p  -1210.6240  3s   -165.9025  3p   -112.2473
       3d    -23.8784
  17-  1s -11016.8868  2s  -1382.3605  2p  -1210.6182  3s   -165.9717  3p   -112.3185
       3d    -23.9559
  18-  1s -11017.2342  2s  -1382.6941  2p  -1210.9528  3s   -166.3173  3p   -112.6648
       3d    -24.2991
  19-  1s -11017.3553  2s  -1382.7852  2p  -1211.0476  3s   -166.3640  3p   -112.7089
       3d    -24.3283
  20-  1s -11017.4191  2s  -1382.8471  2p  -1211.1097  3s   -166.4253  3p   -112.7701
       3d    -24.3891
  21-  1s -11017.0576  2s  -1382.5018  2p  -1210.7645  3s   -166.0313  3p   -112.3750
       3d    -23.9966
  22-  1s -11017.0340  2s  -1382.5115  2p  -1210.7669  3s   -166.1929  3p   -112.5423
       3d    -24.1864
  23-  1s -11016.9303  2s  -1382.3940  2p  -1210.6549  3s   -165.9312  3p   -112.2760
       3d    -23.9060
  24-  1s -11017.5297  2s  -1382.9430  2p  -1211.2106  3s   -166.3971  3p   -112.7379
       3d    -24.3442
  25-  1s -11016.8720  2s  -1382.3538  2p  -1210.6094  3s   -166.0134  3p   -112.3621
       3d    -24.0061
  26-  1s -11017.2109  2s  -1382.6688  2p  -1210.9280  3s   -166.2806  3p   -112.6275
       3d    -24.2602
  27-  1s -11017.3034  2s  -1382.7374  2p  -1210.9992  3s   -166.3252  3p   -112.6705
       3d    -24.2921
  28-  1s -11017.3435  2s  -1382.7766  2p  -1211.0382  3s   -166.3710  3p   -112.7165
       3d    -24.3383
  29-  1s -11017.0835  2s  -1382.5253  2p  -1210.7881  3s   -166.0561  3p   -112.3997
       3d    -24.0206
  30-  1s -11017.0841  2s  -1382.5542  2p  -1210.8108  3s   -166.2149  3p   -112.5634
       3d    -24.2034
  31-  1s -11017.4004  2s  -1382.8325  2p  -1211.0973  3s   -166.3264  3p   -112.6689
       3d    -24.2843
  32-  1s -11017.3232  2s  -1382.7583  2p  -1211.0226  3s   -166.2610  3p   -112.6039
       3d    -24.2209
  33-  1s -11016.9235  2s  -1382.3948  2p  -1210.6525  3s   -166.0091  3p   -112.3559
       3d    -23.9928
  34-  1s -11017.2121  2s  -1382.6672  2p  -1210.9269  3s   -166.2693  3p   -112.6158
       3d    -24.2468
  35-  1s -11017.2526  2s  -1382.6894  2p  -1210.9508  3s   -166.2832  3p   -112.6287
       3d    -24.2516
  36-  1s -11017.3996  2s  -1382.8275  2p  -1211.0900  3s   -166.4089  3p   -112.7538
       3d    -24.3729
  37-  1s -37374.2818  2s  -5926.6733  2p  -5320.1260  3s  -1253.9355  3p  -1058.3181
       3d   -774.5833  4s   -242.0784  4p   -178.3721  4d    -85.3459
  38-  1s -37374.6401  2s  -5927.0315  2p  -5320.4848  3s  -1254.2819  3p  -1058.6646
       3d   -774.9314  4s   -242.4058  4p   -178.6980  4d    -85.6691
  39-  1s -37374.2103  2s  -5926.6013  2p  -5320.0539  3s  -1253.8640  3p  -1058.2465
       3d   -774.5117  4s   -242.0077  4p   -178.3015  4d    -85.2754
```

The ground state in LAK, on a 9×3×2 mesh, where the Fermi level is at 7.1795 eV. Its core levels, by atom, are:

```
       N       E                     dE             d eps       ncg     rms          rms(c)
DAV:  17     0.351527340979E+03   -0.16015E-06   -0.42308E-05  8968   0.445E-02
   1 F= 0.35152734E+03 E0= 0.35156775E+03  d E =-.808191E-01

the core state eigenenergies are
   1-  1s  -4910.3885  2s   -543.0537  2p   -451.3063
   2-  1s  -4910.2700  2s   -542.9733  2p   -451.2225
   3-  1s  -4910.0519  2s   -542.7978  2p   -451.0434
   4-  1s  -4910.3006  2s   -542.9723  2p   -451.2244
   5-  1s  -4910.2435  2s   -542.9249  2p   -451.1762
   6-  1s  -4910.2727  2s   -542.9732  2p   -451.2227
   7-  1s  -4910.2647  2s   -542.9848  2p   -451.2325
   8-  1s  -4910.2992  2s   -542.9747  2p   -451.2265
   9-  1s  -4909.9971  2s   -542.7037  2p   -450.9530
  10-  1s  -4910.2831  2s   -542.9843  2p   -451.2337
  11-  1s  -4910.3974  2s   -543.0922  2p   -451.3420
  12-  1s  -4910.2904  2s   -542.9636  2p   -451.2156
  13-  1s -11029.9701  2s  -1388.8584  2p  -1217.8818  3s   -169.1295  3p   -115.1391
       3d    -25.8669
  14-  1s -11029.9050  2s  -1388.8169  2p  -1217.8351  3s   -169.1866  3p   -115.1985
       3d    -25.9360
  15-  1s -11030.4650  2s  -1389.3129  2p  -1218.3443  3s   -169.4372  3p   -115.4429
       3d    -26.1496
  16-  1s -11029.7298  2s  -1388.6350  2p  -1217.6591  3s   -168.8643  3p   -114.8739
       3d    -25.6050
  17-  1s -11029.7758  2s  -1388.6801  2p  -1217.7021  3s   -168.9626  3p   -114.9719
       3d    -25.7029
  18-  1s -11030.1332  2s  -1389.0232  2p  -1218.0456  3s   -169.3165  3p   -115.3268
       3d    -26.0551
  19-  1s -11030.2346  2s  -1389.0985  2p  -1218.1240  3s   -169.3497  3p   -115.3575
       3d    -26.0742
  20-  1s -11030.2993  2s  -1389.1613  2p  -1218.1869  3s   -169.4112  3p   -115.4190
       3d    -26.1350
  21-  1s -11029.9163  2s  -1388.7961  2p  -1217.8223  3s   -169.0068  3p   -115.0145
       3d    -25.7359
  22-  1s -11029.9585  2s  -1388.8627  2p  -1217.8823  3s   -169.2066  3p   -115.2178
       3d    -25.9513
  23-  1s -11029.7428  2s  -1388.6453  2p  -1217.6696  3s   -168.8729  3p   -114.8824
       3d    -25.6130
  24-  1s -11030.3095  2s  -1389.1686  2p  -1218.1982  3s   -169.3206  3p   -115.3272
       3d    -26.0391
  25-  1s -11029.7659  2s  -1388.6773  2p  -1217.6971  3s   -169.0051  3p   -115.0159
       3d    -25.7520
  26-  1s -11030.1089  2s  -1388.9968  2p  -1218.0197  3s   -169.2787  3p   -115.2885
       3d    -26.0152
  27-  1s -11030.1837  2s  -1389.0515  2p  -1218.0765  3s   -169.3116  3p   -115.3198
       3d    -26.0384
  28-  1s -11030.2199  2s  -1389.0870  2p  -1218.1117  3s   -169.3532  3p   -115.3615
       3d    -26.0800
  29-  1s -11029.9513  2s  -1388.8278  2p  -1217.8541  3s   -169.0378  3p   -115.0453
       3d    -25.7647
  30-  1s -11030.0084  2s  -1388.9057  2p  -1217.9265  3s   -169.2298  3p   -115.2402
       3d    -25.9701
  31-  1s -11030.2050  2s  -1389.0788  2p  -1218.1063  3s   -169.2648  3p   -115.2725
       3d    -25.9915
  32-  1s -11030.1358  2s  -1389.0126  2p  -1218.0396  3s   -169.2069  3p   -115.2148
       3d    -25.9352
  33-  1s -11029.8264  2s  -1388.7270  2p  -1217.7491  3s   -169.0102  3p   -115.0193
       3d    -25.7485
  34-  1s -11030.1088  2s  -1388.9940  2p  -1218.0175  3s   -169.2665  3p   -115.2760
       3d    -26.0011
  35-  1s -11030.1328  2s  -1389.0032  2p  -1218.0278  3s   -169.2691  3p   -115.2775
       3d    -25.9973
  36-  1s -11030.2770  2s  -1389.1391  2p  -1218.1646  3s   -169.3926  3p   -115.4004
       3d    -26.1164
  37-  1s -37400.2416  2s  -5941.5140  2p  -5336.1726  3s  -1259.7722  3p  -1064.3842
       3d   -781.5605  4s   -245.1442  4p   -181.3283  4d    -87.8330
  38-  1s -37400.6291  2s  -5941.9003  2p  -5336.5597  3s  -1260.1456  3p  -1064.7576
       3d   -781.9356  4s   -245.4971  4p   -181.6801  4d    -88.1836
  39-  1s -37400.1538  2s  -5941.4261  2p  -5336.0846  3s  -1259.6852  3p  -1064.2971
       3d   -781.4734  4s   -245.0585  4p   -181.2427  4d    -87.7474
```

A level's depth is the Fermi level less its own energy:

| Site | Shell | Depth in r²SCAN (eV) | Depth in LAK (eV) |
| --- | --- | --- | --- |
| Ti1 | 2p | 454.166 | 458.486 |
| Ti2 | 2p | 454.072 | 458.402 |
| Ti3 | 2p | 453.897 | 458.223 |
| Ti4 | 2p | 454.080 | 458.404 |
| Ti5 | 2p | 454.043 | 458.356 |
| Ti6 | 2p | 454.074 | 458.402 |
| Ti7 | 2p | 454.096 | 458.412 |
| Ti8 | 2p | 454.081 | 458.406 |
| Ti9 | 2p | 453.820 | 458.132 |
| Ti10 | 2p | 454.086 | 458.413 |
| Ti11 | 2p | 454.197 | 458.521 |
| Ti12 | 2p | 454.072 | 458.395 |
| Ge1 | 3d | 31.023 | 33.046 |
| Ge2 | 3d | 31.073 | 33.115 |
| Ge3 | 3d | 31.367 | 33.329 |
| Ge4 | 3d | 30.777 | 32.784 |
| Ge5 | 3d | 30.855 | 32.882 |
| Ge6 | 3d | 31.198 | 33.235 |
| Ge7 | 3d | 31.227 | 33.254 |
| Ge8 | 3d | 31.288 | 33.314 |
| Ge9 | 3d | 30.895 | 32.915 |
| Ge10 | 3d | 31.085 | 33.131 |
| Ge11 | 3d | 30.805 | 32.792 |
| Ge12 | 3d | 31.243 | 33.219 |
| Ge13 | 3d | 30.905 | 32.931 |
| Ge14 | 3d | 31.159 | 33.195 |
| Ge15 | 3d | 31.191 | 33.218 |
| Ge16 | 3d | 31.237 | 33.259 |
| Ge17 | 3d | 30.919 | 32.944 |
| Ge18 | 3d | 31.102 | 33.150 |
| Ge19 | 3d | 31.183 | 33.171 |
| Ge20 | 3d | 31.120 | 33.115 |
| Ge21 | 3d | 30.892 | 32.928 |
| Ge22 | 3d | 31.146 | 33.181 |
| Ge23 | 3d | 31.150 | 33.177 |
| Ge24 | 3d | 31.272 | 33.296 |
| Ba1 | 3d | 781.482 | 788.740 |
| Ba2 | 3d | 781.830 | 789.115 |
| Ba3 | 3d | 781.410 | 788.653 |

Its holes are made in a supercell of 117 atoms, in which a hole's images lie at least 11.1 Å away. It has no gap, so the electron stays in the cell, at the Fermi level.

A hole in Ti6's 2p shell, on a 3×3×2 mesh. The settings with the hole are below, and then the last cycles without it and with it.

```
ENCUT = 450
LREAL = Auto
NBANDS = 423
ISMEAR = 0
SIGMA = 0.1
NELECT = 741.0
METAGGA = R2SCAN
ICORELEVEL = 2
CLNT = 1
CLN = 2
CLL = 1
CLZ = 1

       N       E                     dE             d eps       ncg     rms          rms(c)
DAV:  16    -0.175471128768E+04    0.66890E-04   -0.18853E-03 10504   0.112E-01    0.748E-02
DAV:  17    -0.175471125845E+04    0.29225E-04   -0.68043E-04  8080   0.772E-02
   1 F= -.17547113E+04 E0= -.17545872E+04  d E =-.248041E+00
the core state eigenenergies are
   1-  1s  -4903.2808  2s   -540.3337  2p   -448.2459

       N       E                     dE             d eps       ncg     rms          rms(c)
DAV:  16    -0.199820005706E+04   -0.47320E-03   -0.10782E-03 10272   0.905E-02    0.197E-01
DAV:  17    -0.199820003222E+04    0.24846E-04   -0.16297E-04  5992   0.527E-02
   1 F= -.19982000E+04 E0= -.19980760E+04  d E =-.248154E+00
```

VASP's list of core levels for the supercell without the hole has it at -448.2459 eV, and that run has its Fermi level at 5.7837 eV. So the hole adds (-1998.076) − (-1754.587) + (-448.246) − (5.784) = -697.518 eV to the level's depth.

A hole in Ti9's 2p shell, on a 3×3×2 mesh. The settings with the hole are below, and then the last cycles without it and with it.

```
ENCUT = 450
LREAL = Auto
NBANDS = 423
ISMEAR = 0
SIGMA = 0.1
NELECT = 741.0
METAGGA = R2SCAN
ICORELEVEL = 2
CLNT = 1
CLN = 2
CLL = 1
CLZ = 1

       N       E                     dE             d eps       ncg     rms          rms(c)
DAV:  15    -0.175471311755E+04   -0.54328E-04   -0.23678E-03 10576   0.115E-01    0.940E-02
DAV:  16    -0.175471305095E+04    0.66603E-04   -0.53292E-04  7464   0.810E-02
   1 F= -.17547131E+04 E0= -.17545891E+04  d E =-.247936E+00
the core state eigenenergies are
   1-  1s  -4903.0174  2s   -540.0751  2p   -447.9873

       N       E                     dE             d eps       ncg     rms          rms(c)
DAV:  14    -0.199835672315E+04    0.18763E-03   -0.74213E-04  7864   0.102E-01    0.540E-02
DAV:  15    -0.199835676441E+04   -0.41258E-04   -0.33026E-04  6912   0.499E-02
   1 F= -.19983568E+04 E0= -.19982307E+04  d E =-.252134E+00
```

VASP's list of core levels for the supercell without the hole has it at -447.9873 eV, and that run has its Fermi level at 5.7841 eV. So the hole adds (-1998.231) − (-1754.589) + (-447.987) − (5.784) = -697.413 eV to the level's depth.

A hole in Ge2's 3d shell, on a 3×3×2 mesh. The settings with the hole are below, and then the last cycles without it and with it.

```
ENCUT = 450
LREAL = Auto
NBANDS = 422
ISMEAR = 0
SIGMA = 0.1
METAGGA = R2SCAN
ICORELEVEL = 2
CLNT = 2
CLN = 3
CLL = 2
CLZ = 1
NELECT = 739.0

       N       E                     dE             d eps       ncg     rms          rms(c)
DAV:  15    -0.175248156025E+04    0.31046E-03   -0.21621E-03  9408   0.967E-02    0.543E-02
DAV:  16    -0.175248155782E+04    0.24237E-05   -0.49236E-04  7560   0.534E-02
   1 F= -.17524816E+04 E0= -.17523576E+04  d E =-.248006E+00
the core state eigenenergies are
  37-  1s -11018.1203  2s  -1383.6059  2p  -1211.8598  3s   -167.3135  3p   -113.6639
       3d    -25.3127

       N       E                     dE             d eps       ncg     rms          rms(c)
DAV:  14    -0.176541157071E+04    0.32648E-03   -0.15305E-03  9744   0.781E-02    0.798E-02
DAV:  15    -0.176541153636E+04    0.34352E-04   -0.53428E-04  7760   0.394E-02
   1 F= -.17654115E+04 E0= -.17652909E+04  d E =-.241342E+00
```

VASP's list of core levels for the supercell without the hole has it at -25.3127 eV, and that run has its Fermi level at 5.7641 eV. So the hole adds (-1765.291) − (-1752.358) + (-25.313) − (5.764) = -44.010 eV to the level's depth.

A hole in Ge20's 3d shell, on a 3×3×2 mesh. The settings with the hole are below, and then the last cycles without it and with it.

```
ENCUT = 450
LREAL = Auto
NBANDS = 422
ISMEAR = 0
SIGMA = 0.1
METAGGA = R2SCAN
ICORELEVEL = 2
CLNT = 2
CLN = 3
CLL = 2
CLZ = 1
NELECT = 739.0

       N       E                     dE             d eps       ncg     rms          rms(c)
DAV:  15    -0.175248256720E+04    0.31590E-03   -0.21668E-03  9312   0.968E-02    0.552E-02
DAV:  16    -0.175248256238E+04    0.48163E-05   -0.49846E-04  7544   0.537E-02
   1 F= -.17524826E+04 E0= -.17523586E+04  d E =-.248006E+00
the core state eigenenergies are
  37-  1s -11018.4573  2s  -1383.8935  2p  -1212.1576  3s   -167.3984  3p   -113.7414
       3d    -25.3589

       N       E                     dE             d eps       ncg     rms          rms(c)
DAV:  12    -0.176537424643E+04    0.27678E-03   -0.19802E-03  9664   0.735E-02    0.975E-02
DAV:  13    -0.176537421253E+04    0.33907E-04   -0.98121E-04  9584   0.530E-02
   1 F= -.17653742E+04 E0= -.17652515E+04  d E =-.245408E+00
```

VASP's list of core levels for the supercell without the hole has it at -25.3589 eV, and that run has its Fermi level at 5.7641 eV. So the hole adds (-1765.252) − (-1752.359) + (-25.359) − (5.764) = -44.016 eV to the level's depth.

The hole in Ba1 gave nothing, since the electrons didn't settle.

A hole in Ba2's 3d shell, on a 3×3×2 mesh. The settings with the hole are below, and then the last cycles without it and with it.

```
ENCUT = 450
LREAL = Auto
NBANDS = 422
ISMEAR = 0
SIGMA = 0.1
METAGGA = R2SCAN
ICORELEVEL = 2
CLNT = 3
CLN = 3
CLL = 2
CLZ = 1
NELECT = 739.0

       N       E                     dE             d eps       ncg     rms          rms(c)
DAV:  14    -0.175391200734E+04    0.26717E-03   -0.32110E-03 11565   0.140E-01    0.120E-01
DAV:  15    -0.175391189083E+04    0.11651E-03   -0.11487E-03  9660   0.798E-02
   1 F= -.17539119E+04 E0= -.17537879E+04  d E =-.248068E+00
the core state eigenenergies are
 109-  1s -37375.7288  2s  -5928.1199  2p  -5321.5733  3s  -1255.3702  3p  -1059.7528
       3d   -776.0197  4s   -243.4937  4p   -179.7859  4d    -86.7568

       N       E                     dE             d eps       ncg     rms          rms(c)
DAV:  90    -0.178155850315E+04    0.44369E-03   -0.35502E-04  6645   0.276E-02    0.123E+00
DAV:  91    -0.178155841073E+04    0.92425E-04   -0.24411E-05  5415   0.994E-03
   1 F= -.17815584E+04 E0= -.17814314E+04  d E =-.254048E+00
```

VASP's list of core levels for the supercell without the hole has it at -776.0197 eV, and that run has its Fermi level at 5.8128 eV. So the hole adds (-1781.431) − (-1753.788) + (-776.020) − (5.813) = -809.476 eV to the level's depth.

| Site | Depth (eV) | Hole taken from | What it adds (eV) | Sum (eV) |
| --- | --- | --- | --- | --- |
| Ti1 | 454.166 | Ti9 | -697.413 | -243.248 |
| Ti2 | 454.072 | Ti6 | -697.518 | -243.446 |
| Ti3 | 453.897 | Ti6 | -697.518 | -243.622 |
| Ti4 | 454.080 | Ti9 | -697.413 | -243.334 |
| Ti5 | 454.043 | Ti9 | -697.413 | -243.370 |
| Ti6 | 454.074 | Ti6 | -697.518 | -243.445 |
| Ti7 | 454.096 | Ti6 | -697.518 | -243.422 |
| Ti8 | 454.081 | Ti9 | -697.413 | -243.332 |
| Ti9 | 453.820 | Ti9 | -697.413 | -243.594 |
| Ti10 | 454.086 | Ti6 | -697.518 | -243.432 |
| Ti11 | 454.197 | Ti6 | -697.518 | -243.321 |
| Ti12 | 454.072 | Ti9 | -697.413 | -243.341 |
| Ge1 | 31.023 | Ge2 | -44.010 | -12.987 |
| Ge2 | 31.073 | Ge2 | -44.010 | -12.937 |
| Ge3 | 31.367 | Ge20 | -44.016 | -12.649 |
| Ge4 | 30.777 | Ge20 | -44.016 | -13.239 |
| Ge5 | 30.855 | Ge2 | -44.010 | -13.155 |
| Ge6 | 31.198 | Ge2 | -44.010 | -12.812 |
| Ge7 | 31.227 | Ge2 | -44.010 | -12.783 |
| Ge8 | 31.288 | Ge2 | -44.010 | -12.722 |
| Ge9 | 30.895 | Ge2 | -44.010 | -13.115 |
| Ge10 | 31.085 | Ge2 | -44.010 | -12.925 |
| Ge11 | 30.805 | Ge20 | -44.016 | -13.211 |
| Ge12 | 31.243 | Ge20 | -44.016 | -12.773 |
| Ge13 | 30.905 | Ge2 | -44.010 | -13.105 |
| Ge14 | 31.159 | Ge2 | -44.010 | -12.851 |
| Ge15 | 31.191 | Ge2 | -44.010 | -12.819 |
| Ge16 | 31.237 | Ge2 | -44.010 | -12.773 |
| Ge17 | 30.919 | Ge2 | -44.010 | -13.091 |
| Ge18 | 31.102 | Ge2 | -44.010 | -12.908 |
| Ge19 | 31.183 | Ge20 | -44.016 | -12.833 |
| Ge20 | 31.120 | Ge20 | -44.016 | -12.896 |
| Ge21 | 30.892 | Ge2 | -44.010 | -13.119 |
| Ge22 | 31.146 | Ge2 | -44.010 | -12.865 |
| Ge23 | 31.150 | Ge2 | -44.010 | -12.860 |
| Ge24 | 31.272 | Ge2 | -44.010 | -12.738 |
| Ba1 | 781.482 | Ba2 | -809.476 | -27.994 |
| Ba2 | 781.830 | Ba2 | -809.476 | -27.646 |
| Ba3 | 781.410 | Ba2 | -809.476 | -28.066 |

### TiGe2, a competing phase

Within 0.02 Å its space group is Fddd, and its cell of 6 atoms has these vectors in Å, which fix x, y and z: a₁ = (2.5003, 4.2906, 0.0000); a₂ = (-2.5003, 4.2906, 0.0000); a₃ = (-2.5003, 0.0000, 4.3792). Each atom's number in VASP's tables for this cell (a supercell has its own), its site and its fractional coordinates are:

```
  1 Ti1   0.25000 0.25000 0.50000
  2 Ti1   0.50000 0.50000 0.00000
  3 Ge1   0.91740 0.91740 0.50000
  4 Ge1   0.83260 0.83260 0.00000
  5 Ge1   0.16740 0.16740 0.00000
  6 Ge1   0.58260 0.58260 0.50000
```

(This table is printed above, under “Field gradients at the nuclei of BaTi4Ge8, polymorph S2”.)

The ground state in r²SCAN, on a 9×9×8 mesh, where the Fermi level is at 7.6248 eV. Its core levels, by atom, are:

```
       N       E                     dE             d eps       ncg     rms          rms(c)
DAV:   8    -0.881274425124E+02    0.41685E-07   -0.19937E-06 10724   0.175E-02
   1 F= -.88127443E+02 E0= -.88123303E+02  d E =-.827961E-02

the core state eigenenergies are
   1-  1s  -4901.0951  2s   -538.1416  2p   -446.0555
   2-  1s  -4901.0951  2s   -538.1416  2p   -446.0555
   3-  1s -11016.5430  2s  -1381.9682  2p  -1210.2312  3s   -165.5427  3p   -111.8877
       3d    -23.5058
   4-  1s -11016.5430  2s  -1381.9682  2p  -1210.2312  3s   -165.5427  3p   -111.8877
       3d    -23.5058
   5-  1s -11016.5430  2s  -1381.9682  2p  -1210.2312  3s   -165.5427  3p   -111.8877
       3d    -23.5058
   6-  1s -11016.5430  2s  -1381.9682  2p  -1210.2312  3s   -165.5427  3p   -111.8877
       3d    -23.5058
```

The ground state in LAK, on a 9×9×8 mesh, where the Fermi level is at 7.9110 eV. Its core levels, by atom, are:

```
       N       E                     dE             d eps       ncg     rms          rms(c)
DAV:   8     0.411897239180E+02   -0.23763E-06   -0.60170E-06 11236   0.459E-02
   1 F= 0.41189724E+02 E0= 0.41193720E+02  d E =-.799171E-02

the core state eigenenergies are
   1-  1s  -4909.1239  2s   -541.8477  2p   -450.0955
   2-  1s  -4909.1239  2s   -541.8477  2p   -450.0955
   3-  1s -11029.4184  2s  -1388.2753  2p  -1217.3015  3s   -168.5194  3p   -114.5275
       3d    -25.2427
   4-  1s -11029.4184  2s  -1388.2753  2p  -1217.3015  3s   -168.5194  3p   -114.5275
       3d    -25.2427
   5-  1s -11029.4184  2s  -1388.2753  2p  -1217.3015  3s   -168.5194  3p   -114.5275
       3d    -25.2427
   6-  1s -11029.4184  2s  -1388.2753  2p  -1217.3015  3s   -168.5194  3p   -114.5275
       3d    -25.2427
```

A level's depth is the Fermi level less its own energy:

| Site | Shell | Depth in r²SCAN (eV) | Depth in LAK (eV) |
| --- | --- | --- | --- |
| Ti1 | 2p | 453.680 | 458.006 |
| Ge1 | 3d | 31.131 | 33.154 |

Its holes are made in a supercell of 36 atoms, in which a hole's images lie at least 8.7 Å away. It has no gap, so the electron stays in the cell, at the Fermi level.

A hole in Ti1's 2p shell, on a 5×5×4 mesh. The settings with the hole are below, and then the last cycles without it and with it.

```
ENCUT = 450
LREAL = Auto
NBANDS = 126
ISMEAR = 0
SIGMA = 0.1
NELECT = 219.0
METAGGA = R2SCAN
ICORELEVEL = 2
CLNT = 1
CLN = 2
CLL = 1
CLZ = 1

       N       E                     dE             d eps       ncg     rms          rms(c)
DAV:  10    -0.504066498120E+03    0.13727E-04   -0.59115E-04 11284   0.120E-01    0.333E-02
DAV:  11    -0.504066495746E+03    0.23740E-05   -0.16686E-04  7920   0.832E-02
   1 F= -.50406650E+03 E0= -.50403810E+03  d E =-.567933E-01
the core state eigenenergies are
   1-  1s  -4901.8633  2s   -538.9365  2p   -446.8473

       N       E                     dE             d eps       ncg     rms          rms(c)
DAV:  14    -0.747845175031E+03   -0.60587E-04   -0.94474E-04 11756   0.202E-01    0.695E-02
DAV:  15    -0.747845192841E+03   -0.17811E-04   -0.13378E-04  7280   0.851E-02
   1 F= -.74784519E+03 E0= -.74782173E+03  d E =-.469200E-01
```

VASP's list of core levels for the supercell without the hole has it at -446.8473 eV, and that run has its Fermi level at 6.7832 eV. So the hole adds (-747.822) − (-504.038) + (-446.847) − (6.783) = -697.414 eV to the level's depth.

A hole in Ge1's 3d shell, on a 5×5×4 mesh. The settings with the hole are below, and then the last cycles without it and with it.

```
ENCUT = 450
LREAL = Auto
NBANDS = 125
ISMEAR = 0
SIGMA = 0.1
METAGGA = R2SCAN
ICORELEVEL = 2
CLNT = 2
CLN = 3
CLL = 2
CLZ = 1
NELECT = 217.0

       N       E                     dE             d eps       ncg     rms          rms(c)
DAV:  13    -0.501835827272E+03    0.32768E-03   -0.18401E-03 17508   0.195E-01    0.450E-02
DAV:  14    -0.501835829836E+03   -0.25644E-05   -0.25555E-04 13012   0.816E-02
   1 F= -.50183583E+03 E0= -.50180743E+03  d E =-.568054E-01
the core state eigenenergies are
  13-  1s -11017.4383  2s  -1382.8635  2p  -1211.1266  3s   -166.4379  3p   -112.7829
       3d    -24.4010

       N       E                     dE             d eps       ncg     rms          rms(c)
DAV:  10    -0.514776588469E+03    0.17444E-03   -0.11041E-03 16228   0.142E-01    0.738E-02
DAV:  11    -0.514776591803E+03   -0.33339E-05   -0.22236E-04 12860   0.618E-02
   1 F= -.51477659E+03 E0= -.51475299E+03  d E =-.472089E-01
```

VASP's list of core levels for the supercell without the hole has it at -24.4010 eV, and that run has its Fermi level at 6.7083 eV. So the hole adds (-514.753) − (-501.807) + (-24.401) − (6.708) = -44.055 eV to the level's depth.

| Site | Depth (eV) | Hole taken from | What it adds (eV) | Sum (eV) |
| --- | --- | --- | --- | --- |
| Ti1 | 453.680 | Ti1 | -697.414 | -243.734 |
| Ge1 | 31.131 | Ge1 | -44.055 | -12.924 |

### BaGe2, a competing phase

Within 0.02 Å its space group is Pnma, and its cell of 24 atoms has these vectors in Å, which fix x, y and z: a₁ = (0.0000, -6.8160, 0.0000); a₂ = (-9.1077, 0.0000, 0.0000); a₃ = (0.0000, 0.0000, -11.6567). Each atom's number in VASP's tables for this cell (a supercell has its own), its site and its fractional coordinates are:

(This output is printed above, under “Field gradients at the nuclei of BaTi4Ge8, polymorph S2”.)

(This table is printed above, under “Field gradients at the nuclei of BaTi4Ge8, polymorph S2”.)

The ground state in r²SCAN, on a 4×3×2 mesh, where the highest filled level is at 3.7661 and the lowest empty one at 4.5667 eV. Its core levels, by atom, are:

```
       N       E                     dE             d eps       ncg     rms          rms(c)
DAV:   9    -0.458874474082E+03   -0.86942E-06   -0.53204E-06  1776   0.146E-02
   1 F= -.45887447E+03 E0= -.45887447E+03  d E =-.157060E-18

the core state eigenenergies are
   1-  1s -11019.8529  2s  -1385.2765  2p  -1213.5434  3s   -168.7222  3p   -115.0632
       3d    -26.6737
   2-  1s -11019.8529  2s  -1385.2765  2p  -1213.5434  3s   -168.7222  3p   -115.0632
       3d    -26.6737
   3-  1s -11019.8529  2s  -1385.2765  2p  -1213.5434  3s   -168.7222  3p   -115.0632
       3d    -26.6737
   4-  1s -11019.8529  2s  -1385.2765  2p  -1213.5434  3s   -168.7222  3p   -115.0632
       3d    -26.6737
   5-  1s -11019.8529  2s  -1385.2765  2p  -1213.5434  3s   -168.7222  3p   -115.0632
       3d    -26.6737
   6-  1s -11019.8529  2s  -1385.2765  2p  -1213.5434  3s   -168.7222  3p   -115.0632
       3d    -26.6737
   7-  1s -11019.8529  2s  -1385.2765  2p  -1213.5434  3s   -168.7222  3p   -115.0632
       3d    -26.6737
   8-  1s -11019.8529  2s  -1385.2765  2p  -1213.5434  3s   -168.7222  3p   -115.0632
       3d    -26.6737
   9-  1s -11019.9770  2s  -1385.3807  2p  -1213.6504  3s   -168.7921  3p   -115.1319
       3d    -26.7337
  10-  1s -11019.9770  2s  -1385.3807  2p  -1213.6504  3s   -168.7921  3p   -115.1319
       3d    -26.7337
  11-  1s -11019.9770  2s  -1385.3807  2p  -1213.6504  3s   -168.7921  3p   -115.1319
       3d    -26.7337
  12-  1s -11019.9770  2s  -1385.3807  2p  -1213.6504  3s   -168.7921  3p   -115.1319
       3d    -26.7337
  13-  1s -11019.8095  2s  -1385.2307  2p  -1213.4980  3s   -168.6674  3p   -115.0079
       3d    -26.6167
  14-  1s -11019.8095  2s  -1385.2307  2p  -1213.4980  3s   -168.6674  3p   -115.0079
       3d    -26.6167
  15-  1s -11019.8095  2s  -1385.2307  2p  -1213.4980  3s   -168.6674  3p   -115.0079
       3d    -26.6167
  16-  1s -11019.8095  2s  -1385.2307  2p  -1213.4980  3s   -168.6674  3p   -115.0079
       3d    -26.6167
  17-  1s -37377.1672  2s  -5929.5616  2p  -5323.0153  3s  -1256.8020  3p  -1061.1847
       3d   -777.4532  4s   -244.9008  4p   -181.1904  4d    -88.1564
  18-  1s -37377.1672  2s  -5929.5616  2p  -5323.0153  3s  -1256.8020  3p  -1061.1847
       3d   -777.4532  4s   -244.9008  4p   -181.1904  4d    -88.1564
  19-  1s -37377.1672  2s  -5929.5616  2p  -5323.0153  3s  -1256.8020  3p  -1061.1847
       3d   -777.4532  4s   -244.9008  4p   -181.1904  4d    -88.1564
  20-  1s -37377.1672  2s  -5929.5616  2p  -5323.0153  3s  -1256.8020  3p  -1061.1847
       3d   -777.4532  4s   -244.9008  4p   -181.1904  4d    -88.1564
  21-  1s -37377.0303  2s  -5929.4325  2p  -5322.8853  3s  -1256.6835  3p  -1061.0661
       3d   -777.3336  4s   -244.7994  4p   -181.0907  4d    -88.0608
  22-  1s -37377.0303  2s  -5929.4325  2p  -5322.8853  3s  -1256.6835  3p  -1061.0661
       3d   -777.3336  4s   -244.7994  4p   -181.0907  4d    -88.0608
  23-  1s -37377.0303  2s  -5929.4325  2p  -5322.8853  3s  -1256.6835  3p  -1061.0661
       3d   -777.3336  4s   -244.7994  4p   -181.0907  4d    -88.0608
  24-  1s -37377.0303  2s  -5929.4325  2p  -5322.8853  3s  -1256.6835  3p  -1061.0661
       3d   -777.3336  4s   -244.7994  4p   -181.0907  4d    -88.0608
```

The ground state in LAK, on a 4×3×2 mesh, where the highest filled level is at 4.0307 and the lowest empty one at 4.8981 eV. Its core levels, by atom, are:

```
       N       E                     dE             d eps       ncg     rms          rms(c)
DAV:  11     0.472329520775E+03    0.18014E-05   -0.31885E-06  1632   0.132E-02
   1 F= 0.47232952E+03 E0= 0.47232952E+03  d E =-.437200E-18

the core state eigenenergies are
   1-  1s -11032.5969  2s  -1391.4661  2p  -1220.4953  3s   -171.6136  3p   -117.6206
       3d    -28.3347
   2-  1s -11032.5969  2s  -1391.4661  2p  -1220.4953  3s   -171.6136  3p   -117.6206
       3d    -28.3347
   3-  1s -11032.5969  2s  -1391.4661  2p  -1220.4953  3s   -171.6136  3p   -117.6206
       3d    -28.3347
   4-  1s -11032.5969  2s  -1391.4661  2p  -1220.4953  3s   -171.6136  3p   -117.6206
       3d    -28.3347
   5-  1s -11032.5969  2s  -1391.4661  2p  -1220.4953  3s   -171.6136  3p   -117.6206
       3d    -28.3347
   6-  1s -11032.5969  2s  -1391.4661  2p  -1220.4953  3s   -171.6136  3p   -117.6206
       3d    -28.3347
   7-  1s -11032.5969  2s  -1391.4661  2p  -1220.4953  3s   -171.6136  3p   -117.6206
       3d    -28.3347
   8-  1s -11032.5969  2s  -1391.4661  2p  -1220.4953  3s   -171.6136  3p   -117.6206
       3d    -28.3347
   9-  1s -11032.7122  2s  -1391.5651  2p  -1220.5964  3s   -171.6833  3p   -117.6900
       3d    -28.3980
  10-  1s -11032.7122  2s  -1391.5651  2p  -1220.5964  3s   -171.6833  3p   -117.6900
       3d    -28.3980
  11-  1s -11032.7122  2s  -1391.5651  2p  -1220.5964  3s   -171.6833  3p   -117.6900
       3d    -28.3980
  12-  1s -11032.7122  2s  -1391.5651  2p  -1220.5964  3s   -171.6833  3p   -117.6900
       3d    -28.3980
  13-  1s -11032.5510  2s  -1391.4176  2p  -1220.4474  3s   -171.5557  3p   -117.5622
       3d    -28.2746
  14-  1s -11032.5510  2s  -1391.4176  2p  -1220.4474  3s   -171.5557  3p   -117.5622
       3d    -28.2746
  15-  1s -11032.5510  2s  -1391.4176  2p  -1220.4474  3s   -171.5557  3p   -117.5622
       3d    -28.2746
  16-  1s -11032.5510  2s  -1391.4176  2p  -1220.4474  3s   -171.5557  3p   -117.5622
       3d    -28.2746
  17-  1s -37403.1898  2s  -5944.4601  2p  -5339.1204  3s  -1262.6908  3p  -1067.3028
       3d   -784.4829  4s   -248.0111  4p   -184.1912  4d    -90.6909
  18-  1s -37403.1898  2s  -5944.4601  2p  -5339.1204  3s  -1262.6908  3p  -1067.3028
       3d   -784.4829  4s   -248.0111  4p   -184.1912  4d    -90.6909
  19-  1s -37403.1898  2s  -5944.4601  2p  -5339.1204  3s  -1262.6908  3p  -1067.3028
       3d   -784.4829  4s   -248.0111  4p   -184.1912  4d    -90.6909
  20-  1s -37403.1898  2s  -5944.4601  2p  -5339.1204  3s  -1262.6908  3p  -1067.3028
       3d   -784.4829  4s   -248.0111  4p   -184.1912  4d    -90.6909
  21-  1s -37403.0248  2s  -5944.3040  2p  -5338.9632  3s  -1262.5464  3p  -1067.1584
       3d   -784.3372  4s   -247.8861  4p   -184.0683  4d    -90.5727
  22-  1s -37403.0248  2s  -5944.3040  2p  -5338.9632  3s  -1262.5464  3p  -1067.1584
       3d   -784.3372  4s   -247.8861  4p   -184.0683  4d    -90.5727
  23-  1s -37403.0248  2s  -5944.3040  2p  -5338.9632  3s  -1262.5464  3p  -1067.1584
       3d   -784.3372  4s   -247.8861  4p   -184.0683  4d    -90.5727
  24-  1s -37403.0248  2s  -5944.3040  2p  -5338.9632  3s  -1262.5464  3p  -1067.1584
       3d   -784.3372  4s   -247.8861  4p   -184.0683  4d    -90.5727
```

A level's depth is the highest filled level less its own energy:

| Site | Shell | Depth in r²SCAN (eV) | Depth in LAK (eV) |
| --- | --- | --- | --- |
| Ge1 | 3d | 30.440 | 32.365 |
| Ge2 | 3d | 30.500 | 32.429 |
| Ge3 | 3d | 30.383 | 32.305 |
| Ba1 | 3d | 781.219 | 788.514 |
| Ba2 | 3d | 781.100 | 788.368 |

Its holes are made in a supercell of 48 atoms, in which a hole's images lie at least 11.4 Å away. The electron leaves the cell, whose charge a uniform background cancels.

The charge's images are screened by the electrons' permittivity, which r²SCAN gives, for independent particles and at zero frequency, as:

```
  frequency dependent      REAL DIELECTRIC FUNCTION (independent particle, no local field effects) density-density
     E(ev)        X           Y           Z          XY          YZ          ZX
  --------------------------------------------------------------------------------------------------------------
    0.000000   14.913756   13.955339   14.526320    0.000000    0.000000    0.000000
```

With it, Ewald's sum for a point charge in this supercell gives 0.126 eV, which the images have taken off the hole's energy and is added back.

A hole in Ge1's 3d shell, on a 2×2×2 mesh. The settings with the hole are below, and then the last cycles without it and with it.

```
ENCUT = 450
LREAL = Auto
NBANDS = 152
ISMEAR = 0
SIGMA = 0.03
METAGGA = R2SCAN
ICORELEVEL = 2
CLNT = 1
CLN = 3
CLL = 2
CLZ = 1
NELECT = 288.0

       N       E                     dE             d eps       ncg     rms          rms(c)
DAV:   6    -0.895400936467E+03    0.35710E-04   -0.13412E-03  2896   0.683E-02    0.156E-02
DAV:   7    -0.895400945903E+03   -0.94358E-05   -0.82818E-05  1416   0.204E-02
   1 F= -.89540095E+03 E0= -.89540095E+03  d E =-.985591E-25
the core state eigenenergies are
   1-  1s -11021.0155  2s  -1386.4400  2p  -1214.7068  3s   -169.8877  3p   -116.2287
       3d    -27.8397

       N       E                     dE             d eps       ncg     rms          rms(c)
DAV:  10    -0.911377995812E+03   -0.52406E-04   -0.53960E-04  2312   0.439E-02    0.402E-02
DAV:  11    -0.911378010118E+03   -0.14306E-04   -0.18775E-04  1880   0.316E-02
   1 F= -.91137801E+03 E0= -.91137801E+03  d E =-.911901E-11
```

VASP's list of core levels for the supercell without the hole has it at -27.8397 eV. So the hole adds (-911.378) − (-895.401) + (-27.840) + 0.126 = -43.691 eV to the level's depth.

The hole in Ba1 gave nothing, since the electrons didn't settle.

The hole in Ba2 gave nothing, since the electrons didn't settle.

| Site | Depth (eV) | Hole taken from | What it adds (eV) | Sum (eV) |
| --- | --- | --- | --- | --- |
| Ge1 | 30.440 | Ge1 | -43.691 | -13.251 |
| Ge2 | 30.500 | Ge1 | -43.691 | -13.191 |
| Ge3 | 30.383 | Ge1 | -43.691 | -13.308 |

### Ti5Ge4, a competing phase

Within 0.02 Å its space group is Pnma, and its cell of 36 atoms has these vectors in Å, which fix x, y and z: a₁ = (-6.6346, 0.0000, 0.0000); a₂ = (0.0000, 0.0000, -6.7391); a₃ = (0.0000, -12.7575, 0.0000). Each atom's number in VASP's tables for this cell (a supercell has its own), its site and its fractional coordinates are:

(This output is printed above, under “Field gradients at the nuclei of BaTi4Ge8, polymorph S2”.)

(This table is printed above, under “Field gradients at the nuclei of BaTi4Ge8, polymorph S2”.)

The ground state in r²SCAN, on a 5×5×3 mesh, where the Fermi level is at 8.0187 eV. Its core levels, by atom, are:

```
       N       E                     dE             d eps       ncg     rms          rms(c)
DAV:  17    -0.551370098236E+03   -0.45170E-05   -0.50365E-05  5832   0.246E-02
   1 F= -.55137010E+03 E0= -.55132225E+03  d E =-.956889E-01

the core state eigenenergies are
   1-  1s  -4900.2510  2s   -537.3899  2p   -445.2950
   2-  1s  -4900.2510  2s   -537.3899  2p   -445.2950
   3-  1s  -4900.2510  2s   -537.3899  2p   -445.2950
   4-  1s  -4900.2510  2s   -537.3899  2p   -445.2950
   5-  1s  -4900.5191  2s   -537.6400  2p   -445.5468
   6-  1s  -4900.5191  2s   -537.6400  2p   -445.5468
   7-  1s  -4900.5191  2s   -537.6400  2p   -445.5468
   8-  1s  -4900.5191  2s   -537.6400  2p   -445.5468
   9-  1s  -4900.5191  2s   -537.6400  2p   -445.5468
  10-  1s  -4900.5191  2s   -537.6400  2p   -445.5468
  11-  1s  -4900.5191  2s   -537.6400  2p   -445.5468
  12-  1s  -4900.5191  2s   -537.6400  2p   -445.5468
  13-  1s  -4901.1683  2s   -538.2258  2p   -446.1390
  14-  1s  -4901.1683  2s   -538.2258  2p   -446.1390
  15-  1s  -4901.1683  2s   -538.2258  2p   -446.1390
  16-  1s  -4901.1683  2s   -538.2258  2p   -446.1390
  17-  1s  -4901.1683  2s   -538.2258  2p   -446.1390
  18-  1s  -4901.1683  2s   -538.2258  2p   -446.1390
  19-  1s  -4901.1683  2s   -538.2258  2p   -446.1390
  20-  1s  -4901.1683  2s   -538.2258  2p   -446.1390
  21-  1s -11015.4776  2s  -1380.9671  2p  -1209.2212  3s   -164.6592  3p   -111.0092
       3d    -22.6588
  22-  1s -11015.4776  2s  -1380.9671  2p  -1209.2212  3s   -164.6592  3p   -111.0092
       3d    -22.6588
  23-  1s -11015.4776  2s  -1380.9671  2p  -1209.2212  3s   -164.6592  3p   -111.0092
       3d    -22.6588
  24-  1s -11015.4776  2s  -1380.9671  2p  -1209.2212  3s   -164.6592  3p   -111.0092
       3d    -22.6588
  25-  1s -11015.2008  2s  -1380.7225  2p  -1208.9721  3s   -164.4770  3p   -110.8301
       3d    -22.4957
  26-  1s -11015.2008  2s  -1380.7225  2p  -1208.9721  3s   -164.4770  3p   -110.8301
       3d    -22.4957
  27-  1s -11015.2008  2s  -1380.7225  2p  -1208.9721  3s   -164.4770  3p   -110.8301
       3d    -22.4957
  28-  1s -11015.2008  2s  -1380.7225  2p  -1208.9721  3s   -164.4770  3p   -110.8301
       3d    -22.4957
  29-  1s -11015.4099  2s  -1380.8982  2p  -1209.1538  3s   -164.5435  3p   -110.8919
       3d    -22.5375
  30-  1s -11015.4099  2s  -1380.8982  2p  -1209.1538  3s   -164.5435  3p   -110.8919
       3d    -22.5375
  31-  1s -11015.4099  2s  -1380.8982  2p  -1209.1538  3s   -164.5435  3p   -110.8919
       3d    -22.5375
  32-  1s -11015.4099  2s  -1380.8982  2p  -1209.1538  3s   -164.5435  3p   -110.8919
       3d    -22.5375
  33-  1s -11015.4099  2s  -1380.8982  2p  -1209.1538  3s   -164.5435  3p   -110.8919
       3d    -22.5375
  34-  1s -11015.4099  2s  -1380.8982  2p  -1209.1538  3s   -164.5435  3p   -110.8919
       3d    -22.5375
  35-  1s -11015.4099  2s  -1380.8982  2p  -1209.1538  3s   -164.5435  3p   -110.8919
       3d    -22.5375
  36-  1s -11015.4099  2s  -1380.8982  2p  -1209.1538  3s   -164.5435  3p   -110.8919
       3d    -22.5375
```

The ground state in LAK, on a 5×5×3 mesh, where the Fermi level is at 8.2887 eV. Its core levels, by atom, are:

```
       N       E                     dE             d eps       ncg     rms          rms(c)
DAV:  17     0.106424270922E+03   -0.32784E-05   -0.55962E-05  5848   0.246E-02
   1 F= 0.10642427E+03 E0= 0.10646974E+03  d E =-.909389E-01

the core state eigenenergies are
   1-  1s  -4908.2733  2s   -541.0940  2p   -449.3332
   2-  1s  -4908.2733  2s   -541.0940  2p   -449.3332
   3-  1s  -4908.2733  2s   -541.0940  2p   -449.3332
   4-  1s  -4908.2733  2s   -541.0940  2p   -449.3332
   5-  1s  -4908.5539  2s   -541.3548  2p   -449.5956
   6-  1s  -4908.5539  2s   -541.3548  2p   -449.5956
   7-  1s  -4908.5539  2s   -541.3548  2p   -449.5956
   8-  1s  -4908.5539  2s   -541.3548  2p   -449.5956
   9-  1s  -4908.5539  2s   -541.3548  2p   -449.5956
  10-  1s  -4908.5539  2s   -541.3548  2p   -449.5956
  11-  1s  -4908.5539  2s   -541.3548  2p   -449.5956
  12-  1s  -4908.5539  2s   -541.3548  2p   -449.5956
  13-  1s  -4909.2196  2s   -541.9532  2p   -450.2006
  14-  1s  -4909.2196  2s   -541.9532  2p   -450.2006
  15-  1s  -4909.2196  2s   -541.9532  2p   -450.2006
  16-  1s  -4909.2196  2s   -541.9532  2p   -450.2006
  17-  1s  -4909.2196  2s   -541.9532  2p   -450.2006
  18-  1s  -4909.2196  2s   -541.9532  2p   -450.2006
  19-  1s  -4909.2196  2s   -541.9532  2p   -450.2006
  20-  1s  -4909.2196  2s   -541.9532  2p   -450.2006
  21-  1s -11028.4128  2s  -1387.3266  2p  -1216.3453  3s   -167.6797  3p   -113.6910
       3d    -24.4288
  22-  1s -11028.4128  2s  -1387.3266  2p  -1216.3453  3s   -167.6797  3p   -113.6910
       3d    -24.4288
  23-  1s -11028.4128  2s  -1387.3266  2p  -1216.3453  3s   -167.6797  3p   -113.6910
       3d    -24.4288
  24-  1s -11028.4128  2s  -1387.3266  2p  -1216.3453  3s   -167.6797  3p   -113.6910
       3d    -24.4288
  25-  1s -11028.1393  2s  -1387.0840  2p  -1216.0987  3s   -167.4987  3p   -113.5128
       3d    -24.2652
  26-  1s -11028.1393  2s  -1387.0840  2p  -1216.0987  3s   -167.4987  3p   -113.5128
       3d    -24.2652
  27-  1s -11028.1393  2s  -1387.0840  2p  -1216.0987  3s   -167.4987  3p   -113.5128
       3d    -24.2652
  28-  1s -11028.1393  2s  -1387.0840  2p  -1216.0987  3s   -167.4987  3p   -113.5128
       3d    -24.2652
  29-  1s -11028.3597  2s  -1387.2716  2p  -1216.2922  3s   -167.5791  3p   -113.5894
       3d    -24.3244
  30-  1s -11028.3597  2s  -1387.2716  2p  -1216.2922  3s   -167.5791  3p   -113.5894
       3d    -24.3244
  31-  1s -11028.3597  2s  -1387.2716  2p  -1216.2922  3s   -167.5791  3p   -113.5894
       3d    -24.3244
  32-  1s -11028.3597  2s  -1387.2716  2p  -1216.2922  3s   -167.5791  3p   -113.5894
       3d    -24.3244
  33-  1s -11028.3597  2s  -1387.2716  2p  -1216.2922  3s   -167.5791  3p   -113.5894
       3d    -24.3244
  34-  1s -11028.3597  2s  -1387.2716  2p  -1216.2922  3s   -167.5791  3p   -113.5894
       3d    -24.3244
  35-  1s -11028.3597  2s  -1387.2716  2p  -1216.2922  3s   -167.5791  3p   -113.5894
       3d    -24.3244
  36-  1s -11028.3597  2s  -1387.2716  2p  -1216.2922  3s   -167.5791  3p   -113.5894
       3d    -24.3244
```

A level's depth is the Fermi level less its own energy:

| Site | Shell | Depth in r²SCAN (eV) | Depth in LAK (eV) |
| --- | --- | --- | --- |
| Ti1 | 2p | 453.314 | 457.622 |
| Ti2 | 2p | 453.566 | 457.884 |
| Ti3 | 2p | 454.158 | 458.489 |
| Ge1 | 3d | 30.678 | 32.718 |
| Ge2 | 3d | 30.514 | 32.554 |
| Ge3 | 3d | 30.556 | 32.613 |

Its holes are made in a supercell of 72 atoms, in which a hole's images lie at least 9.5 Å away. It has no gap, so the electron stays in the cell, at the Fermi level.

A hole in Ti2's 2p shell, on a 4×4×3 mesh. The settings with the hole are below, and then the last cycles without it and with it.

```
ENCUT = 450
LREAL = Auto
NBANDS = 298
ISMEAR = 0
SIGMA = 0.1
NELECT = 531.0
METAGGA = R2SCAN
ICORELEVEL = 2
CLNT = 1
CLN = 2
CLL = 1
CLZ = 1

       N       E                     dE             d eps       ncg     rms          rms(c)
DAV:  13    -0.101533344621E+04    0.12678E-04   -0.16837E-03 20840   0.132E-01    0.616E-02
DAV:  14    -0.101533341694E+04    0.29265E-04   -0.52055E-04 15944   0.882E-02
   1 F= -.10153334E+04 E0= -.10152404E+04  d E =-.186097E+00
the core state eigenenergies are
   1-  1s  -4901.9041  2s   -539.0514  2p   -446.9550

       N       E                     dE             d eps       ncg     rms          rms(c)
DAV:  14    -0.125923326018E+04    0.24338E-03   -0.86031E-04 17040   0.131E-01    0.906E-02
DAV:  15    -0.125923328866E+04   -0.28478E-04   -0.27354E-04 13776   0.564E-02
   1 F= -.12592333E+04 E0= -.12591337E+04  d E =-.199250E+00
```

VASP's list of core levels for the supercell without the hole has it at -446.9550 eV, and that run has its Fermi level at 6.5857 eV. So the hole adds (-1259.134) − (-1015.240) + (-446.955) − (6.586) = -697.434 eV to the level's depth.

A hole in Ti3's 2p shell, on a 4×4×3 mesh. The settings with the hole are below, and then the last cycles without it and with it.

```
ENCUT = 450
LREAL = Auto
NBANDS = 298
ISMEAR = 0
SIGMA = 0.1
NELECT = 531.0
METAGGA = R2SCAN
ICORELEVEL = 2
CLNT = 1
CLN = 2
CLL = 1
CLZ = 1

       N       E                     dE             d eps       ncg     rms          rms(c)
DAV:  12    -0.101532980569E+04   -0.56786E-04   -0.15442E-03 20696   0.145E-01    0.796E-02
DAV:  13    -0.101532973466E+04    0.71029E-04   -0.61773E-04 16120   0.919E-02
   1 F= -.10153297E+04 E0= -.10152367E+04  d E =-.186044E+00
the core state eigenenergies are
   1-  1s  -4902.5484  2s   -539.6328  2p   -447.5428

       N       E                     dE             d eps       ncg     rms          rms(c)
DAV:  14    -0.125874621054E+04   -0.22261E-03   -0.10492E-03 17576   0.888E-02    0.699E-02
DAV:  15    -0.125874618125E+04    0.29299E-04   -0.12580E-04 10752   0.618E-02
   1 F= -.12587462E+04 E0= -.12586475E+04  d E =-.197416E+00
```

VASP's list of core levels for the supercell without the hole has it at -447.5428 eV, and that run has its Fermi level at 6.5861 eV. So the hole adds (-1258.647) − (-1015.237) + (-447.543) − (6.586) = -697.540 eV to the level's depth.

A hole in Ge1's 3d shell, on a 4×4×3 mesh. The settings with the hole are below, and then the last cycles without it and with it.

```
ENCUT = 450
LREAL = Auto
NBANDS = 297
ISMEAR = 0
SIGMA = 0.1
METAGGA = R2SCAN
ICORELEVEL = 2
CLNT = 2
CLN = 3
CLL = 2
CLZ = 1
NELECT = 529.0

       N       E                     dE             d eps       ncg     rms          rms(c)
DAV:  15    -0.101309942851E+04    0.10005E-03   -0.88200E-04 15848   0.926E-02    0.506E-02
DAV:  16    -0.101309943209E+04   -0.35732E-05   -0.38681E-04 13176   0.706E-02
   1 F= -.10130994E+04 E0= -.10130064E+04  d E =-.186051E+00
the core state eigenenergies are
  41-  1s -11016.9618  2s  -1382.4506  2p  -1210.7048  3s   -166.1412  3p   -112.4912
       3d    -24.1404

       N       E                     dE             d eps       ncg     rms          rms(c)
DAV:  13    -0.102638106253E+04    0.12747E-03   -0.12800E-03 17816   0.882E-02    0.484E-02
DAV:  14    -0.102638105842E+04    0.41021E-05   -0.24048E-04 12408   0.393E-02
   1 F= -.10263811E+04 E0= -.10262821E+04  d E =-.197945E+00
```

VASP's list of core levels for the supercell without the hole has it at -24.1404 eV, and that run has its Fermi level at 6.5491 eV. So the hole adds (-1026.282) − (-1013.006) + (-24.140) − (6.549) = -43.965 eV to the level's depth.

A hole in Ge3's 3d shell, on a 4×4×3 mesh. The settings with the hole are below, and then the last cycles without it and with it.

```
ENCUT = 450
LREAL = Auto
NBANDS = 297
ISMEAR = 0
SIGMA = 0.1
METAGGA = R2SCAN
ICORELEVEL = 2
CLNT = 2
CLN = 3
CLL = 2
CLZ = 1
NELECT = 529.0

       N       E                     dE             d eps       ncg     rms          rms(c)
DAV:  14    -0.101309916441E+04   -0.61553E-04   -0.92987E-04 17024   0.103E-01    0.673E-02
DAV:  15    -0.101309914958E+04    0.14829E-04   -0.65897E-04 15160   0.908E-02
   1 F= -.10130991E+04 E0= -.10130061E+04  d E =-.186069E+00
the core state eigenenergies are
  41-  1s -11016.8891  2s  -1382.3769  2p  -1210.6325  3s   -166.0210  3p   -112.3693
       3d    -24.0147

       N       E                     dE             d eps       ncg     rms          rms(c)
DAV:  12    -0.102653283225E+04    0.27858E-03   -0.14702E-03 18968   0.123E-01    0.832E-02
DAV:  13    -0.102653280542E+04    0.26828E-04   -0.45981E-04 15944   0.642E-02
   1 F= -.10265328E+04 E0= -.10264336E+04  d E =-.198436E+00
```

VASP's list of core levels for the supercell without the hole has it at -24.0147 eV, and that run has its Fermi level at 6.5494 eV. So the hole adds (-1026.434) − (-1013.006) + (-24.015) − (6.549) = -43.992 eV to the level's depth.

| Site | Depth (eV) | Hole taken from | What it adds (eV) | Sum (eV) |
| --- | --- | --- | --- | --- |
| Ti1 | 453.314 | Ti2 | -697.434 | -244.120 |
| Ti2 | 453.566 | Ti2 | -697.434 | -243.869 |
| Ti3 | 454.158 | Ti3 | -697.540 | -243.382 |
| Ge1 | 30.678 | Ge1 | -43.965 | -13.288 |
| Ge2 | 30.514 | Ge1 | -43.965 | -13.451 |
| Ge3 | 30.556 | Ge3 | -43.992 | -13.435 |

### Shifts

The mean of Ti's sums in TiGe2, weighted by atoms, is -243.734 eV. So Ti1's line lies at -243.248 − (-243.734) = +0.49 eV from it. The column without the hole is the same difference of the depths alone, and the error bar is how much that changes in LAK.

| Element | Reference | Mean of its sums (eV) |
| --- | --- | --- |
| Ti | TiGe2 | -243.734 |
| Ge | TiGe2 | -12.924 |
| Ba | S2 itself, for want of another | -27.902 |

| Line | Phase | Site | Atoms | Reference | Shift (eV) | That shell's level, without the hole (eV) | Own hole |
| --- | --- | --- | --- | --- | --- | --- | --- |
| Ti 2p | S2 | Ti1 | 1 | TiGe2 | +0.49 ± 0.01 | +0.49 | no |
| Ti 2p | S2 | Ti2 | 1 | TiGe2 | +0.29 ± <0.01 | +0.39 | no |
| Ti 2p | S2 | Ti3 | 1 | TiGe2 | +0.11 ± <0.01 | +0.22 | no |
| Ti 2p | S2 | Ti4 | 1 | TiGe2 | +0.40 ± <0.01 | +0.40 | no |
| Ti 2p | S2 | Ti5 | 1 | TiGe2 | +0.36 ± 0.01 | +0.36 | no |
| Ti 2p | S2 | Ti6 | 1 | TiGe2 | +0.29 ± <0.01 | +0.39 | yes |
| Ti 2p | S2 | Ti7 | 1 | TiGe2 | +0.31 ± 0.01 | +0.42 | no |
| Ti 2p | S2 | Ti8 | 1 | TiGe2 | +0.40 ± <0.01 | +0.40 | no |
| Ti 2p | S2 | Ti9 | 1 | TiGe2 | +0.14 ± 0.01 | +0.14 | yes |
| Ti 2p | S2 | Ti10 | 1 | TiGe2 | +0.30 ± <0.01 | +0.41 | no |
| Ti 2p | S2 | Ti11 | 1 | TiGe2 | +0.41 ± <0.01 | +0.52 | no |
| Ti 2p | S2 | Ti12 | 1 | TiGe2 | +0.39 ± <0.01 | +0.39 | no |
| Ti 2p | Ti5Ge4 | Ti1 | 4 | TiGe2 | -0.39 ± 0.02 | -0.37 | no |
| Ti 2p | Ti5Ge4 | Ti2 | 8 | TiGe2 | -0.13 ± 0.01 | -0.11 | yes |
| Ti 2p | Ti5Ge4 | Ti3 | 8 | TiGe2 | +0.35 ± 0.01 | +0.48 | yes |
| Ge 3d | S2 | Ge1 | 1 | TiGe2 | -0.06 ± <0.01 | -0.11 | no |
| Ge 3d | S2 | Ge2 | 1 | TiGe2 | -0.01 ± 0.02 | -0.06 | yes |
| Ge 3d | S2 | Ge3 | 1 | TiGe2 | +0.28 ± 0.06 | +0.24 | no |
| Ge 3d | S2 | Ge4 | 1 | TiGe2 | -0.31 ± 0.02 | -0.35 | no |
| Ge 3d | S2 | Ge5 | 1 | TiGe2 | -0.23 ± <0.01 | -0.28 | no |
| Ge 3d | S2 | Ge6 | 1 | TiGe2 | +0.11 ± 0.01 | +0.07 | no |
| Ge 3d | S2 | Ge7 | 1 | TiGe2 | +0.14 ± <0.01 | +0.10 | no |
| Ge 3d | S2 | Ge8 | 1 | TiGe2 | +0.20 ± <0.01 | +0.16 | no |
| Ge 3d | S2 | Ge9 | 1 | TiGe2 | -0.19 ± <0.01 | -0.24 | no |
| Ge 3d | S2 | Ge10 | 1 | TiGe2 | +0.00 ± 0.02 | -0.05 | no |
| Ge 3d | S2 | Ge11 | 1 | TiGe2 | -0.29 ± 0.04 | -0.33 | no |
| Ge 3d | S2 | Ge12 | 1 | TiGe2 | +0.15 ± 0.05 | +0.11 | no |
| Ge 3d | S2 | Ge13 | 1 | TiGe2 | -0.18 ± <0.01 | -0.23 | no |
| Ge 3d | S2 | Ge14 | 1 | TiGe2 | +0.07 ± 0.01 | +0.03 | no |
| Ge 3d | S2 | Ge15 | 1 | TiGe2 | +0.10 ± <0.01 | +0.06 | no |
| Ge 3d | S2 | Ge16 | 1 | TiGe2 | +0.15 ± <0.01 | +0.11 | no |
| Ge 3d | S2 | Ge17 | 1 | TiGe2 | -0.17 ± <0.01 | -0.21 | no |
| Ge 3d | S2 | Ge18 | 1 | TiGe2 | +0.02 ± 0.02 | -0.03 | no |
| Ge 3d | S2 | Ge19 | 1 | TiGe2 | +0.09 ± 0.04 | +0.05 | no |
| Ge 3d | S2 | Ge20 | 1 | TiGe2 | +0.03 ± 0.03 | -0.01 | yes |
| Ge 3d | S2 | Ge21 | 1 | TiGe2 | -0.19 ± 0.01 | -0.24 | no |
| Ge 3d | S2 | Ge22 | 1 | TiGe2 | +0.06 ± 0.01 | +0.01 | no |
| Ge 3d | S2 | Ge23 | 1 | TiGe2 | +0.06 ± <0.01 | +0.02 | no |
| Ge 3d | S2 | Ge24 | 1 | TiGe2 | +0.19 ± <0.01 | +0.14 | no |
| Ge 3d | BaGe2 | Ge1 | 8 | TiGe2 | -0.33 ± 0.10 | -0.69 | yes |
| Ge 3d | BaGe2 | Ge2 | 4 | TiGe2 | -0.27 ± 0.09 | -0.63 | no |
| Ge 3d | BaGe2 | Ge3 | 4 | TiGe2 | -0.38 ± 0.10 | -0.75 | no |
| Ge 3d | Ti5Ge4 | Ge1 | 4 | TiGe2 | -0.36 ± 0.02 | -0.45 | yes |
| Ge 3d | Ti5Ge4 | Ge2 | 4 | TiGe2 | -0.53 ± 0.02 | -0.62 | no |
| Ge 3d | Ti5Ge4 | Ge3 | 8 | TiGe2 | -0.51 ± 0.03 | -0.57 | yes |
| Ba 3d | S2 | Ba1 | 1 | S2's own mean | -0.09 ± <0.01 | -0.09 | no |
| Ba 3d | S2 | Ba2 | 1 | S2's own mean | +0.26 ± 0.02 | +0.26 | yes |
| Ba 3d | S2 | Ba3 | 1 | S2's own mean | -0.16 ± 0.02 | -0.16 | no |

The spacing of two elements' lines needs no valence top, and no correction for images while both holes stay compact, so its change from a competing phase is the surer mark. Its error bar is how much the same change, taken from the depths alone, differs in LAK.

| Lines | Phase | Competing phase | Difference of the mean sums (eV) | The same in the competing phase (eV) | Change (eV) |
| --- | --- | --- | --- | --- | --- |
| Ge 3d − Ti 2p | S2 | TiGe2 | 230.485 | 230.810 | -0.32 ± <0.01 |
| Ge 3d − Ti 2p | S2 | Ti5Ge4 | 230.485 | 230.322 | +0.16 ± 0.03 |

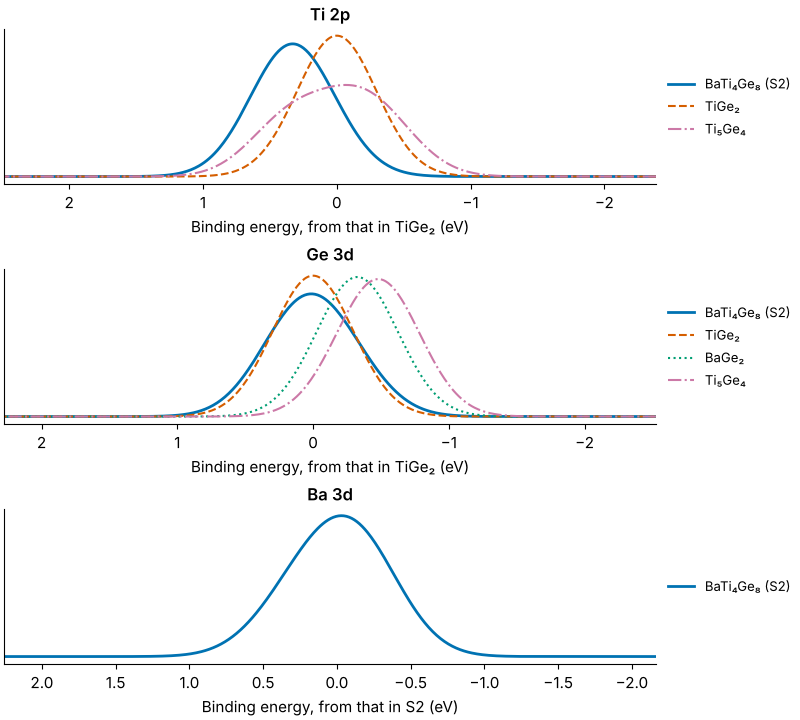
The core-level photoemission lines of BaTi4Ge8 (S2) and of its competing phases, with a core hole, in r²SCAN. Each crystal's energies are counted from its own valence top, or Fermi level if it has no gap, so unless both are metals, an offset between two crystals' lines includes the difference between those zeros. Each panel's zero is the mean line of the phase that its axis names. No competing phase is drawn for Ba. Lines are drawn 0.7 eV wide, without spin–orbit partners or satellites.

Each is the whole time from the start to the converged result. Like runs can differ several times over from one machine to another.

```
```

Further known sources of error: forms, sites, paths or phases that the search missed.

## Valence photoemission of BaTi4Ge8, polymorph S2

An X-ray ejects a valence electron from close to a nucleus, where its orbital is much as in the free atom. So the spectrum is the density of filled states, with each element's s, p, d and f parts weighted by that atomic shell's cross-section: I(E) = Σ (σ/s) × D(E), with s the share that is explained below. The weights fall at different rates as the photons harden, so two photon energies tell the orbitals apart.

The states are from r²SCAN, at a cutoff of 500 eV, on the structure that r²SCAN+rVV10 relaxed, and are repeated in LAK, a meta-GGA of another design, for an error bar. Their energies are Kohn–Sham levels, which put localised bands at too small a binding energy. Spin–orbit splitting, satellites, lifetimes and the angle of emission are left out. Spectra are broadened to 0.6 eV at half height.

A cross-section is for a whole electron, while D(E) counts only the part of each state that lies inside the atoms' spheres. So each cross-section is divided by the share of the free atom's orbital that lies inside the same sphere. That is rough where the share is small, as for a cation's empty outer shells.

Nothing bound by more than 34 eV is shown. That limit cuts through these bands, whose peaks may be missing or too low: Ti p in TiGe2, Ti p in Ti5Ge4.

Polymorph S2 has the space group Cm and 39 atoms in its cell. Taken as metals: BaTi4Ge8, TiGe2, Ti5Ge4.

For reference, TiGe2, BaGe2 and Ti5Ge4 are relaxed in the same way and put through the same calculation. They made up the lowest mixture of competing phases at 0 K in the learned potential of the structure search. DFT may favour another mixture, so a sample that split could hold other phases, with other spectra.

The cross-sections are calculated for free atoms in their ground configurations, in the Hartree–Fock–Slater model, without relativity. For each electron of a shell l they are σ = (4π²αω/3)[l R(l − 1)² + (l + 1) R(l + 1)²]/(2l + 1), with R the radial dipole integral to the continuum. Each orbital is given the cross-section of the element's outermost shell of that kind. Where the filled s or p shell beneath is in the valence too, states within 6 eV of that deep band's peak are given the deep shell's cross-section instead. A d or f part with no such shell in the valence is mostly the neighbours' tails, and gets no weight.

| Shell | Level in the free atom (eV) | Barns per electron at 1.5 keV | Barns per electron at 6 keV | Radius set for the sphere (Å) | Share inside it |
| --- | --- | --- | --- | --- | --- |
| Ti 4s | -6.2 | 237 | 10.4 | 1.45 | 0.315 |
| Ti 4p | -3.4 | 58.3 | 0.831 | 1.45 | 0.104 |
| Ti 3d | -8.6 | 90.9 | 0.285 | 1.45 | 0.938 |
| Ge 4s | -14.4 | 744 | 42.5 | 1.2 | 0.66 |
| Ge 4p | -6.4 | 382 | 9.03 | 1.2 | 0.387 |
| Ge 3d | -39.4 | 1880 | 9.91 | 1.2 | 0.997 |
| Ba 6s | -4.5 | 146 | 10.2 | 1.45 | 0.0748 |
| Ba 5s | -36.0 | 1490 | 103 | 1.45 | 0.961 |
| Ba 6p | -2.7 | 70.7 | 3.51 | 1.45 | 0.0259 |
| Ba 5p | -22.9 | 1370 | 68.1 | 1.45 | 0.907 |
| Ba 5d | -4.9 | 552 | 9.43 | 1.45 | 0.538 |

### BaTi4Ge8, polymorph S2

In r²SCAN, on a 10×4×2 mesh, the Fermi level is at 6.2868 eV. The settings and the last cycles are below, and then, as a sample of VASP's projections, those of the highest filled band at the first k-point. The atoms are 12 Ti, 24 Ge, 3 Ba, in that order.

```
ENCUT = 500
ISMEAR = 0
SIGMA = 0.1
METAGGA = R2SCAN
LORBIT = 1
RWIGS = 1.45 1.2 1.45

       N       E                     dE             d eps       ncg     rms          rms(c)
DAV:  18    -0.615946555006E+03    0.28945E-04   -0.80571E-04 26200   0.169E-01    0.369E-02
DAV:  19    -0.615946560697E+03   -0.56909E-05   -0.30875E-04 21760   0.111E-01
   1 F= -.61594656E+03 E0= -.61590590E+03  d E =-.813251E-01

band   250 # energy    6.11823021 # occ.  1.98288777
ion      s     py     pz     px    dxy    dyz    dz2    dxz  x2-y2  fy3x2   fxyz   fyz2    fz3   fxz2   fzx2    fx3    tot
    1  0.001  0.000  0.000  0.001  0.000  0.000  0.000  0.030  0.003  0.000  0.000  0.000  0.000  0.000  0.001  0.000  0.036
    2  0.002  0.000  0.000  0.000  0.000  0.000  0.001  0.002  0.084  0.000  0.000  0.000  0.000  0.000  0.000  0.000  0.089
    3  0.000  0.000  0.000  0.000  0.000  0.000  0.001  0.006  0.001  0.000  0.000  0.000  0.000  0.000  0.000  0.000  0.008
    4  0.001  0.000  0.000  0.003  0.000  0.000  0.012  0.000  0.009  0.000  0.000  0.000  0.000  0.000  0.000  0.001  0.025
    5  0.001  0.000  0.001  0.002  0.000  0.000  0.000  0.072  0.003  0.000  0.000  0.000  0.000  0.000  0.002  0.000  0.081
    6  0.000  0.000  0.000  0.001  0.000  0.000  0.000  0.003  0.004  0.000  0.000  0.000  0.000  0.000  0.000  0.000  0.008
    7  0.000  0.000  0.000  0.000  0.000  0.000  0.001  0.001  0.007  0.000  0.000  0.000  0.000  0.000  0.000  0.000  0.009
    8  0.000  0.000  0.000  0.001  0.000  0.000  0.001  0.042  0.000  0.000  0.000  0.000  0.000  0.000  0.000  0.000  0.045
    9  0.001  0.000  0.000  0.002  0.000  0.000  0.001  0.001  0.000  0.000  0.000  0.000  0.000  0.000  0.000  0.000  0.005
   10  0.000  0.000  0.000  0.000  0.000  0.000  0.000  0.000  0.005  0.000  0.000  0.000  0.000  0.000  0.000  0.000  0.005
   11  0.000  0.000  0.000  0.000  0.000  0.000  0.003  0.000  0.003  0.000  0.000  0.000  0.000  0.000  0.000  0.000  0.008
   12  0.000  0.000  0.000  0.000  0.000  0.000  0.000  0.029  0.000  0.000  0.000  0.000  0.000  0.000  0.000  0.000  0.029
   13  0.009  0.000  0.001  0.015  0.000  0.000  0.000  0.000  0.000  0.000  0.000  0.000  0.000  0.000  0.000  0.000  0.026
   14  0.000  0.000  0.000  0.000  0.000  0.000  0.000  0.001  0.000  0.000  0.000  0.000  0.000  0.000  0.000  0.000  0.001
   15  0.001  0.000  0.000  0.002  0.000  0.000  0.001  0.000  0.000  0.000  0.000  0.000  0.000  0.000  0.000  0.000  0.004
   16  0.001  0.000  0.000  0.009  0.000  0.000  0.000  0.000  0.001  0.000  0.000  0.000  0.000  0.000  0.000  0.000  0.011
   17  0.001  0.000  0.002  0.006  0.000  0.000  0.000  0.000  0.000  0.000  0.000  0.000  0.000  0.000  0.000  0.000  0.009
   18  0.000  0.000  0.001  0.000  0.000  0.000  0.000  0.001  0.000  0.000  0.000  0.000  0.000  0.000  0.000  0.000  0.003
   19  0.000  0.000  0.000  0.003  0.000  0.000  0.000  0.000  0.000  0.000  0.000  0.000  0.000  0.000  0.000  0.000  0.004
   20  0.003  0.000  0.000  0.022  0.000  0.000  0.000  0.000  0.000  0.000  0.000  0.000  0.000  0.000  0.000  0.000  0.025
   21  0.003  0.000  0.020  0.006  0.000  0.000  0.000  0.000  0.000  0.000  0.000  0.000  0.000  0.000  0.000  0.000  0.030
   22  0.000  0.000  0.000  0.000  0.000  0.000  0.000  0.001  0.000  0.000  0.000  0.000  0.000  0.000  0.000  0.000  0.002
   23  0.000  0.000  0.001  0.000  0.000  0.000  0.000  0.000  0.000  0.000  0.000  0.000  0.000  0.000  0.000  0.000  0.002
   24  0.002  0.000  0.011  0.007  0.000  0.000  0.001  0.001  0.000  0.000  0.000  0.000  0.000  0.000  0.000  0.000  0.022
   25  0.001  0.000  0.002  0.001  0.000  0.000  0.000  0.000  0.000  0.000  0.000  0.000  0.000  0.000  0.000  0.000  0.004
   26  0.000  0.000  0.002  0.002  0.000  0.000  0.000  0.001  0.000  0.000  0.000  0.000  0.000  0.000  0.000  0.000  0.005
   27  0.000  0.000  0.000  0.004  0.000  0.000  0.000  0.000  0.000  0.000  0.000  0.000  0.000  0.000  0.000  0.000  0.005
   28  0.000  0.000  0.001  0.006  0.000  0.000  0.000  0.001  0.000  0.000  0.000  0.000  0.000  0.000  0.000  0.000  0.007
   29  0.001  0.000  0.007  0.002  0.000  0.000  0.000  0.000  0.000  0.000  0.000  0.000  0.000  0.000  0.000  0.000  0.011
   30  0.000  0.000  0.000  0.000  0.000  0.000  0.000  0.000  0.000  0.000  0.000  0.000  0.000  0.000  0.000  0.000  0.001
   31  0.001  0.000  0.002  0.001  0.000  0.000  0.000  0.000  0.000  0.000  0.000  0.000  0.000  0.000  0.000  0.000  0.004
   32  0.000  0.000  0.023  0.003  0.000  0.000  0.000  0.002  0.000  0.000  0.000  0.000  0.000  0.000  0.000  0.000  0.027
   33  0.001  0.000  0.000  0.000  0.000  0.000  0.000  0.000  0.000  0.000  0.000  0.000  0.000  0.000  0.000  0.000  0.002
   34  0.000  0.000  0.000  0.001  0.000  0.000  0.000  0.000  0.000  0.000  0.000  0.000  0.000  0.000  0.000  0.000  0.001
   35  0.000  0.000  0.000  0.006  0.000  0.000  0.000  0.000  0.000  0.000  0.000  0.000  0.000  0.000  0.000  0.000  0.006
   36  0.000  0.000  0.001  0.003  0.000  0.000  0.000  0.000  0.000  0.000  0.000  0.000  0.000  0.000  0.000  0.000  0.004
   37  0.004  0.000  0.000  0.000  0.000  0.000  0.000  0.001  0.017  0.000  0.000  0.000  0.000  0.000  0.000  0.000  0.022
   38  0.001  0.000  0.000  0.001  0.000  0.000  0.002  0.000  0.004  0.000  0.000  0.000  0.000  0.000  0.000  0.000  0.008
   39  0.000  0.000  0.000  0.002  0.000  0.000  0.007  0.000  0.000  0.000  0.000  0.000  0.000  0.000  0.000  0.000  0.011
tot    0.036  0.000  0.078  0.110  0.000  0.000  0.033  0.195  0.143  0.000  0.000  0.000  0.001  0.001  0.005  0.003  0.605
```

In LAK, on a 10×4×2 mesh, the Fermi level is at 6.5855 eV. The settings and the last cycles are below, and then, as a sample of VASP's projections, those of the highest filled band at the first k-point. The atoms are 12 Ti, 24 Ge, 3 Ba, in that order.

```
ENCUT = 500
ISMEAR = 0
SIGMA = 0.1
METAGGA = LAK
LORBIT = 1
RWIGS = 1.45 1.2 1.45

       N       E                     dE             d eps       ncg     rms          rms(c)
DAV:  21     0.350842749750E+03    0.40481E-04   -0.36069E-05 16912   0.570E-02    0.411E-03
DAV:  22     0.350842732431E+03   -0.17319E-04   -0.21399E-05 16736   0.436E-02
   1 F= 0.35084273E+03 E0= 0.35088277E+03  d E =-.800773E-01

band   250 # energy    6.42468669 # occ.  1.97708924
ion      s     py     pz     px    dxy    dyz    dz2    dxz  x2-y2  fy3x2   fxyz   fyz2    fz3   fxz2   fzx2    fx3    tot
    1  0.001  0.000  0.000  0.001  0.000  0.000  0.000  0.031  0.003  0.000  0.000  0.000  0.000  0.000  0.001  0.000  0.038
    2  0.002  0.000  0.000  0.000  0.000  0.000  0.001  0.002  0.080  0.000  0.000  0.000  0.000  0.000  0.000  0.000  0.085
    3  0.000  0.000  0.000  0.000  0.000  0.000  0.001  0.006  0.001  0.000  0.000  0.000  0.000  0.000  0.000  0.000  0.008
    4  0.001  0.000  0.000  0.003  0.000  0.000  0.010  0.000  0.008  0.000  0.000  0.000  0.000  0.000  0.000  0.001  0.023
    5  0.001  0.000  0.001  0.002  0.000  0.000  0.000  0.072  0.003  0.000  0.000  0.000  0.000  0.000  0.002  0.000  0.081
    6  0.000  0.000  0.000  0.001  0.000  0.000  0.000  0.003  0.004  0.000  0.000  0.000  0.000  0.000  0.000  0.000  0.008
    7  0.000  0.000  0.000  0.000  0.000  0.000  0.001  0.001  0.007  0.000  0.000  0.000  0.000  0.000  0.000  0.000  0.009
    8  0.000  0.000  0.000  0.001  0.000  0.000  0.001  0.039  0.000  0.000  0.000  0.000  0.000  0.000  0.000  0.000  0.042
    9  0.001  0.000  0.000  0.002  0.000  0.000  0.000  0.001  0.000  0.000  0.000  0.000  0.000  0.000  0.000  0.000  0.004
   10  0.000  0.000  0.000  0.000  0.000  0.000  0.000  0.000  0.005  0.000  0.000  0.000  0.000  0.000  0.000  0.000  0.006
   11  0.000  0.000  0.000  0.000  0.000  0.000  0.003  0.000  0.004  0.000  0.000  0.000  0.000  0.000  0.000  0.000  0.008
   12  0.000  0.000  0.000  0.000  0.000  0.000  0.000  0.025  0.000  0.000  0.000  0.000  0.000  0.000  0.000  0.000  0.026
   13  0.009  0.000  0.001  0.016  0.000  0.000  0.000  0.000  0.000  0.000  0.000  0.000  0.000  0.000  0.000  0.000  0.027
   14  0.000  0.000  0.000  0.000  0.000  0.000  0.000  0.001  0.000  0.000  0.000  0.000  0.000  0.000  0.000  0.000  0.001
   15  0.001  0.000  0.000  0.002  0.000  0.000  0.001  0.000  0.000  0.000  0.000  0.000  0.000  0.000  0.000  0.000  0.004
   16  0.001  0.000  0.000  0.008  0.000  0.000  0.000  0.000  0.002  0.000  0.000  0.000  0.000  0.000  0.000  0.000  0.011
   17  0.001  0.000  0.002  0.006  0.000  0.000  0.000  0.000  0.000  0.000  0.000  0.000  0.000  0.000  0.000  0.000  0.009
   18  0.000  0.000  0.001  0.000  0.000  0.000  0.000  0.001  0.000  0.000  0.000  0.000  0.000  0.000  0.000  0.000  0.003
   19  0.000  0.000  0.000  0.002  0.000  0.000  0.000  0.000  0.000  0.000  0.000  0.000  0.000  0.000  0.000  0.000  0.003
   20  0.004  0.000  0.000  0.022  0.000  0.000  0.000  0.000  0.000  0.000  0.000  0.000  0.000  0.000  0.000  0.000  0.026
   21  0.003  0.000  0.020  0.006  0.000  0.000  0.000  0.000  0.000  0.000  0.000  0.000  0.000  0.000  0.000  0.000  0.030
   22  0.000  0.000  0.000  0.000  0.000  0.000  0.000  0.001  0.000  0.000  0.000  0.000  0.000  0.000  0.000  0.000  0.002
   23  0.000  0.000  0.001  0.000  0.000  0.000  0.000  0.000  0.000  0.000  0.000  0.000  0.000  0.000  0.000  0.000  0.002
   24  0.002  0.000  0.011  0.006  0.000  0.000  0.001  0.001  0.000  0.000  0.000  0.000  0.000  0.000  0.000  0.000  0.023
   25  0.001  0.000  0.002  0.001  0.000  0.000  0.000  0.000  0.000  0.000  0.000  0.000  0.000  0.000  0.000  0.000  0.004
   26  0.000  0.000  0.002  0.002  0.000  0.000  0.000  0.001  0.000  0.000  0.000  0.000  0.000  0.000  0.000  0.000  0.005
   27  0.000  0.000  0.000  0.004  0.000  0.000  0.000  0.000  0.000  0.000  0.000  0.000  0.000  0.000  0.000  0.000  0.005
   28  0.000  0.000  0.000  0.006  0.000  0.000  0.000  0.001  0.000  0.000  0.000  0.000  0.000  0.000  0.000  0.000  0.007
   29  0.002  0.000  0.007  0.002  0.000  0.000  0.000  0.000  0.000  0.000  0.000  0.000  0.000  0.000  0.000  0.000  0.011
   30  0.000  0.000  0.000  0.000  0.000  0.000  0.000  0.000  0.000  0.000  0.000  0.000  0.000  0.000  0.000  0.000  0.001
   31  0.000  0.000  0.002  0.001  0.000  0.000  0.000  0.000  0.000  0.000  0.000  0.000  0.000  0.000  0.000  0.000  0.004
   32  0.000  0.000  0.023  0.003  0.000  0.000  0.000  0.002  0.000  0.000  0.000  0.000  0.000  0.000  0.000  0.000  0.028
   33  0.001  0.000  0.000  0.000  0.000  0.000  0.000  0.000  0.000  0.000  0.000  0.000  0.000  0.000  0.000  0.000  0.001
   34  0.000  0.000  0.000  0.000  0.000  0.000  0.000  0.000  0.000  0.000  0.000  0.000  0.000  0.000  0.000  0.000  0.001
   35  0.000  0.000  0.000  0.005  0.000  0.000  0.000  0.000  0.000  0.000  0.000  0.000  0.000  0.000  0.000  0.000  0.005
   36  0.000  0.000  0.001  0.003  0.000  0.000  0.000  0.000  0.000  0.000  0.000  0.000  0.000  0.000  0.000  0.000  0.004
   37  0.003  0.000  0.000  0.000  0.000  0.000  0.001  0.001  0.017  0.000  0.000  0.000  0.000  0.000  0.000  0.000  0.022
   38  0.001  0.000  0.000  0.001  0.000  0.000  0.002  0.000  0.004  0.000  0.000  0.000  0.000  0.000  0.000  0.000  0.008
   39  0.000  0.000  0.000  0.002  0.000  0.000  0.008  0.000  0.001  0.000  0.000  0.000  0.000  0.000  0.000  0.000  0.012
tot    0.037  0.000  0.078  0.108  0.000  0.000  0.033  0.190  0.140  0.000  0.000  0.000  0.001  0.001  0.005  0.003  0.596
```

The filled states of r²SCAN, per eV and atom, summed from VASP's projections with a Gaussian of standard deviation 0.15 eV, and the two spectra in barns per eV and atom, are below. Rows with next to no filled states are left out.

| Binding energy (eV) | Ti s | Ti p | Ti d | Ge s | Ge p | Ge d | Ba s | Ba p | Ba d | At 1.5 keV | At 6 keV |
| --- | --- | --- | --- | --- | --- | --- | --- | --- | --- | --- | --- |
| -0.4 | 0.000 | 0.000 | 0.002 | 0.000 | 0.000 | 0.000 | 0.000 | 0.000 | 0.000 | 6.04 | 0.115 |
| -0.2 | 0.000 | 0.000 | 0.024 | 0.001 | 0.005 | 0.001 | 0.000 | 0.000 | 0.001 | 20.7 | 0.397 |
| 0.0 | 0.001 | 0.002 | 0.098 | 0.002 | 0.020 | 0.004 | 0.000 | 0.000 | 0.003 | 47 | 0.914 |
| 0.2 | 0.001 | 0.003 | 0.171 | 0.005 | 0.039 | 0.007 | 0.000 | 0.001 | 0.004 | 77.2 | 1.53 |
| 0.4 | 0.001 | 0.004 | 0.210 | 0.006 | 0.054 | 0.008 | 0.000 | 0.001 | 0.005 | 100 | 2.02 |
| 0.6 | 0.001 | 0.005 | 0.210 | 0.007 | 0.061 | 0.008 | 0.000 | 0.001 | 0.005 | 114 | 2.32 |
| 0.8 | 0.001 | 0.006 | 0.208 | 0.007 | 0.065 | 0.008 | 0.000 | 0.001 | 0.004 | 123 | 2.54 |
| 1.0 | 0.002 | 0.007 | 0.232 | 0.007 | 0.075 | 0.009 | 0.000 | 0.001 | 0.004 | 134 | 2.77 |
| 1.2 | 0.002 | 0.009 | 0.218 | 0.007 | 0.082 | 0.009 | 0.000 | 0.001 | 0.004 | 146 | 3.06 |
| 1.4 | 0.002 | 0.011 | 0.202 | 0.007 | 0.098 | 0.008 | 0.000 | 0.002 | 0.005 | 162 | 3.49 |
| 1.6 | 0.003 | 0.013 | 0.204 | 0.007 | 0.121 | 0.009 | 0.000 | 0.002 | 0.005 | 182 | 4.04 |
| 1.8 | 0.003 | 0.015 | 0.192 | 0.009 | 0.135 | 0.008 | 0.000 | 0.002 | 0.005 | 203 | 4.64 |
| 2.0 | 0.004 | 0.019 | 0.194 | 0.012 | 0.156 | 0.008 | 0.001 | 0.003 | 0.006 | 221 | 5.16 |
| 2.2 | 0.004 | 0.022 | 0.173 | 0.013 | 0.162 | 0.008 | 0.001 | 0.003 | 0.005 | 226 | 5.38 |
| 2.4 | 0.004 | 0.020 | 0.128 | 0.011 | 0.150 | 0.006 | 0.001 | 0.003 | 0.005 | 219 | 5.3 |
| 2.6 | 0.004 | 0.021 | 0.101 | 0.011 | 0.148 | 0.006 | 0.001 | 0.003 | 0.005 | 214 | 5.23 |
| 2.8 | 0.005 | 0.024 | 0.097 | 0.011 | 0.157 | 0.006 | 0.001 | 0.003 | 0.004 | 212 | 5.24 |
| 3.0 | 0.006 | 0.025 | 0.084 | 0.011 | 0.146 | 0.005 | 0.001 | 0.003 | 0.003 | 211 | 5.27 |
| 3.2 | 0.008 | 0.027 | 0.076 | 0.013 | 0.152 | 0.005 | 0.001 | 0.003 | 0.004 | 209 | 5.33 |
| 3.4 | 0.009 | 0.025 | 0.066 | 0.015 | 0.147 | 0.005 | 0.001 | 0.003 | 0.004 | 201 | 5.23 |
| 3.6 | 0.011 | 0.021 | 0.051 | 0.015 | 0.125 | 0.004 | 0.001 | 0.002 | 0.003 | 181 | 4.82 |
| 3.8 | 0.012 | 0.017 | 0.041 | 0.013 | 0.103 | 0.003 | 0.001 | 0.002 | 0.002 | 158 | 4.29 |
| 4.0 | 0.013 | 0.013 | 0.032 | 0.012 | 0.087 | 0.003 | 0.001 | 0.002 | 0.002 | 141 | 3.94 |
| 4.2 | 0.014 | 0.012 | 0.028 | 0.014 | 0.083 | 0.002 | 0.000 | 0.002 | 0.002 | 137 | 3.94 |
| 4.4 | 0.018 | 0.014 | 0.030 | 0.018 | 0.095 | 0.002 | 0.000 | 0.002 | 0.001 | 141 | 4.13 |
| 4.6 | 0.020 | 0.013 | 0.027 | 0.016 | 0.094 | 0.002 | 0.000 | 0.001 | 0.001 | 139 | 4.12 |
| 4.8 | 0.019 | 0.010 | 0.022 | 0.016 | 0.082 | 0.002 | 0.000 | 0.001 | 0.001 | 126 | 3.81 |
| 5.0 | 0.017 | 0.008 | 0.018 | 0.016 | 0.067 | 0.002 | 0.000 | 0.001 | 0.000 | 105 | 3.24 |
| 5.2 | 0.014 | 0.005 | 0.012 | 0.011 | 0.044 | 0.001 | 0.000 | 0.000 | 0.000 | 81.6 | 2.57 |
| 5.4 | 0.010 | 0.004 | 0.008 | 0.011 | 0.032 | 0.001 | 0.000 | 0.000 | 0.000 | 65.4 | 2.14 |
| 5.6 | 0.009 | 0.003 | 0.008 | 0.014 | 0.033 | 0.001 | 0.000 | 0.000 | 0.000 | 58.2 | 2.01 |
| 5.8 | 0.006 | 0.002 | 0.007 | 0.016 | 0.027 | 0.001 | 0.000 | 0.000 | 0.000 | 54 | 2.02 |
| 6.0 | 0.003 | 0.002 | 0.004 | 0.022 | 0.017 | 0.000 | 0.000 | 0.001 | 0.000 | 51.2 | 2.14 |
| 6.2 | 0.002 | 0.002 | 0.004 | 0.028 | 0.010 | 0.000 | 0.000 | 0.001 | 0.000 | 54 | 2.49 |
| 6.4 | 0.003 | 0.002 | 0.005 | 0.039 | 0.010 | 0.001 | 0.000 | 0.001 | 0.000 | 65.1 | 3.16 |
| 6.6 | 0.004 | 0.002 | 0.007 | 0.056 | 0.012 | 0.001 | 0.000 | 0.002 | 0.000 | 80 | 3.96 |
| 6.8 | 0.003 | 0.003 | 0.008 | 0.060 | 0.011 | 0.001 | 0.000 | 0.002 | 0.000 | 90.9 | 4.55 |
| 7.0 | 0.003 | 0.004 | 0.009 | 0.071 | 0.012 | 0.001 | 0.000 | 0.002 | 0.000 | 95 | 4.79 |
| 7.2 | 0.003 | 0.003 | 0.007 | 0.060 | 0.009 | 0.001 | 0.000 | 0.001 | 0.000 | 96.3 | 4.88 |
| 7.4 | 0.003 | 0.003 | 0.008 | 0.067 | 0.010 | 0.001 | 0.000 | 0.001 | 0.000 | 107 | 5.43 |
| 7.6 | 0.004 | 0.005 | 0.011 | 0.098 | 0.014 | 0.001 | 0.000 | 0.001 | 0.000 | 125 | 6.36 |
| 7.8 | 0.004 | 0.005 | 0.012 | 0.099 | 0.014 | 0.001 | 0.000 | 0.001 | 0.000 | 136 | 6.92 |
| 8.0 | 0.004 | 0.005 | 0.010 | 0.097 | 0.013 | 0.001 | 0.000 | 0.001 | 0.000 | 139 | 7.11 |
| 8.2 | 0.004 | 0.006 | 0.009 | 0.104 | 0.014 | 0.002 | 0.000 | 0.001 | 0.000 | 142 | 7.24 |
| 8.4 | 0.005 | 0.007 | 0.009 | 0.107 | 0.014 | 0.002 | 0.000 | 0.001 | 0.000 | 140 | 7.14 |
| 8.6 | 0.005 | 0.006 | 0.009 | 0.097 | 0.012 | 0.002 | 0.000 | 0.001 | 0.000 | 128 | 6.55 |
| 8.8 | 0.003 | 0.004 | 0.007 | 0.078 | 0.010 | 0.001 | 0.000 | 0.001 | 0.000 | 111 | 5.66 |
| 9.0 | 0.002 | 0.003 | 0.006 | 0.066 | 0.009 | 0.001 | 0.000 | 0.001 | 0.000 | 97.1 | 4.97 |
| 9.2 | 0.001 | 0.003 | 0.005 | 0.064 | 0.009 | 0.001 | 0.000 | 0.001 | 0.000 | 93 | 4.76 |
| 9.4 | 0.002 | 0.004 | 0.006 | 0.074 | 0.010 | 0.001 | 0.000 | 0.001 | 0.000 | 93.6 | 4.8 |
| 9.6 | 0.002 | 0.004 | 0.005 | 0.067 | 0.009 | 0.001 | 0.000 | 0.001 | 0.000 | 92.3 | 4.75 |
| 9.8 | 0.002 | 0.003 | 0.004 | 0.062 | 0.007 | 0.001 | 0.000 | 0.001 | 0.000 | 93.5 | 4.83 |
| 10.0 | 0.002 | 0.004 | 0.004 | 0.077 | 0.009 | 0.001 | 0.000 | 0.002 | 0.000 | 102 | 5.29 |
| 10.2 | 0.002 | 0.004 | 0.005 | 0.085 | 0.009 | 0.001 | 0.000 | 0.002 | 0.000 | 113 | 5.86 |
| 10.4 | 0.003 | 0.005 | 0.004 | 0.086 | 0.009 | 0.001 | 0.000 | 0.002 | 0.000 | 123 | 6.44 |
| 10.6 | 0.004 | 0.006 | 0.004 | 0.106 | 0.010 | 0.001 | 0.000 | 0.003 | 0.000 | 133 | 6.98 |
| 10.8 | 0.004 | 0.006 | 0.004 | 0.104 | 0.009 | 0.001 | 0.000 | 0.004 | 0.000 | 136 | 7.12 |
| 11.0 | 0.004 | 0.005 | 0.003 | 0.093 | 0.008 | 0.001 | 0.000 | 0.004 | 0.000 | 131 | 6.92 |
| 11.2 | 0.004 | 0.005 | 0.003 | 0.091 | 0.007 | 0.001 | 0.000 | 0.005 | 0.000 | 130 | 6.88 |
| 11.4 | 0.006 | 0.006 | 0.002 | 0.101 | 0.007 | 0.001 | 0.000 | 0.006 | 0.000 | 133 | 7.03 |
| 11.6 | 0.007 | 0.006 | 0.002 | 0.101 | 0.007 | 0.001 | 0.000 | 0.006 | 0.000 | 128 | 6.8 |
| 11.8 | 0.006 | 0.004 | 0.001 | 0.083 | 0.005 | 0.000 | 0.000 | 0.004 | 0.000 | 111 | 5.92 |
| 12.0 | 0.006 | 0.003 | 0.001 | 0.062 | 0.004 | 0.000 | 0.000 | 0.003 | 0.000 | 89.7 | 4.79 |
| 12.2 | 0.006 | 0.002 | 0.001 | 0.052 | 0.003 | 0.000 | 0.000 | 0.001 | 0.000 | 71.4 | 3.82 |
| 12.4 | 0.005 | 0.002 | 0.000 | 0.044 | 0.002 | 0.000 | 0.000 | 0.001 | 0.000 | 55.6 | 2.99 |
| 12.6 | 0.003 | 0.001 | 0.000 | 0.027 | 0.001 | 0.000 | 0.000 | 0.000 | 0.000 | 40.8 | 2.2 |
| 12.8 | 0.002 | 0.001 | 0.000 | 0.020 | 0.001 | 0.000 | 0.000 | 0.000 | 0.000 | 31.2 | 1.68 |
| 13.0 | 0.002 | 0.001 | 0.000 | 0.019 | 0.001 | 0.000 | 0.000 | 0.000 | 0.000 | 32.2 | 1.72 |
| 13.2 | 0.002 | 0.000 | 0.000 | 0.018 | 0.000 | 0.000 | 0.000 | 0.005 | 0.000 | 54.9 | 2.83 |
| 13.4 | 0.002 | 0.000 | 0.000 | 0.016 | 0.000 | 0.000 | 0.000 | 0.041 | 0.000 | 120 | 6.01 |
| 13.6 | 0.001 | 0.000 | 0.000 | 0.007 | 0.000 | 0.000 | 0.000 | 0.140 | 0.000 | 229 | 11.4 |
| 13.8 | 0.000 | 0.000 | 0.000 | 0.002 | 0.000 | 0.000 | 0.000 | 0.248 | 0.000 | 346 | 17.2 |
| 14.0 | 0.000 | 0.000 | 0.000 | 0.003 | 0.001 | 0.000 | 0.000 | 0.301 | 0.000 | 420 | 20.8 |
| 14.2 | 0.000 | 0.000 | 0.000 | 0.004 | 0.001 | 0.000 | 0.000 | 0.298 | 0.000 | 430 | 21.3 |
| 14.4 | 0.000 | 0.000 | 0.000 | 0.005 | 0.001 | 0.000 | 0.000 | 0.260 | 0.000 | 390 | 19.3 |
| 14.6 | 0.000 | 0.000 | 0.000 | 0.004 | 0.001 | 0.000 | 0.000 | 0.211 | 0.000 | 325 | 16.1 |
| 14.8 | 0.000 | 0.000 | 0.000 | 0.003 | 0.000 | 0.000 | 0.000 | 0.169 | 0.000 | 247 | 12.2 |
| 15.0 | 0.000 | 0.000 | 0.000 | 0.002 | 0.000 | 0.000 | 0.000 | 0.102 | 0.000 | 158 | 7.81 |
| 15.2 | 0.000 | 0.000 | 0.000 | 0.001 | 0.000 | 0.000 | 0.000 | 0.033 | 0.000 | 76 | 3.77 |
| 15.4 | 0.000 | 0.000 | 0.000 | 0.000 | 0.000 | 0.000 | 0.000 | 0.004 | 0.000 | 25.1 | 1.24 |
| 24.4 | 0.000 | 0.000 | 0.000 | 0.000 | 0.000 | 0.023 | 0.000 | 0.000 | 0.000 | 694 | 3.66 |
| 24.6 | 0.000 | 0.000 | 0.000 | 0.000 | 0.000 | 0.545 | 0.000 | 0.000 | 0.000 | 2760 | 14.6 |
| 24.8 | 0.000 | 0.000 | 0.000 | 0.000 | 0.000 | 3.140 | 0.000 | 0.000 | 0.000 | 7160 | 37.8 |
| 25.0 | 0.000 | 0.001 | 0.000 | 0.000 | 0.000 | 7.303 | 0.000 | 0.000 | 0.000 | 12600 | 66.6 |
| 25.2 | 0.000 | 0.001 | 0.000 | 0.001 | 0.000 | 10.977 | 0.000 | 0.000 | 0.000 | 15000 | 79.2 |
| 25.4 | 0.000 | 0.001 | 0.000 | 0.001 | 0.000 | 6.929 | 0.000 | 0.000 | 0.000 | 11600 | 61 |
| 25.6 | 0.000 | 0.000 | 0.000 | 0.000 | 0.000 | 1.398 | 0.000 | 0.000 | 0.000 | 5510 | 29.1 |
| 25.8 | 0.000 | 0.000 | 0.000 | 0.000 | 0.000 | 0.088 | 0.000 | 0.000 | 0.000 | 1590 | 8.38 |
| 26.0 | 0.000 | 0.000 | 0.000 | 0.000 | 0.000 | 0.002 | 0.000 | 0.000 | 0.000 | 273 | 1.44 |
| 28.6 | 0.000 | 0.000 | 0.000 | 0.000 | 0.000 | 0.000 | 0.001 | 0.000 | 0.000 | 29.5 | 2.05 |
| 28.8 | 0.000 | 0.000 | 0.000 | 0.000 | 0.000 | 0.000 | 0.031 | 0.000 | 0.000 | 104 | 7.25 |
| 29.0 | 0.000 | 0.000 | 0.000 | 0.000 | 0.000 | 0.000 | 0.164 | 0.000 | 0.000 | 219 | 15.2 |
| 29.2 | 0.000 | 0.000 | 0.000 | 0.000 | 0.000 | 0.000 | 0.244 | 0.000 | 0.000 | 285 | 19.8 |
| 29.4 | 0.000 | 0.000 | 0.000 | 0.000 | 0.000 | 0.000 | 0.179 | 0.000 | 0.000 | 242 | 16.8 |
| 29.6 | 0.000 | 0.000 | 0.000 | 0.000 | 0.000 | 0.000 | 0.072 | 0.000 | 0.000 | 137 | 9.53 |
| 29.8 | 0.000 | 0.000 | 0.000 | 0.000 | 0.000 | 0.000 | 0.008 | 0.000 | 0.000 | 50.3 | 3.49 |

The peaks at 1.5 keV are below. A peak's place in LAK is the energy that has the same share of the electrons above it.

| Phase | Binding energy (eV) | In LAK (eV) | Height (b/eV per atom) | Made of |
| --- | --- | --- | --- | --- |
| S2 | 2.2 ± 0.1 | 2.3 | 226 | Ge p 68% |
| S2 | 8.3 ± 0.1 | 8.4 | 142 | Ge s 81% |
| S2 | 10.7 ± 0.2 | 10.9 | 136 | Ge s 83% |
| S2 | 14.1 ± 0.2 | 14.3 | 432 | Ba p 99% |
| S2 | 25.2 ± 0.2 | 25.4 | 15000 | Ge d 100% |
| S2 | 29.2 ± 0.1 | 29.3 | 285 | Ba s 100% |

### TiGe2, a competing phase

In r²SCAN, on a 10×10×9 mesh, the Fermi level is at 6.8166 eV. The settings and the last cycles are below, and then, as a sample of VASP's projections, those of the highest filled band at the first k-point. The atoms are 2 Ti, 4 Ge, in that order.

```
ENCUT = 500
ISMEAR = 0
SIGMA = 0.1
METAGGA = R2SCAN
LORBIT = 1
RWIGS = 1.45 1.2

       N       E                     dE             d eps       ncg     rms          rms(c)
DAV:  12    -0.881858930736E+02    0.51516E-04   -0.17879E-04 27820   0.123E-01    0.501E-02
DAV:  13    -0.881858962978E+02   -0.32242E-05   -0.14066E-05 23150   0.462E-02
   1 F= -.88185896E+02 E0= -.88180709E+02  d E =-.103737E-01

band    41 # energy    5.85042912 # occ.  2.00000000
ion      s     py     pz     px    dxy    dyz    dz2    dxz  x2-y2  fy3x2   fxyz   fyz2    fz3   fxz2   fzx2    fx3    tot
    1  0.000  0.000  0.000  0.002  0.000  0.312  0.000  0.000  0.000  0.000  0.000  0.000  0.000  0.000  0.000  0.000  0.315
    2  0.000  0.000  0.000  0.002  0.000  0.312  0.000  0.000  0.000  0.000  0.000  0.000  0.000  0.000  0.000  0.000  0.315
    3  0.000  0.000  0.015  0.005  0.000  0.002  0.000  0.000  0.000  0.000  0.000  0.000  0.000  0.000  0.001  0.000  0.023
    4  0.000  0.000  0.015  0.005  0.000  0.002  0.000  0.000  0.000  0.000  0.000  0.000  0.000  0.000  0.001  0.000  0.023
    5  0.000  0.000  0.015  0.005  0.000  0.002  0.000  0.000  0.000  0.000  0.000  0.000  0.000  0.000  0.001  0.000  0.023
    6  0.000  0.000  0.015  0.005  0.000  0.002  0.000  0.000  0.000  0.000  0.000  0.000  0.000  0.000  0.001  0.000  0.023
tot    0.000  0.000  0.059  0.022  0.001  0.634  0.000  0.000  0.000  0.000  0.000  0.000  0.000  0.001  0.005  0.000  0.722
```

In LAK, on a 10×10×9 mesh, the Fermi level is at 7.1245 eV. The settings and the last cycles are below, and then, as a sample of VASP's projections, those of the highest filled band at the first k-point. The atoms are 2 Ti, 4 Ge, in that order.

```
ENCUT = 500
ISMEAR = 0
SIGMA = 0.1
METAGGA = LAK
LORBIT = 1
RWIGS = 1.45 1.2

       N       E                     dE             d eps       ncg     rms          rms(c)
DAV:  12     0.410972445998E+02    0.10597E-04   -0.19579E-06 17068   0.321E-02    0.143E-03
DAV:  13     0.410972448225E+02    0.22272E-06   -0.89875E-07 17068   0.265E-02
   1 F= 0.41097245E+02 E0= 0.41102410E+02  d E =-.103313E-01

band    41 # energy    6.11964563 # occ.  2.00000000
ion      s     py     pz     px    dxy    dyz    dz2    dxz  x2-y2  fy3x2   fxyz   fyz2    fz3   fxz2   fzx2    fx3    tot
    1  0.000  0.000  0.000  0.001  0.000  0.307  0.000  0.000  0.000  0.000  0.000  0.000  0.000  0.000  0.000  0.000  0.309
    2  0.000  0.000  0.000  0.001  0.000  0.307  0.000  0.000  0.000  0.000  0.000  0.000  0.000  0.000  0.000  0.000  0.309
    3  0.000  0.000  0.016  0.004  0.000  0.003  0.000  0.000  0.000  0.000  0.000  0.000  0.000  0.000  0.001  0.000  0.024
    4  0.000  0.000  0.016  0.004  0.000  0.003  0.000  0.000  0.000  0.000  0.000  0.000  0.000  0.000  0.001  0.000  0.024
    5  0.000  0.000  0.016  0.004  0.000  0.003  0.000  0.000  0.000  0.000  0.000  0.000  0.000  0.000  0.001  0.000  0.024
    6  0.000  0.000  0.016  0.004  0.000  0.003  0.000  0.000  0.000  0.000  0.000  0.000  0.000  0.000  0.001  0.000  0.024
tot    0.000  0.000  0.065  0.018  0.001  0.625  0.000  0.000  0.000  0.000  0.000  0.000  0.000  0.001  0.005  0.000  0.715
```

The filled states of r²SCAN, per eV and atom, summed from VASP's projections with a Gaussian of standard deviation 0.15 eV, and the two spectra in barns per eV and atom, are below. Rows with next to no filled states are left out.

| Binding energy (eV) | Ti s | Ti p | Ti d | Ge s | Ge p | Ge d | At 1.5 keV | At 6 keV |
| --- | --- | --- | --- | --- | --- | --- | --- | --- |
| -0.4 | 0.000 | 0.000 | 0.001 | 0.000 | 0.000 | 0.000 | 5.89 | 0.107 |
| -0.2 | 0.000 | 0.000 | 0.023 | 0.001 | 0.005 | 0.001 | 21.2 | 0.387 |
| 0.0 | 0.000 | 0.001 | 0.110 | 0.003 | 0.025 | 0.004 | 49.4 | 0.908 |
| 0.2 | 0.001 | 0.002 | 0.203 | 0.006 | 0.047 | 0.008 | 80.7 | 1.5 |
| 0.4 | 0.001 | 0.004 | 0.230 | 0.007 | 0.059 | 0.009 | 105 | 1.98 |
| 0.6 | 0.001 | 0.005 | 0.241 | 0.007 | 0.069 | 0.010 | 127 | 2.41 |
| 0.8 | 0.001 | 0.009 | 0.284 | 0.008 | 0.085 | 0.012 | 154 | 2.94 |
| 1.0 | 0.002 | 0.014 | 0.338 | 0.010 | 0.109 | 0.015 | 185 | 3.58 |
| 1.2 | 0.003 | 0.019 | 0.343 | 0.012 | 0.132 | 0.016 | 208 | 4.13 |
| 1.4 | 0.003 | 0.022 | 0.295 | 0.012 | 0.140 | 0.015 | 216 | 4.43 |
| 1.6 | 0.004 | 0.024 | 0.223 | 0.013 | 0.134 | 0.013 | 212 | 4.52 |
| 1.8 | 0.004 | 0.024 | 0.178 | 0.014 | 0.134 | 0.011 | 207 | 4.6 |
| 2.0 | 0.004 | 0.024 | 0.155 | 0.016 | 0.138 | 0.010 | 207 | 4.77 |
| 2.2 | 0.004 | 0.028 | 0.138 | 0.018 | 0.147 | 0.010 | 209 | 4.93 |
| 2.4 | 0.005 | 0.029 | 0.112 | 0.019 | 0.139 | 0.009 | 204 | 4.95 |
| 2.6 | 0.006 | 0.027 | 0.088 | 0.021 | 0.128 | 0.008 | 193 | 4.83 |
| 2.8 | 0.008 | 0.025 | 0.072 | 0.021 | 0.117 | 0.007 | 183 | 4.72 |
| 3.0 | 0.011 | 0.024 | 0.065 | 0.022 | 0.112 | 0.006 | 176 | 4.68 |
| 3.2 | 0.013 | 0.022 | 0.056 | 0.025 | 0.107 | 0.006 | 169 | 4.64 |
| 3.4 | 0.012 | 0.018 | 0.047 | 0.025 | 0.099 | 0.005 | 159 | 4.48 |
| 3.6 | 0.013 | 0.016 | 0.039 | 0.022 | 0.091 | 0.005 | 149 | 4.25 |
| 3.8 | 0.013 | 0.015 | 0.033 | 0.020 | 0.086 | 0.004 | 145 | 4.16 |
| 4.0 | 0.015 | 0.015 | 0.035 | 0.022 | 0.096 | 0.004 | 149 | 4.3 |
| 4.2 | 0.016 | 0.015 | 0.036 | 0.025 | 0.104 | 0.004 | 150 | 4.36 |
| 4.4 | 0.015 | 0.011 | 0.030 | 0.022 | 0.088 | 0.003 | 141 | 4.14 |
| 4.6 | 0.015 | 0.010 | 0.025 | 0.017 | 0.079 | 0.003 | 135 | 3.93 |
| 4.8 | 0.016 | 0.012 | 0.029 | 0.019 | 0.097 | 0.003 | 136 | 3.91 |
| 5.0 | 0.016 | 0.012 | 0.027 | 0.016 | 0.099 | 0.003 | 132 | 3.75 |
| 5.2 | 0.015 | 0.010 | 0.019 | 0.013 | 0.081 | 0.002 | 115 | 3.29 |
| 5.4 | 0.014 | 0.007 | 0.014 | 0.011 | 0.061 | 0.001 | 89.8 | 2.63 |
| 5.6 | 0.011 | 0.004 | 0.009 | 0.008 | 0.038 | 0.001 | 63.6 | 1.97 |
| 5.8 | 0.007 | 0.001 | 0.005 | 0.009 | 0.017 | 0.001 | 43.9 | 1.54 |
| 6.0 | 0.004 | 0.001 | 0.004 | 0.017 | 0.009 | 0.001 | 35.8 | 1.49 |
| 6.2 | 0.002 | 0.001 | 0.004 | 0.020 | 0.006 | 0.001 | 38.8 | 1.82 |
| 6.4 | 0.001 | 0.002 | 0.005 | 0.033 | 0.005 | 0.001 | 53.7 | 2.65 |
| 6.6 | 0.002 | 0.003 | 0.008 | 0.054 | 0.008 | 0.001 | 81 | 4.05 |
| 6.8 | 0.003 | 0.006 | 0.010 | 0.085 | 0.012 | 0.002 | 114 | 5.73 |
| 7.0 | 0.004 | 0.009 | 0.011 | 0.112 | 0.016 | 0.003 | 140 | 7.03 |
| 7.2 | 0.005 | 0.007 | 0.011 | 0.107 | 0.016 | 0.003 | 151 | 7.56 |
| 7.4 | 0.005 | 0.006 | 0.013 | 0.113 | 0.016 | 0.003 | 150 | 7.53 |
| 7.6 | 0.005 | 0.005 | 0.012 | 0.106 | 0.016 | 0.002 | 139 | 6.96 |
| 7.8 | 0.004 | 0.004 | 0.009 | 0.080 | 0.014 | 0.002 | 121 | 6.04 |
| 8.0 | 0.004 | 0.003 | 0.008 | 0.069 | 0.013 | 0.001 | 109 | 5.46 |
| 8.2 | 0.003 | 0.004 | 0.009 | 0.079 | 0.015 | 0.002 | 109 | 5.44 |
| 8.4 | 0.004 | 0.004 | 0.009 | 0.079 | 0.014 | 0.001 | 112 | 5.6 |
| 8.6 | 0.004 | 0.004 | 0.009 | 0.074 | 0.013 | 0.001 | 121 | 6.06 |
| 8.8 | 0.004 | 0.005 | 0.011 | 0.102 | 0.017 | 0.002 | 140 | 7.07 |
| 9.0 | 0.006 | 0.006 | 0.013 | 0.126 | 0.020 | 0.002 | 157 | 7.91 |
| 9.2 | 0.007 | 0.006 | 0.011 | 0.115 | 0.019 | 0.002 | 154 | 7.77 |
| 9.4 | 0.005 | 0.006 | 0.008 | 0.097 | 0.015 | 0.001 | 137 | 6.95 |
| 9.6 | 0.003 | 0.006 | 0.006 | 0.087 | 0.012 | 0.001 | 120 | 6.09 |
| 9.8 | 0.002 | 0.005 | 0.005 | 0.074 | 0.010 | 0.001 | 109 | 5.57 |
| 10.0 | 0.003 | 0.006 | 0.004 | 0.076 | 0.010 | 0.001 | 110 | 5.61 |
| 10.2 | 0.004 | 0.006 | 0.005 | 0.091 | 0.013 | 0.001 | 116 | 5.93 |
| 10.4 | 0.005 | 0.006 | 0.005 | 0.090 | 0.012 | 0.001 | 113 | 5.83 |
| 10.6 | 0.004 | 0.005 | 0.004 | 0.074 | 0.009 | 0.001 | 99.4 | 5.13 |
| 10.8 | 0.002 | 0.004 | 0.003 | 0.059 | 0.007 | 0.001 | 83.8 | 4.34 |
| 11.0 | 0.002 | 0.004 | 0.002 | 0.051 | 0.005 | 0.000 | 77.4 | 4.03 |
| 11.2 | 0.002 | 0.005 | 0.002 | 0.059 | 0.006 | 0.000 | 85.2 | 4.46 |
| 11.4 | 0.003 | 0.006 | 0.002 | 0.081 | 0.007 | 0.001 | 101 | 5.32 |
| 11.6 | 0.004 | 0.007 | 0.002 | 0.095 | 0.008 | 0.001 | 112 | 5.89 |
| 11.8 | 0.005 | 0.006 | 0.001 | 0.086 | 0.006 | 0.001 | 109 | 5.77 |
| 12.0 | 0.006 | 0.005 | 0.001 | 0.077 | 0.005 | 0.000 | 97.7 | 5.19 |
| 12.2 | 0.006 | 0.004 | 0.001 | 0.062 | 0.004 | 0.000 | 84.6 | 4.51 |
| 12.4 | 0.006 | 0.003 | 0.000 | 0.057 | 0.003 | 0.000 | 73.8 | 3.96 |
| 12.6 | 0.006 | 0.002 | 0.000 | 0.051 | 0.002 | 0.000 | 64.8 | 3.5 |
| 12.8 | 0.005 | 0.001 | 0.000 | 0.043 | 0.002 | 0.000 | 56.2 | 3.05 |
| 13.0 | 0.005 | 0.001 | 0.000 | 0.038 | 0.001 | 0.000 | 47.6 | 2.6 |
| 13.2 | 0.004 | 0.001 | 0.000 | 0.030 | 0.001 | 0.000 | 38.1 | 2.08 |
| 13.4 | 0.003 | 0.000 | 0.000 | 0.022 | 0.000 | 0.000 | 26.9 | 1.48 |
| 13.6 | 0.002 | 0.000 | 0.000 | 0.011 | 0.000 | 0.000 | 15.4 | 0.847 |
| 13.8 | 0.000 | 0.000 | 0.000 | 0.002 | 0.000 | 0.000 | 6.32 | 0.349 |
| 24.6 | 0.000 | 0.000 | 0.000 | 0.000 | 0.000 | 0.058 | 2260 | 11.9 |
| 24.8 | 0.000 | 0.000 | 0.000 | 0.000 | 0.000 | 1.811 | 8120 | 42.9 |
| 25.0 | 0.000 | 0.002 | 0.001 | 0.000 | 0.000 | 11.169 | 16300 | 85.9 |
| 25.2 | 0.001 | 0.003 | 0.001 | 0.000 | 0.000 | 14.853 | 18300 | 96.6 |
| 25.4 | 0.000 | 0.001 | 0.000 | 0.000 | 0.000 | 4.693 | 11600 | 61.3 |
| 25.6 | 0.000 | 0.000 | 0.000 | 0.000 | 0.000 | 0.359 | 4170 | 22 |
| 25.8 | 0.000 | 0.000 | 0.000 | 0.000 | 0.000 | 0.006 | 847 | 4.47 |
| 33.8 | 0.000 | 0.002 | 0.000 | 0.000 | 0.000 | 0.000 | 19.6 | 0.279 |
| 34.0 | 0.000 | 0.158 | 0.000 | 0.000 | 0.000 | 0.000 | 36.6 | 0.521 |

The peaks at 1.5 keV are below. A peak's place in LAK is the energy that has the same share of the electrons above it.

| Phase | Binding energy (eV) | In LAK (eV) | Height (b/eV per atom) | Made of |
| --- | --- | --- | --- | --- |
| TiGe2 | 1.4 ± 0.1 | 1.5 | 216 | Ge p 61%, Ge d 13%, Ti d 13% |
| TiGe2 | 7.3 ± 0.1 | 7.4 | 151 | Ge s 81%, Ge p 10% |
| TiGe2 | 9.1 ± 0.2 | 9.3 | 158 | Ge s 81%, Ge p 11% |
| TiGe2 | 11.7 ± 0.4 | 12.1 | 112 | Ge s 87% |
| TiGe2 | 25.1 ± 0.2 | 25.3 | 18600 | Ge d 100% |

### BaGe2, a competing phase

In r²SCAN, on a 4×3×3 mesh, the highest filled level is at 3.3533 eV. The settings and the last cycles are below, and then, as a sample of VASP's projections, those of the highest filled band at the first k-point. The atoms are 16 Ge, 8 Ba, in that order.

```
ENCUT = 500
ISMEAR = 0
SIGMA = 0.03
METAGGA = R2SCAN
LORBIT = 1
RWIGS = 1.2 1.45

       N       E                     dE             d eps       ncg     rms          rms(c)
DAV:  10    -0.459242046837E+03   -0.55239E-04   -0.66737E-04  4792   0.160E-01    0.530E-01
DAV:  11    -0.459242046813E+03    0.24789E-07   -0.15462E-04  3552   0.172E-01
   1 F= -.45924205E+03 E0= -.45924205E+03  d E =-.162935E-25

band   152 # energy    3.13180677 # occ.  2.00000000
ion      s     py     pz     px    dxy    dyz    dz2    dxz  x2-y2  fy3x2   fxyz   fyz2    fz3   fxz2   fzx2    fx3    tot
    1  0.001  0.001  0.004  0.004  0.000  0.000  0.000  0.000  0.000  0.000  0.000  0.000  0.000  0.000  0.000  0.000  0.011
    2  0.001  0.001  0.004  0.004  0.000  0.000  0.000  0.000  0.000  0.000  0.000  0.000  0.000  0.000  0.000  0.000  0.011
    3  0.001  0.001  0.004  0.004  0.000  0.000  0.000  0.000  0.000  0.000  0.000  0.000  0.000  0.000  0.000  0.000  0.011
    4  0.001  0.001  0.004  0.004  0.000  0.000  0.000  0.000  0.000  0.000  0.000  0.000  0.000  0.000  0.000  0.000  0.011
    5  0.001  0.001  0.004  0.004  0.000  0.000  0.000  0.000  0.000  0.000  0.000  0.000  0.000  0.000  0.000  0.000  0.011
    6  0.001  0.001  0.004  0.004  0.000  0.000  0.000  0.000  0.000  0.000  0.000  0.000  0.000  0.000  0.000  0.000  0.011
    7  0.001  0.001  0.004  0.004  0.000  0.000  0.000  0.000  0.000  0.000  0.000  0.000  0.000  0.000  0.000  0.000  0.011
    8  0.001  0.001  0.004  0.004  0.000  0.000  0.000  0.000  0.000  0.000  0.000  0.000  0.000  0.000  0.000  0.000  0.011
    9  0.001  0.000  0.010  0.001  0.000  0.000  0.000  0.000  0.000  0.000  0.000  0.000  0.000  0.000  0.000  0.000  0.012
   10  0.001  0.000  0.010  0.001  0.000  0.000  0.000  0.000  0.000  0.000  0.000  0.000  0.000  0.000  0.000  0.000  0.012
   11  0.001  0.000  0.010  0.001  0.000  0.000  0.000  0.000  0.000  0.000  0.000  0.000  0.000  0.000  0.000  0.000  0.012
   12  0.001  0.000  0.010  0.001  0.000  0.000  0.000  0.000  0.000  0.000  0.000  0.000  0.000  0.000  0.000  0.000  0.012
   13  0.001  0.000  0.006  0.034  0.000  0.000  0.000  0.000  0.000  0.000  0.000  0.000  0.000  0.000  0.000  0.000  0.042
   14  0.001  0.000  0.006  0.034  0.000  0.000  0.000  0.000  0.000  0.000  0.000  0.000  0.000  0.000  0.000  0.000  0.042
   15  0.001  0.000  0.006  0.034  0.000  0.000  0.000  0.000  0.000  0.000  0.000  0.000  0.000  0.000  0.000  0.000  0.042
   16  0.001  0.000  0.006  0.034  0.000  0.000  0.000  0.000  0.000  0.000  0.000  0.000  0.000  0.000  0.000  0.000  0.042
   17  0.000  0.000  0.000  0.000  0.000  0.000  0.000  0.002  0.000  0.000  0.000  0.000  0.000  0.000  0.001  0.000  0.003
   18  0.000  0.000  0.000  0.000  0.000  0.000  0.000  0.002  0.000  0.000  0.000  0.000  0.000  0.000  0.001  0.000  0.003
   19  0.000  0.000  0.000  0.000  0.000  0.000  0.000  0.002  0.000  0.000  0.000  0.000  0.000  0.000  0.001  0.000  0.003
   20  0.000  0.000  0.000  0.000  0.000  0.000  0.000  0.002  0.000  0.000  0.000  0.000  0.000  0.000  0.001  0.000  0.003
   21  0.001  0.000  0.003  0.000  0.000  0.000  0.001  0.003  0.003  0.000  0.000  0.000  0.000  0.000  0.000  0.000  0.011
   22  0.001  0.000  0.003  0.000  0.000  0.000  0.001  0.003  0.003  0.000  0.000  0.000  0.000  0.000  0.000  0.000  0.011
   23  0.001  0.000  0.003  0.000  0.000  0.000  0.001  0.003  0.003  0.000  0.000  0.000  0.000  0.000  0.000  0.000  0.011
   24  0.001  0.000  0.003  0.000  0.000  0.000  0.001  0.003  0.003  0.000  0.000  0.000  0.000  0.000  0.000  0.000  0.011
tot    0.020  0.011  0.109  0.172  0.000  0.002  0.007  0.022  0.015  0.000  0.000  0.000  0.000  0.002  0.003  0.002  0.365
```

In LAK, on a 4×3×3 mesh, the highest filled level is at 3.6310 eV. The settings and the last cycles are below, and then, as a sample of VASP's projections, those of the highest filled band at the first k-point. The atoms are 16 Ge, 8 Ba, in that order.

```
ENCUT = 500
ISMEAR = 0
SIGMA = 0.03
METAGGA = LAK
LORBIT = 1
RWIGS = 1.2 1.45

       N       E                     dE             d eps       ncg     rms          rms(c)
DAV:  33     0.471792627314E+03   -0.19716E-03   -0.39452E-04  4712   0.265E-01    0.129E-01
DAV:  34     0.471792605755E+03   -0.21559E-04   -0.23068E-04  4088   0.416E-01
   1 F= 0.47179261E+03 E0= 0.47179261E+03  d E =-.131935E-13

band   152 # energy    3.43236226 # occ.  2.00000000
ion      s     py     pz     px    dxy    dyz    dz2    dxz  x2-y2  fy3x2   fxyz   fyz2    fz3   fxz2   fzx2    fx3    tot
    1  0.001  0.002  0.004  0.004  0.000  0.000  0.000  0.000  0.000  0.000  0.000  0.000  0.000  0.000  0.000  0.000  0.012
    2  0.001  0.002  0.004  0.004  0.000  0.000  0.000  0.000  0.000  0.000  0.000  0.000  0.000  0.000  0.000  0.000  0.012
    3  0.001  0.002  0.004  0.004  0.000  0.000  0.000  0.000  0.000  0.000  0.000  0.000  0.000  0.000  0.000  0.000  0.012
    4  0.001  0.002  0.004  0.004  0.000  0.000  0.000  0.000  0.000  0.000  0.000  0.000  0.000  0.000  0.000  0.000  0.012
    5  0.001  0.002  0.004  0.004  0.000  0.000  0.000  0.000  0.000  0.000  0.000  0.000  0.000  0.000  0.000  0.000  0.012
    6  0.001  0.002  0.004  0.004  0.000  0.000  0.000  0.000  0.000  0.000  0.000  0.000  0.000  0.000  0.000  0.000  0.012
    7  0.001  0.002  0.004  0.004  0.000  0.000  0.000  0.000  0.000  0.000  0.000  0.000  0.000  0.000  0.000  0.000  0.012
    8  0.001  0.002  0.004  0.004  0.000  0.000  0.000  0.000  0.000  0.000  0.000  0.000  0.000  0.000  0.000  0.000  0.012
    9  0.001  0.000  0.010  0.001  0.000  0.000  0.000  0.000  0.000  0.000  0.000  0.000  0.000  0.000  0.000  0.000  0.012
   10  0.001  0.000  0.010  0.001  0.000  0.000  0.000  0.000  0.000  0.000  0.000  0.000  0.000  0.000  0.000  0.000  0.012
   11  0.001  0.000  0.010  0.001  0.000  0.000  0.000  0.000  0.000  0.000  0.000  0.000  0.000  0.000  0.000  0.000  0.012
   12  0.001  0.000  0.010  0.001  0.000  0.000  0.000  0.000  0.000  0.000  0.000  0.000  0.000  0.000  0.000  0.000  0.012
   13  0.001  0.000  0.006  0.034  0.000  0.000  0.000  0.000  0.000  0.000  0.000  0.000  0.000  0.000  0.000  0.000  0.040
   14  0.001  0.000  0.006  0.034  0.000  0.000  0.000  0.000  0.000  0.000  0.000  0.000  0.000  0.000  0.000  0.000  0.040
   15  0.001  0.000  0.006  0.034  0.000  0.000  0.000  0.000  0.000  0.000  0.000  0.000  0.000  0.000  0.000  0.000  0.040
   16  0.001  0.000  0.006  0.034  0.000  0.000  0.000  0.000  0.000  0.000  0.000  0.000  0.000  0.000  0.000  0.000  0.040
   17  0.000  0.000  0.000  0.000  0.000  0.000  0.000  0.002  0.000  0.000  0.000  0.000  0.000  0.000  0.001  0.000  0.003
   18  0.000  0.000  0.000  0.000  0.000  0.000  0.000  0.002  0.000  0.000  0.000  0.000  0.000  0.000  0.001  0.000  0.003
   19  0.000  0.000  0.000  0.000  0.000  0.000  0.000  0.002  0.000  0.000  0.000  0.000  0.000  0.000  0.001  0.000  0.003
   20  0.000  0.000  0.000  0.000  0.000  0.000  0.000  0.002  0.000  0.000  0.000  0.000  0.000  0.000  0.001  0.000  0.003
   21  0.001  0.000  0.003  0.000  0.000  0.000  0.001  0.003  0.003  0.000  0.000  0.000  0.000  0.000  0.000  0.000  0.011
   22  0.001  0.000  0.003  0.000  0.000  0.000  0.001  0.003  0.003  0.000  0.000  0.000  0.000  0.000  0.000  0.000  0.011
   23  0.001  0.000  0.003  0.000  0.000  0.000  0.001  0.003  0.003  0.000  0.000  0.000  0.000  0.000  0.000  0.000  0.011
   24  0.001  0.000  0.003  0.000  0.000  0.000  0.001  0.003  0.003  0.000  0.000  0.000  0.000  0.000  0.000  0.000  0.011
tot    0.019  0.012  0.108  0.170  0.000  0.002  0.007  0.022  0.014  0.000  0.000  0.000  0.000  0.002  0.003  0.002  0.362
```

The filled states of r²SCAN, per eV and atom, summed from VASP's projections with a Gaussian of standard deviation 0.15 eV, and the two spectra in barns per eV and atom, are below. Rows with next to no filled states are left out.

| Binding energy (eV) | Ge s | Ge p | Ge d | Ba s | Ba p | Ba d | At 1.5 keV | At 6 keV |
| --- | --- | --- | --- | --- | --- | --- | --- | --- |
| -0.2 | 0.000 | 0.004 | 0.000 | 0.000 | 0.000 | 0.000 | 18.5 | 0.487 |
| 0.0 | 0.001 | 0.026 | 0.001 | 0.000 | 0.001 | 0.003 | 57.5 | 1.52 |
| 0.2 | 0.004 | 0.091 | 0.003 | 0.001 | 0.004 | 0.010 | 121 | 3.23 |
| 0.4 | 0.007 | 0.156 | 0.004 | 0.002 | 0.007 | 0.018 | 187 | 4.98 |
| 0.6 | 0.008 | 0.168 | 0.004 | 0.001 | 0.007 | 0.021 | 241 | 6.45 |
| 0.8 | 0.011 | 0.215 | 0.005 | 0.002 | 0.011 | 0.027 | 293 | 7.98 |
| 1.0 | 0.016 | 0.258 | 0.006 | 0.002 | 0.015 | 0.031 | 338 | 9.37 |
| 1.2 | 0.022 | 0.253 | 0.006 | 0.002 | 0.014 | 0.026 | 371 | 10.4 |
| 1.4 | 0.027 | 0.293 | 0.006 | 0.002 | 0.017 | 0.029 | 395 | 11.3 |
| 1.6 | 0.027 | 0.301 | 0.006 | 0.003 | 0.019 | 0.032 | 394 | 11.3 |
| 1.8 | 0.023 | 0.250 | 0.005 | 0.003 | 0.016 | 0.028 | 356 | 10.3 |
| 2.0 | 0.019 | 0.199 | 0.004 | 0.004 | 0.011 | 0.021 | 308 | 9 |
| 2.2 | 0.018 | 0.191 | 0.004 | 0.005 | 0.011 | 0.017 | 275 | 8.14 |
| 2.4 | 0.018 | 0.186 | 0.004 | 0.006 | 0.011 | 0.013 | 239 | 7.17 |
| 2.6 | 0.014 | 0.127 | 0.003 | 0.004 | 0.008 | 0.007 | 178 | 5.42 |
| 2.8 | 0.007 | 0.060 | 0.002 | 0.002 | 0.004 | 0.002 | 107 | 3.33 |
| 3.0 | 0.004 | 0.029 | 0.001 | 0.001 | 0.001 | 0.001 | 56 | 1.75 |
| 3.2 | 0.002 | 0.016 | 0.001 | 0.001 | 0.001 | 0.000 | 27.7 | 0.871 |
| 3.4 | 0.001 | 0.007 | 0.000 | 0.000 | 0.000 | 0.000 | 12.9 | 0.405 |
| 3.6 | 0.000 | 0.002 | 0.000 | 0.000 | 0.000 | 0.000 | 5.09 | 0.159 |
| 6.0 | 0.001 | 0.000 | 0.000 | 0.000 | 0.000 | 0.000 | 26 | 1.38 |
| 6.2 | 0.020 | 0.002 | 0.000 | 0.000 | 0.001 | 0.000 | 124 | 6.56 |
| 6.4 | 0.181 | 0.016 | 0.003 | 0.000 | 0.008 | 0.002 | 363 | 19.2 |
| 6.6 | 0.579 | 0.050 | 0.009 | 0.001 | 0.028 | 0.006 | 672 | 35.6 |
| 6.8 | 0.754 | 0.066 | 0.012 | 0.002 | 0.038 | 0.008 | 810 | 42.9 |
| 7.0 | 0.512 | 0.048 | 0.008 | 0.004 | 0.024 | 0.005 | 661 | 35.1 |
| 7.2 | 0.226 | 0.022 | 0.003 | 0.003 | 0.010 | 0.002 | 375 | 19.9 |
| 7.4 | 0.034 | 0.003 | 0.000 | 0.001 | 0.002 | 0.000 | 144 | 7.65 |
| 7.6 | 0.001 | 0.000 | 0.000 | 0.000 | 0.000 | 0.000 | 35.2 | 1.87 |
| 10.8 | 0.000 | 0.000 | 0.000 | 0.000 | 0.000 | 0.000 | 30.1 | 1.55 |
| 11.0 | 0.021 | 0.003 | 0.000 | 0.000 | 0.004 | 0.000 | 123 | 6.35 |
| 11.2 | 0.194 | 0.029 | 0.003 | 0.000 | 0.040 | 0.000 | 276 | 14.3 |
| 11.4 | 0.341 | 0.051 | 0.006 | 0.001 | 0.068 | 0.001 | 344 | 17.8 |
| 11.6 | 0.135 | 0.019 | 0.002 | 0.001 | 0.024 | 0.000 | 241 | 12.5 |
| 11.8 | 0.017 | 0.002 | 0.000 | 0.000 | 0.002 | 0.000 | 96 | 4.98 |
| 12.0 | 0.001 | 0.000 | 0.000 | 0.000 | 0.000 | 0.000 | 22.4 | 1.16 |
| 13.0 | 0.000 | 0.000 | 0.000 | 0.000 | 0.031 | 0.000 | 500 | 24.7 |
| 13.2 | 0.001 | 0.001 | 0.000 | 0.000 | 0.615 | 0.000 | 1600 | 79.2 |
| 13.4 | 0.008 | 0.003 | 0.000 | 0.000 | 2.570 | 0.000 | 2980 | 148 |
| 13.6 | 0.027 | 0.005 | 0.000 | 0.000 | 2.999 | 0.000 | 3350 | 166 |
| 13.8 | 0.033 | 0.003 | 0.000 | 0.000 | 1.462 | 0.000 | 2320 | 115 |
| 14.0 | 0.010 | 0.001 | 0.000 | 0.000 | 0.279 | 0.000 | 1010 | 50.1 |
| 14.2 | 0.001 | 0.000 | 0.000 | 0.000 | 0.014 | 0.000 | 273 | 13.5 |
| 23.8 | 0.000 | 0.000 | 0.055 | 0.000 | 0.000 | 0.000 | 2020 | 10.7 |
| 24.0 | 0.000 | 0.000 | 1.623 | 0.000 | 0.000 | 0.000 | 7330 | 38.7 |
| 24.2 | 0.000 | 0.000 | 9.822 | 0.000 | 0.000 | 0.000 | 15200 | 79.9 |
| 24.4 | 0.000 | 0.000 | 14.332 | 0.000 | 0.000 | 0.000 | 18100 | 95.4 |
| 24.6 | 0.001 | 0.000 | 6.279 | 0.000 | 0.000 | 0.000 | 12600 | 66.5 |
| 24.8 | 0.000 | 0.000 | 0.818 | 0.000 | 0.000 | 0.000 | 5160 | 27.2 |
| 25.0 | 0.000 | 0.000 | 0.026 | 0.000 | 0.000 | 0.000 | 1240 | 6.56 |
| 28.2 | 0.000 | 0.000 | 0.000 | 0.018 | 0.000 | 0.000 | 298 | 20.7 |
| 28.4 | 0.000 | 0.000 | 0.000 | 0.383 | 0.000 | 0.000 | 885 | 61.5 |
| 28.6 | 0.000 | 0.000 | 0.000 | 1.479 | 0.000 | 0.000 | 1430 | 99.3 |
| 28.8 | 0.000 | 0.000 | 0.000 | 1.029 | 0.000 | 0.000 | 1260 | 87.3 |
| 29.0 | 0.000 | 0.000 | 0.000 | 0.129 | 0.000 | 0.000 | 601 | 41.8 |
| 29.2 | 0.000 | 0.000 | 0.000 | 0.003 | 0.000 | 0.000 | 157 | 10.9 |

The peaks at 1.5 keV are below. A peak's place in LAK is the energy that has the same share of the electrons above it.

| Phase | Binding energy (eV) | In LAK (eV) | Height (b/eV per atom) | Made of |
| --- | --- | --- | --- | --- |
| BaGe2 | 1.5 ± <0.1 | 1.5 | 400 | Ge p 70%, Ba p 12% |
| BaGe2 | 6.8 ± <0.1 | 6.8 | 810 | Ge s 81% |
| BaGe2 | 11.4 ± 0.1 | 11.5 | 344 | Ge s 70%, Ba p 19% |
| BaGe2 | 13.5 ± 0.1 | 13.6 | 3360 | Ba p 99% |
| BaGe2 | 24.4 ± 0.1 | 24.5 | 18100 | Ge d 100% |
| BaGe2 | 28.7 ± 0.1 | 28.8 | 1450 | Ba s 100% |

### Ti5Ge4, a competing phase

In r²SCAN, on a 6×6×3 mesh, the Fermi level is at 7.4970 eV. The settings and the last cycles are below, and then, as a sample of VASP's projections, those of the highest filled band at the first k-point. The atoms are 20 Ti, 16 Ge, in that order.

```
ENCUT = 500
ISMEAR = 0
SIGMA = 0.1
METAGGA = R2SCAN
LORBIT = 1
RWIGS = 1.45 1.2

       N       E                     dE             d eps       ncg     rms          rms(c)
DAV:  14    -0.551875316453E+03   -0.39661E-04   -0.40303E-04 13792   0.595E-02    0.841E-03
DAV:  15    -0.551875337866E+03   -0.21413E-04   -0.21350E-04 13088   0.541E-02
   1 F= -.55187534E+03 E0= -.55182926E+03  d E =-.921577E-01

band   228 # energy    7.31590701 # occ.  1.98957760
ion      s     py     pz     px    dxy    dyz    dz2    dxz  x2-y2  fy3x2   fxyz   fyz2    fz3   fxz2   fzx2    fx3    tot
    1  0.000  0.000  0.003  0.000  0.000  0.000  0.000  0.000  0.027  0.000  0.000  0.000  0.000  0.000  0.000  0.000  0.031
    2  0.000  0.000  0.003  0.000  0.000  0.000  0.000  0.000  0.027  0.000  0.000  0.000  0.000  0.000  0.000  0.000  0.031
    3  0.000  0.000  0.003  0.000  0.000  0.000  0.000  0.000  0.027  0.000  0.000  0.000  0.000  0.000  0.000  0.000  0.031
    4  0.000  0.000  0.003  0.000  0.000  0.000  0.000  0.000  0.027  0.000  0.000  0.000  0.000  0.000  0.000  0.000  0.031
    5  0.000  0.000  0.000  0.001  0.000  0.006  0.021  0.000  0.011  0.000  0.000  0.000  0.000  0.000  0.000  0.000  0.039
    6  0.000  0.000  0.000  0.001  0.000  0.006  0.021  0.000  0.011  0.000  0.000  0.000  0.000  0.000  0.000  0.000  0.039
    7  0.000  0.000  0.000  0.001  0.000  0.006  0.021  0.000  0.011  0.000  0.000  0.000  0.000  0.000  0.000  0.000  0.039
    8  0.000  0.000  0.000  0.001  0.000  0.006  0.021  0.000  0.011  0.000  0.000  0.000  0.000  0.000  0.000  0.000  0.039
    9  0.000  0.000  0.000  0.001  0.000  0.006  0.021  0.000  0.011  0.000  0.000  0.000  0.000  0.000  0.000  0.000  0.039
   10  0.000  0.000  0.000  0.001  0.000  0.006  0.021  0.000  0.011  0.000  0.000  0.000  0.000  0.000  0.000  0.000  0.039
   11  0.000  0.000  0.000  0.001  0.000  0.006  0.021  0.000  0.011  0.000  0.000  0.000  0.000  0.000  0.000  0.000  0.039
   12  0.000  0.000  0.000  0.001  0.000  0.006  0.021  0.000  0.011  0.000  0.000  0.000  0.000  0.000  0.000  0.000  0.039
   13  0.000  0.000  0.000  0.000  0.001  0.017  0.013  0.007  0.000  0.000  0.000  0.000  0.000  0.000  0.000  0.000  0.038
   14  0.000  0.000  0.000  0.000  0.001  0.017  0.013  0.007  0.000  0.000  0.000  0.000  0.000  0.000  0.000  0.000  0.038
   15  0.000  0.000  0.000  0.000  0.001  0.017  0.013  0.007  0.000  0.000  0.000  0.000  0.000  0.000  0.000  0.000  0.038
   16  0.000  0.000  0.000  0.000  0.001  0.017  0.013  0.007  0.000  0.000  0.000  0.000  0.000  0.000  0.000  0.000  0.038
   17  0.000  0.000  0.000  0.000  0.001  0.017  0.013  0.007  0.000  0.000  0.000  0.000  0.000  0.000  0.000  0.000  0.038
   18  0.000  0.000  0.000  0.000  0.001  0.017  0.013  0.007  0.000  0.000  0.000  0.000  0.000  0.000  0.000  0.000  0.038
   19  0.000  0.000  0.000  0.000  0.001  0.017  0.013  0.007  0.000  0.000  0.000  0.000  0.000  0.000  0.000  0.000  0.038
   20  0.000  0.000  0.000  0.000  0.001  0.017  0.013  0.007  0.000  0.000  0.000  0.000  0.000  0.000  0.000  0.000  0.038
   21  0.000  0.000  0.000  0.000  0.000  0.000  0.001  0.000  0.000  0.000  0.000  0.000  0.000  0.000  0.000  0.000  0.002
   22  0.000  0.000  0.000  0.000  0.000  0.000  0.001  0.000  0.000  0.000  0.000  0.000  0.000  0.000  0.000  0.000  0.002
   23  0.000  0.000  0.000  0.000  0.000  0.000  0.001  0.000  0.000  0.000  0.000  0.000  0.000  0.000  0.000  0.000  0.002
   24  0.000  0.000  0.000  0.000  0.000  0.000  0.001  0.000  0.000  0.000  0.000  0.000  0.000  0.000  0.000  0.000  0.002
   25  0.000  0.000  0.000  0.002  0.000  0.000  0.001  0.000  0.000  0.000  0.000  0.000  0.000  0.000  0.000  0.000  0.004
   26  0.000  0.000  0.000  0.002  0.000  0.000  0.001  0.000  0.000  0.000  0.000  0.000  0.000  0.000  0.000  0.000  0.004
   27  0.000  0.000  0.000  0.002  0.000  0.000  0.001  0.000  0.000  0.000  0.000  0.000  0.000  0.000  0.000  0.000  0.004
   28  0.000  0.000  0.000  0.002  0.000  0.000  0.001  0.000  0.000  0.000  0.000  0.000  0.000  0.000  0.000  0.000  0.004
   29  0.000  0.000  0.000  0.000  0.000  0.000  0.000  0.000  0.000  0.000  0.000  0.000  0.000  0.000  0.000  0.000  0.002
   30  0.000  0.000  0.000  0.000  0.000  0.000  0.000  0.000  0.000  0.000  0.000  0.000  0.000  0.000  0.000  0.000  0.002
   31  0.000  0.000  0.000  0.000  0.000  0.000  0.000  0.000  0.000  0.000  0.000  0.000  0.000  0.000  0.000  0.000  0.002
   32  0.000  0.000  0.000  0.000  0.000  0.000  0.000  0.000  0.000  0.000  0.000  0.000  0.000  0.000  0.000  0.000  0.002
   33  0.000  0.000  0.000  0.000  0.000  0.000  0.000  0.000  0.000  0.000  0.000  0.000  0.000  0.000  0.000  0.000  0.002
   34  0.000  0.000  0.000  0.000  0.000  0.000  0.000  0.000  0.000  0.000  0.000  0.000  0.000  0.000  0.000  0.000  0.002
   35  0.000  0.000  0.000  0.000  0.000  0.000  0.000  0.000  0.000  0.000  0.000  0.000  0.000  0.000  0.000  0.000  0.002
   36  0.000  0.000  0.000  0.000  0.000  0.000  0.000  0.000  0.000  0.000  0.000  0.000  0.000  0.000  0.000  0.000  0.002
tot    0.003  0.003  0.020  0.014  0.007  0.189  0.282  0.059  0.196  0.000  0.001  0.001  0.002  0.001  0.002  0.001  0.780
```

In LAK, on a 6×6×3 mesh, the Fermi level is at 7.7769 eV. The settings and the last cycles are below, and then, as a sample of VASP's projections, those of the highest filled band at the first k-point. The atoms are 20 Ti, 16 Ge, in that order.

```
ENCUT = 500
ISMEAR = 0
SIGMA = 0.1
METAGGA = LAK
LORBIT = 1
RWIGS = 1.45 1.2

       N       E                     dE             d eps       ncg     rms          rms(c)
DAV:  14     0.105975918601E+03   -0.47020E-04   -0.41561E-04 13184   0.740E-02    0.327E-03
DAV:  15     0.105975908308E+03   -0.10293E-04   -0.24857E-04 13184   0.638E-02
   1 F= 0.10597591E+03 E0= 0.10601935E+03  d E =-.868770E-01

band   228 # energy    7.58296592 # occ.  1.99391525
ion      s     py     pz     px    dxy    dyz    dz2    dxz  x2-y2  fy3x2   fxyz   fyz2    fz3   fxz2   fzx2    fx3    tot
    1  0.000  0.000  0.000  0.000  0.015  0.012  0.000  0.000  0.000  0.000  0.000  0.000  0.000  0.000  0.000  0.000  0.026
    2  0.000  0.000  0.000  0.000  0.015  0.012  0.000  0.000  0.000  0.000  0.000  0.000  0.000  0.000  0.000  0.000  0.026
    3  0.000  0.000  0.000  0.000  0.015  0.012  0.000  0.000  0.000  0.000  0.000  0.000  0.000  0.000  0.000  0.000  0.026
    4  0.000  0.000  0.000  0.000  0.015  0.012  0.000  0.000  0.000  0.000  0.000  0.000  0.000  0.000  0.000  0.000  0.026
    5  0.000  0.000  0.001  0.000  0.000  0.002  0.002  0.004  0.000  0.000  0.000  0.000  0.000  0.000  0.000  0.000  0.009
    6  0.000  0.000  0.001  0.000  0.000  0.002  0.002  0.004  0.000  0.000  0.000  0.000  0.000  0.000  0.000  0.000  0.009
    7  0.000  0.000  0.001  0.000  0.000  0.002  0.002  0.004  0.000  0.000  0.000  0.000  0.000  0.000  0.000  0.000  0.009
    8  0.000  0.000  0.001  0.000  0.000  0.002  0.002  0.004  0.000  0.000  0.000  0.000  0.000  0.000  0.000  0.000  0.009
    9  0.000  0.000  0.001  0.000  0.000  0.002  0.002  0.004  0.000  0.000  0.000  0.000  0.000  0.000  0.000  0.000  0.009
   10  0.000  0.000  0.001  0.000  0.000  0.002  0.002  0.004  0.000  0.000  0.000  0.000  0.000  0.000  0.000  0.000  0.009
   11  0.000  0.000  0.001  0.000  0.000  0.002  0.002  0.004  0.000  0.000  0.000  0.000  0.000  0.000  0.000  0.000  0.009
   12  0.000  0.000  0.001  0.000  0.000  0.002  0.002  0.004  0.000  0.000  0.000  0.000  0.000  0.000  0.000  0.000  0.009
   13  0.000  0.000  0.000  0.000  0.002  0.018  0.024  0.006  0.016  0.000  0.000  0.000  0.000  0.000  0.000  0.000  0.067
   14  0.000  0.000  0.000  0.000  0.002  0.018  0.024  0.006  0.016  0.000  0.000  0.000  0.000  0.000  0.000  0.000  0.067
   15  0.000  0.000  0.000  0.000  0.002  0.018  0.024  0.006  0.016  0.000  0.000  0.000  0.000  0.000  0.000  0.000  0.067
   16  0.000  0.000  0.000  0.000  0.002  0.018  0.024  0.006  0.016  0.000  0.000  0.000  0.000  0.000  0.000  0.000  0.067
   17  0.000  0.000  0.000  0.000  0.002  0.018  0.024  0.006  0.016  0.000  0.000  0.000  0.000  0.000  0.000  0.000  0.067
   18  0.000  0.000  0.000  0.000  0.002  0.018  0.024  0.006  0.016  0.000  0.000  0.000  0.000  0.000  0.000  0.000  0.067
   19  0.000  0.000  0.000  0.000  0.002  0.018  0.024  0.006  0.016  0.000  0.000  0.000  0.000  0.000  0.000  0.000  0.067
   20  0.000  0.000  0.000  0.000  0.002  0.018  0.024  0.006  0.016  0.000  0.000  0.000  0.000  0.000  0.000  0.000  0.067
   21  0.000  0.000  0.000  0.000  0.000  0.000  0.000  0.000  0.000  0.000  0.000  0.000  0.000  0.000  0.000  0.000  0.001
   22  0.000  0.000  0.000  0.000  0.000  0.000  0.000  0.000  0.000  0.000  0.000  0.000  0.000  0.000  0.000  0.000  0.001
   23  0.000  0.000  0.000  0.000  0.000  0.000  0.000  0.000  0.000  0.000  0.000  0.000  0.000  0.000  0.000  0.000  0.001
   24  0.000  0.000  0.000  0.000  0.000  0.000  0.000  0.000  0.000  0.000  0.000  0.000  0.000  0.000  0.000  0.000  0.001
   25  0.000  0.001  0.000  0.000  0.000  0.000  0.000  0.000  0.000  0.000  0.000  0.000  0.000  0.000  0.000  0.000  0.001
   26  0.000  0.001  0.000  0.000  0.000  0.000  0.000  0.000  0.000  0.000  0.000  0.000  0.000  0.000  0.000  0.000  0.001
   27  0.000  0.001  0.000  0.000  0.000  0.000  0.000  0.000  0.000  0.000  0.000  0.000  0.000  0.000  0.000  0.000  0.001
   28  0.000  0.001  0.000  0.000  0.000  0.000  0.000  0.000  0.000  0.000  0.000  0.000  0.000  0.000  0.000  0.000  0.001
   29  0.000  0.000  0.005  0.000  0.000  0.000  0.000  0.000  0.000  0.000  0.000  0.000  0.000  0.000  0.000  0.000  0.006
   30  0.000  0.000  0.005  0.000  0.000  0.000  0.000  0.000  0.000  0.000  0.000  0.000  0.000  0.000  0.000  0.000  0.006
   31  0.000  0.000  0.005  0.000  0.000  0.000  0.000  0.000  0.000  0.000  0.000  0.000  0.000  0.000  0.000  0.000  0.006
   32  0.000  0.000  0.005  0.000  0.000  0.000  0.000  0.000  0.000  0.000  0.000  0.000  0.000  0.000  0.000  0.000  0.006
   33  0.000  0.000  0.005  0.000  0.000  0.000  0.000  0.000  0.000  0.000  0.000  0.000  0.000  0.000  0.000  0.000  0.006
   34  0.000  0.000  0.005  0.000  0.000  0.000  0.000  0.000  0.000  0.000  0.000  0.000  0.000  0.000  0.000  0.000  0.006
   35  0.000  0.000  0.005  0.000  0.000  0.000  0.000  0.000  0.000  0.000  0.000  0.000  0.000  0.000  0.000  0.000  0.006
   36  0.000  0.000  0.005  0.000  0.000  0.000  0.000  0.000  0.000  0.000  0.000  0.000  0.000  0.000  0.000  0.000  0.006
tot    0.004  0.005  0.047  0.002  0.077  0.205  0.207  0.076  0.135  0.001  0.001  0.000  0.001  0.005  0.000  0.001  0.768
```

The filled states of r²SCAN, per eV and atom, summed from VASP's projections with a Gaussian of standard deviation 0.15 eV, and the two spectra in barns per eV and atom, are below. Rows with next to no filled states are left out.

| Binding energy (eV) | Ti s | Ti p | Ti d | Ti f | Ge s | Ge p | Ge d | At 1.5 keV | At 6 keV |
| --- | --- | --- | --- | --- | --- | --- | --- | --- | --- |
| -0.4 | 0.000 | 0.000 | 0.003 | 0.000 | 0.000 | 0.000 | 0.000 | 4.83 | 0.0517 |
| -0.2 | 0.000 | 0.001 | 0.040 | 0.000 | 0.000 | 0.002 | 0.001 | 17 | 0.179 |
| 0.0 | 0.001 | 0.004 | 0.169 | 0.001 | 0.001 | 0.008 | 0.004 | 40.9 | 0.424 |
| 0.2 | 0.002 | 0.009 | 0.360 | 0.002 | 0.001 | 0.015 | 0.009 | 72.5 | 0.752 |
| 0.4 | 0.003 | 0.016 | 0.517 | 0.002 | 0.001 | 0.022 | 0.013 | 102 | 1.1 |
| 0.6 | 0.004 | 0.021 | 0.557 | 0.002 | 0.002 | 0.031 | 0.015 | 123 | 1.45 |
| 0.8 | 0.004 | 0.024 | 0.504 | 0.003 | 0.003 | 0.046 | 0.014 | 131 | 1.71 |
| 1.0 | 0.005 | 0.025 | 0.417 | 0.002 | 0.003 | 0.051 | 0.013 | 123 | 1.77 |
| 1.2 | 0.004 | 0.017 | 0.264 | 0.002 | 0.002 | 0.041 | 0.008 | 108 | 1.7 |
| 1.4 | 0.003 | 0.014 | 0.187 | 0.002 | 0.001 | 0.050 | 0.004 | 107 | 1.87 |
| 1.6 | 0.003 | 0.020 | 0.223 | 0.003 | 0.002 | 0.081 | 0.004 | 132 | 2.48 |
| 1.8 | 0.003 | 0.030 | 0.262 | 0.004 | 0.002 | 0.111 | 0.004 | 177 | 3.43 |
| 2.0 | 0.005 | 0.052 | 0.356 | 0.005 | 0.003 | 0.167 | 0.006 | 225 | 4.44 |
| 2.2 | 0.006 | 0.064 | 0.349 | 0.005 | 0.004 | 0.184 | 0.006 | 250 | 5.02 |
| 2.4 | 0.008 | 0.063 | 0.266 | 0.004 | 0.004 | 0.167 | 0.005 | 247 | 5.09 |
| 2.6 | 0.011 | 0.059 | 0.218 | 0.004 | 0.005 | 0.156 | 0.004 | 235 | 5 |
| 2.8 | 0.014 | 0.059 | 0.193 | 0.003 | 0.006 | 0.154 | 0.004 | 224 | 4.91 |
| 3.0 | 0.017 | 0.054 | 0.156 | 0.003 | 0.007 | 0.139 | 0.004 | 209 | 4.73 |
| 3.2 | 0.019 | 0.048 | 0.125 | 0.002 | 0.008 | 0.125 | 0.003 | 189 | 4.43 |
| 3.4 | 0.020 | 0.040 | 0.098 | 0.002 | 0.008 | 0.106 | 0.002 | 171 | 4.14 |
| 3.6 | 0.024 | 0.036 | 0.083 | 0.002 | 0.008 | 0.098 | 0.002 | 157 | 3.94 |
| 3.8 | 0.027 | 0.032 | 0.071 | 0.002 | 0.008 | 0.091 | 0.002 | 145 | 3.76 |
| 4.0 | 0.027 | 0.026 | 0.058 | 0.001 | 0.008 | 0.078 | 0.001 | 132 | 3.54 |
| 4.2 | 0.027 | 0.020 | 0.051 | 0.001 | 0.009 | 0.068 | 0.001 | 124 | 3.43 |
| 4.4 | 0.032 | 0.019 | 0.052 | 0.001 | 0.010 | 0.070 | 0.001 | 124 | 3.54 |
| 4.6 | 0.038 | 0.020 | 0.050 | 0.001 | 0.010 | 0.073 | 0.001 | 129 | 3.76 |
| 4.8 | 0.043 | 0.019 | 0.048 | 0.001 | 0.009 | 0.075 | 0.001 | 136 | 4 |
| 5.0 | 0.052 | 0.019 | 0.049 | 0.000 | 0.009 | 0.083 | 0.001 | 138 | 4.11 |
| 5.2 | 0.054 | 0.018 | 0.044 | 0.000 | 0.007 | 0.081 | 0.001 | 124 | 3.69 |
| 5.4 | 0.036 | 0.011 | 0.026 | 0.000 | 0.004 | 0.051 | 0.000 | 85.7 | 2.55 |
| 5.6 | 0.010 | 0.003 | 0.006 | 0.000 | 0.001 | 0.013 | 0.000 | 41 | 1.22 |
| 5.8 | 0.001 | 0.000 | 0.000 | 0.000 | 0.000 | 0.001 | 0.000 | 12.6 | 0.375 |
| 7.6 | 0.000 | 0.000 | 0.000 | 0.000 | 0.001 | 0.000 | 0.000 | 16.5 | 0.87 |
| 7.8 | 0.001 | 0.002 | 0.004 | 0.000 | 0.017 | 0.001 | 0.000 | 66.2 | 3.49 |
| 8.0 | 0.005 | 0.012 | 0.027 | 0.001 | 0.119 | 0.004 | 0.000 | 161 | 8.48 |
| 8.2 | 0.013 | 0.027 | 0.053 | 0.002 | 0.249 | 0.010 | 0.001 | 248 | 13 |
| 8.4 | 0.015 | 0.027 | 0.043 | 0.002 | 0.227 | 0.010 | 0.001 | 262 | 13.8 |
| 8.6 | 0.014 | 0.021 | 0.022 | 0.001 | 0.156 | 0.007 | 0.000 | 218 | 11.4 |
| 8.8 | 0.014 | 0.017 | 0.015 | 0.001 | 0.124 | 0.005 | 0.000 | 160 | 8.36 |
| 9.0 | 0.011 | 0.010 | 0.008 | 0.000 | 0.072 | 0.004 | 0.000 | 102 | 5.31 |
| 9.2 | 0.005 | 0.003 | 0.002 | 0.000 | 0.024 | 0.001 | 0.000 | 53.8 | 2.8 |
| 9.4 | 0.001 | 0.001 | 0.001 | 0.000 | 0.008 | 0.000 | 0.000 | 36.7 | 1.92 |
| 9.6 | 0.002 | 0.004 | 0.003 | 0.000 | 0.029 | 0.001 | 0.000 | 62.6 | 3.3 |
| 9.8 | 0.006 | 0.013 | 0.010 | 0.000 | 0.096 | 0.003 | 0.000 | 118 | 6.25 |
| 10.0 | 0.012 | 0.021 | 0.013 | 0.000 | 0.156 | 0.005 | 0.000 | 163 | 8.58 |
| 10.2 | 0.013 | 0.017 | 0.010 | 0.000 | 0.136 | 0.005 | 0.000 | 165 | 8.69 |
| 10.4 | 0.011 | 0.011 | 0.007 | 0.000 | 0.096 | 0.004 | 0.000 | 143 | 7.53 |
| 10.6 | 0.012 | 0.010 | 0.006 | 0.000 | 0.090 | 0.004 | 0.000 | 127 | 6.66 |
| 10.8 | 0.015 | 0.010 | 0.005 | 0.000 | 0.092 | 0.004 | 0.000 | 116 | 6.09 |
| 11.0 | 0.014 | 0.007 | 0.003 | 0.000 | 0.071 | 0.003 | 0.000 | 101 | 5.3 |
| 11.2 | 0.014 | 0.005 | 0.002 | 0.000 | 0.059 | 0.002 | 0.000 | 84.7 | 4.47 |
| 11.4 | 0.014 | 0.004 | 0.001 | 0.000 | 0.051 | 0.002 | 0.000 | 70.9 | 3.76 |
| 11.6 | 0.013 | 0.002 | 0.001 | 0.000 | 0.041 | 0.001 | 0.000 | 56.8 | 3.02 |
| 11.8 | 0.010 | 0.001 | 0.000 | 0.000 | 0.029 | 0.001 | 0.000 | 40.4 | 2.15 |
| 12.0 | 0.005 | 0.000 | 0.000 | 0.000 | 0.015 | 0.000 | 0.000 | 23.5 | 1.26 |
| 12.2 | 0.001 | 0.000 | 0.000 | 0.000 | 0.004 | 0.000 | 0.000 | 10.2 | 0.547 |
| 24.2 | 0.000 | 0.000 | 0.000 | 0.000 | 0.000 | 0.000 | 0.019 | 1170 | 6.16 |
| 24.4 | 0.000 | 0.000 | 0.000 | 0.000 | 0.000 | 0.000 | 0.792 | 4570 | 24.1 |
| 24.6 | 0.000 | 0.001 | 0.000 | 0.000 | 0.000 | 0.000 | 6.178 | 9970 | 52.6 |
| 24.8 | 0.000 | 0.002 | 0.000 | 0.000 | 0.000 | 0.000 | 10.137 | 12300 | 64.9 |
| 25.0 | 0.000 | 0.001 | 0.000 | 0.000 | 0.000 | 0.000 | 4.251 | 8670 | 45.7 |
| 25.2 | 0.000 | 0.000 | 0.000 | 0.000 | 0.000 | 0.000 | 0.555 | 3540 | 18.7 |
| 25.4 | 0.000 | 0.000 | 0.000 | 0.000 | 0.000 | 0.000 | 0.020 | 847 | 4.47 |
| 33.6 | 0.000 | 0.006 | 0.000 | 0.000 | 0.000 | 0.000 | 0.000 | 80.6 | 1.15 |
| 33.8 | 0.000 | 0.224 | 0.000 | 0.000 | 0.000 | 0.000 | 0.000 | 264 | 3.77 |
| 34.0 | 0.000 | 1.455 | 0.000 | 0.000 | 0.000 | 0.000 | 0.000 | 442 | 6.3 |

The peaks at 1.5 keV are below. A peak's place in LAK is the energy that has the same share of the electrons above it.

| Phase | Binding energy (eV) | In LAK (eV) | Height (b/eV per atom) | Made of |
| --- | --- | --- | --- | --- |
| Ti5Ge4 | 0.8 ± <0.1 | 0.8 | 131 | Ti d 35%, Ge p 31%, Ge d 19% |
| Ti5Ge4 | 2.3 ± 0.1 | 2.4 | 251 | Ge p 67%, Ti p 14%, Ti d 12% |
| Ti5Ge4 | 5.0 ± 0.2 | 5.2 | 138 | Ge p 55%, Ti s 26% |
| Ti5Ge4 | 8.3 ± <0.1 | 8.3 | 265 | Ge s 87% |
| Ti5Ge4 | 10.1 ± 0.2 | 10.3 | 169 | Ge s 86% |
| Ti5Ge4 | 24.8 ± 0.2 | 25.0 | 12300 | Ge d 100% |

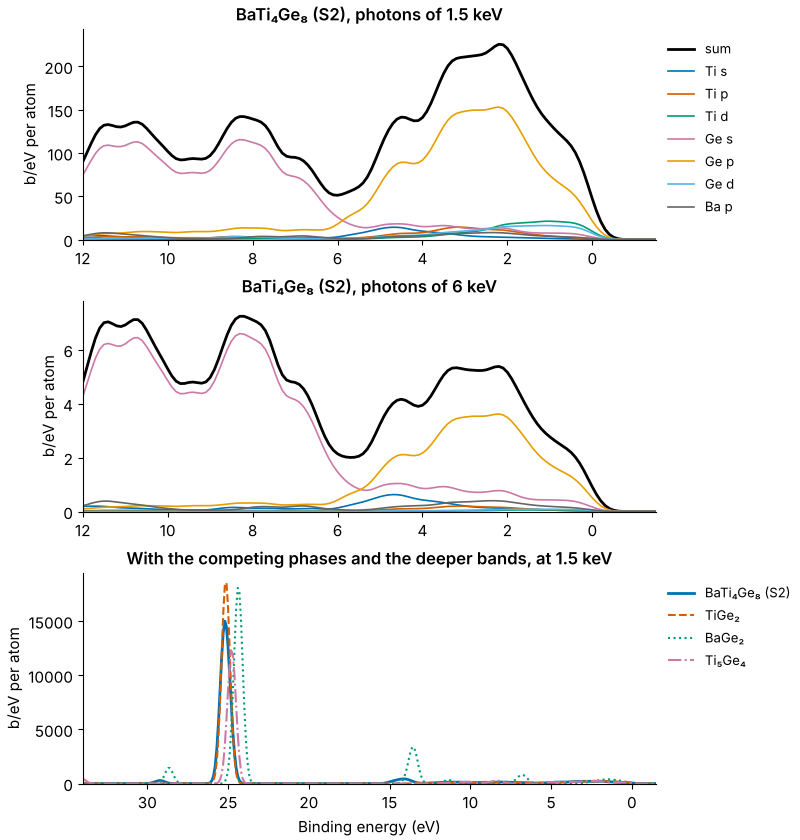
The valence photoemission of BaTi4Ge8 (S2) in r²SCAN without spin–orbit coupling, by orbital at two photon energies, and beside its competing phases. Each crystal's energies are counted from its own valence top, or Fermi level if it has no gap, and lines are drawn 0.6 eV wide. The first two panels are scaled to the upper band, so a deeper peak may run off them.

Each is the whole time from the start to the converged result. Like runs can differ several times over from one machine to another.

```
```

## X-ray absorption at the K edges of BaTi4Ge8, polymorph S2

At a K edge an X-ray lifts a 1s electron into the empty states that have p character at the same atom. The edge's place follows the atom's charge, and its shape the neighbours' arrangement, so it is a fingerprint of the site that needs no long-range order. An electron-loss spectrum at small angles has the same shape.

The hole pulls those states down, so it is put in. For each absorbing site a supercell is converged in r²SCAN at a cutoff of 450 eV, with the atoms held and one electron taken from that atom's 1s shell. With that density held, many more bands are found on a mesh at least as fine, and VASP sums the dipole transitions into the imaginary permittivity ε₂. It prints that multiplied by the factor CH_AMPLIFICATION, and the cross-section is σ = ωε₂V/c, with V the supercell's volume.

A transition's energy is the cost of making the hole, plus the empty level's own energy, which in a metal is counted from the Fermi level. That holds a constant of the absorber's PAW file, so only differences between crystals have meaning. The absorbing atom can have a fuller PAW file than the others, with its hole or without, so one supercell's energy and count of electrons can differ from one absorbing element to the next. The holes are made on sites that are picked to differ in the ground state's core levels and in neighbours, and each stands for the sites that are most like it in both. Quadrupole transitions, spin–orbit coupling, vibrations, multiplets and the hole's lifetime are left out.

Polymorph S2 has the space group Cm and 39 atoms in its cell. Taken as metals: BaTi4Ge8, TiGe2, Ti5Ge4.

For reference, TiGe2, BaGe2 and Ti5Ge4 are relaxed in the same way and put through the same calculation. They made up the lowest mixture of competing phases at 0 K in the learned potential of the structure search. DFT may favour another mixture, so a sample that split could hold other phases, with other spectra.

### BaTi4Ge8, polymorph S2

Within 0.02 Å its space group is Cm, and its cell of 39 atoms has these vectors in Å, which fix x, y and z: a₁ = (0.0000, 3.6902, 0.0000); a₂ = (-0.0601, 0.0000, 10.9195); a₃ = (17.8870, -1.8451, 0.0147). Each atom's number in VASP's tables for this cell (a supercell has its own), its site and its fractional coordinates are:

(This output is printed above, under “Field gradients at the nuclei of BaTi4Ge8, polymorph S2”.)

(This table is printed above, under “Field gradients at the nuclei of BaTi4Ge8, polymorph S2”.)

Its holes are made in a supercell of 117 atoms, in which a hole's images lie at least 11.1 Å away. It has no gap, so the electron stays in the cell, at the Fermi level.

A hole in Ti6's 1s shell, on a 3×3×2 mesh. The settings with the hole are below, and then the last cycles without it and with it.

```
ENCUT = 450
LREAL = Auto
NBANDS = 423
ISMEAR = 0
SIGMA = 0.1
NELECT = 741.0
METAGGA = R2SCAN
ICORELEVEL = 2
CLNT = 1
CLN = 1
CLL = 0
CLZ = 1

       N       E                     dE             d eps       ncg     rms          rms(c)
DAV:  16    -0.175471122542E+04    0.16837E-03   -0.12855E-03  9900   0.908E-02    0.354E-02
DAV:  17    -0.175471125121E+04   -0.25790E-04   -0.17526E-04  6855   0.485E-02
   1 F= -.17547113E+04 E0= -.17545873E+04  d E =-.247972E+00
the core state eigenenergies are
   1-  1s  -4903.2909  2s   -540.3417  2p   -448.2542

       N       E                     dE             d eps       ncg     rms          rms(c)
DAV:  14    -0.186281041368E+04   -0.93236E-04   -0.15437E-03 10965   0.113E-01    0.929E-02
DAV:  15    -0.186281039226E+04    0.21419E-04   -0.30317E-04  7140   0.559E-02
   1 F= -.18628104E+04 E0= -.18626865E+04  d E =-.247693E+00
```

The transitions use 1620 bands on a 4×4×2 mesh, and are amplified 900000 times. These are VASP's rows round the strongest, with the energy in eV on its own scale and ε₂ along xx, yy and zz, cut of the off-diagonal columns, which aren't used:

```
   4878.923986876520      0.091997529563      0.073922955321      0.104117164212
   4878.949525174389      0.081366226258      0.075857732636      0.106644900542
   4878.975063472260      0.080311832946      0.078040883150      0.104983560625
   4879.000601770129      0.089336330261      0.080666322254      0.104680249462
   4879.026140067998      0.101771339059      0.082434023032      0.112229983575
   4879.051678365869      0.114333732018      0.080198457735      0.121016833046
   4879.077216663738      0.125096428536      0.073723862675      0.120256088280
   4879.102754961607      0.131617450876      0.070728448453      0.112926660655
   4879.128293259478      0.131000936730      0.076031855032      0.107597414252
   4879.153831557347      0.126384684145      0.083126586883      0.106533017042
   4879.179369855216      0.123580350688      0.084240753560      0.106641079348
   4879.204908153087      0.117216940943      0.079001566105      0.104268285696
   4879.230446450956      0.105581056090      0.073610734282      0.101304660809
```

In the strongest row the mean of xx, yy and zz is 0.106, so before any further broadening σ = 4879.1 eV × (0.106/900000) × 2162 Å³/(ħc = 1973.3 eV Å) = 0.0632 Mb, as 1 Å² is 100 Mb. The table's scale differs from the bands' by a constant, and on theirs that row is at 14.73 eV.

With the PAW file's arbitrary constant, the hole changes the energy by (-1862.687) − (-1754.587) = -108.099 eV, and the lowest empty level is at 5.779 eV, with the Fermi level at 5.779. So on the scale with that constant, which isn't the photon's energy, the transitions begin at -108.099 eV. This site stands for Ti2, Ti3, Ti6, Ti7, Ti10, Ti11.

A hole in Ti9's 1s shell, on a 3×3×2 mesh. The settings with the hole are below, and then the last cycles without it and with it.

```
ENCUT = 450
LREAL = Auto
NBANDS = 423
ISMEAR = 0
SIGMA = 0.1
NELECT = 741.0
METAGGA = R2SCAN
ICORELEVEL = 2
CLNT = 1
CLN = 1
CLL = 0
CLZ = 1

       N       E                     dE             d eps       ncg     rms          rms(c)
DAV:  16    -0.175471305699E+04    0.22646E-03   -0.10184E-03  9960   0.863E-02    0.515E-02
DAV:  17    -0.175471305524E+04    0.17513E-05   -0.42852E-04  8430   0.591E-02
   1 F= -.17547131E+04 E0= -.17545891E+04  d E =-.247984E+00
the core state eigenenergies are
   1-  1s  -4903.0290  2s   -540.0868  2p   -447.9990

       N       E                     dE             d eps       ncg     rms          rms(c)
DAV:  12    -0.186298986567E+04   -0.22532E-05   -0.37916E-03 12030   0.164E-01    0.125E-01
DAV:  13    -0.186298982783E+04    0.37835E-04   -0.62739E-04  9015   0.531E-02
   1 F= -.18629898E+04 E0= -.18628640E+04  d E =-.251697E+00
```

The transitions use 1620 bands on a 4×4×2 mesh, and are amplified 900000 times. These are VASP's rows round the strongest, with the energy in eV on its own scale and ε₂ along xx, yy and zz, cut of the off-diagonal columns, which aren't used:

```
   4879.422393393624      0.095816803966      0.095149886551      0.065447996438
   4879.447928461553      0.095749464233      0.073177106013      0.059755111315
   4879.473463529482      0.101242630049      0.070154388606      0.054591214714
   4879.498998597411      0.108819886170      0.089907480804      0.056605950841
   4879.524533665340      0.118075334624      0.118477347280      0.067819188718
   4879.550068733268      0.128309563007      0.135991543401      0.083195458337
   4879.575603801197      0.137308389384      0.128524102858      0.093589756346
   4879.601138869126      0.138641392073      0.099560160346      0.094608883439
   4879.626673937055      0.130570192880      0.068465062291      0.093504040405
   4879.652209004984      0.120633017024      0.049815536554      0.096569015662
   4879.677744072913      0.113455816046      0.044330463795      0.098404587284
   4879.703279140842      0.110603883003      0.045535212601      0.095504607455
   4879.728814208771      0.117103150405      0.049385580833      0.095982358185
```

In the strongest row the mean of xx, yy and zz is 0.12, so before any further broadening σ = 4879.6 eV × (0.12/900000) × 2162 Å³/(ħc = 1973.3 eV Å) = 0.0712 Mb, as 1 Å² is 100 Mb. The table's scale differs from the bands' by a constant, and on theirs that row is at 15.23 eV.

With the PAW file's arbitrary constant, the hole changes the energy by (-1862.864) − (-1754.589) = -108.275 eV, and the lowest empty level is at 5.797 eV, with the Fermi level at 5.788. So on the scale with that constant, which isn't the photon's energy, the transitions begin at -108.266 eV. This site stands for Ti1, Ti4, Ti5, Ti8, Ti9, Ti12.

A hole in Ge2's 1s shell, on a 3×3×2 mesh. The settings with the hole are below, and then the last cycles without it and with it.

```
ENCUT = 450
LREAL = Auto
NBANDS = 422
ISMEAR = 0
SIGMA = 0.1
METAGGA = R2SCAN
ICORELEVEL = 2
CLNT = 2
CLN = 1
CLL = 0
CLZ = 1
NELECT = 739.0

       N       E                     dE             d eps       ncg     rms          rms(c)
DAV:  15    -0.175248158098E+04    0.21187E-03   -0.18165E-03 10635   0.902E-02    0.666E-02
DAV:  16    -0.175248155150E+04    0.29486E-04   -0.58487E-04  8250   0.594E-02
   1 F= -.17524816E+04 E0= -.17523575E+04  d E =-.248003E+00
the core state eigenenergies are
  37-  1s -11018.1201  2s  -1383.6057  2p  -1211.8597  3s   -167.3134  3p   -113.6638
       3d    -25.3126

       N       E                     dE             d eps       ncg     rms          rms(c)
DAV:  14    -0.142743968871E+04    0.76845E-03   -0.32840E-03 11100   0.120E-01    0.960E-02
DAV:  15    -0.142743961162E+04    0.77096E-04   -0.68944E-04 10050   0.568E-02
   1 F= -.14274396E+04 E0= -.14273190E+04  d E =-.241260E+00
```

The transitions use 1620 bands on a 4×4×2 mesh, and are amplified 5e+06 times. These are VASP's rows round the strongest, with the energy in eV on its own scale and ε₂ along xx, yy and zz, cut of the off-diagonal columns, which aren't used:

```
  10968.644902941202      0.274287862029      0.154396180868      0.347148447144
  10968.669360647424      0.270548939782      0.164482100330      0.360350955688
  10968.693818353646      0.256281415826      0.170618588251      0.359632490351
  10968.718276059868      0.240909628929      0.165105873137      0.357401456065
  10968.742733766088      0.243162409809      0.166149856977      0.362278478749
  10968.767191472311      0.269243827615      0.180865286612      0.370225492097
  10968.791649178533      0.298087439488      0.191715352608      0.366086765767
  10968.816106884755      0.299186691867      0.188344847007      0.333570439619
  10968.840564590977      0.276472440433      0.179227724368      0.284941969288
  10968.865022297199      0.258958177990      0.169759343863      0.261108207286
  10968.889480003421      0.252407532166      0.159489337155      0.283378630616
  10968.913937709644      0.245643202824      0.152665950363      0.322449696611
  10968.938395415866      0.239625372470      0.151300343918      0.331697862057
```

In the strongest row the mean of xx, yy and zz is 0.285, so before any further broadening σ = 10968.8 eV × (0.285/5e+06) × 2162 Å³/(ħc = 1973.3 eV Å) = 0.0686 Mb, as 1 Å² is 100 Mb. The table's scale differs from the bands' by a constant, and on theirs that row is at 8.89 eV.

With the PAW file's arbitrary constant, the hole changes the energy by (-1427.319) − (-1752.358) = 325.039 eV, and the lowest empty level is at 5.769 eV, with the Fermi level at 5.770. So on the scale with that constant, which isn't the photon's energy, the transitions begin at 325.038 eV. This site stands for Ge1, Ge2, Ge5, Ge6, Ge7, Ge8, Ge9, Ge10, Ge13, Ge14, Ge15, Ge16, Ge17, Ge18, Ge21, Ge22, Ge23, Ge24.

A hole in Ge20's 1s shell, on a 3×3×2 mesh. The settings with the hole are below, and then the last cycles without it and with it.

```
ENCUT = 450
LREAL = Auto
NBANDS = 422
ISMEAR = 0
SIGMA = 0.1
METAGGA = R2SCAN
ICORELEVEL = 2
CLNT = 2
CLN = 1
CLL = 0
CLZ = 1
NELECT = 739.0

       N       E                     dE             d eps       ncg     rms          rms(c)
DAV:  15    -0.175248258822E+04    0.19140E-03   -0.16582E-03 10305   0.867E-02    0.666E-02
DAV:  16    -0.175248255592E+04    0.32299E-04   -0.55983E-04  8175   0.577E-02
   1 F= -.17524826E+04 E0= -.17523586E+04  d E =-.248003E+00
the core state eigenenergies are
  37-  1s -11018.4573  2s  -1383.8936  2p  -1212.1577  3s   -167.3985  3p   -113.7415
       3d    -25.3590

       N       E                     dE             d eps       ncg     rms          rms(c)
DAV:  13    -0.142695875078E+04    0.18252E-03   -0.99679E-04 10305   0.554E-02    0.494E-02
DAV:  14    -0.142695873319E+04    0.17592E-04   -0.14077E-04  6090   0.246E-02
   1 F= -.14269587E+04 E0= -.14268359E+04  d E =-.245683E+00
```

The transitions use 1620 bands on a 4×4×2 mesh, and are amplified 5e+06 times. These are VASP's rows round the strongest, with the energy in eV on its own scale and ε₂ along xx, yy and zz, cut of the off-diagonal columns, which aren't used:

```
  10969.766214390304      0.194368347803      0.191920055772      0.358590674851
  10969.790672554673      0.218537754761      0.186710862920      0.329148229447
  10969.815130719042      0.232667378556      0.170895056401      0.301899100282
  10969.839588883411      0.248307585276      0.158616777427      0.311619139296
  10969.864047047780      0.273771230245      0.167780973769      0.347609385248
  10969.888505212150      0.300879568422      0.196136933446      0.378178016140
  10969.912963376519      0.320725092358      0.217129784143      0.387231748011
  10969.937421540888      0.327123778714      0.212851133764      0.367147224340
  10969.961879705257      0.322235459406      0.195488268337      0.325153037810
  10969.986337869626      0.315529043584      0.184694688487      0.288977847018
  10970.010796033996      0.310675620636      0.184480475410      0.280546821623
  10970.035254198365      0.305320266656      0.185944133537      0.291849576372
  10970.059712362734      0.295805549283      0.178437585188      0.298167419874
```

In the strongest row the mean of xx, yy and zz is 0.308, so before any further broadening σ = 10969.9 eV × (0.308/5e+06) × 2162 Å³/(ħc = 1973.3 eV Å) = 0.0741 Mb, as 1 Å² is 100 Mb. The table's scale differs from the bands' by a constant, and on theirs that row is at 10.01 eV.

With the PAW file's arbitrary constant, the hole changes the energy by (-1426.836) − (-1752.359) = 325.523 eV, and the lowest empty level is at 5.780 eV, with the Fermi level at 5.773. So on the scale with that constant, which isn't the photon's energy, the transitions begin at 325.530 eV. This site stands for Ge3, Ge4, Ge11, Ge12, Ge19, Ge20.

A hole in Ba1's 1s shell, on a 3×3×2 mesh. The settings with the hole are below, and then the last cycles without it and with it.

```
ENCUT = 450
LREAL = Auto
NBANDS = 422
ISMEAR = 0
SIGMA = 0.1
METAGGA = R2SCAN
ICORELEVEL = 2
CLNT = 3
CLN = 1
CLL = 0
CLZ = 1
NELECT = 739.0

       N       E                     dE             d eps       ncg     rms          rms(c)
DAV:  14    -0.175391298885E+04    0.23422E-03   -0.28395E-03 11430   0.132E-01    0.107E-01
DAV:  15    -0.175391289270E+04    0.96150E-04   -0.91464E-04  9390   0.724E-02
   1 F= -.17539129E+04 E0= -.17537887E+04  d E =-.248286E+00
the core state eigenenergies are
 109-  1s -37375.3725  2s  -5927.7638  2p  -5321.2164  3s  -1255.0258  3p  -1059.4084
       3d   -775.6737  4s   -243.1686  4p   -179.4623  4d    -86.4360

       N       E                     dE             d eps       ncg     rms          rms(c)
DAV:  88    -0.117779176257E+04   -0.48781E-03   -0.17914E-03  9645   0.848E-02    0.157E+00
DAV:  89    -0.117779180944E+04   -0.46861E-04   -0.13285E-04  6480   0.170E-02
   1 F= -.11777918E+04 E0= -.11776684E+04  d E =-.246825E+00
```

The transitions use 1620 bands on a 4×4×2 mesh, and are amplified 5e+07 times. These are VASP's rows round the strongest, with the energy in eV on its own scale and ε₂ along xx, yy and zz, cut of the off-diagonal columns, which aren't used:

```
  37266.271134305745      0.055824892450      0.117711944051      0.081683716048
  37266.295920293662      0.053918411559      0.111731004672      0.083812774992
  37266.320706281578      0.052789118382      0.108262473230      0.081464885991
  37266.345492269502      0.054374855348      0.107224801083      0.078123142264
  37266.370278257418      0.059300630400      0.123899108436      0.082082513444
  37266.395064245335      0.063788459244      0.157105996110      0.091522842205
  37266.419850233258      0.062049057409      0.171642338642      0.095150558379
  37266.444636221175      0.054744329669      0.146605991770      0.090704138783
  37266.469422209091      0.051188366389      0.110186142127      0.086657128076
  37266.494208197015      0.058021830356      0.097143612965      0.085877940490
  37266.518994184931      0.069028003931      0.108792270265      0.086734468979
  37266.543780172848      0.071714574911      0.123076126124      0.090785121664
  37266.568566160771      0.063633085892      0.119497575893      0.095238640569
```

In the strongest row the mean of xx, yy and zz is 0.11, so before any further broadening σ = 37266.4 eV × (0.11/5e+07) × 2162 Å³/(ħc = 1973.3 eV Å) = 0.00895 Mb, as 1 Å² is 100 Mb. The table's scale differs from the bands' by a constant, and on theirs that row is at 17.82 eV.

With the PAW file's arbitrary constant, the hole changes the energy by (-1177.668) − (-1753.789) = 576.120 eV, and the lowest empty level is at 5.812 eV, with the Fermi level at 5.809. So on the scale with that constant, which isn't the photon's energy, the transitions begin at 576.123 eV. This site stands for Ba1, Ba2, Ba3.

The K edge of Ba2 gave nothing, since the electrons didn't settle.

### TiGe2, a competing phase

Within 0.02 Å its space group is Fddd, and its cell of 6 atoms has these vectors in Å, which fix x, y and z: a₁ = (2.5003, 4.2906, 0.0000); a₂ = (-2.5003, 4.2906, 0.0000); a₃ = (-2.5003, 0.0000, 4.3792). Each atom's number in VASP's tables for this cell (a supercell has its own), its site and its fractional coordinates are:

```
  1 Ti1   0.25000 0.25000 0.50000
  2 Ti1   0.50000 0.50000 0.00000
  3 Ge1   0.91740 0.91740 0.50000
  4 Ge1   0.83260 0.83260 0.00000
  5 Ge1   0.16740 0.16740 0.00000
  6 Ge1   0.58260 0.58260 0.50000
```

(This table is printed above, under “Field gradients at the nuclei of BaTi4Ge8, polymorph S2”.)

Its holes are made in a supercell of 36 atoms, in which a hole's images lie at least 8.7 Å away. It has no gap, so the electron stays in the cell, at the Fermi level.

A hole in Ti1's 1s shell, on a 5×5×4 mesh. The settings with the hole are below, and then the last cycles without it and with it.

```
ENCUT = 450
LREAL = Auto
NBANDS = 126
ISMEAR = 0
SIGMA = 0.1
NELECT = 219.0
METAGGA = R2SCAN
ICORELEVEL = 2
CLNT = 1
CLN = 1
CLL = 0
CLZ = 1

       N       E                     dE             d eps       ncg     rms          rms(c)
DAV:   9    -0.504066517328E+03   -0.86311E-04   -0.12238E-03 11930   0.157E-01    0.560E-02
DAV:  10    -0.504066492276E+03    0.25052E-04   -0.31500E-04  9790   0.119E-01
   1 F= -.50406649E+03 E0= -.50403809E+03  d E =-.568001E-01
the core state eigenenergies are
   1-  1s  -4901.8571  2s   -538.9318  2p   -446.8424

       N       E                     dE             d eps       ncg     rms          rms(c)
DAV:  14    -0.612492289582E+03    0.62178E-04   -0.45335E-04  9800   0.122E-01    0.225E-02
DAV:  15    -0.612492302193E+03   -0.12611E-04   -0.53670E-05  6490   0.346E-02
   1 F= -.61249230E+03 E0= -.61246904E+03  d E =-.465311E-01
```

The transitions use 480 bands on a 5×5×5 mesh, and are amplified 900000 times. These are VASP's rows round the strongest, with the energy in eV on its own scale and ε₂ along xx, yy and zz, cut of the off-diagonal columns, which aren't used:

```
   4881.634532532815      0.465926919594      0.584569420716      0.347078351116
   4881.660201146414      0.468102682507      0.623636227610      0.414965525450
   4881.685869760012      0.496016017688      0.630661605010      0.478352260404
   4881.711538373611      0.529083498736      0.638721083448      0.553130405815
   4881.737206987210      0.563243459865      0.644526230058      0.640046279524
   4881.762875600809      0.645514339667      0.660038243475      0.696337779177
   4881.788544214408      0.769962478197      0.690981493343      0.680787264442
   4881.814212828007      0.833801259431      0.707847620264      0.593538361073
   4881.839881441605      0.779885481682      0.707876749847      0.482783939972
   4881.865550055204      0.667709364553      0.711622946902      0.406931433869
   4881.891218668803      0.584559246552      0.711589721813      0.382502535460
   4881.916887282402      0.564156995302      0.697442347050      0.387016301549
   4881.942555896001      0.578516811742      0.680766067101      0.405487725243
```

In the strongest row the mean of xx, yy and zz is 0.714, so before any further broadening σ = 4881.8 eV × (0.714/900000) × 564 Å³/(ħc = 1973.3 eV Å) = 0.111 Mb, as 1 Å² is 100 Mb. The table's scale differs from the bands' by a constant, and on theirs that row is at 17.44 eV.

With the PAW file's arbitrary constant, the hole changes the energy by (-612.469) − (-504.038) = -108.431 eV, and the lowest empty level is at 6.802 eV, with the Fermi level at 6.804. So on the scale with that constant, which isn't the photon's energy, the transitions begin at -108.433 eV. This site stands for Ti1.

A hole in Ge1's 1s shell, on a 5×5×4 mesh. The settings with the hole are below, and then the last cycles without it and with it.

```
ENCUT = 450
LREAL = Auto
NBANDS = 125
ISMEAR = 0
SIGMA = 0.1
METAGGA = R2SCAN
ICORELEVEL = 2
CLNT = 2
CLN = 1
CLL = 0
CLZ = 1
NELECT = 217.0

       N       E                     dE             d eps       ncg     rms          rms(c)
DAV:  13    -0.501835828054E+03    0.14534E-03   -0.16093E-03 17154   0.223E-01    0.614E-02
DAV:  14    -0.501835834929E+03   -0.68746E-05   -0.12575E-04 10719   0.589E-02
   1 F= -.50183583E+03 E0= -.50180743E+03  d E =-.568120E-01
the core state eigenenergies are
  13-  1s -11017.4411  2s  -1382.8658  2p  -1211.1289  3s   -166.4396  3p   -112.7846
       3d    -24.4025

       N       E                     dE             d eps       ncg     rms          rms(c)
DAV:  11    -0.176492151097E+03    0.28185E-03   -0.19166E-03 16650   0.146E-01    0.540E-02
DAV:  12    -0.176492130151E+03    0.20946E-04   -0.28728E-04 13347   0.617E-02
   1 F= -.17649213E+03 E0= -.17646816E+03  d E =-.479377E-01
```

The transitions use 480 bands on a 5×5×5 mesh, and are amplified 5e+06 times. These are VASP's rows round the strongest, with the energy in eV on its own scale and ε₂ along xx, yy and zz, cut of the off-diagonal columns, which aren't used:

```
  10969.916915895777      0.972150710198      0.934462662455      0.661585133088
  10969.941427811411      1.180624817275      1.084946771274      0.666700795896
  10969.965939727044      1.555477870922      1.309601980340      0.733453032629
  10969.990451642678      1.982655354387      1.542567593798      0.843833561373
  10970.014963558311      2.320697807906      1.716926853079      0.945693518154
  10970.039475473945      2.542631576512      1.784030054757      1.012905319483
  10970.063987389578      2.647132506788      1.720302545607      1.093058507927
  10970.088499305211      2.608879521894      1.567336010129      1.220306262718
  10970.113011220845      2.407092573232      1.395801950684      1.324829815480
  10970.137523136478      2.041964405301      1.216286624387      1.334215580885
  10970.162035052112      1.610432451268      1.000943408539      1.256355682754
  10970.186546967745      1.235205418665      0.768394061407      1.102585343147
  10970.211058883378      0.959166759691      0.568840557526      0.897641361388
```

In the strongest row the mean of xx, yy and zz is 1.82, so before any further broadening σ = 10970.1 eV × (1.82/5e+06) × 564 Å³/(ħc = 1973.3 eV Å) = 0.114 Mb, as 1 Å² is 100 Mb. The table's scale differs from the bands' by a constant, and on theirs that row is at 10.16 eV.

With the PAW file's arbitrary constant, the hole changes the energy by (-176.468) − (-501.807) = 325.339 eV, and the lowest empty level is at 6.745 eV, with the Fermi level at 6.748. So on the scale with that constant, which isn't the photon's energy, the transitions begin at 325.336 eV. This site stands for Ge1.

### BaGe2, a competing phase

Within 0.02 Å its space group is Pnma, and its cell of 24 atoms has these vectors in Å, which fix x, y and z: a₁ = (0.0000, -6.8160, 0.0000); a₂ = (-9.1077, 0.0000, 0.0000); a₃ = (0.0000, 0.0000, -11.6567). Each atom's number in VASP's tables for this cell (a supercell has its own), its site and its fractional coordinates are:

(This output is printed above, under “Field gradients at the nuclei of BaTi4Ge8, polymorph S2”.)

(This table is printed above, under “Field gradients at the nuclei of BaTi4Ge8, polymorph S2”.)

Its holes are made in a supercell of 48 atoms, in which a hole's images lie at least 11.4 Å away. The electron leaves the cell, whose charge a uniform background cancels.

With this electronic permittivity, from r²SCAN for independent particles, the images' energy is 0.126 eV.

(This output is printed above, under “Core-level photoemission of BaTi4Ge8, polymorph S2”.)

A hole in Ge1's 1s shell, on a 2×2×2 mesh. The settings with the hole are below, and then the last cycles without it and with it.

```
ENCUT = 450
LREAL = Auto
NBANDS = 152
ISMEAR = 0
SIGMA = 0.03
METAGGA = R2SCAN
ICORELEVEL = 2
CLNT = 1
CLN = 1
CLL = 0
CLZ = 1
NELECT = 288.0

       N       E                     dE             d eps       ncg     rms          rms(c)
DAV:   6    -0.895400936467E+03    0.35710E-04   -0.13412E-03  2896   0.683E-02    0.156E-02
DAV:   7    -0.895400945903E+03   -0.94358E-05   -0.82818E-05  1416   0.204E-02
   1 F= -.89540095E+03 E0= -.89540095E+03  d E =-.985591E-25
the core state eigenenergies are
   1-  1s -11021.0155  2s  -1386.4400  2p  -1214.7068  3s   -169.8877  3p   -116.2287
       3d    -27.8397

       N       E                     dE             d eps       ncg     rms          rms(c)
DAV:  10    -0.572780444416E+03   -0.96796E-05   -0.54672E-04  2480   0.495E-02    0.252E-02
DAV:  11    -0.572780433645E+03    0.10771E-04   -0.12157E-04  1800   0.241E-02
   1 F= -.57278043E+03 E0= -.57278043E+03  d E =-.725768E-18
```

The transitions use 960 bands on a 3×3×2 mesh, and are amplified 5e+06 times. These are VASP's rows round the strongest, with the energy in eV on its own scale and ε₂ along xx, yy and zz, cut of the off-diagonal columns, which aren't used:

```
  10963.256301977464      0.223814678818      0.427506109085      0.627309962524
  10963.280690599600      0.252040331600      0.393274553269      0.811672333926
  10963.305079221735      0.234601516910      0.348372627019      0.970982214468
  10963.329467843871      0.177992921589      0.286187826476      1.057260583715
  10963.353856466007      0.156218935921      0.272039031739      1.147990929355
  10963.378245088141      0.216085646890      0.332969252521      1.207228600076
  10963.402633710277      0.326310359585      0.399298709054      1.092164265279
  10963.427022332413      0.423707623175      0.383949970417      0.816362411815
  10963.451410954547      0.513499246854      0.313790863008      0.526273121267
  10963.475799576683      0.658961221773      0.319520487582      0.336975087622
  10963.500188198819      0.834253772180      0.434785246786      0.280923344324
  10963.524576820953      0.893339434440      0.518645273602      0.317460546929
  10963.548965443089      0.788477358450      0.467502305200      0.369292537352
```

In the strongest row the mean of xx, yy and zz is 0.606, so before any further broadening σ = 10963.4 eV × (0.606/5e+06) × 1447 Å³/(ħc = 1973.3 eV Å) = 0.0974 Mb, as 1 Å² is 100 Mb. The table's scale differs from the bands' by a constant, and on theirs that row is at 3.50 eV.

With the PAW file's arbitrary constant, the hole changes the energy by (-572.780) − (-895.401) = 322.621 eV, and the lowest empty level is at 3.298 eV. So on the scale with that constant, which isn't the photon's energy, the transitions begin at 325.918 eV. This site stands for Ge1, Ge2, Ge3.

A hole in Ba1's 1s shell, on a 2×2×2 mesh. The settings with the hole are below, and then the last cycles without it and with it.

```
ENCUT = 450
LREAL = Auto
NBANDS = 152
ISMEAR = 0
SIGMA = 0.03
METAGGA = R2SCAN
ICORELEVEL = 2
CLNT = 2
CLN = 1
CLL = 0
CLZ = 1
NELECT = 288.0

       N       E                     dE             d eps       ncg     rms          rms(c)
DAV:   7    -0.896790674659E+03   -0.73788E-04   -0.10965E-03  2128   0.708E-02    0.243E-02
DAV:   8    -0.896790681457E+03   -0.67985E-05   -0.44948E-05  1048   0.452E-02
   1 F= -.89679068E+03 E0= -.89679068E+03  d E =-.284172E-22
the core state eigenenergies are
  33-  1s -37378.2433  2s  -5930.6380  2p  -5324.0917  3s  -1257.8792  3p  -1062.2620
       3d   -778.5304  4s   -245.9795  4p   -182.2691  4d    -89.2354

       N       E                     dE             d eps       ncg     rms          rms(c)
DAV:  89    -0.323208235209E+03   -0.10235E-02   -0.10990E-03  2056   0.125E-01    0.549E-01
DAV:  90    -0.323208216380E+03    0.18830E-04   -0.45935E-04  1904   0.609E-02
   1 F= -.32320822E+03 E0= -.32320822E+03  d E =-.707537E-10
```

The transitions use 960 bands on a 3×3×2 mesh, and are amplified 5e+07 times. These are VASP's rows round the strongest, with the energy in eV on its own scale and ε₂ along xx, yy and zz, cut of the off-diagonal columns, which aren't used:

```
  37261.726120151980      0.079914764818      0.110250938093      0.147887362056
  37261.750922689600      0.076929748463      0.115718147422      0.151584733052
  37261.775725227228      0.077912525459      0.126358003274      0.171458921970
  37261.800527764855      0.087675937142      0.147902252364      0.191085499605
  37261.825330302483      0.107846387701      0.192254244844      0.200291676028
  37261.850132840111      0.127609295664      0.236308723271      0.201462177518
  37261.874935377738      0.131664576983      0.241286598183      0.194917157625
  37261.899737915359      0.115698947337      0.203562703561      0.183570913423
  37261.924540452987      0.087248477037      0.156454466246      0.171825238166
  37261.949342990614      0.060165573333      0.127578153246      0.158084720247
  37261.974145528242      0.046652524288      0.114969019579      0.145376325284
  37261.998948065870      0.048315163249      0.104447584315      0.140595094330
  37262.023750603497      0.055955241494      0.091552975093      0.136361518076
```

In the strongest row the mean of xx, yy and zz is 0.189, so before any further broadening σ = 37261.9 eV × (0.189/5e+07) × 1447 Å³/(ħc = 1973.3 eV Å) = 0.0103 Mb, as 1 Å² is 100 Mb. The table's scale differs from the bands' by a constant, and on theirs that row is at 13.28 eV.

With the PAW file's arbitrary constant, the hole changes the energy by (-323.208) − (-896.791) = 573.582 eV, and the lowest empty level is at 2.870 eV. So on the scale with that constant, which isn't the photon's energy, the transitions begin at 576.453 eV. This site stands for Ba1.

A hole in Ba2's 1s shell, on a 2×2×2 mesh. The settings with the hole are below, and then the last cycles without it and with it.

```
ENCUT = 450
LREAL = Auto
NBANDS = 152
ISMEAR = 0
SIGMA = 0.03
METAGGA = R2SCAN
ICORELEVEL = 2
CLNT = 2
CLN = 1
CLL = 0
CLZ = 1
NELECT = 288.0

       N       E                     dE             d eps       ncg     rms          rms(c)
DAV:   7    -0.896788250175E+03   -0.85841E-04   -0.87110E-04  2184   0.651E-02    0.224E-02
DAV:   8    -0.896788253969E+03   -0.37940E-05   -0.33176E-05  1056   0.378E-02
   1 F= -.89678825E+03 E0= -.89678825E+03  d E =-.646444E-16
the core state eigenenergies are
  33-  1s -37378.1094  2s  -5930.5119  2p  -5323.9646  3s  -1257.7633  3p  -1062.1460
       3d   -778.4134  4s   -245.8801  4p   -182.1715  4d    -89.1417

       N       E                     dE             d eps       ncg     rms          rms(c)
DAV:  36    -0.323256458045E+03   -0.30614E-03   -0.12594E-03  2176   0.177E-01    0.299E-01
DAV:  37    -0.323256467318E+03   -0.92735E-05   -0.13888E-04  1432   0.276E-02
   1 F= -.32325647E+03 E0= -.32325647E+03  d E =-.449577E-07
```

The transitions use 960 bands on a 3×3×2 mesh, and are amplified 5e+07 times. These are VASP's rows round the strongest, with the energy in eV on its own scale and ε₂ along xx, yy and zz, cut of the off-diagonal columns, which aren't used:

```
  37261.706846865709      0.106503540219      0.126632874487      0.147645091837
  37261.731650262911      0.094822563013      0.125114532825      0.142014222344
  37261.756453660120      0.096712788980      0.142993393996      0.126906986655
  37261.781257057322      0.115829622543      0.154881788133      0.128250394306
  37261.806060454532      0.145641920658      0.169979058222      0.147919493762
  37261.830863851734      0.173680135649      0.216706110108      0.173603567471
  37261.855667248936      0.187171515690      0.269516117497      0.193167689484
  37261.880470646145      0.173642270473      0.263989060934      0.186444416504
  37261.905274043347      0.135568854711      0.201278087895      0.154651831867
  37261.930077440556      0.096769983787      0.141484990973      0.128601496374
  37261.954880837759      0.076502312764      0.111467401272      0.117776574201
  37261.979684234961      0.075500298656      0.097547106218      0.105474800236
  37262.004487632170      0.087791998836      0.087991309277      0.088399141298
```

In the strongest row the mean of xx, yy and zz is 0.217, so before any further broadening σ = 37261.9 eV × (0.217/5e+07) × 1447 Å³/(ħc = 1973.3 eV Å) = 0.0118 Mb, as 1 Å² is 100 Mb. The table's scale differs from the bands' by a constant, and on theirs that row is at 13.26 eV.

With the PAW file's arbitrary constant, the hole changes the energy by (-323.256) − (-896.788) = 573.532 eV, and the lowest empty level is at 2.767 eV. So on the scale with that constant, which isn't the photon's energy, the transitions begin at 576.299 eV. This site stands for Ba2.

### Ti5Ge4, a competing phase

Within 0.02 Å its space group is Pnma, and its cell of 36 atoms has these vectors in Å, which fix x, y and z: a₁ = (-6.6346, 0.0000, 0.0000); a₂ = (0.0000, 0.0000, -6.7391); a₃ = (0.0000, -12.7575, 0.0000). Each atom's number in VASP's tables for this cell (a supercell has its own), its site and its fractional coordinates are:

(This output is printed above, under “Field gradients at the nuclei of BaTi4Ge8, polymorph S2”.)

(This table is printed above, under “Field gradients at the nuclei of BaTi4Ge8, polymorph S2”.)

Its holes are made in a supercell of 72 atoms, in which a hole's images lie at least 9.5 Å away. It has no gap, so the electron stays in the cell, at the Fermi level.

A hole in Ti2's 1s shell, on a 4×4×3 mesh. The settings with the hole are below, and then the last cycles without it and with it.

```
ENCUT = 450
LREAL = Auto
NBANDS = 298
ISMEAR = 0
SIGMA = 0.1
NELECT = 531.0
METAGGA = R2SCAN
ICORELEVEL = 2
CLNT = 1
CLN = 1
CLL = 0
CLZ = 1

       N       E                     dE             d eps       ncg     rms          rms(c)
DAV:  14    -0.101533340903E+04    0.18070E-03   -0.15083E-03 21070   0.133E-01    0.606E-02
DAV:  15    -0.101533340948E+04   -0.44938E-06   -0.49514E-04 14030   0.960E-02
   1 F= -.10153334E+04 E0= -.10152404E+04  d E =-.186045E+00
the core state eigenenergies are
   1-  1s  -4901.8781  2s   -539.0277  2p   -446.9310

       N       E                     dE             d eps       ncg     rms          rms(c)
DAV:  13    -0.112394691691E+04    0.31796E-04   -0.15044E-03 20230   0.120E-01    0.664E-02
DAV:  14    -0.112394690225E+04    0.14657E-04   -0.29298E-04 14130   0.645E-02
   1 F= -.11239469E+04 E0= -.11238473E+04  d E =-.199282E+00
```

The transitions use 960 bands on a 4×4×3 mesh, and are amplified 900000 times. These are VASP's rows round the strongest, with the energy in eV on its own scale and ε₂ along xx, yy and zz, cut of the off-diagonal columns, which aren't used:

```
   4890.351073370326      0.138594352598      0.122216684796      0.123964457587
   4890.376558893482      0.142488409136      0.126445024028      0.130650247564
   4890.402044416639      0.168732802646      0.140734965143      0.152188221836
   4890.427529939795      0.189663194036      0.151074932822      0.173892768481
   4890.453015462951      0.191787392188      0.160398088676      0.191867462469
   4890.478500986107      0.186050305790      0.183236216510      0.221455158659
   4890.503986509263      0.179228647366      0.205364430605      0.249584639097
   4890.529472032419      0.164217807991      0.196285265175      0.247006572744
   4890.554957555576      0.143474650943      0.164229837607      0.224069247952
   4890.580443078732      0.133092562997      0.147610191900      0.212887538186
   4890.605928601888      0.137108549092      0.155289053618      0.219537955298
   4890.631414125044      0.146792437315      0.166551516423      0.219607392481
   4890.656899648200      0.162451530155      0.172371888132      0.202857117861
```

In the strongest row the mean of xx, yy and zz is 0.211, so before any further broadening σ = 4890.5 eV × (0.211/900000) × 1141 Å³/(ħc = 1973.3 eV Å) = 0.0664 Mb, as 1 Å² is 100 Mb. The table's scale differs from the bands' by a constant, and on theirs that row is at 26.16 eV.

With the PAW file's arbitrary constant, the hole changes the energy by (-1123.847) − (-1015.240) = -108.607 eV, and the lowest empty level is at 6.575 eV, with the Fermi level at 6.574. So on the scale with that constant, which isn't the photon's energy, the transitions begin at -108.606 eV. This site stands for Ti1, Ti2.

A hole in Ti3's 1s shell, on a 4×4×3 mesh. The settings with the hole are below, and then the last cycles without it and with it.

```
ENCUT = 450
LREAL = Auto
NBANDS = 298
ISMEAR = 0
SIGMA = 0.1
NELECT = 531.0
METAGGA = R2SCAN
ICORELEVEL = 2
CLNT = 1
CLN = 1
CLL = 0
CLZ = 1

       N       E                     dE             d eps       ncg     rms          rms(c)
DAV:  12    -0.101532974037E+04    0.33403E-04   -0.93080E-04 19460   0.125E-01    0.440E-02
DAV:  13    -0.101532972006E+04    0.20313E-04   -0.21601E-04 12710   0.631E-02
   1 F= -.10153297E+04 E0= -.10152367E+04  d E =-.186059E+00
the core state eigenenergies are
   1-  1s  -4902.5401  2s   -539.6248  2p   -447.5347

       N       E                     dE             d eps       ncg     rms          rms(c)
DAV:  13    -0.112338216808E+04   -0.37678E-04   -0.21025E-03 20660   0.144E-01    0.713E-02
DAV:  14    -0.112338216197E+04    0.61023E-05   -0.26493E-04 14330   0.585E-02
   1 F= -.11233822E+04 E0= -.11232835E+04  d E =-.197241E+00
```

The transitions use 960 bands on a 4×4×3 mesh, and are amplified 900000 times. These are VASP's rows round the strongest, with the energy in eV on its own scale and ε₂ along xx, yy and zz, cut of the off-diagonal columns, which aren't used:

```
   4879.128243565843      0.186208426406      0.351434679153      0.230663583302
   4879.153737695258      0.166667391222      0.324687781027      0.196867683992
   4879.179231824673      0.136684223362      0.268110357216      0.158463393475
   4879.204725954088      0.128800746136      0.238583124458      0.168345559412
   4879.230220083503      0.165956408418      0.246093789167      0.241069239935
   4879.255714212918      0.214465355543      0.261961173688      0.312272585097
   4879.281208342332      0.223671635198      0.258802801131      0.310305206458
   4879.306702471747      0.195721320257      0.237713399600      0.255876953810
   4879.332196601163      0.169793252543      0.222977652259      0.214035307256
   4879.357690730577      0.171247136584      0.228486449745      0.204857867328
   4879.383184859992      0.190498421803      0.248333669319      0.212474939700
   4879.408678989407      0.192427943414      0.263645699552      0.211788545906
   4879.434173118822      0.175531090529      0.261224044290      0.199337525599
```

In the strongest row the mean of xx, yy and zz is 0.264, so before any further broadening σ = 4879.3 eV × (0.264/900000) × 1141 Å³/(ħc = 1973.3 eV Å) = 0.0828 Mb, as 1 Å² is 100 Mb. The table's scale differs from the bands' by a constant, and on theirs that row is at 14.93 eV.

With the PAW file's arbitrary constant, the hole changes the energy by (-1123.284) − (-1015.237) = -108.047 eV, and the lowest empty level is at 6.582 eV, with the Fermi level at 6.579. So on the scale with that constant, which isn't the photon's energy, the transitions begin at -108.044 eV. This site stands for Ti3.

A hole in Ge1's 1s shell, on a 4×4×3 mesh. The settings with the hole are below, and then the last cycles without it and with it.

```
ENCUT = 450
LREAL = Auto
NBANDS = 297
ISMEAR = 0
SIGMA = 0.1
METAGGA = R2SCAN
ICORELEVEL = 2
CLNT = 2
CLN = 1
CLL = 0
CLZ = 1
NELECT = 529.0

       N       E                     dE             d eps       ncg     rms          rms(c)
DAV:  15    -0.101309946113E+04    0.74264E-04   -0.56993E-04 15720   0.755E-02    0.611E-02
DAV:  16    -0.101309941610E+04    0.45028E-04   -0.24106E-04 12250   0.512E-02
   1 F= -.10130994E+04 E0= -.10130064E+04  d E =-.186095E+00
the core state eigenenergies are
  41-  1s -11016.9550  2s  -1382.4445  2p  -1210.6986  3s   -166.1362  3p   -112.4862
       3d    -24.1357

       N       E                     dE             d eps       ncg     rms          rms(c)
DAV:  13    -0.688358215965E+03    0.20608E-03   -0.14372E-03 18330   0.838E-02    0.624E-02
DAV:  14    -0.688358232315E+03   -0.16350E-04   -0.44678E-04 12800   0.392E-02
   1 F= -.68835823E+03 E0= -.68825912E+03  d E =-.198233E+00
```

The transitions use 960 bands on a 4×4×3 mesh, and are amplified 5e+06 times. These are VASP's rows round the strongest, with the energy in eV on its own scale and ε₂ along xx, yy and zz, cut of the off-diagonal columns, which aren't used:

```
  10970.309164211840      0.296713491662      0.688535791452      0.622847031087
  10970.333598716999      0.317004739238      0.716920355321      0.638400035017
  10970.358033222157      0.362019022765      0.736311608362      0.659652786514
  10970.382467727317      0.406474391570      0.741425589447      0.718990919256
  10970.406902232477      0.440285132945      0.758102325203      0.799745211457
  10970.431336737636      0.479670738862      0.807523124204      0.842955559319
  10970.455771242796      0.521615156772      0.867225441969      0.820622949145
  10970.480205747954      0.551642124567      0.871811436685      0.782274280636
  10970.504640253113      0.562098675142      0.800587436480      0.794559631669
  10970.529074758273      0.545476731235      0.719900751197      0.854896201520
  10970.553509263433      0.519042491239      0.683517049312      0.901494947909
  10970.577943768591      0.507805679869      0.677740534814      0.858565217296
  10970.602378273750      0.511063040472      0.684525915884      0.716315112635
```

In the strongest row the mean of xx, yy and zz is 0.736, so before any further broadening σ = 10970.5 eV × (0.736/5e+06) × 1141 Å³/(ħc = 1973.3 eV Å) = 0.0934 Mb, as 1 Å² is 100 Mb. The table's scale differs from the bands' by a constant, and on theirs that row is at 10.55 eV.

With the PAW file's arbitrary constant, the hole changes the energy by (-688.259) − (-1013.006) = 324.747 eV, and the lowest empty level is at 6.560 eV, with the Fermi level at 6.559. So on the scale with that constant, which isn't the photon's energy, the transitions begin at 324.749 eV. This site stands for Ge1, Ge2.

A hole in Ge3's 1s shell, on a 4×4×3 mesh. The settings with the hole are below, and then the last cycles without it and with it.

```
ENCUT = 450
LREAL = Auto
NBANDS = 297
ISMEAR = 0
SIGMA = 0.1
METAGGA = R2SCAN
ICORELEVEL = 2
CLNT = 2
CLN = 1
CLL = 0
CLZ = 1
NELECT = 529.0

       N       E                     dE             d eps       ncg     rms          rms(c)
DAV:  13    -0.101309913781E+04    0.13144E-03   -0.98533E-04 17510   0.109E-01    0.527E-02
DAV:  14    -0.101309913574E+04    0.20627E-05   -0.35888E-04 13930   0.705E-02
   1 F= -.10130991E+04 E0= -.10130061E+04  d E =-.186111E+00
the core state eigenenergies are
  41-  1s -11016.8894  2s  -1382.3772  2p  -1210.6328  3s   -166.0211  3p   -112.3695
       3d    -24.0148

       N       E                     dE             d eps       ncg     rms          rms(c)
DAV:  13    -0.688414048017E+03    0.69460E-04   -0.92156E-04 17630   0.628E-02    0.439E-02
DAV:  14    -0.688414030723E+03    0.17294E-04   -0.19323E-04 12300   0.368E-02
   1 F= -.68841403E+03 E0= -.68831453E+03  d E =-.198993E+00
```

The transitions use 960 bands on a 4×4×3 mesh, and are amplified 5e+06 times. These are VASP's rows round the strongest, with the energy in eV on its own scale and ε₂ along xx, yy and zz, cut of the off-diagonal columns, which aren't used:

```
  10970.138014207128      0.614206424411      0.558301775721      0.461394069988
  10970.162449249619      0.686644385973      0.553959122906      0.474512918499
  10970.186884292109      0.707856330829      0.583378264805      0.541838536425
  10970.211319334599      0.652606530249      0.612964636089      0.653226664191
  10970.235754377089      0.574479898479      0.632156595750      0.769230249865
  10970.260189419580      0.549675205078      0.654418137488      0.826964907522
  10970.284624462069      0.565420356800      0.670972041329      0.812877450207
  10970.309059504560      0.545805011929      0.669894393864      0.786938424813
  10970.333494547049      0.480358961644      0.662898844603      0.785698508606
  10970.357929589538      0.439492684722      0.663637165302      0.777113187149
  10970.382364632029      0.471177482444      0.669744710231      0.749163402199
  10970.406799674518      0.544143651092      0.651923708415      0.741598642711
  10970.431234717009      0.585753515704      0.594442116475      0.766830638735
```

In the strongest row the mean of xx, yy and zz is 0.683, so before any further broadening σ = 10970.3 eV × (0.683/5e+06) × 1141 Å³/(ħc = 1973.3 eV Å) = 0.0866 Mb, as 1 Å² is 100 Mb. The table's scale differs from the bands' by a constant, and on theirs that row is at 10.38 eV.

With the PAW file's arbitrary constant, the hole changes the energy by (-688.315) − (-1013.006) = 324.692 eV, and the lowest empty level is at 6.554 eV, with the Fermi level at 6.554. So on the scale with that constant, which isn't the photon's energy, the transitions begin at 324.692 eV. This site stands for Ge3.

### The spectra

Each is the mean over directions and sites, broadened by a Gaussian of 0.7 eV and a Lorentzian of 0.4 eV. Energies are counted from where the reference's curve first reaches half its greatest height. Two crystals' maxima need not be the same features. So the reference's whole curve is moved, in steps of 0.01 eV up to 4 either way, and scaled, until it fits the other best by least squares, leaving out the last 4 eV. The misfit is the root mean square of what is left, as a share of the curve's own, and the shift is given only where that is under 15%. Transitions are kept up to 20 eV above the lowest empty level, or until bands run out, so an edge with weak low states ends soon after its main peak. A charged cell's images would raise a tightly bound final state by their energy and lower a free one by as much, so they aren't corrected for. The error bar is the largest of the difference between two crystals' image energies, the fit's own uncertainty, taken as half the range of shifts whose misfit is within a tenth of the best, and the spectra's step of 0.05 eV. Ba's curve in S2 rests only on Ba1 (of 3 sites). No edge came from Ba2, which may differ. In S2 these sites' edges stand in for their element's other sites: Ti6 and Ti9 (of 12 sites); Ge2 and Ge20 (of 24 sites).

#### Ti

The curves' zero, the half height of TiGe2's, lies at -100.01 eV on the scale with the file's constant. The cross-sections are in Mb per atom.

| Energy (eV) | BaTi4Ge8 (S2) | TiGe2 | Ti5Ge4 |
| --- | --- | --- | --- |
| -11.60 | 0.0000653 | 0 | 0.0000851 |
| -11.35 | 0.0000814 | 0.0000832 | 0.000102 |
| -11.10 | 0.0000997 | 0.0000995 | 0.000121 |
| -10.85 | 0.000121 | 0.000121 | 0.000144 |
| -10.60 | 0.000147 | 0.000148 | 0.000172 |
| -10.35 | 0.00018 | 0.000181 | 0.000209 |
| -10.10 | 0.000219 | 0.000226 | 0.00026 |
| -9.85 | 0.000268 | 0.000283 | 0.000328 |
| -9.60 | 0.000334 | 0.000361 | 0.00043 |
| -9.35 | 0.000423 | 0.000482 | 0.000606 |
| -9.10 | 0.000557 | 0.000691 | 0.000947 |
| -8.85 | 0.000783 | 0.00109 | 0.00156 |
| -8.60 | 0.0012 | 0.00178 | 0.00242 |
| -8.35 | 0.00193 | 0.00283 | 0.00338 |
| -8.10 | 0.00296 | 0.00412 | 0.00437 |
| -7.85 | 0.00419 | 0.00535 | 0.00547 |
| -7.60 | 0.00552 | 0.00629 | 0.00674 |
| -7.35 | 0.00702 | 0.00713 | 0.00818 |
| -7.10 | 0.00872 | 0.00825 | 0.00977 |
| -6.85 | 0.0104 | 0.00972 | 0.0114 |
| -6.60 | 0.0118 | 0.011 | 0.0128 |
| -6.35 | 0.013 | 0.0116 | 0.0137 |
| -6.10 | 0.014 | 0.0116 | 0.0141 |
| -5.85 | 0.0152 | 0.0113 | 0.0138 |
| -5.60 | 0.0163 | 0.0116 | 0.0133 |
| -5.35 | 0.0174 | 0.0129 | 0.013 |
| -5.10 | 0.0186 | 0.015 | 0.0135 |
| -4.85 | 0.0201 | 0.0174 | 0.0148 |
| -4.60 | 0.0218 | 0.0199 | 0.0168 |
| -4.35 | 0.0237 | 0.0223 | 0.0192 |
| -4.10 | 0.0257 | 0.0242 | 0.0213 |
| -3.85 | 0.0279 | 0.0256 | 0.0229 |
| -3.60 | 0.0294 | 0.0266 | 0.024 |
| -3.35 | 0.0298 | 0.0276 | 0.0247 |
| -3.10 | 0.0291 | 0.0284 | 0.0248 |
| -2.85 | 0.0279 | 0.0288 | 0.0245 |
| -2.60 | 0.0267 | 0.0285 | 0.0243 |
| -2.35 | 0.026 | 0.0276 | 0.0247 |
| -2.10 | 0.026 | 0.0267 | 0.0259 |
| -1.85 | 0.0268 | 0.0261 | 0.0275 |
| -1.60 | 0.0285 | 0.0256 | 0.0295 |
| -1.35 | 0.0309 | 0.0256 | 0.0319 |
| -1.10 | 0.0337 | 0.0263 | 0.0354 |
| -0.85 | 0.0365 | 0.0279 | 0.0399 |
| -0.60 | 0.0393 | 0.0301 | 0.0447 |
| -0.35 | 0.0419 | 0.0329 | 0.0488 |
| -0.10 | 0.0445 | 0.0364 | 0.052 |
| +0.15 | 0.0475 | 0.0403 | 0.054 |
| +0.40 | 0.0503 | 0.0443 | 0.0546 |
| +0.65 | 0.0523 | 0.049 | 0.0541 |
| +0.90 | 0.0533 | 0.055 | 0.0528 |
| +1.15 | 0.0536 | 0.0615 | 0.0511 |
| +1.40 | 0.0533 | 0.0671 | 0.0496 |
| +1.65 | 0.0524 | 0.0711 | 0.0488 |
| +1.90 | 0.0512 | 0.0738 | 0.0486 |
| +2.15 | 0.0504 | 0.0746 | 0.0486 |
| +2.40 | 0.0499 | 0.0726 | 0.0485 |
| +2.65 | 0.0493 | 0.0685 | 0.0481 |
| +2.90 | 0.0481 | 0.0635 | 0.0472 |
| +3.15 | 0.0469 | 0.0576 | 0.0463 |
| +3.40 | 0.0463 | 0.0517 | 0.0456 |
| +3.65 | 0.046 | 0.0477 | 0.045 |
| +3.90 | 0.0453 | 0.0457 | 0.0443 |
| +4.15 | 0.044 | 0.0439 | 0.0435 |
| +4.40 | 0.0426 | 0.0412 | 0.0429 |
| +4.65 | 0.0412 | 0.0384 | 0.0422 |
| +4.90 | 0.0404 | 0.0364 | 0.0414 |
| +5.15 | 0.0399 | 0.0355 | 0.0408 |
| +5.40 | 0.0397 | 0.0357 | 0.0405 |
| +5.65 | 0.0398 | 0.0367 | 0.0404 |
| +5.90 | 0.0402 | 0.0373 | 0.0403 |
| +6.15 | 0.041 | 0.0372 | 0.04 |
| +6.40 | 0.0421 | 0.037 | 0.0396 |
| +6.65 | 0.0436 | 0.0375 | 0.0399 |
| +6.90 | 0.0454 | 0.0378 | 0.041 |
| +7.15 | 0.0469 | 0.0373 | 0.0428 |
| +7.40 | 0.0473 | 0.0375 | 0.0444 |
| +7.65 | 0.0468 | 0.0391 | 0.0454 |
| +7.90 | 0.0459 | 0.0412 | 0.0458 |
| +8.15 | 0.0453 | 0.043 | 0.0459 |
| +8.40 | 0.0451 | 0.0448 | 0.0462 |
| +8.65 | 0.045 | 0.0472 | 0.0464 |
| +8.90 | 0.0449 | 0.0498 | 0.0464 |
| +9.15 | 0.0449 | 0.0514 | 0.0465 |
| +9.40 | 0.0455 | 0.0517 | 0.0471 |
| +9.65 | 0.0466 | 0.0517 | 0.0477 |
| +9.90 | 0.0481 | 0.0514 | 0.0478 |
| +10.15 | 0.0493 | 0.0506 | 0.0473 |
| +10.40 | 0.0495 | 0.0497 |  |

#### Ge

The curves' zero, the half height of TiGe2's, lies at 326.46 eV on the scale with the file's constant. The cross-sections are in Mb per atom.

| Energy (eV) | BaTi4Ge8 (S2) | TiGe2 | BaGe2 | Ti5Ge4 |
| --- | --- | --- | --- | --- |
| -4.75 | 0.000246 | 0.000235 | 0.000295 | 0.000233 |
| -4.50 | 0.000295 | 0.000283 | 0.000347 | 0.00028 |
| -4.25 | 0.000358 | 0.000333 | 0.000411 | 0.000336 |
| -4.00 | 0.000431 | 0.000401 | 0.000485 | 0.000415 |
| -3.75 | 0.00052 | 0.000486 | 0.000569 | 0.000516 |
| -3.50 | 0.000628 | 0.000598 | 0.000668 | 0.000647 |
| -3.25 | 0.000763 | 0.000717 | 0.000787 | 0.00081 |
| -3.00 | 0.000934 | 0.000876 | 0.000937 | 0.00103 |
| -2.75 | 0.00116 | 0.00108 | 0.00113 | 0.00136 |
| -2.50 | 0.00149 | 0.00135 | 0.00138 | 0.00195 |
| -2.25 | 0.00201 | 0.00175 | 0.00174 | 0.00314 |
| -2.00 | 0.00297 | 0.00243 | 0.00227 | 0.00533 |
| -1.75 | 0.00486 | 0.00377 | 0.00311 | 0.00853 |
| -1.50 | 0.00836 | 0.00635 | 0.00454 | 0.0122 |
| -1.25 | 0.0138 | 0.0105 | 0.00736 | 0.0158 |
| -1.00 | 0.0206 | 0.0156 | 0.0135 | 0.0188 |
| -0.75 | 0.0275 | 0.0207 | 0.0249 | 0.0206 |
| -0.50 | 0.0329 | 0.025 | 0.0396 | 0.0213 |
| -0.25 | 0.0356 | 0.0287 | 0.0511 | 0.0216 |
| +0.00 | 0.0357 | 0.0327 | 0.056 | 0.0228 |
| +0.25 | 0.0343 | 0.0382 | 0.0559 | 0.0257 |
| +0.50 | 0.0327 | 0.0446 | 0.0534 | 0.0304 |
| +0.75 | 0.0324 | 0.049 | 0.0495 | 0.0351 |
| +1.00 | 0.0342 | 0.049 | 0.0455 | 0.038 |
| +1.25 | 0.0381 | 0.0467 | 0.043 | 0.0397 |
| +1.50 | 0.0427 | 0.0464 | 0.042 | 0.0434 |
| +1.75 | 0.0465 | 0.0505 | 0.0414 | 0.0503 |
| +2.00 | 0.0489 | 0.0568 | 0.0402 | 0.0582 |
| +2.25 | 0.0504 | 0.0613 | 0.0387 | 0.0627 |
| +2.50 | 0.0513 | 0.0629 | 0.0376 | 0.062 |
| +2.75 | 0.0515 | 0.0637 | 0.0377 | 0.0578 |
| +3.00 | 0.0508 | 0.0638 | 0.0393 | 0.0533 |
| +3.25 | 0.049 | 0.0626 | 0.0421 | 0.0491 |
| +3.50 | 0.0462 | 0.0611 | 0.0449 | 0.0442 |
| +3.75 | 0.043 | 0.0605 | 0.0463 | 0.0389 |
| +4.00 | 0.04 | 0.0608 | 0.047 | 0.0346 |
| +4.25 | 0.0377 | 0.0609 | 0.0482 | 0.032 |
| +4.50 | 0.0365 | 0.0592 | 0.0494 | 0.03 |
| +4.75 | 0.0361 | 0.0557 | 0.0492 | 0.0284 |
| +5.00 | 0.0366 | 0.0509 | 0.0471 | 0.0277 |
| +5.25 | 0.0377 | 0.0453 | 0.044 | 0.0277 |
| +5.50 | 0.0381 | 0.0395 | 0.0409 | 0.028 |
| +5.75 | 0.0371 | 0.0344 | 0.0375 | 0.0283 |
| +6.00 | 0.0355 | 0.0301 | 0.0335 | 0.029 |
| +6.25 | 0.0344 | 0.0267 | 0.0296 | 0.0299 |
| +6.50 | 0.0344 | 0.0244 | 0.0272 | 0.0304 |
| +6.75 | 0.0354 | 0.0227 | 0.0269 | 0.0303 |
| +7.00 | 0.0369 | 0.0218 | 0.0278 | 0.0301 |
| +7.25 | 0.0383 | 0.0217 | 0.0285 | 0.0304 |
| +7.50 | 0.0393 | 0.0223 | 0.0286 | 0.0316 |
| +7.75 | 0.0394 | 0.0231 | 0.0287 | 0.0327 |
| +8.00 | 0.0384 | 0.0242 | 0.0294 | 0.0335 |
| +8.25 | 0.0365 | 0.0252 | 0.0308 | 0.0345 |
| +8.50 | 0.0345 | 0.0262 | 0.0321 | 0.0356 |
| +8.75 | 0.033 | 0.0271 | 0.0328 | 0.0365 |
| +9.00 | 0.0322 | 0.0279 | 0.0333 | 0.0367 |
| +9.25 | 0.0316 | 0.0283 | 0.0338 | 0.0363 |
| +9.50 | 0.0308 | 0.0285 | 0.0337 | 0.0357 |
| +9.75 | 0.0296 | 0.0286 | 0.0326 | 0.0352 |
| +10.00 | 0.0282 | 0.0284 | 0.0308 | 0.0346 |
| +10.25 | 0.027 | 0.0275 | 0.029 | 0.0339 |
| +10.50 | 0.026 | 0.0262 | 0.0276 | 0.0335 |
| +10.75 | 0.0256 | 0.0249 | 0.026 | 0.0333 |
| +11.00 | 0.0257 | 0.0242 | 0.0247 | 0.033 |
| +11.25 | 0.026 | 0.024 | 0.024 | 0.0324 |
| +11.50 | 0.0264 | 0.0238 | 0.0238 | 0.0319 |
| +11.75 | 0.0271 | 0.0234 | 0.0237 | 0.0317 |
| +12.00 | 0.0283 | 0.0229 | 0.0233 | 0.0318 |
| +12.25 | 0.0294 | 0.023 | 0.0226 | 0.0319 |
| +12.50 | 0.0299 | 0.0236 | 0.0219 | 0.0315 |
| +12.75 | 0.0295 | 0.0241 | 0.0216 | 0.0311 |
| +13.00 | 0.0287 | 0.0239 | 0.0215 | 0.0306 |
| +13.25 | 0.028 | 0.0233 | 0.022 | 0.0304 |
| +13.50 | 0.0276 | 0.0229 | 0.0228 | 0.0305 |
| +13.75 | 0.0273 | 0.0232 | 0.0235 | 0.0308 |
| +14.00 | 0.0272 | 0.0238 | 0.0236 | 0.0308 |
| +14.25 | 0.0271 | 0.0242 | 0.0231 | 0.0302 |
| +14.50 | 0.027 | 0.0246 | 0.0226 | 0.029 |
| +14.75 | 0.0267 | 0.0253 | 0.0229 | 0.0276 |
| +15.00 | 0.026 | 0.0263 | 0.024 | 0.0264 |
| +15.25 | 0.0255 | 0.0272 | 0.0255 | 0.0254 |
| +15.50 | 0.0252 | 0.0277 | 0.0267 | 0.0247 |
| +15.75 | 0.025 | 0.0277 | 0.0274 | 0.024 |
| +16.00 | 0.0246 | 0.0276 | 0.028 | 0.0235 |
| +16.25 | 0.0241 | 0.0277 | 0.0289 | 0.0232 |
| +16.50 | 0.0239 | 0.0276 | 0.0298 | 0.0227 |
| +16.75 | 0.0242 | 0.027 | 0.0303 | 0.0222 |
| +17.00 | 0.0245 | 0.026 | 0.0306 | 0.0218 |
| +17.25 | 0.0244 | 0.0251 | 0.0304 |  |
| +17.50 |  | 0.0245 | 0.0295 |  |
| +17.75 |  | 0.0239 | 0.0286 |  |
| +18.00 |  |  | 0.0285 |  |
| +18.25 |  |  | 0.0291 |  |

#### Ba

The curves' zero, the half height of BaGe2's, lies at 582.24 eV on the scale with the file's constant. The cross-sections are in Mb per atom.

| Energy (eV) | BaTi4Ge8 (S2) | BaGe2 |
| --- | --- | --- |
| -9.10 | 0.0000273 | 0.0000113 |
| -8.85 | 0.0000326 | 0.0000139 |
| -8.60 | 0.0000388 | 0.0000167 |
| -8.35 | 0.0000463 | 0.00002 |
| -8.10 | 0.0000558 | 0.0000239 |
| -7.85 | 0.0000678 | 0.0000288 |
| -7.60 | 0.000084 | 0.000035 |
| -7.35 | 0.000107 | 0.000043 |
| -7.10 | 0.000144 | 0.0000543 |
| -6.85 | 0.000212 | 0.000072 |
| -6.60 | 0.000349 | 0.000103 |
| -6.35 | 0.000608 | 0.000152 |
| -6.10 | 0.000991 | 0.000221 |
| -5.85 | 0.0014 | 0.000307 |
| -5.60 | 0.00173 | 0.00044 |
| -5.35 | 0.00198 | 0.000678 |
| -5.10 | 0.00223 | 0.001 |
| -4.85 | 0.00253 | 0.0013 |
| -4.60 | 0.00287 | 0.0015 |
| -4.35 | 0.00317 | 0.00166 |
| -4.10 | 0.00335 | 0.00182 |
| -3.85 | 0.00341 | 0.00201 |
| -3.60 | 0.00339 | 0.0022 |
| -3.35 | 0.00334 | 0.00231 |
| -3.10 | 0.00329 | 0.00233 |
| -2.85 | 0.00329 | 0.00231 |
| -2.60 | 0.00333 | 0.00232 |
| -2.35 | 0.00343 | 0.00237 |
| -2.10 | 0.00357 | 0.00248 |
| -1.85 | 0.00374 | 0.00262 |
| -1.60 | 0.00389 | 0.00274 |
| -1.35 | 0.00391 | 0.00284 |
| -1.10 | 0.00377 | 0.00292 |
| -0.85 | 0.00351 | 0.00302 |
| -0.60 | 0.00322 | 0.00317 |
| -0.35 | 0.00299 | 0.00333 |
| -0.10 | 0.00286 | 0.00346 |
| +0.15 | 0.00283 | 0.00356 |
| +0.40 | 0.00287 | 0.00368 |
| +0.65 | 0.00302 | 0.00383 |
| +0.90 | 0.00329 | 0.004 |
| +1.15 | 0.00366 | 0.00417 |
| +1.40 | 0.00407 | 0.00442 |
| +1.65 | 0.00447 | 0.00478 |
| +1.90 | 0.00486 | 0.00525 |
| +2.15 | 0.00526 | 0.00574 |
| +2.40 | 0.00561 | 0.00613 |
| +2.65 | 0.00581 | 0.00634 |
| +2.90 | 0.00588 | 0.00641 |
| +3.15 | 0.00586 | 0.00653 |
| +3.40 | 0.0058 | 0.00678 |
| +3.65 | 0.00572 | 0.00696 |
| +3.90 | 0.00566 | 0.00692 |
| +4.15 | 0.00566 | 0.0068 |
| +4.40 | 0.00578 | 0.00677 |
| +4.65 | 0.00598 | 0.00678 |
| +4.90 | 0.00616 | 0.00672 |
| +5.15 | 0.00634 | 0.00654 |
| +5.40 | 0.00656 | 0.00628 |
| +5.65 | 0.00674 | 0.00606 |
| +5.90 | 0.00669 | 0.00595 |
| +6.15 | 0.00645 | 0.00586 |
| +6.40 | 0.00622 | 0.00576 |
| +6.65 | 0.00607 | 0.00567 |
| +6.90 | 0.00596 | 0.0056 |
| +7.15 | 0.00591 | 0.00554 |
| +7.40 | 0.00599 | 0.00543 |
| +7.65 | 0.00612 | 0.0053 |
| +7.90 | 0.00616 | 0.00526 |
| +8.15 | 0.00609 | 0.00531 |
| +8.40 | 0.006 | 0.00535 |
| +8.65 | 0.00593 | 0.00536 |
| +8.90 | 0.0058 | 0.00534 |
| +9.15 | 0.00558 | 0.00527 |
| +9.40 | 0.00537 | 0.00507 |
| +9.65 | 0.00519 | 0.00482 |
| +9.90 | 0.00503 | 0.00469 |
| +10.15 | 0.00489 | 0.0047 |
| +10.40 | 0.00478 | 0.00481 |
| +10.65 | 0.00473 | 0.005 |
| +10.90 | 0.00473 | 0.0052 |
| +11.15 | 0.00475 | 0.00535 |
| +11.40 | 0.00478 | 0.00543 |
| +11.65 | 0.00482 | 0.00547 |
| +11.90 | 0.00486 | 0.00551 |
| +12.15 | 0.0049 | 0.00558 |
| +12.40 | 0.0049 | 0.00567 |
| +12.65 | 0.00485 | 0.0057 |
| +12.90 |  | 0.00564 |

| Element | Phase | Reference | Up to five most prominent maxima, in eV (height in Mb) | Misfit to the reference (%) | Shift that aligns them (eV) |
| --- | --- | --- | --- | --- | --- |
| Ti | BaTi4Ge8 (S2) | TiGe2 | -3.4 (0.0299), +1.2 (0.0536), +7.4 (0.0473) | 16.5 | shapes differ |
| Ti | TiGe2 | TiGe2 | -2.8 (0.0288), +2.1 (0.0747) | the reference |  |
| Ti | Ti5Ge4 | TiGe2 | +0.4 (0.0546) | 18.7 | shapes differ |
| Ge | BaTi4Ge8 (S2) | TiGe2 | -0.2 (0.0359), +2.7 (0.0515), +5.4 (0.0382), +7.6 (0.0395), +12.5 (0.0299) | 25.8 | shapes differ |
| Ge | TiGe2 | TiGe2 | +0.8 (0.0495), +2.9 (0.0639), +9.7 (0.0286), +15.6 (0.0277) | the reference |  |
| Ge | BaGe2 | TiGe2 | +0.1 (0.0564), +4.6 (0.0495), +9.3 (0.0339), +17.0 (0.0306) | 25.7 | shapes differ |
| Ge | Ti5Ge4 | TiGe2 | +2.3 (0.0631), +8.9 (0.0367) | 28.6 | shapes differ |
| Ba | BaTi4Ge8 (S2) | BaGe2 | -1.5 (0.00392), +2.9 (0.00588), +5.7 (0.00675), +7.8 (0.00617) | 18.3 | shapes differ |
| Ba | BaGe2 | BaGe2 | +3.7 (0.00697) | the reference |  |

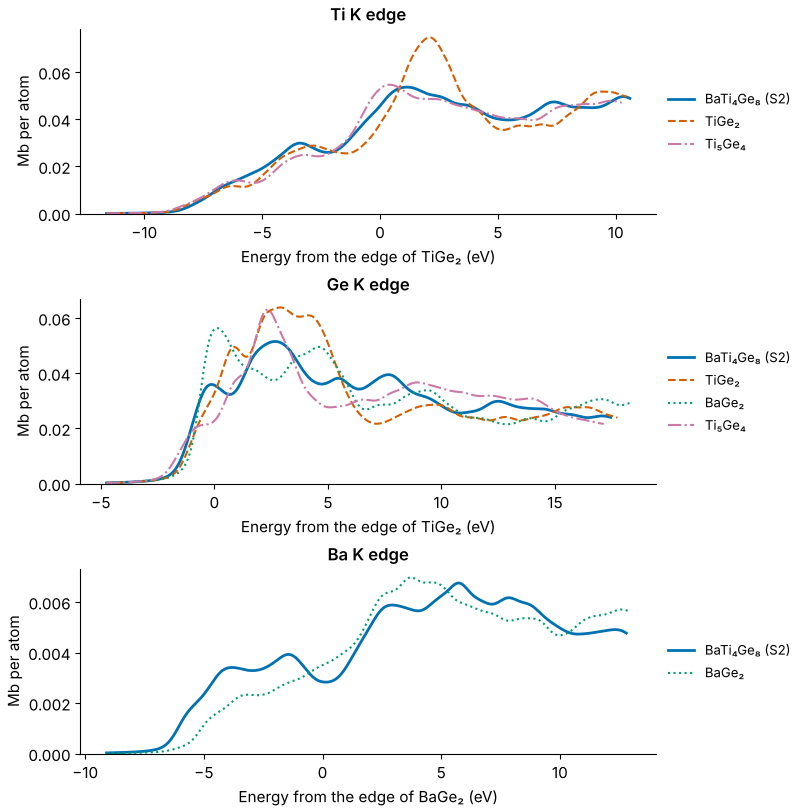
The K edges of a powder of BaTi4Ge8 (S2) and of its competing phases, with a whole core hole, in r²SCAN. Lines are broadened by a Gaussian of 0.7 eV and a Lorentzian of 0.4 eV. The hole's lifetime isn't included, and would blur a heavy element's edge much more.

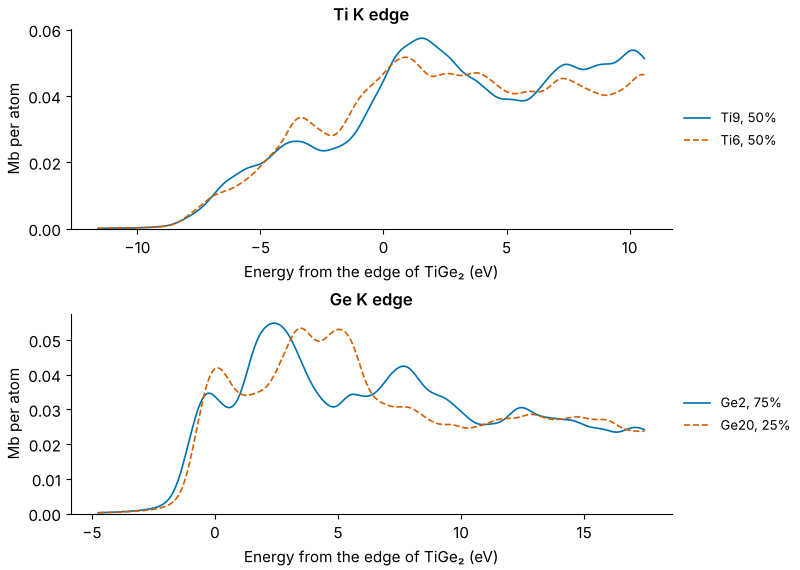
The K edges of single sites of BaTi4Ge8 (S2), each with the share of the element's atoms that it stands for.

Each is the whole time from the start to the converged result. Like runs can differ several times over from one machine to another.

```
```

Further known sources of error: forms, sites, paths or phases that the search missed; the limited number of empty bands.

